# Simulated properties of La2CeZn3Pb3Br21, polymorph F1 (part 1 of 3)

The nominal charges in La2CeZn3Pb3Br21 are La +3, Ce +3, Zn +2, Pb +2 and Br -1. A structure search gave the polymorphs and their orderings their names. “The learned potential” is the interatomic potential of that search. PET-MAD and PET-OMat are open learned potentials, and are named wherever they're used. Our DFT code, like VASP, is a plane-wave DFT code. These logs supplement a report on the compound, whose other calculations supply the inputs that aren't derived here.

F1-1, one ordering of polymorph F1, as relaxed in r²SCAN+rVV10 with no U, in fractional coordinates:
P1; a 10.506, b 12.203, c 15.747, α 67.8, β 77.7, γ 89.7
La 0.227 0.320 0.831
La 0.491 0.997 0.844
La 0.894 0.654 0.498
La 0.158 0.330 0.510
Ce 0.560 0.986 0.164
Ce 0.825 0.662 0.177
Zn 0.804 0.802 0.703
Zn 0.307 0.673 0.791
Zn 0.137 0.468 0.037
Zn 0.640 0.339 0.125
Zn 0.471 0.135 0.369
Zn 0.974 0.006 0.459
Pb 0.391 0.680 0.493
Pb 0.322 0.619 0.200
Pb 0.724 0.346 0.828
Pb 0.655 0.285 0.533
Pb 0.055 0.014 0.161
Pb 0.987 0.952 0.868
Br 0.769 0.082 0.795
Br 0.857 0.717 0.975
Br 0.611 0.777 0.820
Br 0.508 0.842 0.041
Br 0.007 0.882 0.710
Br 0.865 0.604 0.708
Br 0.946 0.245 0.900
Br 0.096 0.544 0.874
Br 0.493 0.269 0.741
Br 0.564 0.721 0.275
Br 0.695 0.459 0.961
Br 0.599 0.490 0.193
Br 0.362 0.792 0.628
Br 0.201 0.492 0.645
Br 0.100 0.748 0.130
Br 0.192 0.384 0.307
Br 0.944 0.445 0.153
Br 0.840 0.510 0.372
Br 0.340 0.549 0.042
Br 0.198 0.271 0.041
Br 0.281 0.915 0.231
Br 0.429 0.210 0.207
Br 0.824 0.934 0.076
Br 0.896 0.387 0.609
Br 0.029 0.126 0.295
Br 0.932 0.156 0.526
Br 0.437 0.502 0.820
Br 0.535 0.157 0.980
Br 0.436 0.416 0.461
Br 0.525 0.050 0.640
Br 0.279 0.111 0.486
Br 0.174 0.175 0.708
Br 0.674 0.215 0.375
Br 0.532 0.937 0.373
Br 0.613 0.579 0.566
Br 0.763 0.877 0.541
Br 0.159 0.603 0.407
Br 0.229 0.053 0.944
Br 0.104 0.836 0.487
Br 0.264 0.823 0.860
Br 0.769 0.168 0.154
Br 0.867 0.827 0.313
La has 8 Br at 2.94–3.51 Å; Ce has 7 or 8 Br at 2.91–3.29 Å; Zn has 4 Br at 2.36–2.51 Å; Pb has 6 or 7 Br at 2.88–3.45 Å (uncounted ones from 3.46).
By those neighbours, the La polyhedra share edges with one another and form isolated groups; the Ce polyhedra share edges with one another and form isolated groups; the Zn polyhedra share corners with one another and form isolated groups; the Pb polyhedra share edges with one another and form isolated groups. All the bonds between cations and anions together form a three-dimensional network.

A calculation below may use another cell or other axes, or relax the structure again.

## Magnetism of La2CeZn3Pb3Br21, polymorph F1

The report has this polymorph's magnetic study, which fixed its Hubbard U as follows.

Our DFT code, linear response in r²SCAN+U, polymorph F1, in a first state, with U in = Ce 4.0 eV, cell repeated 1×1×1
Crystal: 60 atoms, lattice volume = 1814.334 Å³
The response gave no U.

Our DFT code, linear response in r²SCAN+U, polymorph F1, in the lowest state of an earlier search, with U in = Ce 2.32 eV, cell repeated 1×1×1
Crystal: 60 atoms, lattice volume = 1814.334 Å³
Ce (atom 52 and its equivalents): n₀ = 1.1564, χ₀ = -0.0630 eV⁻¹, χ = -0.0504 eV⁻¹, U = 3.964 eV
Ce (atom 53 and its equivalents): n₀ = 1.1527, χ₀ = -0.0639 eV⁻¹, χ = -0.0508 eV⁻¹, U = 4.023 eV

Our DFT code, linear response in r²SCAN+U, polymorph F1, in the lowest state of that study, with U in = Ce 3.99 eV, cell repeated 1×1×1
Crystal: 60 atoms, lattice volume = 1814.334 Å³
Ce (atom 52 and its equivalents): n₀ = 1.1207, χ₀ = -0.0425 eV⁻¹, χ = -0.0370 eV⁻¹, U = 3.471 eV
Ce (atom 53 and its equivalents): n₀ = 1.1169, χ₀ = -0.0425 eV⁻¹, χ = -0.0370 eV⁻¹, U = 3.508 eV

U by element, polymorph F1. The U used comes from the state before the last search, as the mean over that element's sites, and the last column is how far it moves when recalculated in that search's lowest state
element  U used (eV)  from             change (eV)
Ce       3.99         linear response  -0.5

## The Hubbard U of La2CeZn3Pb3Br21, polymorph F1

Semilocal functionals spread the electrons of a partly filled d or f shell too far, because each electron partly repels itself. DFT+U adds a penalty on fractional occupations of that shell, and its strength U has to come from somewhere. Here it is calculated in two ways, in VASP 6.6.1 with r²SCAN.

The structure is state F1-1 of polymorph F1. These are its lattice vectors in Å, and its atoms with their fractional coordinates:

```
  10.5064    0.0000    0.0000
   0.0601   12.2026    0.0000
   3.3616    5.9402   14.1913
1 Zn 0.8040 0.8016 0.7035
2 Zn 0.3067 0.6725 0.7913
3 Zn 0.1372 0.4685 0.0369
4 Zn 0.6398 0.3386 0.1252
5 Zn 0.4706 0.1346 0.3693
6 Zn 0.9740 0.0057 0.4586
7 Br 0.7690 0.0823 0.7948
8 Br 0.8569 0.7168 0.9751
9 Br 0.6114 0.7772 0.8200
10 Br 0.5075 0.8421 0.0406
11 Br 0.0068 0.8815 0.7099
12 Br 0.8651 0.6039 0.7081
13 Br 0.9457 0.2454 0.8997
14 Br 0.0959 0.5440 0.8743
15 Br 0.4926 0.2685 0.7411
16 Br 0.5643 0.7208 0.2752
17 Br 0.6951 0.4589 0.9615
18 Br 0.5986 0.4898 0.1927
19 Br 0.3619 0.7922 0.6276
20 Br 0.2008 0.4920 0.6452
21 Br 0.0996 0.7477 0.1298
22 Br 0.1921 0.3838 0.3067
23 Br 0.9439 0.4446 0.1530
24 Br 0.8403 0.5104 0.3723
25 Br 0.3403 0.5491 0.0422
26 Br 0.1983 0.2710 0.0414
27 Br 0.2808 0.9146 0.2307
28 Br 0.4295 0.2101 0.2071
29 Br 0.8237 0.9338 0.0758
30 Br 0.8961 0.3869 0.6093
31 Br 0.0287 0.1261 0.2949
32 Br 0.9316 0.1560 0.5265
33 Br 0.4366 0.5024 0.8202
34 Br 0.5346 0.1574 0.9800
35 Br 0.4362 0.4161 0.4610
36 Br 0.5247 0.0504 0.6402
37 Br 0.2786 0.1109 0.4863
38 Br 0.1741 0.1751 0.7076
39 Br 0.6738 0.2148 0.3754
40 Br 0.5318 0.9373 0.3730
41 Br 0.6130 0.5794 0.5658
42 Br 0.7630 0.8774 0.5411
43 Br 0.1594 0.6026 0.4069
44 Br 0.2293 0.0530 0.9439
45 Br 0.1042 0.8359 0.4869
46 Br 0.2642 0.8227 0.8595
47 Br 0.7688 0.1677 0.1537
48 Br 0.8672 0.8267 0.3134
49 La 0.2271 0.3198 0.8314
50 La 0.4906 0.9965 0.8438
51 La 0.8944 0.6538 0.4980
52 La 0.1580 0.3304 0.5102
53 Ce 0.5602 0.9857 0.1643
54 Ce 0.8247 0.6619 0.1767
55 Pb 0.3914 0.6801 0.4929
56 Pb 0.3220 0.6188 0.2002
57 Pb 0.7235 0.3465 0.8275
58 Pb 0.6548 0.2849 0.5331
59 Pb 0.0552 0.0140 0.1608
60 Pb 0.9871 0.9520 0.8679
```

### The U that matches a hybrid functional

A hybrid functional removes part of the same self-interaction error as a U does, with no parameter for each element. So one way to fix U is to ask at which value r²SCAN+U leaves the same moment on the open shell as HSE06 does. That moment measures how far the shell's electrons are shared with its neighbours. All these runs have the cell of 60 atoms, a 2×1×1 k-mesh and a cutoff of 500 eV, so that they can be compared directly. The U has Dudarev's form, in which it stands for U − J. Every run starts from the orbitals at U = 4 eV, directly or through its neighbours in U, and is restarted if it doesn't settle, sometimes from free atoms. The inputs shown are excerpts, and the cycles shown are the last start's last. HSE06 has PRECFOCK = Fast. In the tables of moments, ion 53 is Ce, ion 54 is Ce.

#### r²SCAN+U at U = 0 eV

```
DAV:  19    -0.121670888652E+04    0.30974E-03   -0.10441E-04  2010   0.665E-02    0.182E-01
DAV:  20    -0.121670888312E+04    0.34029E-05   -0.50880E-05  1920   0.525E-02
   1 F= -.12167089E+04 E0= -.12167089E+04  d E =-.128055E-68  mag=     2.0000

 magnetization (x)
# of ion       s       p       d       f       tot
   53        0.016  -0.095   0.012   0.970   0.904
   54        0.016  -0.095   0.013   0.968   0.903
```

| Spin | Highest filled level (eV) | Lowest empty level (eV) |
| --- | --- | --- |
| 1 | 2.1308 | 3.0034 |
| 2 | 0.7641 | 3.8746 |

The gap is 3.0034 − (2.1308) = 0.8726 eV.

#### r²SCAN+U at U = 2 eV

```
DAV:  19    -0.121638177932E+04    0.88278E-04   -0.69000E-04  4050   0.119E-01    0.559E-01
DAV:  20    -0.121638174629E+04    0.33034E-04   -0.76440E-05  2160   0.806E-02
   1 F= -.12163817E+04 E0= -.12163817E+04  d E =-.263727-133  mag=     2.0000

 magnetization (x)
# of ion       s       p       d       f       tot
   53        0.017  -0.095   0.012   0.973   0.907
   54        0.016  -0.095   0.013   0.972   0.906
```

| Spin | Highest filled level (eV) | Lowest empty level (eV) |
| --- | --- | --- |
| 1 | 1.0380 | 3.6770 |
| 2 | 0.7726 | 4.3497 |

The gap is 3.6770 − (1.0380) = 2.6390 eV.

#### r²SCAN+U at U = 4 eV

```
ENCUT = 500
LASPH = True
LMAXMIX = 6
EDIFF = 5.9999999999999995e-05
ISMEAR = 0
SIGMA = 0.03
ISPIN = 2
LDAU = True
LDAUTYPE = 2
LDAUL = -1 -1 -1 3 -1
LDAUU = 0 0 0 4 0
LDAUJ = 0 0 0 0 0
METAGGA = R2SCAN
ISTART = 0
ICHARG = 2
```

```
DAV:  52    -0.121613731879E+04   -0.13268E-03   -0.59851E-05  2295   0.685E-02    0.347E-02
DAV:  53    -0.121613736635E+04   -0.47563E-04   -0.67090E-05  2235   0.414E-02
   1 F= -.12161374E+04 E0= -.12161374E+04  d E =-.134115E-41  mag=     2.0000

 magnetization (x)
# of ion       s       p       d       f       tot
   53        0.017  -0.094   0.012   0.976   0.911
   54        0.017  -0.094   0.013   0.976   0.910
```

| Spin | Highest filled level (eV) | Lowest empty level (eV) |
| --- | --- | --- |
| 1 | 0.7747 | 4.3554 |
| 2 | 0.7731 | 4.3586 |

The gap is 4.3554 − (0.7747) = 3.5807 eV.

#### r²SCAN+U at U = 6 eV

```
DAV:  13    -0.121594910782E+04   -0.34956E-04   -0.61639E-04  3540   0.800E-02    0.280E-01
DAV:  14    -0.121594911576E+04   -0.79406E-05   -0.77414E-05  2265   0.713E-02
   1 F= -.12159491E+04 E0= -.12159491E+04  d E =-.474101E-26  mag=     2.0000

 magnetization (x)
# of ion       s       p       d       f       tot
   53        0.016  -0.094   0.012   0.980   0.915
   54        0.016  -0.094   0.013   0.979   0.915
```

| Spin | Highest filled level (eV) | Lowest empty level (eV) |
| --- | --- | --- |
| 1 | 0.7768 | 4.3541 |
| 2 | 0.7760 | 4.3553 |

The gap is 4.3541 − (0.7768) = 3.5773 eV.

#### r²SCAN+U at U = 8 eV

```
DAV:  11    -0.121580044539E+04    0.45290E-04   -0.20030E-03  4380   0.187E-01    0.230E-01
DAV:  12    -0.121580046777E+04   -0.22378E-04   -0.29250E-04  2760   0.100E-01
   1 F= -.12158005E+04 E0= -.12158005E+04  d E =-.887338E-58  mag=     2.0000

 magnetization (x)
# of ion       s       p       d       f       tot
   53        0.016  -0.093   0.013   0.984   0.918
   54        0.016  -0.093   0.013   0.983   0.918
```

| Spin | Highest filled level (eV) | Lowest empty level (eV) |
| --- | --- | --- |
| 1 | 0.7783 | 4.3559 |
| 2 | 0.7775 | 4.3572 |

The gap is 4.3559 − (0.7783) = 3.5776 eV.

#### r²SCAN+U at U = 10 eV

```
DAV:  12    -0.121568195320E+04   -0.63565E-04   -0.58411E-04  3645   0.152E-01    0.153E-01
DAV:  13    -0.121568194705E+04    0.61576E-05   -0.13520E-04  2070   0.990E-02
   1 F= -.12156819E+04 E0= -.12156819E+04  d E =-.698350E-39  mag=     2.0000

 magnetization (x)
# of ion       s       p       d       f       tot
   53        0.016  -0.093   0.013   0.987   0.923
   54        0.016  -0.093   0.013   0.987   0.923
```

| Spin | Highest filled level (eV) | Lowest empty level (eV) |
| --- | --- | --- |
| 1 | 0.7805 | 4.3561 |
| 2 | 0.7797 | 4.3574 |

The gap is 4.3561 − (0.7805) = 3.5756 eV.

#### HSE06

```
ENCUT = 500
LASPH = True
LMAXMIX = 6
EDIFF = 0.00023999999999999998
ISMEAR = 0
SIGMA = 0.03
ISPIN = 2
GGA = PE
LHFCALC = True
HFSCREEN = 0.20787
PRECFOCK = Fast
ISTART = 1
ICHARG = 0
```

```
DAV:   9    -0.253224136361E+03    0.25672E-03   -0.68554E-04  2336   0.223E-01    0.427E-01
DAV:  10    -0.253224086801E+03    0.49560E-04   -0.50031E-04  2208   0.205E-01
   1 F= -.25322409E+03 E0= -.25322409E+03  d E =-.473390E-50  mag=     2.0000

 magnetization (x)
# of ion       s       p       d       f       tot
   53        0.003  -0.043   0.011   0.969   0.940
   54        0.003  -0.043   0.012   0.969   0.940
```

| Spin | Highest filled level (eV) | Lowest empty level (eV) |
| --- | --- | --- |
| 1 | 0.4151 | 4.6789 |
| 2 | 0.3372 | 4.7497 |

The gap is 4.6789 − (0.4151) = 4.2638 eV.

#### Matching

HSE06's gap is 4.2638 eV, and the scan's gaps run from 0.8726 to 3.5807 eV. No two neighbouring runs with a gap and HSE06's spin state lie on either side of it, so the gap fixes no U.

The gap reaches half of HSE06's at U = 0 + 2 × (2.1319 − 0.8726) / (2.6390 − 0.8726) = 1.43 eV. No shell that gets a U is given a lower one, so that the crystal stays clearly an insulator, as it is in HSE06.

Ce's mean moment changes by under 0.02 μB over the scan, so it can't fix a U.

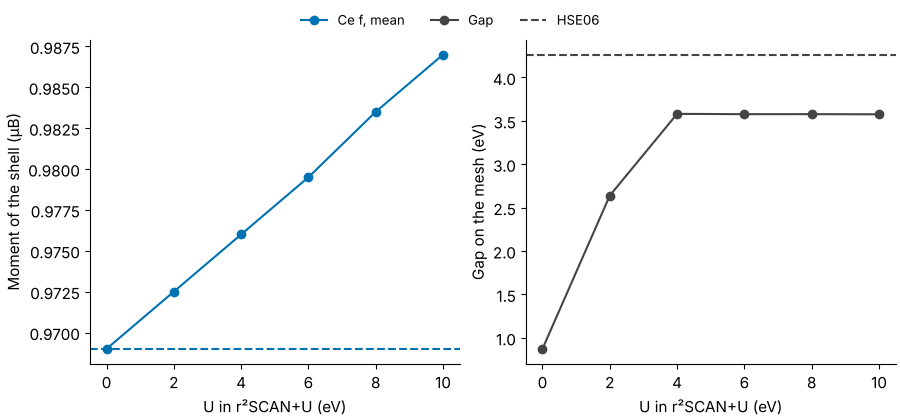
The open shell's moment (left) and the gap (right) in r²SCAN+U against U. The dashed lines are HSE06's values on the same cell and k-mesh.

### Linear response

The exact energy is straight between whole numbers of electrons, and a semilocal functional's is curved. DFT+U assumes that the same should hold for one shell. Linear response measures that curvature. The levels of one atom's shell are lowered by a small amount α, and the shell's electrons N are counted. With the density held the answer is χ₀ = dN/dα, which comes from the orbitals mixing anew, and in a metal also from their refilling. Once the density is self-consistent it is χ, which the electrons' repulsion has made smaller. Then U = 1/χ − 1/χ₀. In VASP the shift is LDAUTYPE = 3, whose LDAUU and LDAUJ lower the two spins' levels. It can't be joined with a U, so the state that answers is plain r²SCAN's. A meta-GGA's potential depends on the kinetic-energy density too, so that is held along with the density. The occupation matrices are held with them, which is why the bare count is read from the table of charges. Only the shifted atom's own answer is inverted, and not the matrix over all sites.

#### Ce (atom 54), in a cell of 60 atoms

The cell is the primitive one, which puts the shifted atom's nearest image 10.51 Å away, and the k-mesh is 2×2×1. The shifted atom is made a species of its own, so these outputs number the ions anew, with it as ion 1. Of the other Ce, ion 60 lies 4.79 Å from it.

The main lines of the ground state's input and its cycles, both from its last start if it needed several, the shell's occupation matrix for each spin, and the charges and moments:

```
ENCUT = 500
LASPH = True
LMAXMIX = 6
EDIFF = 1.8e-05
ISMEAR = 0
SIGMA = 0.03
ISPIN = 2
METAGGA = R2SCAN
LDAU = True
LDAUTYPE = 3
LDAUL = 3 -1 -1 -1 -1 3
LDAUU = 0 0 0 0 0 0
LDAUJ = 0 0 0 0 0 0
ISTART = 1
ICHARG = 0
```

```
       N       E                     dE             d eps       ncg     rms          rms(c)
DAV:   1    -0.121683209454E+04   -0.12168E+04   -0.22101E-05  4635   0.235E-02    0.212E-03
DAV:   2    -0.121683209481E+04   -0.27656E-06   -0.27991E-06  4350   0.130E-02    0.199E-03
DAV:   3    -0.121683209496E+04   -0.14354E-06   -0.12808E-06  3480   0.104E-02    0.164E-03
DAV:   4    -0.121683209508E+04   -0.12292E-06   -0.92966E-07  3360   0.982E-03    0.104E-03
DAV:   5    -0.121683209518E+04   -0.10025E-06   -0.82392E-07  3225   0.743E-03
   1 F= -.12168321E+04 E0= -.12168321E+04  d E =-.434105E-83  mag=     2.0000
```

```
spin component  1
  0.1076  0.2284 -0.0703 -0.0300  0.0710 -0.1222 -0.0095
  0.2284  0.5915 -0.1729 -0.0794  0.1963 -0.3023 -0.0224
 -0.0703 -0.1729  0.0642  0.0232 -0.0602  0.0919  0.0022
 -0.0300 -0.0794  0.0232  0.0399 -0.0199  0.0418  0.0044
  0.0710  0.1963 -0.0602 -0.0199  0.0828 -0.0988 -0.0081
 -0.1222 -0.3023  0.0919  0.0418 -0.0988  0.1666  0.0079
 -0.0095 -0.0224  0.0022  0.0044 -0.0081  0.0079  0.0143
spin component  2
  0.0113 -0.0034 -0.0013 -0.0005 -0.0041 -0.0007 -0.0013
 -0.0034  0.0057  0.0024  0.0008 -0.0003  0.0010 -0.0004
 -0.0013  0.0024  0.0092  0.0006 -0.0004 -0.0001 -0.0018
 -0.0005  0.0008  0.0006  0.0187  0.0030  0.0004  0.0010
 -0.0041 -0.0003 -0.0004  0.0030  0.0115  0.0016  0.0002
 -0.0007  0.0010 -0.0001  0.0004  0.0016  0.0076 -0.0013
 -0.0013 -0.0004 -0.0018  0.0010  0.0002 -0.0013  0.0101
```

```
 total charge
# of ion       s       p       d       f       tot
    1        2.060   5.792   0.421   1.137   9.410
   60        2.060   5.790   0.423   1.132   9.405

 magnetization (x)
# of ion       s       p       d       f       tot
    1        0.017  -0.099   0.008   0.991   0.917
   60        0.017  -0.098   0.009   0.986   0.914
```

The two traces add to 1.0669 + 0.0741 = 1.1410 f electrons. The table of charges is a slightly different projection, and has 1.137. A run with the density held has this input, and a self-consistent one ICHARG = 1 in place of 11:

```
ENCUT = 500
LASPH = True
LMAXMIX = 6
EDIFF = 1.8e-05
ISMEAR = 0
SIGMA = 0.03
ISPIN = 2
METAGGA = R2SCAN
LDAU = True
LDAUTYPE = 3
LDAUL = 3 -1 -1 -1 -1 3
LDAUU = 0.2 0.0 0.0 0.0 0.0 0.0
LDAUJ = 0.2 0.0 0.0 0.0 0.0 0.0
ISTART = 1
ICHARG = 11
```

With the density held, and LDAUU = 0 and LDAUJ = 0, which should give back the ground state:

```
DAV:   5    -0.121683209547E+04   -0.32684E-07   -0.32534E-07  3135   0.537E-03
DAV:   6    -0.121683209549E+04   -0.28122E-07   -0.28274E-07  3045   0.428E-03
   1 F= -.12168321E+04 E0= -.12168321E+04  d E =-.363490E-84  mag=     2.0000

 total charge
# of ion       s       p       d       f       tot
    1        2.060   5.792   0.421   1.137   9.410
   60        2.060   5.790   0.423   1.132   9.405

 magnetization (x)
# of ion       s       p       d       f       tot
    1        0.017  -0.099   0.008   0.991   0.917
   60        0.017  -0.098   0.009   0.986   0.914
```

With the density held, and LDAUU = 0.2 and LDAUJ = 0.2:

```
DAV:   5    -0.121706206758E+04   -0.18450E-06   -0.18398E-06  4080   0.100E-02
DAV:   6    -0.121706206772E+04   -0.13935E-06   -0.13954E-06  3960   0.872E-03
   1 F= -.12170621E+04 E0= -.12170621E+04  d E =-.144518E-35  mag=     2.0000

 total charge
# of ion       s       p       d       f       tot
    1        2.060   5.791   0.421   1.155   9.427
   60        2.060   5.790   0.423   1.131   9.404

 magnetization (x)
# of ion       s       p       d       f       tot
    1        0.017  -0.099   0.008   0.997   0.922
   60        0.017  -0.098   0.009   0.986   0.913
```

With the density held, and LDAUU = -0.2 and LDAUJ = -0.2:

```
DAV:   5    -0.121660548219E+04   -0.20804E-06   -0.20855E-06  4035   0.103E-02
DAV:   6    -0.121660548235E+04   -0.15798E-06   -0.15759E-06  4035   0.903E-03
   1 F= -.12166055E+04 E0= -.12166055E+04  d E =-.123570E-58  mag=     2.0000

 total charge
# of ion       s       p       d       f       tot
    1        2.060   5.792   0.421   1.121   9.395
   60        2.060   5.790   0.423   1.132   9.405

 magnetization (x)
# of ion       s       p       d       f       tot
    1        0.017  -0.099   0.008   0.987   0.912
   60        0.017  -0.098   0.009   0.987   0.914
```

Self-consistent, with LDAUU = 0.2 and LDAUJ = 0.2:

```
DAV:   9    -0.121706143937E+04   -0.19636E-05   -0.18649E-05  4470   0.327E-02    0.176E-01
DAV:  10    -0.121706143992E+04   -0.54555E-06   -0.81284E-06  3855   0.198E-02
   1 F= -.12170614E+04 E0= -.12170614E+04  d E =-.176136E-28  mag=     2.0000

spin component  1
  0.1088  0.2286 -0.0703 -0.0299  0.0706 -0.1224 -0.0096
  0.2286  0.5927 -0.1728 -0.0793  0.1965 -0.3025 -0.0226
 -0.0703 -0.1728  0.0648  0.0231 -0.0602  0.0919  0.0020
 -0.0299 -0.0793  0.0231  0.0418 -0.0194  0.0417  0.0045
  0.0706  0.1965 -0.0602 -0.0194  0.0838 -0.0986 -0.0082
 -0.1224 -0.3025  0.0919  0.0417 -0.0986  0.1671  0.0077
 -0.0096 -0.0226  0.0020  0.0045 -0.0082  0.0077  0.0151
spin component  2
  0.0118 -0.0036 -0.0014 -0.0005 -0.0043 -0.0007 -0.0013
 -0.0036  0.0059  0.0025  0.0008 -0.0003  0.0011 -0.0004
 -0.0014  0.0025  0.0096  0.0006 -0.0004 -0.0002 -0.0019
 -0.0005  0.0008  0.0006  0.0196  0.0032  0.0004  0.0011
 -0.0043 -0.0003 -0.0004  0.0032  0.0121  0.0017  0.0002
 -0.0007  0.0011 -0.0002  0.0004  0.0017  0.0080 -0.0014
 -0.0013 -0.0004 -0.0019  0.0011  0.0002 -0.0014  0.0106
```

The traces are 1.0741 + 0.0776 = 1.1517.

Self-consistent, with LDAUU = -0.2 and LDAUJ = -0.2:

```
DAV:   9    -0.121660497500E+04   -0.20784E-05   -0.12476E-05  3915   0.303E-02    0.487E-02
DAV:  10    -0.121660497686E+04   -0.18547E-05   -0.94252E-06  3405   0.229E-02
   1 F= -.12166050E+04 E0= -.12166050E+04  d E =-.136484E-84  mag=     2.0000

spin component  1
  0.1065  0.2282 -0.0702 -0.0303  0.0713 -0.1219 -0.0093
  0.2282  0.5906 -0.1730 -0.0796  0.1962 -0.3021 -0.0221
 -0.0702 -0.1730  0.0636  0.0234 -0.0601  0.0918  0.0025
 -0.0303 -0.0796  0.0234  0.0381 -0.0204  0.0418  0.0043
  0.0713  0.1962 -0.0601 -0.0204  0.0818 -0.0989 -0.0079
 -0.1219 -0.3021  0.0918  0.0418 -0.0989  0.1659  0.0080
 -0.0093 -0.0221  0.0025  0.0043 -0.0079  0.0080  0.0135
spin component  2
  0.0108 -0.0033 -0.0013 -0.0004 -0.0039 -0.0007 -0.0012
 -0.0033  0.0054  0.0023  0.0008 -0.0003  0.0009 -0.0004
 -0.0013  0.0023  0.0087  0.0006 -0.0003 -0.0001 -0.0017
 -0.0004  0.0008  0.0006  0.0178  0.0029  0.0004  0.0010
 -0.0039 -0.0003 -0.0003  0.0029  0.0109  0.0016  0.0001
 -0.0007  0.0009 -0.0001  0.0004  0.0016  0.0073 -0.0012
 -0.0012 -0.0004 -0.0017  0.0010  0.0001 -0.0012  0.0096
```

The traces are 1.0600 + 0.0705 = 1.1305.

With the density held, and LDAUU = 0.1 and LDAUJ = 0.1:

```
DAV:   5    -0.121694663507E+04   -0.12043E-06   -0.12031E-06  3870   0.941E-03
DAV:   6    -0.121694663516E+04   -0.91677E-07   -0.91814E-07  3720   0.697E-03
   1 F= -.12169466E+04 E0= -.12169466E+04  d E =-.220668E-25  mag=     2.0000

 total charge
# of ion       s       p       d       f       tot
    1        2.060   5.791   0.421   1.146   9.418
   60        2.060   5.790   0.423   1.132   9.405

 magnetization (x)
# of ion       s       p       d       f       tot
    1        0.017  -0.099   0.008   0.994   0.919
   60        0.017  -0.098   0.009   0.986   0.913
```

With the density held, and LDAUU = -0.1 and LDAUJ = -0.1:

```
DAV:   5    -0.121671839329E+04   -0.11922E-06   -0.11931E-06  3765   0.918E-03
DAV:   6    -0.121671839338E+04   -0.88708E-07   -0.88322E-07  3540   0.692E-03
   1 F= -.12167184E+04 E0= -.12167184E+04  d E =-.468266E-84  mag=     2.0000

 total charge
# of ion       s       p       d       f       tot
    1        2.060   5.792   0.421   1.129   9.402
   60        2.060   5.790   0.423   1.132   9.405

 magnetization (x)
# of ion       s       p       d       f       tot
    1        0.017  -0.099   0.008   0.989   0.914
   60        0.017  -0.098   0.009   0.986   0.914
```

Self-consistent, with LDAUU = 0.1 and LDAUJ = 0.1:

```
DAV:   9    -0.121694647737E+04    0.50784E-06   -0.75779E-06  3405   0.236E-02    0.188E-02
DAV:  10    -0.121694647722E+04    0.15392E-06   -0.64350E-06  3105   0.185E-02
   1 F= -.12169465E+04 E0= -.12169465E+04  d E =-.650784E-18  mag=     2.0000

spin component  1
  0.1082  0.2285 -0.0703 -0.0299  0.0708 -0.1223 -0.0095
  0.2285  0.5921 -0.1728 -0.0793  0.1963 -0.3023 -0.0225
 -0.0703 -0.1728  0.0645  0.0232 -0.0602  0.0919  0.0021
 -0.0299 -0.0793  0.0232  0.0409 -0.0196  0.0417  0.0045
  0.0708  0.1963 -0.0602 -0.0196  0.0833 -0.0986 -0.0081
 -0.1223 -0.3023  0.0919  0.0417 -0.0986  0.1668  0.0078
 -0.0095 -0.0225  0.0021  0.0045 -0.0081  0.0078  0.0147
spin component  2
  0.0116 -0.0035 -0.0014 -0.0005 -0.0042 -0.0007 -0.0013
 -0.0035  0.0058  0.0025  0.0008 -0.0003  0.0010 -0.0004
 -0.0014  0.0025  0.0094  0.0006 -0.0004 -0.0001 -0.0019
 -0.0005  0.0008  0.0006  0.0192  0.0031  0.0004  0.0011
 -0.0042 -0.0003 -0.0004  0.0031  0.0118  0.0017  0.0002
 -0.0007  0.0010 -0.0001  0.0004  0.0017  0.0078 -0.0013
 -0.0013 -0.0004 -0.0019  0.0011  0.0002 -0.0013  0.0103
```

The traces are 1.0705 + 0.0759 = 1.1464.

Self-consistent, with LDAUU = -0.1 and LDAUJ = -0.1:

```
DAV:   9    -0.121671827137E+04   -0.53498E-05   -0.60891E-06  3930   0.159E-02    0.796E-02
DAV:  10    -0.121671827170E+04   -0.32320E-06   -0.47614E-06  3450   0.173E-02
   1 F= -.12167183E+04 E0= -.12167183E+04  d E =-.429189E-86  mag=     2.0000

spin component  1
  0.1071  0.2283 -0.0703 -0.0301  0.0711 -0.1220 -0.0094
  0.2283  0.5911 -0.1729 -0.0795  0.1963 -0.3022 -0.0222
 -0.0703 -0.1729  0.0639  0.0233 -0.0601  0.0918  0.0023
 -0.0301 -0.0795  0.0233  0.0391 -0.0201  0.0418  0.0044
  0.0711  0.1963 -0.0601 -0.0201  0.0823 -0.0988 -0.0080
 -0.1220 -0.3022  0.0918  0.0418 -0.0988  0.1663  0.0079
 -0.0094 -0.0222  0.0023  0.0044 -0.0080  0.0079  0.0140
spin component  2
  0.0111 -0.0033 -0.0013 -0.0004 -0.0040 -0.0007 -0.0012
 -0.0033  0.0056  0.0024  0.0008 -0.0003  0.0010 -0.0004
 -0.0013  0.0024  0.0090  0.0006 -0.0003 -0.0001 -0.0018
 -0.0004  0.0008  0.0006  0.0183  0.0030  0.0004  0.0010
 -0.0040 -0.0003 -0.0003  0.0030  0.0113  0.0016  0.0002
 -0.0007  0.0010 -0.0001  0.0004  0.0016  0.0075 -0.0013
 -0.0012 -0.0004 -0.0018  0.0010  0.0002 -0.0013  0.0099
```

The traces are 1.0638 + 0.0727 = 1.1365.

With the density held, and LDAUU = 0.2 and LDAUJ = -0.2:

```
DAV:   5    -0.121703236835E+04   -0.19575E-06   -0.19622E-06  3990   0.102E-02
DAV:   6    -0.121703236850E+04   -0.14992E-06   -0.15049E-06  3960   0.896E-03
   1 F= -.12170324E+04 E0= -.12170324E+04  d E =-.464369E-36  mag=     2.0000

 total charge
# of ion       s       p       d       f       tot
    1        2.060   5.791   0.421   1.143   9.416
   60        2.060   5.790   0.423   1.132   9.405

 magnetization (x)
# of ion       s       p       d       f       tot
    1        0.017  -0.099   0.007   1.008   0.933
   60        0.017  -0.098   0.009   0.986   0.913
```

With the density held, and LDAUU = -0.2 and LDAUJ = 0.2:

```
DAV:   5    -0.121663518142E+04   -0.19628E-06   -0.19630E-06  4125   0.101E-02
DAV:   6    -0.121663518156E+04   -0.14685E-06   -0.14665E-06  4035   0.879E-03
   1 F= -.12166352E+04 E0= -.12166352E+04  d E =-.536484E-58  mag=     2.0000

 total charge
# of ion       s       p       d       f       tot
    1        2.060   5.792   0.421   1.133   9.406
   60        2.060   5.790   0.423   1.132   9.405

 magnetization (x)
# of ion       s       p       d       f       tot
    1        0.017  -0.099   0.008   0.975   0.901
   60        0.017  -0.098   0.009   0.987   0.914
```

Self-consistent, with LDAUU = 0.2 and LDAUJ = -0.2:

```
DAV:   9    -0.121703237866E+04   -0.85871E-07   -0.10346E-05  3810   0.205E-02    0.299E-02
DAV:  10    -0.121703237924E+04   -0.58352E-06   -0.82317E-06  3885   0.263E-02
   1 F= -.12170324E+04 E0= -.12170324E+04  d E =-.144552E-35  mag=     2.0000

spin component  1
  0.1092  0.2284 -0.0703 -0.0297  0.0703 -0.1225 -0.0097
  0.2284  0.5929 -0.1726 -0.0793  0.1964 -0.3025 -0.0228
 -0.0703 -0.1726  0.0651  0.0231 -0.0603  0.0919  0.0019
 -0.0297 -0.0793  0.0231  0.0429 -0.0191  0.0418  0.0046
  0.0703  0.1964 -0.0603 -0.0191  0.0845 -0.0985 -0.0083
 -0.1225 -0.3025  0.0919  0.0418 -0.0985  0.1675  0.0077
 -0.0097 -0.0228  0.0019  0.0046 -0.0083  0.0077  0.0156
spin component  2
  0.0103 -0.0032 -0.0012 -0.0005 -0.0037 -0.0006 -0.0011
 -0.0032  0.0052  0.0022  0.0007 -0.0002  0.0010 -0.0003
 -0.0012  0.0022  0.0084  0.0006 -0.0004 -0.0001 -0.0017
 -0.0005  0.0007  0.0006  0.0169  0.0027  0.0004  0.0009
 -0.0037 -0.0002 -0.0004  0.0027  0.0105  0.0015  0.0002
 -0.0006  0.0010 -0.0001  0.0004  0.0015  0.0069 -0.0012
 -0.0011 -0.0003 -0.0017  0.0009  0.0002 -0.0012  0.0092
```

The traces are 1.0777 + 0.0674 = 1.1451.

Self-consistent, with LDAUU = -0.2 and LDAUJ = 0.2:

```
DAV:   9    -0.121663524204E+04   -0.15018E-05   -0.69305E-06  3750   0.177E-02    0.224E-02
DAV:  10    -0.121663524280E+04   -0.75867E-06   -0.50595E-06  3825   0.185E-02
   1 F= -.12166352E+04 E0= -.12166352E+04  d E =-.156648E-61  mag=     2.0000

spin component  1
  0.1062  0.2283 -0.0703 -0.0303  0.0715 -0.1219 -0.0092
  0.2283  0.5902 -0.1731 -0.0795  0.1962 -0.3020 -0.0218
 -0.0703 -0.1731  0.0634  0.0234 -0.0601  0.0918  0.0025
 -0.0303 -0.0795  0.0234  0.0373 -0.0206  0.0418  0.0042
  0.0715  0.1962 -0.0601 -0.0206  0.0813 -0.0990 -0.0078
 -0.1219 -0.3020  0.0918  0.0418 -0.0990  0.1656  0.0079
 -0.0092 -0.0218  0.0025  0.0042 -0.0078  0.0079  0.0132
spin component  2
  0.0124 -0.0037 -0.0014 -0.0004 -0.0045 -0.0008 -0.0014
 -0.0037  0.0063  0.0027  0.0009 -0.0003  0.0011 -0.0005
 -0.0014  0.0027  0.0100  0.0006 -0.0004 -0.0002 -0.0020
 -0.0004  0.0009  0.0006  0.0207  0.0034  0.0005  0.0011
 -0.0045 -0.0003 -0.0004  0.0034  0.0127  0.0018  0.0002
 -0.0008  0.0011 -0.0002  0.0005  0.0018  0.0084 -0.0014
 -0.0014 -0.0005 -0.0020  0.0011  0.0002 -0.0014  0.0111
```

The traces are 1.0572 + 0.0816 = 1.1388.

For shifts of ±0.2 eV, χ₀ = (1.155 − 1.121) / 0.4 = 0.08500 and χ = (1.1517 − 1.1305) / 0.4 = 0.05300 electrons per eV. So U = 1/χ − 1/χ₀ = 18.87 − 11.76 = 7.10 eV, which the rounding of the printed numbers leaves uncertain by 0.20.

The energy falls by Nα + χα²/2, so the last cycles' energies give the same quantities by another road: χ₀ = (2 × (-1216.8320955) − (-1217.0620677) − (-1216.6054824)) / 0.2² = 0.08398, and χ = (2 × (-1216.8320952) − (-1217.0614399) − (-1216.6049769)) / 0.2² = 0.05566. From these U = 6.06 eV.

For shifts of ±0.1 eV, χ₀ = (1.146 − 1.129) / 0.2 = 0.08500 and χ = (1.1464 − 1.1365) / 0.2 = 0.04950 electrons per eV. So U = 1/χ − 1/χ₀ = 20.20 − 11.76 = 8.44 eV, which the rounding of the printed numbers leaves uncertain by 0.42.

The energy falls by Nα + χα²/2, so the last cycles' energies give the same quantities by another road: χ₀ = (2 × (-1216.8320955) − (-1216.9466352) − (-1216.7183934)) / 0.1² = 0.08376, and χ = (2 × (-1216.8320952) − (-1216.9464772) − (-1216.7182717)) / 0.1² = 0.05586. From these U = 5.96 eV.

For Hund's J the two spins are counted apart. With the density held they are half the sum and half the difference of the charge and the moment.

| Run | Lowering of ↑ (eV) | Of ↓ (eV) | ↑ electrons | ↓ electrons |
| --- | --- | --- | --- | --- |
| bare | 0.2 | 0.2 | 1.0760 | 0.0790 |
| bare | -0.2 | -0.2 | 1.0540 | 0.0670 |
| bare | 0.2 | -0.2 | 1.0755 | 0.0675 |
| bare | -0.2 | 0.2 | 1.0540 | 0.0790 |
| screened | 0.2 | 0.2 | 1.0741 | 0.0776 |
| screened | -0.2 | -0.2 | 1.0600 | 0.0705 |
| screened | 0.2 | -0.2 | 1.0777 | 0.0674 |
| screened | -0.2 | 0.2 | 1.0572 | 0.0816 |

Half the sum of the two kinds of shift's slopes is the answer to ↑ alone, and half their difference that to ↓ alone. With a row for each spin that answers and a column for each that is shifted, χ₀ = [[0.0544, 0.0006], [0.0006, 0.0294]] and χ = [[0.0433, -0.0080], [-0.0089, 0.0266]]. Then f = χ⁻¹ − χ₀⁻¹ = [[6.25, 7.80], [8.60, 5.98]] eV, and J = (f↑↓ + f↓↑ − f↑↑ − f↓↓) / 4 = 1.04 eV. With no numerical error f↑↓ and f↓↑ would be equal. That formula weighs the two spins equally. Under opposite shifts they really change by a = 0.0513 and b = -0.0355 per eV, and with those weights J = −((f↑↑ − f↓↑)a + (f↑↓ − f↓↓)b) / (2(a − b)) = 1.07 eV. The latter is the one quoted, and moving the printed numbers at random by their rounding moves it by 0.189 eV.

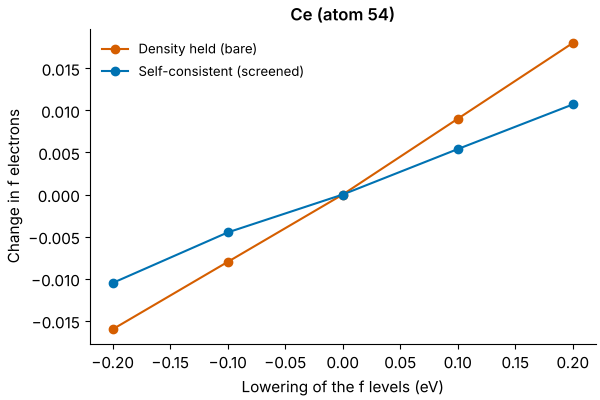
The electrons that one atom's shell gains as its levels are lowered, in the cell of 60 atoms. U is the inverse slope of the screened line less that of the bare one.

#### Results of the linear response

Ce (atom 54) has U = 7.10 eV in the cell of 60 atoms, from the counts. Its errors are 0.20 eV from the printed digits, 1.05 eV from the difference between counts and energies, 0.09 eV from halving the shift (by the energies), or 1.07 eV in quadrature. Its J is 1.07 ± 0.19 eV, with 0.19 from the printed digits, 0.02 from the weighting of the spins.

### The U that is adopted

All of this crystal's polymorphs share one U for each element, so that their results can be compared. It was fixed on polymorph F1, and is rounded to 0.1 eV. Ce takes the U of its linear response, since the gap doesn't fix this shell's own U, and by convention an f shell's response goes before the match of its moment.

| Element | U (eV) | Fixed by |
| --- | --- | --- |
| Ce | 7.1 | linear response |

```
```

### Limits

The open shells' moments start parallel. That need not be the lowest spin order, so gaps in another order or on another k-mesh will differ. There is no spin–orbit coupling, and the atoms are held where r²SCAN+rVV10 put them. The runs leave out rVV10. A U belongs to the projectors on which it acts, here those of VASP's Ce_GW, and doesn't carry over to another code or another PAW file. An open f shell can have several metastable orbital fillings, which weren't searched, and its moment here is of spin alone. Only the atoms named were shifted. Any other kind of site may answer differently, which the errors leave out. A matched U is a fit to HSE06, and the linear response's is a curvature of r²SCAN's energy, so the two need not agree, and neither's error covers their difference. The response is from one cell only, whose size is untested, for Ce (atom 54). Ce's mean moment changes by under 0.02 μB over the scan, so it can't fix a U.

## Charges and bonding of La2CeZn3Pb3Br21 in polymorph F1

Values are for ordering F1-1 (P1) alone. It stands for 99% of this polymorph's weight at 300 K, which includes any orderings that have no DFT of their own.

Bader's analysis divides space at the surfaces across which the electron density has no gradient, so that each nucleus has a basin. The basins were found in the density of all electrons, rebuilt from the projector-augmented waves, with the weights of Yu and Trinkle in critic2. The smooth valence density was then added up in them, since a grid can't resolve the cusps at the nuclei.

The cell has 60 atoms, and these vectors in Å, which fix the axes x, y and z and all fractional coordinates: a₁ = (10.5064, 0.0000, 0.0000); a₂ = (0.0601, 12.2026, 0.0000); a₃ = (3.3616, 5.9402, 14.1913). The density is that of r²SCAN+rVV10 in VASP at 600 eV, on a 2×2×2 mesh of k-points, and is tabulated on a grid of 180×216×270 points. A Hubbard U − J of 7.1 eV on the f shell of Ce is added, as calculated in VASP for this composition, from linear response, and the structure is kept as it was relaxed, without a U and with the relaxation's own spins. The spins are parallel, as in the relaxation, which need not be the lowest order.

```
       N       E                     dE             d eps       ncg     rms          rms(c)
DAV:   1     0.744732679781E+04    0.74473E+04   -0.21796E+05 15765   0.325E+03
DAV:   2     0.208632627709E+04   -0.53610E+04   -0.47285E+04 13350   0.865E+02
DAV:   3    -0.317441897361E+03   -0.24038E+04   -0.22229E+04 16125   0.479E+02
DAV:   4    -0.112302348235E+04   -0.80558E+03   -0.72463E+03 20700   0.299E+02
DAV:   5    -0.127926572704E+04   -0.15624E+03   -0.14954E+03 20730   0.154E+02
DAV:   6    -0.130597254306E+04   -0.26707E+02   -0.26068E+02 21120   0.564E+01    0.583E+01
DAV:   7    -0.119375758898E+04    0.11221E+03   -0.92970E+01 18015   0.809E+01    0.407E+01
DAV:   8    -0.119532366778E+04   -0.15661E+01   -0.33495E+01 20985   0.286E+01    0.302E+01
DAV:   9    -0.119795479167E+04   -0.26311E+01   -0.14718E+01 20910   0.162E+01    0.170E+01
DAV:  10    -0.119893943485E+04   -0.98464E+00   -0.33044E+00 20595   0.959E+00    0.101E+01
DAV:  11    -0.119953595811E+04   -0.59652E+00   -0.88985E-01 20610   0.488E+00    0.414E+00
DAV:  12    -0.119973507893E+04   -0.19912E+00   -0.33524E-01 20850   0.319E+00    0.225E+00
DAV:  13    -0.119976255617E+04   -0.27477E-01   -0.12207E-01 20910   0.159E+00    0.242E+00
DAV:  14    -0.119976004503E+04    0.25111E-02   -0.34429E-02 20640   0.812E-01    0.278E+00
DAV:  15    -0.119983672983E+04   -0.76685E-01   -0.27138E-02 20790   0.122E+00    0.128E+00
DAV:  16    -0.119987471593E+04   -0.37986E-01   -0.42502E-02 20880   0.953E-01    0.723E-01
DAV:  17    -0.119988156432E+04   -0.68484E-02   -0.18351E-02 20565   0.496E-01    0.742E-01
DAV:  18    -0.119988639613E+04   -0.48318E-02   -0.40795E-03 20655   0.257E-01    0.692E-01
DAV:  19    -0.119989830985E+04   -0.11914E-01   -0.61183E-03 19005   0.349E-01    0.480E-01
DAV:  20    -0.119991303584E+04   -0.14726E-01   -0.10679E-02 20475   0.398E-01    0.306E-01
DAV:  21    -0.119991999417E+04   -0.69583E-02   -0.47978E-03 18720   0.228E-01    0.292E-01
DAV:  22    -0.119992353884E+04   -0.35447E-02   -0.18857E-03 12900   0.127E-01    0.288E-01
DAV:  23    -0.119992584817E+04   -0.23093E-02   -0.91225E-04 13275   0.800E-02    0.288E-01
DAV:  24    -0.119991540429E+04    0.10444E-01   -0.25920E-03 12360   0.262E-01    0.314E-01
DAV:  25    -0.119993540678E+04   -0.20002E-01   -0.84155E-03 16290   0.464E-01    0.276E-01
DAV:  26    -0.119993723060E+04   -0.18238E-02   -0.23376E-03 17745   0.121E-01    0.329E-01
DAV:  27    -0.119996783548E+04   -0.30605E-01   -0.30336E-02 18360   0.696E-01    0.394E-01
DAV:  28    -0.119997806137E+04   -0.10226E-01   -0.14274E-02 20250   0.278E-01    0.481E-01
DAV:  29    -0.119999148166E+04   -0.13420E-01   -0.71288E-03 18180   0.318E-01    0.470E-01
DAV:  30    -0.119998687917E+04    0.46025E-02   -0.18674E-03 15195   0.195E-01    0.500E-01
DAV:  31    -0.119998692022E+04   -0.41048E-04   -0.75682E-04 11970   0.551E-02    0.500E-01
DAV:  32    -0.119998691740E+04    0.28237E-05   -0.59050E-05  9435   0.267E-02
   1 F= -.11999869E+04 E0= -.11999869E+04  d E =-.738731E-41  mag=     2.0007
```

This is critic2's table, with the atoms in order of atomic number. Volumes are in bohr³, each of 0.14818 Å³. The last column has the valence electrons in each basin, and the columns cp, ncp and mult, which label the sites, aren't used. Nor are Pop and Lap, the sums of the whole density and its Laplacian, which the cusps spoil.

```
* Integrated atomic properties
# Integrable properties 1 to 4
# Id   cp   ncp   Name  Z   mult     Volume            Pop             Lap          electrons
  1    1    1      Zn   30  --   9.33898065E+01  2.97646301E+01 -1.07872518E+00  1.09772439E+01
  2    2    2      Zn   30  --   9.03750764E+01  2.91728343E+01 -2.09709327E+00  1.09640686E+01
  3    3    3      Zn   30  --   9.34651265E+01  2.92896405E+01 -9.25957265E-01  1.09766676E+01
  4    4    4      Zn   30  --   9.03031069E+01  3.17748695E+01 -1.69550112E+00  1.09640781E+01
  5    5    5      Zn   30  --   9.34527604E+01  2.85700213E+01 -1.08576911E+00  1.09768959E+01
  6    6    6      Zn   30  --   9.02330573E+01  2.90807328E+01 -4.23213937E-01  1.09644513E+01
  7    7    7      Br   35  --   2.39861563E+02  3.42829287E+01  3.67900765E+00  7.64510558E+00
  8    8    8      Br   35  --   2.43247250E+02  3.54018811E+01  6.31907863E-01  7.61582574E+00
  9    9    9      Br   35  --   2.41052162E+02  3.53591351E+01 -6.76171452E-01  7.57318061E+00
  10   10   10     Br   35  --   2.41174940E+02  3.57890157E+01  1.65504472E+00  7.68585315E+00
  11   11   11     Br   35  --   2.37251225E+02  3.48685060E+01 -3.00001847E+00  7.52325621E+00
  12   12   12     Br   35  --   2.32800662E+02  3.44635626E+01  2.07480594E+00  7.60489296E+00
  13   13   13     Br   35  --   2.42728535E+02  3.98689470E+01  8.63247059E-01  7.62939680E+00
  14   14   14     Br   35  --   2.27563463E+02  3.44697274E+01  6.07761518E-01  7.54619396E+00
  15   15   15     Br   35  --   2.18461453E+02  3.63297402E+01 -3.10201145E-01  7.67844123E+00
  16   16   16     Br   35  --   2.21350054E+02  3.46293631E+01 -9.05805267E-01  7.68975976E+00
  17   17   17     Br   35  --   2.43214514E+02  3.56868043E+01  1.12293378E-01  7.51590321E+00
  18   18   18     Br   35  --   2.31892777E+02  3.68321408E+01  6.30842565E-01  7.60148156E+00
  19   19   19     Br   35  --   2.43693338E+02  3.46467615E+01 -4.42683283E-01  7.51714146E+00
  20   20   20     Br   35  --   2.34829950E+02  3.49463244E+01 -3.99951644E-01  7.66163851E+00
  21   21   21     Br   35  --   2.40411206E+02  3.51074805E+01  6.29635435E+00  7.65088419E+00
  22   22   22     Br   35  --   2.44072609E+02  3.45920202E+01  6.49839561E-01  7.61101976E+00
  23   23   23     Br   35  --   2.40459135E+02  3.66096401E+01  1.43149141E+00  7.57507841E+00
  24   24   24     Br   35  --   2.42690449E+02  3.48104174E+01  1.39141636E-01  7.69024084E+00
  25   25   25     Br   35  --   2.36985732E+02  3.43580539E+01 -4.74900735E+00  7.52272623E+00
  26   26   26     Br   35  --   2.32760319E+02  3.45802416E+01  2.17680783E+00  7.60414044E+00
  27   27   27     Br   35  --   2.42858439E+02  3.43067994E+01 -6.88695283E+00  7.63583788E+00
  28   28   28     Br   35  --   2.26720880E+02  3.47011821E+01  2.82767672E-01  7.54459288E+00
  29   29   29     Br   35  --   2.17456263E+02  3.44343913E+01 -1.46167526E+00  7.68462023E+00
  30   30   30     Br   35  --   2.22308077E+02  3.43688659E+01 -9.89997388E-01  7.68394375E+00
  31   31   31     Br   35  --   2.43180367E+02  3.56192911E+01 -2.27132813E-01  7.51640501E+00
  32   32   32     Br   35  --   2.32574205E+02  3.52653218E+01  4.10720962E-01  7.59848866E+00
  33   33   33     Br   35  --   2.32103636E+02  3.42218856E+01 -1.18615990E-01  7.60091736E+00
  34   34   34     Br   35  --   2.34015564E+02  3.52055571E+01  3.00696363E-01  7.66445172E+00
  35   35   35     Br   35  --   2.39940514E+02  3.43529499E+01  5.49664819E+00  7.64526706E+00
  36   36   36     Br   35  --   2.43881331E+02  3.47407483E+01  6.23062312E-02  7.61037426E+00
  37   37   37     Br   35  --   2.41137940E+02  3.58793197E+01 -2.89875494E-01  7.57324740E+00
  38   38   38     Br   35  --   2.42684783E+02  3.55364528E+01  1.74259483E-01  7.68563554E+00
  39   39   39     Br   35  --   2.37108077E+02  3.41975636E+01 -2.13899115E+00  7.52299763E+00
  40   40   40     Br   35  --   2.32141181E+02  3.43901570E+01  4.92203045E+00  7.60709498E+00
  41   41   41     Br   35  --   2.42702263E+02  3.57258270E+01  8.33277520E-01  7.62881961E+00
  42   42   42     Br   35  --   2.27211584E+02  3.42886538E+01  3.91554142E-01  7.54494768E+00
  43   43   43     Br   35  --   2.18306309E+02  3.55630161E+01 -7.12502776E-01  7.67813252E+00
  44   44   44     Br   35  --   2.22214308E+02  3.47880638E+01 -4.98244428E-01  7.68373762E+00
  45   45   45     Br   35  --   2.32199952E+02  3.44692442E+01 -6.90919446E-01  7.60014715E+00
  46   46   46     Br   35  --   2.32850514E+02  3.45574871E+01  3.13737595E-01  7.59915389E+00
  47   47   47     Br   35  --   2.31355753E+02  3.43691121E+01 -7.00851882E-01  7.60459292E+00
  48   48   48     Br   35  --   2.34001447E+02  3.45804011E+01  2.08019544E-01  7.65857811E+00
  49   49   49     La   57  --   1.42516023E+02  5.35102740E+01 -5.83778922E-01  8.98228671E+00
  50   50   50     La   57  --   1.43774284E+02  5.41007554E+01  3.59949740E-01  8.97785582E+00
  51   51   51     La   57  --   1.42359450E+02  5.35127908E+01 -7.86860101E-02  8.98304224E+00
  52   52   52     La   57  --   1.43867860E+02  5.31711407E+01  3.34828970E-01  8.97758177E+00
  53   53   53     Ce   58  --   1.37450789E+02  5.55140576E+01 -3.99961085E+00  9.96035772E+00
  54   54   54     Ce   58  --   1.38887160E+02  5.42148939E+01 -7.12567061E-01  9.95483258E+00
  55   55   55     Pb   82  --   1.68370149E+02  7.91047728E+01 -4.60128339E+00  1.47672918E+01
  56   56   56     Pb   82  --   1.68862403E+02  8.28828779E+01  1.26751992E+01  1.47746487E+01
  57   57   57     Pb   82  --   1.68466258E+02  7.77065198E+01 -2.99855674E+00  1.47674738E+01
  58   58   58     Pb   82  --   1.69330549E+02  7.92250054E+01  1.27960323E+00  1.47761189E+01
  59   59   59     Pb   82  --   1.68227105E+02  8.00528632E+01 -5.01501053E+00  1.47662772E+01
  60   60   60     Pb   82  --   1.69128593E+02  7.79694863E+01  1.50120664E+00  1.47746853E+01
------------------------------------------------------------------------------------------------
  Sum                            1.22779143E+04  2.45181315E+03 -2.86308754E-11  5.30000002E+02
```

critic2 took 59.3 s, reading the grids included, with 16 threads (Intel(R) Xeon(R) Processor).

The basins hold 530.000 of the cell's 530 valence electrons, and fill 1819.40 of its 1819.40 Å³. An atom's charge is the valence count that the calculation gives it, less the electrons N in its basin. Its radius is that of a sphere of the basin's volume.

The moments are sums of VASP's spin density in soft-edged spheres round the atoms, as large as can be without overlapping (radii Ce 1.32 Å). They miss the spin between the spheres, so they can lie below VASP's projected moments.

| Site | Atoms | Fractional position | Valence | N | Charge (e) | Volume (Å³) | Radius (Å) | Moment in a sphere (μB) |
| --- | --- | --- | --- | --- | --- | --- | --- | --- |
| La1 | 1 | 0.227 0.320 0.831 | 11 | 8.982 | +2.018 | 21.12 | 1.71 | 0.00 |
| La2 | 1 | 0.491 0.997 0.844 | 11 | 8.978 | +2.022 | 21.31 | 1.72 | 0.00 |
| La3 | 1 | 0.894 0.654 0.498 | 11 | 8.983 | +2.017 | 21.10 | 1.71 | 0.00 |
| La4 | 1 | 0.158 0.330 0.510 | 11 | 8.978 | +2.022 | 21.32 | 1.72 | 0.00 |
| Ce1 | 1 | 0.560 0.986 0.164 | 12 | 9.960 | +2.040 | 20.37 | 1.69 | +1.00 |
| Ce2 | 1 | 0.825 0.662 0.177 | 12 | 9.955 | +2.045 | 20.58 | 1.70 | +1.00 |
| Zn1 | 1 | 0.804 0.802 0.703 | 12 | 10.977 | +1.023 | 13.84 | 1.49 | 0.00 |
| Zn2 | 1 | 0.307 0.673 0.791 | 12 | 10.964 | +1.036 | 13.39 | 1.47 | 0.00 |
| Zn3 | 1 | 0.137 0.468 0.037 | 12 | 10.977 | +1.023 | 13.85 | 1.49 | 0.00 |
| Zn4 | 1 | 0.640 0.339 0.125 | 12 | 10.964 | +1.036 | 13.38 | 1.47 | 0.00 |
| Zn5 | 1 | 0.471 0.135 0.369 | 12 | 10.977 | +1.023 | 13.85 | 1.49 | 0.00 |
| Zn6 | 1 | 0.974 0.006 0.459 | 12 | 10.964 | +1.036 | 13.37 | 1.47 | 0.00 |
| Pb1 | 1 | 0.391 0.680 0.493 | 16 | 14.767 | +1.233 | 24.95 | 1.81 | 0.00 |
| Pb2 | 1 | 0.322 0.619 0.200 | 16 | 14.775 | +1.225 | 25.02 | 1.81 | 0.00 |
| Pb3 | 1 | 0.724 0.346 0.828 | 16 | 14.768 | +1.232 | 24.96 | 1.81 | 0.00 |
| Pb4 | 1 | 0.655 0.285 0.533 | 16 | 14.776 | +1.224 | 25.09 | 1.82 | 0.00 |
| Pb5 | 1 | 0.055 0.014 0.161 | 16 | 14.766 | +1.234 | 24.93 | 1.81 | 0.00 |
| Pb6 | 1 | 0.987 0.952 0.868 | 16 | 14.775 | +1.225 | 25.06 | 1.82 | 0.00 |
| Br1 | 1 | 0.769 0.082 0.795 | 7 | 7.645 | -0.645 | 35.54 | 2.04 | 0.00 |
| Br2 | 1 | 0.857 0.717 0.975 | 7 | 7.616 | -0.616 | 36.05 | 2.05 | 0.00 |
| Br3 | 1 | 0.611 0.777 0.820 | 7 | 7.573 | -0.573 | 35.72 | 2.04 | 0.00 |
| Br4 | 1 | 0.508 0.842 0.041 | 7 | 7.686 | -0.686 | 35.74 | 2.04 | 0.00 |
| Br5 | 1 | 0.007 0.882 0.710 | 7 | 7.523 | -0.523 | 35.16 | 2.03 | 0.00 |
| Br6 | 1 | 0.865 0.604 0.708 | 7 | 7.605 | -0.605 | 34.50 | 2.02 | 0.00 |
| Br7 | 1 | 0.946 0.245 0.900 | 7 | 7.629 | -0.629 | 35.97 | 2.05 | 0.00 |
| Br8 | 1 | 0.096 0.544 0.874 | 7 | 7.546 | -0.546 | 33.72 | 2.00 | 0.00 |
| Br9 | 1 | 0.493 0.269 0.741 | 7 | 7.678 | -0.678 | 32.37 | 1.98 | 0.00 |
| Br10 | 1 | 0.564 0.721 0.275 | 7 | 7.690 | -0.690 | 32.80 | 1.99 | 0.00 |
| Br11 | 1 | 0.695 0.459 0.962 | 7 | 7.516 | -0.516 | 36.04 | 2.05 | 0.00 |
| Br12 | 1 | 0.599 0.490 0.193 | 7 | 7.601 | -0.601 | 34.36 | 2.02 | 0.00 |
| Br13 | 1 | 0.362 0.792 0.628 | 7 | 7.517 | -0.517 | 36.11 | 2.05 | 0.00 |
| Br14 | 1 | 0.201 0.492 0.645 | 7 | 7.662 | -0.662 | 34.80 | 2.03 | 0.00 |
| Br15 | 1 | 0.100 0.748 0.130 | 7 | 7.651 | -0.651 | 35.63 | 2.04 | 0.00 |
| Br16 | 1 | 0.192 0.384 0.307 | 7 | 7.611 | -0.611 | 36.17 | 2.05 | 0.00 |
| Br17 | 1 | 0.944 0.445 0.153 | 7 | 7.575 | -0.575 | 35.63 | 2.04 | 0.00 |
| Br18 | 1 | 0.840 0.510 0.372 | 7 | 7.690 | -0.690 | 35.96 | 2.05 | 0.00 |
| Br19 | 1 | 0.340 0.549 0.042 | 7 | 7.523 | -0.523 | 35.12 | 2.03 | 0.00 |
| Br20 | 1 | 0.198 0.271 0.041 | 7 | 7.604 | -0.604 | 34.49 | 2.02 | 0.00 |
| Br21 | 1 | 0.281 0.915 0.231 | 7 | 7.636 | -0.636 | 35.99 | 2.05 | 0.00 |
| Br22 | 1 | 0.429 0.210 0.207 | 7 | 7.545 | -0.545 | 33.60 | 2.00 | 0.00 |
| Br23 | 1 | 0.824 0.934 0.076 | 7 | 7.685 | -0.685 | 32.22 | 1.97 | 0.00 |
| Br24 | 1 | 0.896 0.387 0.609 | 7 | 7.684 | -0.684 | 32.94 | 1.99 | 0.00 |
| Br25 | 1 | 0.029 0.126 0.295 | 7 | 7.516 | -0.516 | 36.04 | 2.05 | 0.00 |
| Br26 | 1 | 0.932 0.156 0.526 | 7 | 7.598 | -0.598 | 34.46 | 2.02 | 0.00 |
| Br27 | 1 | 0.437 0.502 0.820 | 7 | 7.601 | -0.601 | 34.39 | 2.02 | 0.00 |
| Br28 | 1 | 0.535 0.157 0.980 | 7 | 7.665 | -0.665 | 34.68 | 2.02 | 0.00 |
| Br29 | 1 | 0.436 0.416 0.461 | 7 | 7.645 | -0.645 | 35.56 | 2.04 | 0.00 |
| Br30 | 1 | 0.525 0.050 0.640 | 7 | 7.610 | -0.610 | 36.14 | 2.05 | 0.00 |
| Br31 | 1 | 0.279 0.111 0.486 | 7 | 7.573 | -0.573 | 35.73 | 2.04 | 0.00 |
| Br32 | 1 | 0.174 0.175 0.708 | 7 | 7.686 | -0.686 | 35.96 | 2.05 | 0.00 |
| Br33 | 1 | 0.674 0.215 0.375 | 7 | 7.523 | -0.523 | 35.14 | 2.03 | 0.00 |
| Br34 | 1 | 0.532 0.937 0.373 | 7 | 7.607 | -0.607 | 34.40 | 2.02 | 0.00 |
| Br35 | 1 | 0.613 0.579 0.566 | 7 | 7.629 | -0.629 | 35.96 | 2.05 | 0.00 |
| Br36 | 1 | 0.763 0.877 0.541 | 7 | 7.545 | -0.545 | 33.67 | 2.00 | 0.00 |
| Br37 | 1 | 0.159 0.603 0.407 | 7 | 7.678 | -0.678 | 32.35 | 1.98 | 0.00 |
| Br38 | 1 | 0.229 0.053 0.944 | 7 | 7.684 | -0.684 | 32.93 | 1.99 | 0.00 |
| Br39 | 1 | 0.104 0.836 0.487 | 7 | 7.600 | -0.600 | 34.41 | 2.02 | 0.00 |
| Br40 | 1 | 0.264 0.823 0.860 | 7 | 7.599 | -0.599 | 34.50 | 2.02 | 0.00 |
| Br41 | 1 | 0.769 0.168 0.154 | 7 | 7.605 | -0.605 | 34.28 | 2.02 | 0.00 |
| Br42 | 1 | 0.867 0.827 0.313 | 7 | 7.659 | -0.659 | 34.68 | 2.02 | 0.00 |

For an error bar the charges were found again in r²SCAN+U with lighter settings: 500 eV, a 1×1×1 mesh, a grid of 150×180×240 points and no rVV10.

```
* Integrated atomic properties
# Integrable properties 1 to 4
# Id   cp   ncp   Name  Z   mult     Volume            Pop             Lap          electrons
  1    1    1      Zn   30  --   9.33103168E+01  2.78793641E+01 -1.27019042E+00  1.09747344E+01
  2    2    2      Zn   30  --   9.03461950E+01  4.74600827E+01  9.09348011E+00  1.09632388E+01
  3    3    3      Zn   30  --   9.33826216E+01  2.77842799E+01 -1.71376176E+00  1.09739512E+01
  4    4    4      Zn   30  --   9.02809218E+01  5.26281441E+01  1.24803194E+01  1.09635039E+01
  5    5    5      Zn   30  --   9.33840109E+01  2.77145543E+01 -8.99079510E-01  1.09746330E+01
  6    6    6      Zn   30  --   9.01981595E+01  3.88600533E+01  4.72246113E+00  1.09635796E+01
  7    7    7      Br   35  --   2.39687621E+02  3.45693825E+01 -2.87059279E+00  7.64564761E+00
  8    8    8      Br   35  --   2.43433721E+02  3.45941832E+01  2.11199891E+00  7.61805326E+00
  9    9    9      Br   35  --   2.40906133E+02  3.48381909E+01 -4.03382723E+00  7.57408871E+00
  10   10   10     Br   35  --   2.41367886E+02  3.44244686E+01  1.85885024E-01  7.68728296E+00
  11   11   11     Br   35  --   2.37609079E+02  3.50723983E+01 -1.58027862E+00  7.52681167E+00
  12   12   12     Br   35  --   2.32916294E+02  3.49963807E+01  2.35190097E+00  7.60661566E+00
  13   13   13     Br   35  --   2.42588313E+02  4.01368512E+01  8.44909676E+00  7.63053620E+00
  14   14   14     Br   35  --   2.27447962E+02  3.47752005E+01 -3.06628190E-02  7.54598911E+00
  15   15   15     Br   35  --   2.18458878E+02  3.60055780E+01 -1.18126688E+00  7.67897040E+00
  16   16   16     Br   35  --   2.21340622E+02  3.48024443E+01 -1.62830246E+00  7.69046207E+00
  17   17   17     Br   35  --   2.43499839E+02  3.41142990E+01  4.75990635E-01  7.51831039E+00
  18   18   18     Br   35  --   2.31552719E+02  3.54775216E+01 -8.27791155E+00  7.59786914E+00
  19   19   19     Br   35  --   2.43985018E+02  3.40357024E+01 -8.61258128E-01  7.51975909E+00
  20   20   20     Br   35  --   2.35078391E+02  3.45448587E+01  1.99537368E+00  7.66411587E+00
  21   21   21     Br   35  --   2.40206477E+02  3.54390195E+01 -3.17709244E+00  7.65164558E+00
  22   22   22     Br   35  --   2.44222141E+02  3.47548099E+01  1.49058153E+00  7.61284663E+00
  23   23   23     Br   35  --   2.40309155E+02  3.42205324E+01  7.94078011E-01  7.57629480E+00
  24   24   24     Br   35  --   2.42957089E+02  3.62369695E+01  9.84799308E-01  7.69288438E+00
  25   25   25     Br   35  --   2.37358354E+02  4.59565602E+01  1.46681174E+00  7.52643947E+00
  26   26   26     Br   35  --   2.32872832E+02  3.53784266E+01  2.07992654E+00  7.60588043E+00
  27   27   27     Br   35  --   2.42683917E+02  3.46692700E+01  3.24232878E+00  7.63598719E+00
  28   28   28     Br   35  --   2.26591597E+02  3.41453731E+01 -6.29824143E-01  7.54392916E+00
  29   29   29     Br   35  --   2.17468100E+02  3.45018269E+01 -4.42204597E+00  7.68445523E+00
  30   30   30     Br   35  --   2.22302651E+02  3.42216952E+01 -2.15680185E+00  7.68525860E+00
  31   31   31     Br   35  --   2.43478363E+02  3.42440407E+01  4.14895649E-01  7.51923355E+00
  32   32   32     Br   35  --   2.32258410E+02  3.47864679E+01 -1.18126682E+00  7.59550561E+00
  33   33   33     Br   35  --   2.31910394E+02  3.40749799E+01 -4.59000467E+00  7.59954432E+00
  34   34   34     Br   35  --   2.34252194E+02  3.43845841E+01  3.41594004E+00  7.66609203E+00
  35   35   35     Br   35  --   2.39757889E+02  3.42435781E+01 -2.15994445E+00  7.64574459E+00
  36   36   36     Br   35  --   2.44032679E+02  3.44315824E+01  9.11405926E-01  7.61216613E+00
  37   37   37     Br   35  --   2.40981006E+02  3.50645234E+01 -3.62170812E+00  7.57401138E+00
  38   38   38     Br   35  --   2.42928784E+02  3.46052777E+01  9.93062914E-01  7.68765303E+00
  39   39   39     Br   35  --   2.37458375E+02  3.61594321E+01  4.33093906E+00  7.52653143E+00
  40   40   40     Br   35  --   2.32242802E+02  3.44607691E+01  4.54802439E-01  7.60813337E+00
  41   41   41     Br   35  --   2.42552325E+02  3.69137480E+01  1.11900606E+01  7.63003296E+00
  42   42   42     Br   35  --   2.27106701E+02  3.44756472E+01 -3.96932870E+00  7.54485826E+00
  43   43   43     Br   35  --   2.18316171E+02  3.45226706E+01 -8.10086722E-01  7.67873927E+00
  44   44   44     Br   35  --   2.22211046E+02  3.41346131E+01  2.37313136E-01  7.68506928E+00
  45   45   45     Br   35  --   2.32006897E+02  3.40926373E+01  2.17632261E+00  7.59875285E+00
  46   46   46     Br   35  --   2.32527079E+02  3.46047450E+01 -7.85963554E+00  7.59622737E+00
  47   47   47     Br   35  --   2.31134883E+02  3.57979723E+01 -3.86739877E+00  7.60204314E+00
  48   48   48     Br   35  --   2.34239050E+02  3.90942164E+01  6.41187845E+00  7.66122439E+00
  49   49   49     La   57  --   1.42495947E+02  5.34110506E+01  1.73664680E-01  8.98029167E+00
  50   50   50     La   57  --   1.43783809E+02  5.23142116E+01 -1.76682317E+00  8.97625342E+00
  51   51   51     La   57  --   1.42334648E+02  5.32819677E+01  1.28137056E+00  8.98089810E+00
  52   52   52     La   57  --   1.43878514E+02  5.25857728E+01 -2.47997014E+00  8.97595408E+00
  53   53   53     Ce   58  --   1.37432908E+02  5.44272974E+01  1.70138129E+00  9.95843598E+00
  54   54   54     Ce   58  --   1.38953830E+02  5.40057998E+01 -2.38863098E+00  9.95631664E+00
  55   55   55     Pb   82  --   1.68302324E+02  7.50339470E+01  2.87865075E+00  1.47638941E+01
  56   56   56     Pb   82  --   1.68765947E+02  7.59390558E+01  2.03748637E+00  1.47712290E+01
  57   57   57     Pb   82  --   1.68392712E+02  7.43583571E+01  2.80943987E+00  1.47641407E+01
  58   58   58     Pb   82  --   1.69233842E+02  8.25423880E+01 -1.76231586E+01  1.47725583E+01
  59   59   59     Pb   82  --   1.68150105E+02  7.52826782E+01  2.42738058E+00  1.47632905E+01
  60   60   60     Pb   82  --   1.69047627E+02  7.65753052E+01 -8.72017424E+00  1.47714030E+01
------------------------------------------------------------------------------------------------
  Sum                            1.22779143E+04  2.48408774E+03  3.64437369E-11  5.30000003E+02
```

critic2 took 16.5 s, reading the grids included, with 16 threads (AMD EPYC).

Then they were found with those settings in the hybrid HSE06, with no U.

```
       N       E                     dE             d eps       ncg     rms          rms(c)
DAV:   1    -0.253231474587E+03   -0.25323E+03   -0.20080E+01  2340   0.420E+01    0.431E+00
DAV:   2    -0.253405504543E+03   -0.17403E+00   -0.34267E+00  2850   0.818E+00    0.372E+00
DAV:   3    -0.253272075253E+03    0.13343E+00   -0.34501E-01  2580   0.294E+00    0.275E+00
DAV:   4    -0.253233844561E+03    0.38231E-01   -0.17409E-01  2610   0.195E+00    0.213E+00
DAV:   5    -0.253235558893E+03   -0.17143E-02   -0.13952E-01  2280   0.105E+00    0.153E+00
DAV:   6    -0.253250050848E+03   -0.14492E-01   -0.11297E-01  2220   0.674E-01    0.139E+00
DAV:   7    -0.253270178780E+03   -0.20128E-01   -0.11934E-01  1980   0.544E-01    0.125E+00
DAV:   8    -0.253292438670E+03   -0.22260E-01   -0.12143E-01  1680   0.441E-01    0.121E+00
DAV:   9    -0.253314353503E+03   -0.21915E-01   -0.12162E-01  1830   0.458E-01    0.120E+00
DAV:  10    -0.253334166959E+03   -0.19813E-01   -0.11519E-01  1710   0.439E-01    0.120E+00
DAV:  11    -0.253349850920E+03   -0.15684E-01   -0.96789E-02  1860   0.463E-01    0.119E+00
DAV:  12    -0.253360669934E+03   -0.10819E-01   -0.78827E-02  1920   0.417E-01    0.119E+00
DAV:  13    -0.253366266650E+03   -0.55967E-02   -0.54618E-02  1770   0.365E-01    0.113E+00
DAV:  14    -0.253367922191E+03   -0.16555E-02   -0.41186E-02  1800   0.310E-01    0.107E+00
DAV:  15    -0.253366211072E+03    0.17111E-02   -0.24797E-02  1830   0.282E-01    0.957E-01
DAV:  16    -0.253362494479E+03    0.37166E-02   -0.15088E-02  1680   0.235E-01    0.844E-01
DAV:  17    -0.253357936861E+03    0.45576E-02   -0.91142E-03  1560   0.223E-01    0.722E-01
DAV:  18    -0.253353450545E+03    0.44863E-02   -0.53157E-03  1500   0.198E-01    0.604E-01
DAV:  19    -0.253349597698E+03    0.38528E-02   -0.30916E-03  1560   0.199E-01    0.497E-01
DAV:  20    -0.253346697878E+03    0.28998E-02   -0.21796E-03  1560   0.172E-01    0.410E-01
DAV:  21    -0.253344715884E+03    0.19820E-02   -0.89036E-04  1200   0.153E-01    0.322E-01
DAV:  22    -0.253343628997E+03    0.10869E-02   -0.10853E-03  1230   0.151E-01    0.243E-01
DAV:  23    -0.253343282722E+03    0.34627E-03   -0.12013E-03  1050   0.155E-01
   1 F= -.25334328E+03 E0= -.25334328E+03  d E =-.229419E-32  mag=     2.0000
```

```
* Integrated atomic properties
# Integrable properties 1 to 4
# Id   cp   ncp   Name  Z   mult     Volume            Pop             Lap          electrons
  1    1    1      Zn   30  --   9.21184234E+01  2.78651531E+01 -1.38204894E+00  1.09602623E+01
  2    2    2      Zn   30  --   8.91991923E+01  4.74439754E+01  9.53823792E+00  1.09472958E+01
  3    3    3      Zn   30  --   9.21892860E+01  2.77700390E+01 -1.74222985E+00  1.09594473E+01
  4    4    4      Zn   30  --   8.91362379E+01  5.26115787E+01  1.27846421E+01  1.09472909E+01
  5    5    5      Zn   30  --   9.21899588E+01  2.76998733E+01 -9.31163485E-01  1.09597007E+01
  6    6    6      Zn   30  --   8.90504493E+01  3.88439528E+01  5.35769944E+00  1.09474937E+01
  7    7    7      Br   35  --   2.40451372E+02  3.45834010E+01 -2.78950827E+00  7.65977771E+00
  8    8    8      Br   35  --   2.43901339E+02  3.45995612E+01  2.33378017E+00  7.62334391E+00
  9    9    9      Br   35  --   2.41396473E+02  3.48476547E+01 -3.06601625E+00  7.58352974E+00
  10   10   10     Br   35  --   2.41985037E+02  3.44350094E+01  5.44759412E-01  7.69768909E+00
  11   11   11     Br   35  --   2.38354188E+02  3.50832919E+01 -1.30731602E+00  7.53783164E+00
  12   12   12     Br   35  --   2.33468717E+02  3.50067571E+01  2.62210418E+00  7.61692971E+00
  13   13   13     Br   35  --   2.43254154E+02  4.01509306E+01  8.75318859E+00  7.64458378E+00
  14   14   14     Br   35  --   2.28017338E+02  3.47832002E+01 -2.58922924E-01  7.55406865E+00
  15   15   15     Br   35  --   2.19084977E+02  3.60191520E+01 -9.24701989E-01  7.69255458E+00
  16   16   16     Br   35  --   2.21817445E+02  3.48081676E+01 -1.82372850E+00  7.69613762E+00
  17   17   17     Br   35  --   2.44163527E+02  3.41253395E+01 -4.13949413E-01  7.52940718E+00
  18   18   18     Br   35  --   2.32092849E+02  3.54842999E+01 -9.16099713E+00  7.60477366E+00
  19   19   19     Br   35  --   2.44607936E+02  3.40463793E+01 -1.47144573E+00  7.53046252E+00
  20   20   20     Br   35  --   2.35630042E+02  3.45576757E+01  2.33402376E+00  7.67687731E+00
  21   21   21     Br   35  --   2.40815609E+02  3.54452222E+01 -2.80216799E+00  7.65777409E+00
  22   22   22     Br   35  --   2.44947492E+02  3.47696032E+01  1.73859270E+00  7.62780502E+00
  23   23   23     Br   35  --   2.40724325E+02  3.42246570E+01  1.58515109E+00  7.58045198E+00
  24   24   24     Br   35  --   2.43303479E+02  3.62425365E+01  1.13741547E+00  7.69851585E+00
  25   25   25     Br   35  --   2.38076221E+02  4.59671327E+01  2.19946252E+00  7.53711199E+00
  26   26   26     Br   35  --   2.33424295E+02  3.53886237E+01  2.39080036E+00  7.61608217E+00
  27   27   27     Br   35  --   2.43168060E+02  3.46756028E+01  3.07663136E+00  7.64317850E+00
  28   28   28     Br   35  --   2.27182061E+02  3.41516581E+01 -9.71900886E-01  7.55029749E+00
  29   29   29     Br   35  --   2.17955013E+02  3.45068170E+01 -4.16158136E+00  7.68996067E+00
  30   30   30     Br   35  --   2.22899222E+02  3.42351265E+01 -2.02987097E+00  7.69863609E+00
  31   31   31     Br   35  --   2.44114591E+02  3.42545995E+01  3.42800676E-01  7.52995405E+00
  32   32   32     Br   35  --   2.32837028E+02  3.47970577E+01 -1.72909365E+00  7.60619978E+00
  33   33   33     Br   35  --   2.32446076E+02  3.40853387E+01 -5.45921753E+00  7.60991371E+00
  34   34   34     Br   35  --   2.34646706E+02  3.43904515E+01  3.46542219E+00  7.67239712E+00
  35   35   35     Br   35  --   2.40526930E+02  3.42576006E+01 -2.18672433E+00  7.65992675E+00
  36   36   36     Br   35  --   2.44749900E+02  3.44464120E+01  1.10607084E+00  7.62711223E+00
  37   37   37     Br   35  --   2.41486869E+02  3.50740332E+01 -3.05944278E+00  7.58361530E+00
  38   38   38     Br   35  --   2.43442257E+02  3.46179923E+01  7.68412948E-01  7.70047374E+00
  39   39   39     Br   35  --   2.38231993E+02  3.61702169E+01  3.94183295E+00  7.53745779E+00
  40   40   40     Br   35  --   2.32728244E+02  3.44664375E+01  8.09408001E-01  7.61382463E+00
  41   41   41     Br   35  --   2.43232427E+02  3.69277736E+01  1.23449992E+01  7.64399438E+00
  42   42   42     Br   35  --   2.27652826E+02  3.44834417E+01 -3.96507765E+00  7.55268968E+00
  43   43   43     Br   35  --   2.18949161E+02  3.45362697E+01 -5.73992048E-01  7.69237138E+00
  44   44   44     Br   35  --   2.22829124E+02  3.41479198E+01  1.95120174E-01  7.69843395E+00
  45   45   45     Br   35  --   2.32537883E+02  3.41030481E+01  1.62469858E+00  7.60922836E+00
  46   46   46     Br   35  --   2.33098008E+02  3.46153215E+01 -8.48833518E+00  7.60687915E+00
  47   47   47     Br   35  --   2.31626820E+02  3.58039394E+01 -4.43373122E+00  7.60801100E+00
  48   48   48     Br   35  --   2.34826378E+02  3.91053977E+01  6.02247268E+00  7.67252392E+00
  49   49   49     La   57  --   1.41618251E+02  5.33769782E+01  9.40063384E-02  8.94624785E+00
  50   50   50     La   57  --   1.42874615E+02  5.22792362E+01 -1.76115095E+00  8.94134491E+00
  51   51   51     La   57  --   1.41458033E+02  5.32479300E+01  1.00011670E+00  8.94690712E+00
  52   52   52     La   57  --   1.42967302E+02  5.25507447E+01 -2.30959712E+00  8.94107147E+00
  53   53   53     Ce   58  --   1.37150217E+02  5.44293223E+01  1.31432642E+00  9.96472344E+00
  54   54   54     Ce   58  --   1.38662678E+02  5.40155777E+01 -2.52076754E+00  9.96127070E+00
  55   55   55     Pb   82  --   1.66088400E+02  7.50009680E+01  2.97321230E+00  1.47302461E+01
  56   56   56     Pb   82  --   1.66549719E+02  7.59057372E+01  1.36610492E+00  1.47375053E+01
  57   57   57     Pb   82  --   1.66185402E+02  7.43255647E+01  3.20926475E+00  1.47305928E+01
  58   58   58     Pb   82  --   1.67009172E+02  8.25088510E+01 -1.81774374E+01  1.47389828E+01
  59   59   59     Pb   82  --   1.65963810E+02  7.52492695E+01  2.00946071E+00  1.47293578E+01
  60   60   60     Pb   82  --   1.66818738E+02  7.65417397E+01 -9.08210240E+00  1.47374740E+01
------------------------------------------------------------------------------------------------
  Sum                            1.22779143E+04  2.48408754E+03 -8.72191208E-13  5.30000003E+02
```

The error bar is the root of the sum of the squares of the two changes in each element's mean. It covers the settings and the choice between these two functionals, and not the choice of how to divide space.

| Element | First run (e) | Lighter settings (e) | HSE06 (e) | ± |
| --- | --- | --- | --- | --- |
| La | +2.020 | +2.022 | +2.056 | 0.035 |
| Ce | +2.042 | +2.043 | +2.037 | 0.006 |
| Zn | +1.029 | +1.031 | +1.046 | 0.015 |
| Pb | +1.229 | +1.232 | +1.266 | 0.034 |
| Br | -0.612 | -0.613 | -0.623 | 0.010 |

Hirshfeld's rule divides space otherwise. It shares the density at each point among the atoms in proportion to their free, neutral densities, and usually gives smaller charges. Here it was applied to the smooth valence density of the first run.

```
* Integrated atomic properties
# Integrable properties 1 to 4
# Id   cp   ncp   Name  Z   mult     Volume            Pop             Lap          electrons
  1    1    1      Zn   30  --   1.45977029E+02  3.04749806E+01  6.09972757E-01  1.16723032E+01
  2    2    2      Zn   30  --   1.41711210E+02  2.98882586E+01  6.58037957E-01  1.16646574E+01
  3    3    3      Zn   30  --   1.46127537E+02  3.00001015E+01  6.18175685E-01  1.16718499E+01
  4    4    4      Zn   30  --   1.41691315E+02  3.24916679E+01  6.54324674E-01  1.16659827E+01
  5    5    5      Zn   30  --   1.46145415E+02  2.92813150E+01  6.23036827E-01  1.16728939E+01
  6    6    6      Zn   30  --   1.41430923E+02  2.97962768E+01  6.60862174E-01  1.16651211E+01
  7    7    7      Br   35  --   1.96007198E+02  3.38081702E+01 -9.95590151E-01  7.18062455E+00
  8    8    8      Br   35  --   2.06199436E+02  3.49739927E+01 -8.49758936E-01  7.19788684E+00
  9    9    9      Br   35  --   2.04873673E+02  3.49273253E+01 -6.80976909E-01  7.15211616E+00
  10   10   10     Br   35  --   1.93390780E+02  3.52554619E+01 -1.16454089E+00  7.16528499E+00
  11   11   11     Br   35  --   2.07311060E+02  3.44982703E+01 -5.01905543E-01  7.16000341E+00
  12   12   12     Br   35  --   1.94800794E+02  3.39933115E+01 -8.27523796E-01  7.14525348E+00
  13   13   13     Br   35  --   1.99564541E+02  3.94093355E+01 -9.79307838E-01  7.17994034E+00
  14   14   14     Br   35  --   1.96977256E+02  3.40044950E+01 -6.63896720E-01  7.09102485E+00
  15   15   15     Br   35  --   1.77095365E+02  3.57773543E+01 -1.22084632E+00  7.14016370E+00
  16   16   16     Br   35  --   1.79656852E+02  3.40840727E+01 -1.17642831E+00  7.15792217E+00
  17   17   17     Br   35  --   2.13058786E+02  3.53286013E+01 -4.62932864E-01  7.16470863E+00
  18   18   18     Br   35  --   1.93200186E+02  3.63697501E+01 -8.09233092E-01  7.14948186E+00
  19   19   19     Br   35  --   2.13326395E+02  3.42882398E+01 -4.65228995E-01  7.16559195E+00
  20   20   20     Br   35  --   1.88571826E+02  3.44194767E+01 -1.13561901E+00  7.14696247E+00
  21   21   21     Br   35  --   1.96526743E+02  3.46304033E+01 -9.94463086E-01  7.18434924E+00
  22   22   22     Br   35  --   2.06641871E+02  3.41665631E+01 -8.50850509E-01  7.19523518E+00
  23   23   23     Br   35  --   2.04658433E+02  3.61762967E+01 -6.83826119E-01  7.15266744E+00
  24   24   24     Br   35  --   1.94265349E+02  3.42744720E+01 -1.16160041E+00  7.16734835E+00
  25   25   25     Br   35  --   2.07088985E+02  3.39876481E+01 -5.00480136E-01  7.15935632E+00
  26   26   26     Br   35  --   1.94862066E+02  3.41106212E+01 -8.25958800E-01  7.14515748E+00
  27   27   27     Br   35  --   1.99960145E+02  3.38460412E+01 -9.46136198E-01  7.18547603E+00
  28   28   28     Br   35  --   1.96601524E+02  3.42380385E+01 -6.47974675E-01  7.09144830E+00
  29   29   29     Br   35  --   1.76573157E+02  3.38825805E+01 -1.19076369E+00  7.14684028E+00
  30   30   30     Br   35  --   1.80118642E+02  3.38232223E+01 -1.19359261E+00  7.15188325E+00
  31   31   31     Br   35  --   2.13046218E+02  3.52608526E+01 -4.68670604E-01  7.16497062E+00
  32   32   32     Br   35  --   1.93424169E+02  3.48034341E+01 -8.11615427E-01  7.14698447E+00
  33   33   33     Br   35  --   1.96765766E+02  3.37740939E+01 -7.56516967E-01  7.16351509E+00
  34   34   34     Br   35  --   1.88360520E+02  3.46784095E+01 -1.12748750E+00  7.14965562E+00
  35   35   35     Br   35  --   1.96019788E+02  3.38776576E+01 -9.97389547E-01  7.18029206E+00
  36   36   36     Br   35  --   2.06498912E+02  3.43150887E+01 -8.52359505E-01  7.19435504E+00
  37   37   37     Br   35  --   2.04940683E+02  3.54475595E+01 -6.85370402E-01  7.15220725E+00
  38   38   38     Br   35  --   1.94026359E+02  3.50011864E+01 -1.17344060E+00  7.16327434E+00
  39   39   39     Br   35  --   2.07231447E+02  3.38273652E+01 -5.01531733E-01  7.15977884E+00
  40   40   40     Br   35  --   1.94515724E+02  3.39190859E+01 -8.22193082E-01  7.14677192E+00
  41   41   41     Br   35  --   1.99647271E+02  3.52669971E+01 -9.57546013E-01  7.18015034E+00
  42   42   42     Br   35  --   1.96817747E+02  3.38231973E+01 -6.61711814E-01  7.08960914E+00
  43   43   43     Br   35  --   1.77069601E+02  3.50107370E+01 -1.21517579E+00  7.13999507E+00
  44   44   44     Br   35  --   1.80205943E+02  3.42428498E+01 -1.19380694E+00  7.15207556E+00
  45   45   45     Br   35  --   1.96934527E+02  3.40215661E+01 -7.56153937E-01  7.16289323E+00
  46   46   46     Br   35  --   1.93692884E+02  3.40957444E+01 -8.08747290E-01  7.14778023E+00
  47   47   47     Br   35  --   1.96352293E+02  3.39204846E+01 -7.46695953E-01  7.16641416E+00
  48   48   48     Br   35  --   1.88580795E+02  3.40611260E+01 -1.11250831E+00  7.15131292E+00
  49   49   49     La   57  --   2.83050780E+02  5.52608093E+01  3.91990833E+00  1.06848822E+01
  50   50   50     La   57  --   2.90349822E+02  5.58450428E+01  3.88439572E+00  1.06747158E+01
  51   51   51     La   57  --   2.82664661E+02  5.52645096E+01  3.90845331E+00  1.06866785E+01
  52   52   52     La   57  --   2.90676885E+02  5.49145209E+01  3.87893023E+00  1.06735986E+01
  53   53   53     Ce   58  --   2.73889177E+02  5.72599960E+01  3.81285285E+00  1.16579498E+01
  54   54   54     Ce   58  --   2.82039781E+02  5.59536118E+01  3.79743017E+00  1.16459959E+01
  55   55   55     Pb   82  --   2.43904009E+02  7.99077027E+01  1.59513744E+00  1.55582975E+01
  56   56   56     Pb   82  --   2.44772175E+02  8.36871778E+01  1.58762769E+00  1.55671146E+01
  57   57   57     Pb   82  --   2.43966180E+02  7.85088191E+01  1.60196802E+00  1.55578478E+01
  58   58   58     Pb   82  --   2.45226762E+02  8.00271361E+01  1.58129672E+00  1.55664565E+01
  59   59   59     Pb   82  --   2.43867523E+02  8.08574323E+01  1.60026606E+00  1.55588818E+01
  60   60   60     Pb   82  --   2.44961385E+02  7.87726102E+01  1.58568042E+00  1.55660119E+01
------------------------------------------------------------------------------------------------
  Sum                            1.22779143E+04  2.45181315E+03 -3.18844950E-11  5.30000002E+02
```

critic2 took 84.6 s, reading the grids included, with 16 threads (Intel(R) Xeon(R) Processor).

| Element | Valence | Mean N | Hirshfeld charge (e) | Bader charge (e) |
| --- | --- | --- | --- | --- |
| La | 11 | 10.680 | +0.320 | +2.020 |
| Ce | 12 | 11.652 | +0.348 | +2.042 |
| Zn | 12 | 11.669 | +0.331 | +1.029 |
| Pb | 16 | 15.562 | +0.438 | +1.229 |
| Br | 7 | 7.157 | -0.157 | -0.612 |

The nominal charges are oxidation states that were assumed with the composition, and not calculated, so they need not be this structure's. Against them the mean Bader charges are La +2.02 for +3 (67%), Ce +2.04 for +3 (68%), Zn +1.03 for +2 (51%), Pb +1.23 for +2 (61%) and Br -0.61 for -1 (61%).

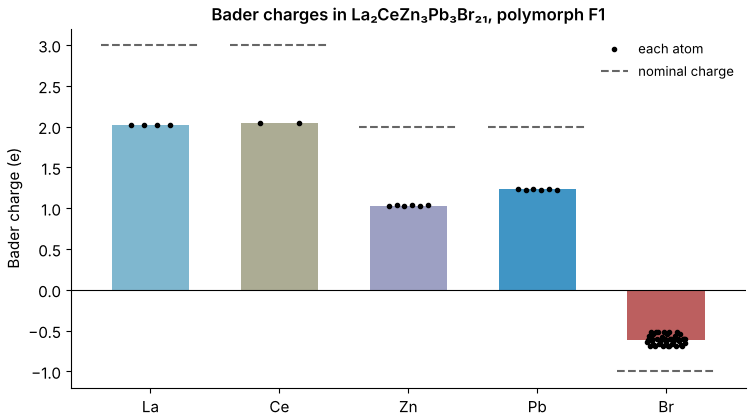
The Bader charge of each atom (dots) and each element's mean (bars), with the assumed nominal charges (dashed).

Neighbours are pairs with no third atom in the sphere that they span, and within 1.2 times either atom's nearest distance, with each distance scaled by the two covalent radii. A contact with under a fifth of the density of the densest one between the same elements is left out, as is one whose line dips twice. Along each pair's straight line the density of all electrons was interpolated, and its least value found. That lies close to the bond critical point of an unbent bond. It is low where closed shells touch, and higher where electrons are shared. Its place divides the distance into two radii.

| Pair | Distance (Å) | In the cell | Least density (e/Å³) | First radius (Å) | Second radius (Å) |
| --- | --- | --- | --- | --- | --- |
| Zn1–Br3 | 2.358 | 1 | 0.490 | 1.04 | 1.32 |
| Zn5–Br31 | 2.359 | 1 | 0.490 | 1.04 | 1.32 |
| Zn3–Br17 | 2.360 | 1 | 0.488 | 1.04 | 1.32 |
| Zn2–Br13 | 2.374 | 1 | 0.474 | 1.04 | 1.33 |
| Zn4–Br11 | 2.375 | 1 | 0.474 | 1.04 | 1.33 |
| Zn6–Br25 | 2.376 | 1 | 0.473 | 1.05 | 1.33 |
| Zn3–Br19 | 2.385 | 1 | 0.467 | 1.05 | 1.34 |
| Zn1–Br5 | 2.386 | 1 | 0.466 | 1.05 | 1.34 |
| Zn5–Br33 | 2.387 | 1 | 0.465 | 1.05 | 1.34 |
| Zn6–Br39 | 2.428 | 1 | 0.425 | 1.07 | 1.36 |
| Zn2–Br27 | 2.430 | 1 | 0.423 | 1.07 | 1.36 |
| Zn4–Br41 | 2.431 | 1 | 0.422 | 1.07 | 1.36 |
| Zn6–Br26 | 2.445 | 1 | 0.412 | 1.08 | 1.37 |
| Zn2–Br40 | 2.447 | 1 | 0.411 | 1.08 | 1.37 |
| Zn4–Br12 | 2.450 | 1 | 0.408 | 1.08 | 1.37 |
| Zn3–Br20 | 2.469 | 1 | 0.388 | 1.09 | 1.38 |
| Zn1–Br6 | 2.471 | 1 | 0.386 | 1.09 | 1.38 |
| Zn5–Br34 | 2.471 | 1 | 0.386 | 1.09 | 1.38 |
| Zn5–Br22 | 2.500 | 1 | 0.371 | 1.10 | 1.40 |
| Zn1–Br36 | 2.501 | 1 | 0.370 | 1.10 | 1.40 |
| Zn3–Br8 | 2.506 | 1 | 0.366 | 1.10 | 1.40 |
| Zn4–Br22 | 2.509 | 1 | 0.364 | 1.10 | 1.41 |
| Zn2–Br8 | 2.514 | 1 | 0.360 | 1.11 | 1.41 |
| Zn6–Br36 | 2.514 | 1 | 0.360 | 1.11 | 1.41 |
| Ce1–Br21 | 2.913 | 1 | 0.276 | 1.43 | 1.49 |
| Ce2–Br15 | 2.919 | 1 | 0.275 | 1.43 | 1.49 |
| Ce2–Br2 | 2.929 | 1 | 0.277 | 1.44 | 1.49 |
| Ce1–Br28 | 2.934 | 1 | 0.265 | 1.44 | 1.50 |
| Ce2–Br18 | 2.973 | 1 | 0.248 | 1.46 | 1.52 |
| Ce1–Br23 | 3.001 | 1 | 0.228 | 1.47 | 1.53 |
| Ce2–Br17 | 3.042 | 1 | 0.215 | 1.49 | 1.55 |
| Ce1–Br10 | 3.043 | 1 | 0.215 | 1.46 | 1.58 |
| Ce1–Br34 | 3.059 | 1 | 0.211 | 1.47 | 1.59 |
| Ce1–Br41 | 3.062 | 1 | 0.212 | 1.47 | 1.59 |
| Ce2–Br10 | 3.070 | 1 | 0.200 | 1.47 | 1.60 |
| Ce2–Br12 | 3.084 | 1 | 0.195 | 1.48 | 1.60 |
| Ce2–Br23 | 3.091 | 1 | 0.194 | 1.48 | 1.61 |
| Ce1–Br4 | 3.197 | 1 | 0.159 | 1.53 | 1.66 |
| Ce1–Br22 | 3.287 | 1 | 0.133 | 1.58 | 1.71 |
| La1–Br7 | 2.941 | 1 | 0.270 | 1.44 | 1.50 |
| La3–Br35 | 2.941 | 1 | 0.270 | 1.44 | 1.50 |
| La3–Br42 | 2.948 | 1 | 0.267 | 1.44 | 1.50 |
| La4–Br29 | 2.948 | 1 | 0.269 | 1.44 | 1.50 |
| La2–Br1 | 2.950 | 1 | 0.268 | 1.45 | 1.50 |
| La4–Br16 | 2.959 | 1 | 0.271 | 1.45 | 1.51 |
| La2–Br30 | 2.960 | 1 | 0.270 | 1.45 | 1.51 |
| La1–Br14 | 2.961 | 1 | 0.260 | 1.45 | 1.51 |
| La2–Br4 | 2.999 | 1 | 0.244 | 1.47 | 1.53 |
| La4–Br32 | 3.007 | 1 | 0.240 | 1.47 | 1.53 |
| La1–Br9 | 3.026 | 1 | 0.228 | 1.48 | 1.54 |
| La3–Br37 | 3.026 | 1 | 0.228 | 1.48 | 1.54 |
| La3–Br24 | 3.062 | 1 | 0.217 | 1.50 | 1.56 |
| La1–Br38 | 3.064 | 1 | 0.216 | 1.50 | 1.56 |
| La3–Br39 | 3.070 | 1 | 0.218 | 1.50 | 1.57 |
| La1–Br27 | 3.071 | 1 | 0.217 | 1.50 | 1.57 |
| La2–Br3 | 3.071 | 1 | 0.211 | 1.50 | 1.57 |
| La4–Br31 | 3.073 | 1 | 0.210 | 1.51 | 1.57 |
| La4–Br24 | 3.073 | 1 | 0.207 | 1.51 | 1.57 |
| La2–Br38 | 3.074 | 1 | 0.207 | 1.51 | 1.57 |
| La1–Br20 | 3.076 | 1 | 0.212 | 1.51 | 1.57 |
| La3–Br6 | 3.076 | 1 | 0.212 | 1.51 | 1.57 |
| La2–Br9 | 3.092 | 1 | 0.203 | 1.52 | 1.58 |
| La4–Br37 | 3.095 | 1 | 0.201 | 1.52 | 1.58 |
| La2–Br40 | 3.102 | 1 | 0.196 | 1.52 | 1.58 |
| La4–Br26 | 3.103 | 1 | 0.196 | 1.52 | 1.58 |
| La1–Br32 | 3.211 | 1 | 0.161 | 1.57 | 1.64 |
| La3–Br18 | 3.226 | 1 | 0.155 | 1.58 | 1.65 |
| La3–Br36 | 3.283 | 1 | 0.139 | 1.58 | 1.71 |
| La1–Br8 | 3.287 | 1 | 0.138 | 1.58 | 1.71 |
| La4–Br14 | 3.493 | 1 | 0.087 | 1.68 | 1.82 |
| La2–Br28 | 3.505 | 1 | 0.085 | 1.68 | 1.82 |
| Pb1–Br35 | 2.879 | 1 | 0.270 | 1.38 | 1.50 |
| Pb3–Br7 | 2.881 | 1 | 0.269 | 1.38 | 1.50 |
| Pb4–Br30 | 2.882 | 1 | 0.277 | 1.38 | 1.50 |
| Pb2–Br16 | 2.885 | 1 | 0.276 | 1.38 | 1.50 |
| Pb3–Br11 | 2.888 | 1 | 0.273 | 1.39 | 1.50 |
| Pb4–Br33 | 2.888 | 1 | 0.272 | 1.39 | 1.50 |
| Pb5–Br25 | 2.888 | 1 | 0.273 | 1.39 | 1.50 |
| Pb6–Br2 | 2.889 | 1 | 0.273 | 1.39 | 1.50 |
| Pb2–Br19 | 2.890 | 1 | 0.271 | 1.39 | 1.50 |
| Pb1–Br13 | 2.893 | 1 | 0.270 | 1.39 | 1.50 |
| Pb6–Br5 | 2.893 | 1 | 0.269 | 1.39 | 1.50 |
| Pb5–Br21 | 2.895 | 1 | 0.262 | 1.39 | 1.51 |
| Pb5–Br42 | 2.960 | 1 | 0.232 | 1.42 | 1.54 |
| Pb6–Br1 | 2.969 | 1 | 0.228 | 1.43 | 1.54 |
| Pb4–Br29 | 2.972 | 1 | 0.226 | 1.43 | 1.55 |
| Pb3–Br28 | 2.974 | 1 | 0.225 | 1.43 | 1.55 |
| Pb1–Br14 | 2.976 | 1 | 0.225 | 1.43 | 1.55 |
| Pb2–Br15 | 2.986 | 1 | 0.220 | 1.43 | 1.55 |
| Pb1–Br34 | 3.157 | 1 | 0.159 | 1.55 | 1.61 |
| Pb3–Br6 | 3.162 | 1 | 0.157 | 1.55 | 1.61 |
| Pb5–Br20 | 3.164 | 1 | 0.157 | 1.55 | 1.61 |
| Pb2–Br4 | 3.213 | 1 | 0.145 | 1.57 | 1.64 |
| Pb6–Br32 | 3.221 | 1 | 0.142 | 1.58 | 1.64 |
| Pb4–Br18 | 3.234 | 1 | 0.139 | 1.58 | 1.65 |
| Pb2–Br37 | 3.269 | 1 | 0.125 | 1.60 | 1.67 |
| Pb6–Br23 | 3.283 | 1 | 0.122 | 1.61 | 1.67 |
| Pb4–Br9 | 3.286 | 1 | 0.121 | 1.61 | 1.68 |
| Pb2–Br12 | 3.300 | 1 | 0.120 | 1.62 | 1.68 |
| Pb4–Br26 | 3.300 | 1 | 0.120 | 1.62 | 1.68 |
| Pb6–Br40 | 3.306 | 1 | 0.119 | 1.62 | 1.69 |
| Pb3–Br9 | 3.325 | 1 | 0.119 | 1.63 | 1.70 |
| Pb5–Br23 | 3.326 | 1 | 0.119 | 1.63 | 1.70 |
| Pb1–Br37 | 3.328 | 1 | 0.119 | 1.63 | 1.70 |
| Pb5–Br38 | 3.370 | 1 | 0.106 | 1.65 | 1.72 |
| Pb1–Br10 | 3.371 | 1 | 0.106 | 1.65 | 1.72 |
| Pb3–Br24 | 3.377 | 1 | 0.105 | 1.65 | 1.72 |
| Pb2–Br10 | 3.442 | 1 | 0.097 | 1.69 | 1.76 |
| Pb6–Br38 | 3.445 | 1 | 0.096 | 1.69 | 1.76 |
| Pb4–Br24 | 3.446 | 1 | 0.096 | 1.69 | 1.76 |

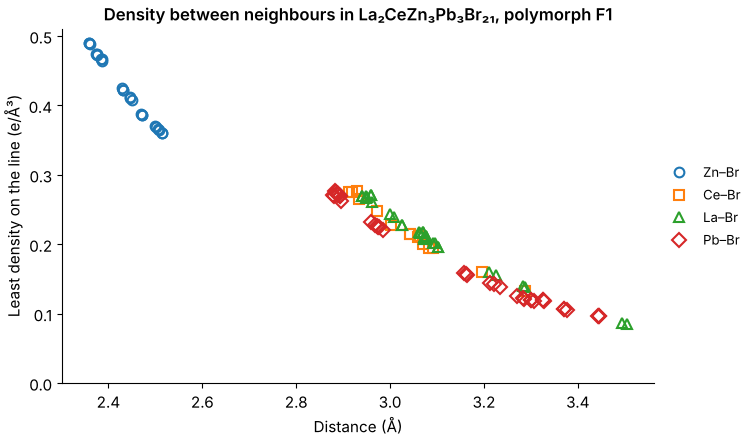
The least electron density on the straight line between each pair of neighbours, against their distance.

This is the density in e/Å³ along the densest contact of each pair of elements, against the share of the way from the first atom to the second.

| Share | Zn–Br, 2.36 Å | Ce–Br, 2.93 Å | La–Br, 2.96 Å | Pb–Br, 2.88 Å |
| --- | --- | --- | --- | --- |
| 0.15 | 28 | 17.5 | 17.4 | 21 |
| 0.20 | 10.1 | 4.66 | 4.64 | 8.65 |
| 0.25 | 3.58 | 2.32 | 2.25 | 3.41 |
| 0.30 | 1.45 | 1.35 | 1.31 | 1.44 |
| 0.35 | 0.752 | 0.752 | 0.748 | 0.694 |
| 0.40 | 0.53 | 0.436 | 0.438 | 0.402 |
| 0.45 | 0.491 | 0.301 | 0.299 | 0.294 |
| 0.50 | 0.543 | 0.279 | 0.273 | 0.281 |
| 0.55 | 0.668 | 0.333 | 0.321 | 0.334 |
| 0.60 | 0.863 | 0.456 | 0.439 | 0.453 |
| 0.65 | 1.14 | 0.666 | 0.643 | 0.661 |
| 0.70 | 1.55 | 0.984 | 0.956 | 0.978 |
| 0.75 | 2.55 | 1.46 | 1.43 | 1.47 |
| 0.80 | 6.81 | 2.65 | 2.55 | 2.78 |
| 0.85 | 27.1 | 9.75 | 9.26 | 10.6 |

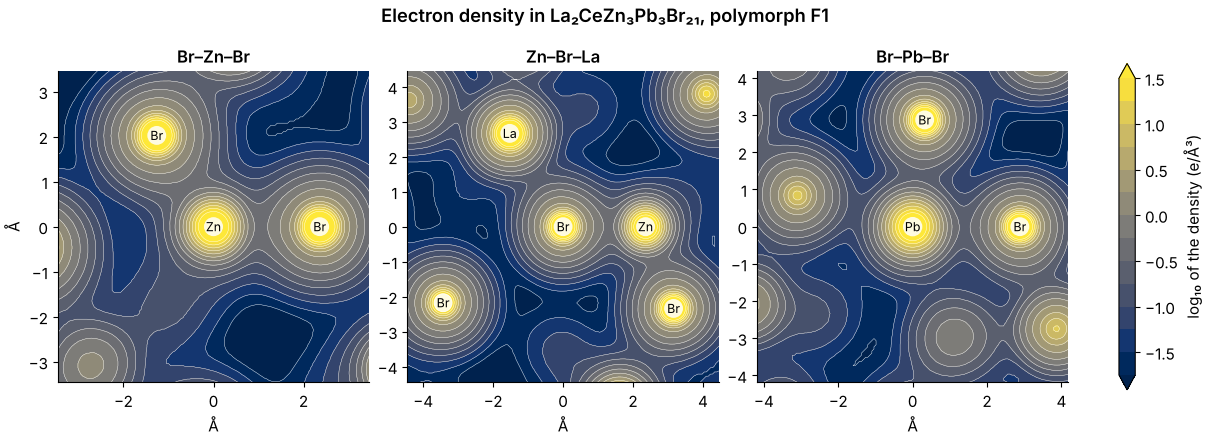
The density of all electrons in planes through Br–Zn–Br, Zn–Br–La and Br–Pb–Br, with contours a quarter of a decade apart. Atoms within 0.35 Å of a plane are labelled.

The electron localisation function, ELF, is near 1 where electrons pair, 0.5 in a uniform gas, and near 0 between closed shells. It was found from the smooth valence orbitals, as the mean of the two spins', on a grid of 64×80×96 points, so it is only qualitative near a nucleus, and means nothing inside the cores. These are its values along the same lines.

| Share | Zn–Br | Ce–Br | La–Br | Pb–Br |
| --- | --- | --- | --- | --- |
| 0.25 | 0.09 | 0.88 | 0.89 | 0.21 |
| 0.30 | 0.16 | 0.83 | 0.86 | 0.36 |
| 0.35 | 0.19 | 0.67 | 0.73 | 0.39 |
| 0.40 | 0.21 | 0.37 | 0.43 | 0.28 |
| 0.45 | 0.33 | 0.20 | 0.23 | 0.21 |
| 0.50 | 0.59 | 0.26 | 0.26 | 0.31 |
| 0.55 | 0.77 | 0.53 | 0.51 | 0.53 |
| 0.60 | 0.83 | 0.76 | 0.74 | 0.73 |
| 0.65 | 0.85 | 0.85 | 0.85 | 0.83 |
| 0.70 | 0.83 | 0.87 | 0.87 | 0.86 |
| 0.75 | 0.79 | 0.87 | 0.87 | 0.85 |

| Pair | Mean ELF where the density is least |
| --- | --- |
| Zn–Br | 0.27 |
| Ce–Br | 0.17 |
| La–Br | 0.18 |
| Pb–Br | 0.17 |

Its maxima above 0.6 that lie over 0.45 Å from every nucleus mark bonding pairs, lone pairs, or the closed outer shell of an anion or a cation. One this close to a heavy atom can lie inside its core. In a void with almost no density the function is unreliable. Those over 0.5 Å beyond the nearest atom's covalent radius aren't listed. This is the highest beside each site.

| Nearest site | ELF | Fractional position | Distance (Å) | Next nearest | Its distance (Å) |
| --- | --- | --- | --- | --- | --- |
| Br22 | 0.92 | 0.359 0.238 0.198 | 0.83 | Zn5 | 3.00 |
| Br8 | 0.92 | 0.031 0.575 0.865 | 0.79 | Zn2 | 2.95 |
| Br36 | 0.92 | 0.688 0.900 0.542 | 0.84 | Zn1 | 2.90 |
| Br11 | 0.91 | 0.641 0.512 0.948 | 0.86 | Zn4 | 2.79 |
| Br13 | 0.91 | 0.312 0.850 0.615 | 0.86 | Zn2 | 2.79 |
| Br19 | 0.91 | 0.375 0.488 0.062 | 0.82 | Zn3 | 2.64 |
| Br5 | 0.91 | 0.047 0.825 0.729 | 0.80 | Zn1 | 2.70 |
| Br33 | 0.91 | 0.719 0.162 0.385 | 0.78 | Zn5 | 2.71 |
| Br25 | 0.91 | 0.969 0.175 0.281 | 0.87 | Zn6 | 2.79 |
| Br17 | 0.91 | 0.953 0.388 0.198 | 0.81 | Zn3 | 2.68 |
| Br31 | 0.91 | 0.281 0.050 0.531 | 0.82 | Zn5 | 2.72 |
| Br3 | 0.91 | 0.625 0.725 0.865 | 0.79 | Zn1 | 2.65 |
| La4 | 0.91 | 0.172 0.362 0.542 | 0.77 | Br14 | 2.72 |
| Br20 | 0.91 | 0.266 0.262 0.062 | 0.83 | Zn3 | 2.78 |
| Br6 | 0.91 | 0.938 0.600 0.719 | 0.81 | Zn1 | 2.78 |
| Br12 | 0.91 | 0.578 0.450 0.250 | 0.83 | Zn4 | 2.76 |
| Br34 | 0.91 | 0.594 0.925 0.396 | 0.80 | Zn5 | 2.79 |
| Br40 | 0.91 | 0.234 0.788 0.917 | 0.83 | Zn2 | 2.81 |
| Br26 | 0.91 | 0.906 0.112 0.583 | 0.83 | Zn6 | 2.72 |
| Ce1 | 0.91 | 0.547 0.950 0.135 | 0.77 | Br4 | 2.43 |
| La1 | 0.91 | 0.188 0.375 0.833 | 0.80 | Br8 | 2.51 |
| La3 | 0.91 | 0.859 0.712 0.500 | 0.81 | Br36 | 2.49 |
| La2 | 0.91 | 0.500 0.038 0.875 | 0.84 | Br28 | 2.67 |
| Br41 | 0.91 | 0.828 0.188 0.104 | 0.84 | Zn4 | 2.75 |
| Ce2 | 0.91 | 0.844 0.688 0.208 | 0.74 | Br18 | 2.66 |
| Br39 | 0.91 | 0.172 0.850 0.448 | 0.80 | Zn6 | 2.83 |
| Br2 | 0.91 | 0.891 0.675 0.948 | 0.82 | Br8 | 2.98 |
| Br27 | 0.91 | 0.500 0.525 0.771 | 0.86 | Zn2 | 2.76 |
| Br16 | 0.91 | 0.219 0.338 0.281 | 0.83 | Br22 | 2.99 |
| Br30 | 0.91 | 0.547 0.000 0.615 | 0.86 | Br36 | 2.98 |
| Br21 | 0.90 | 0.266 0.925 0.281 | 0.84 | Br39 | 3.09 |
| Br28 | 0.90 | 0.469 0.200 0.979 | 0.86 | Br20 | 3.04 |
| Br14 | 0.90 | 0.141 0.538 0.646 | 0.84 | Br6 | 3.06 |
| Br15 | 0.90 | 0.125 0.762 0.073 | 0.83 | Br40 | 3.17 |
| Br35 | 0.90 | 0.594 0.588 0.615 | 0.79 | Br27 | 3.08 |
| Br1 | 0.90 | 0.797 0.100 0.740 | 0.80 | Br26 | 3.16 |
| Br7 | 0.90 | 0.922 0.225 0.958 | 0.84 | Br41 | 2.97 |
| Br29 | 0.90 | 0.469 0.425 0.406 | 0.82 | Pb4 | 3.13 |
| Br42 | 0.90 | 0.812 0.875 0.312 | 0.82 | Pb5 | 3.08 |
| Br18 | 0.90 | 0.906 0.475 0.365 | 0.83 | Ce2 | 3.26 |
| Br4 | 0.90 | 0.578 0.812 0.031 | 0.83 | Br2 | 3.22 |
| Br32 | 0.90 | 0.234 0.125 0.708 | 0.88 | Br30 | 3.26 |
| Br10 | 0.90 | 0.562 0.700 0.333 | 0.85 | Pb1 | 2.69 |
| Br38 | 0.90 | 0.234 0.038 0.000 | 0.84 | Pb5 | 2.73 |
| Br24 | 0.90 | 0.891 0.362 0.667 | 0.83 | Pb3 | 2.70 |
| Br37 | 0.90 | 0.219 0.638 0.417 | 0.83 | Pb1 | 2.53 |
| Br23 | 0.90 | 0.828 0.950 0.021 | 0.80 | Pb6 | 2.61 |
| Br9 | 0.90 | 0.547 0.300 0.760 | 0.85 | Pb3 | 2.49 |

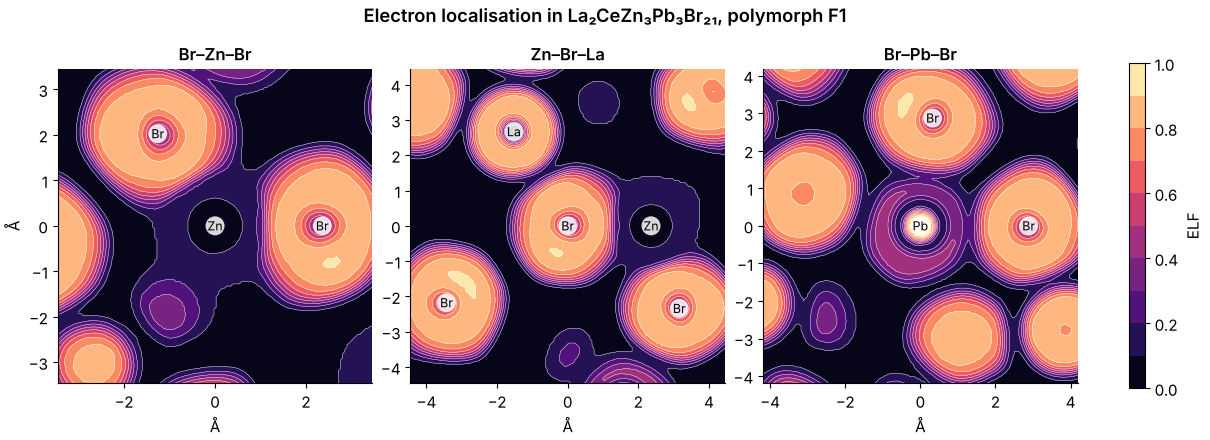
The electron localisation function of the valence electrons in planes through Br–Zn–Br, Zn–Br–La and Br–Pb–Br. Atoms within 0.35 Å of a plane are labelled, and values inside their cores mean nothing. Any specks or ragged edges where the density is low are numerical noise.

VASP averages an electron's electrostatic energy in the smooth density over a small sphere round each nucleus. Between atoms of one element, a lower energy tends to bind the core electrons more tightly. It isn't a core level, which also feels exchange and correlation, and the true shape of the atom's own shells inside its sphere. So calculated core levels can split by more or less. These are VASP's values in eV, with the atoms in order of atomic number.

```
 average (electrostatic) potential at core
       1 -71.7514       2 -71.8007       3 -71.7585       4 -71.8027       5 -71.7514
       6 -71.7999       7 -67.8359       8 -67.4720       9 -67.8302      10 -67.7575
      11 -67.9089      12 -68.1299      13 -67.8779      14 -68.4393      15 -68.1863
      16 -68.0642      17 -67.8211      18 -68.0676      19 -67.8114      20 -68.0290
      21 -67.8279      22 -67.4616      23 -67.8464      24 -67.7318      25 -67.9152
      26 -68.1293      27 -67.8480      28 -68.4333      29 -68.1446      30 -68.1003
      31 -67.8120      32 -68.0679      33 -67.9534      34 -68.0316      35 -67.8382
      36 -67.4694      37 -67.8270      38 -67.7436      39 -67.9160      40 -68.1450
      41 -67.8680      42 -68.4473      43 -68.1825      44 -68.0980      45 -67.9549
      46 -68.0633      47 -67.9536      48 -68.0068      49-136.6951      50-136.5668
      51-136.6803      52-136.5714      53 -91.1790      54 -91.0528      55 -59.6601
      56 -59.4863      57 -59.6675      58 -59.4880      59 -59.6566      60 -59.4910
```

| Site | Energy at the core (eV) | Below the element's mean (eV) | Madelung potential of the Bader charges (V) | Of the nominal charges (V) |
| --- | --- | --- | --- | --- |
| La1 | -136.695 | +0.07 | -12.60 | -18.83 |
| La2 | -136.567 | -0.06 | -13.09 | -19.69 |
| La3 | -136.680 | +0.05 | -12.62 | -18.87 |
| La4 | -136.571 | -0.06 | -13.07 | -19.67 |
| Ce1 | -91.179 | +0.06 | -12.84 | -19.05 |
| Ce2 | -91.053 | -0.06 | -13.32 | -19.88 |
| Zn1 | -71.751 | -0.03 | -9.25 | -17.15 |
| Zn2 | -71.801 | +0.02 | -9.41 | -17.32 |
| Zn3 | -71.758 | -0.02 | -9.25 | -17.14 |
| Zn4 | -71.803 | +0.03 | -9.41 | -17.33 |
| Zn5 | -71.751 | -0.03 | -9.26 | -17.16 |
| Zn6 | -71.800 | +0.02 | -9.40 | -17.31 |
| Pb1 | -59.660 | +0.09 | -9.16 | -14.81 |
| Pb2 | -59.486 | -0.09 | -9.11 | -14.72 |
| Pb3 | -59.667 | +0.09 | -9.16 | -14.82 |
| Pb4 | -59.488 | -0.09 | -9.10 | -14.72 |
| Pb5 | -59.657 | +0.08 | -9.20 | -14.87 |
| Pb6 | -59.491 | -0.08 | -9.10 | -14.71 |
| Br1 | -67.836 | -0.12 | +5.75 | +9.00 |
| Br2 | -67.472 | -0.48 | +4.50 | +7.03 |
| Br3 | -67.830 | -0.12 | +4.20 | +7.60 |
| Br4 | -67.757 | -0.20 | +6.23 | +9.02 |
| Br5 | -67.909 | -0.04 | +3.52 | +7.27 |
| Br6 | -68.130 | +0.18 | +5.14 | +8.70 |
| Br7 | -67.878 | -0.08 | +5.47 | +8.62 |
| Br8 | -68.439 | +0.49 | +4.90 | +9.38 |
| Br9 | -68.186 | +0.23 | +7.03 | +10.52 |
| Br10 | -68.064 | +0.11 | +6.80 | +9.96 |
| Br11 | -67.821 | -0.13 | +3.02 | +6.26 |
| Br12 | -68.068 | +0.11 | +4.94 | +8.38 |
| Br13 | -67.811 | -0.14 | +3.02 | +6.27 |
| Br14 | -68.029 | +0.08 | +6.45 | +9.74 |
| Br15 | -67.828 | -0.13 | +5.84 | +9.03 |
| Br16 | -67.462 | -0.49 | +4.42 | +7.00 |
| Br17 | -67.846 | -0.11 | +4.28 | +7.66 |
| Br18 | -67.732 | -0.22 | +6.26 | +9.03 |
| Br19 | -67.915 | -0.04 | +3.53 | +7.28 |
| Br20 | -68.129 | +0.18 | +5.14 | +8.69 |
| Br21 | -67.848 | -0.11 | +5.52 | +8.59 |
| Br22 | -68.433 | +0.48 | +4.89 | +9.34 |
| Br23 | -68.145 | +0.19 | +7.10 | +10.50 |
| Br24 | -68.100 | +0.15 | +6.73 | +9.99 |
| Br25 | -67.812 | -0.14 | +3.02 | +6.26 |
| Br26 | -68.068 | +0.11 | +4.90 | +8.40 |
| Br27 | -67.953 | 0.00 | +5.11 | +8.77 |
| Br28 | -68.032 | +0.08 | +6.49 | +9.73 |
| Br29 | -67.838 | -0.12 | +5.77 | +9.03 |
| Br30 | -67.469 | -0.48 | +4.40 | +6.99 |
| Br31 | -67.827 | -0.13 | +4.21 | +7.60 |
| Br32 | -67.744 | -0.21 | +6.21 | +9.04 |
| Br33 | -67.916 | -0.04 | +3.53 | +7.28 |
| Br34 | -68.145 | +0.19 | +5.19 | +8.71 |
| Br35 | -67.868 | -0.09 | +5.44 | +8.58 |
| Br36 | -68.447 | +0.49 | +4.90 | +9.38 |
| Br37 | -68.183 | +0.23 | +7.03 | +10.53 |
| Br38 | -68.098 | +0.14 | +6.73 | +9.99 |
| Br39 | -67.955 | 0.00 | +5.11 | +8.78 |
| Br40 | -68.063 | +0.11 | +4.90 | +8.39 |
| Br41 | -67.954 | 0.00 | +5.16 | +8.77 |
| Br42 | -68.007 | +0.05 | +6.37 | +9.61 |

The Madelung potentials are Ewald sums over point charges at the other nuclei. A higher one binds electrons more tightly, but it leaves out the atom's own charge and the shapes of its neighbours, so it need not follow small shifts. Their energy, E = ½ Σ qV, is -3.49 eV per atom with the Bader charges and -9.11 with the nominal ones.

## Elastic constants of La2CeZn3Pb3Br21, polymorph F1

The elastic tensor says how hard the crystal is to deform in each way, and so whether it is mechanically stable, how stiff a polycrystal or a film of it would be, and how fast sound travels in it. It is found here by straining the cell a little, relaxing the atoms and reading the stress.

The values are for this polymorph's structure F1-1.

### The set-up

The calculations are in VASP, with the projector augmented-wave method, plane waves up to 600 eV and r²SCAN+rVV10. The cell has 60 atoms, and its k-mesh is 2×2×2, centred on Γ. There is no spin polarisation or spin–orbit coupling. The 4f electrons of Ce are frozen in the core, as in the trivalent ion, so any moment of theirs, its coupling to strain and any change of valence are left out. The polymorph's first relaxation had them in the valence. They are frozen here because, with them in the valence and a U on them, the electrons of this structure did not settle within the cycles and time allowed. Every distorted cell keeps that mesh and the same Fourier grids, of which the finer is 216×250×320, so that the errors of the grids cancel between cells. VASP calculates one fixed geometry at a time, which is called a point, and a quasi-Newton optimiser outside it moves the atoms between points, with a first guess at the curvatures that it corrects as it goes. The first point of a run starts from rough orbitals in PBE.

These settings move the minimum, so the cell was relaxed again, from where an earlier relaxation had ended, and then the atoms alone. The points' volumes were 1819.40, 1856.01, 1823.60, 1823.60, 1787.35, 1822.52, 1824.08, 1823.12, 1823.53, 1823.53, 1823.53, 1823.53, 1823.53, 1823.53, 1823.53, 1823.53, 1823.53, 1823.53, 1823.53, 1823.53, 1823.53 and 1823.53 Å³. The second is a deliberate change, which tests the stress against the energy. A soft crystal's stress depends strongly on where its atoms sit, so the limit on forces is 3 meV/Å, or 6 after eight points. VASP's input for the last of these points was:

```
ENCUT = 600
PREC = Normal
LASPH = True
GGA_COMPAT = False
LMAXMIX = 6
LREAL = False
ISIF = 2
ALGO = Normal
EDIFF = 3e-06
NELM = 100
NELMIN = 14
NBANDS = 324
ISMEAR = 0
SIGMA = 0.03
NGXF = 216
NGYF = 250
NGZF = 320
NGX = 72
NGY = 80
NGZ = 100
AMIX = 0.2
AMIX_MAG = 0.6
BMIX_MAG = 0.3
AMIN = 0.03
METAGGA = R2SCAN
LUSE_VDW = True
IVDW_NL = 2
BPARAM = 11.95
CPARAM = 0.0093
```

The run was last resumed at point 20, which starts the electrons afresh. There they settled in these cycles, whose columns are the step, the energy in eV, its change, the change of the band energy, the number of evaluations, and the residuals of the orbitals and of the density:

```
DAV:   1    -0.119844599096E+04   -0.11984E+04   -0.12436E+01  8768   0.187E+01    0.292E+00
DAV:   2    -0.119841180606E+04    0.34185E-01   -0.13441E+00  9824   0.971E+00    0.373E+00
DAV:   3    -0.119842434284E+04   -0.12537E-01   -0.22370E-01 10360   0.247E+00    0.367E+00
DAV:   4    -0.119840932765E+04    0.15015E-01   -0.32286E-02 10360   0.113E+00    0.351E+00
DAV:   5    -0.119828036398E+04    0.12896E+00   -0.49082E-01  9216   0.467E+00    0.251E+00
DAV:   6    -0.119832403842E+04   -0.43674E-01   -0.28760E-01 10144   0.194E+00    0.112E+00
DAV:   7    -0.119830997750E+04    0.14061E-01   -0.35183E-02  9976   0.157E+00    0.101E+00
DAV:   8    -0.119829665892E+04    0.13319E-01   -0.21127E-02  9744   0.107E+00    0.611E-01
DAV:   9    -0.119829362723E+04    0.30317E-02   -0.27166E-02  9872   0.102E+00    0.196E-01
DAV:  10    -0.119829443503E+04   -0.80780E-03   -0.96504E-03  9992   0.560E-01    0.454E-01
DAV:  11    -0.119829449889E+04   -0.63857E-04   -0.18507E-03 10112   0.302E-01    0.457E-01
DAV:  12    -0.119829399130E+04    0.50759E-03   -0.13582E-03  9744   0.344E-01    0.333E-01
DAV:  13    -0.119829445638E+04   -0.46508E-03   -0.33856E-03 10064   0.365E-01    0.253E-01
DAV:  14    -0.119829411750E+04    0.33888E-03   -0.98572E-04 10128   0.234E-01    0.138E-01
DAV:  15    -0.119829405192E+04    0.65586E-04   -0.25603E-04  9680   0.103E-01    0.913E-02
DAV:  16    -0.119829404527E+04    0.66474E-05   -0.42159E-05  7232   0.469E-02    0.722E-02
DAV:  17    -0.119829402993E+04    0.15335E-04   -0.36795E-05  5832   0.427E-02    0.484E-02
DAV:  18    -0.119829402546E+04    0.44762E-05   -0.12086E-04  8160   0.529E-02    0.291E-02
DAV:  19    -0.119829402960E+04   -0.41426E-05   -0.26761E-05  6448   0.366E-02    0.329E-02
DAV:  20    -0.119829403287E+04   -0.32737E-05   -0.24796E-06  3984   0.177E-02    0.264E-02
DAV:  21    -0.119829404246E+04   -0.95847E-05   -0.12836E-06  3976   0.216E-02    0.242E-02
DAV:  22    -0.119829404210E+04    0.35488E-06   -0.26957E-06  3600   0.169E-02
```

For each point the next listing has VASP's last cycle, its energy in eV and its stress, and then the largest force. The stress is in kbar, in the order xx, yy, zz, xy, yz, zx, and is positive in compression. Below, stresses are multiplied by −0.1, to be in GPa and positive in tension, and are put in the order xx, yy, zz, yz, xz, xy.

```
point 1
DAV:  16    -0.119827069902E+04    0.17696E-05   -0.51761E-06  4264   0.219E-02
   1 F= -.11982707E+04 E0= -.11982707E+04  d E =-.249025E-13
  in kB       1.31028     1.16205     1.59014    -0.04421    -0.09903    -0.12919
  largest force 212.4 meV/Å
point 2
DAV:  14    -0.119822988308E+04    0.11154E-05   -0.28876E-06  4032   0.183E-02
   1 F= -.11982299E+04 E0= -.11982299E+04  d E =-.292053-124
  in kB      -3.63380    -3.86454    -3.40738    -0.06570    -0.16971    -0.10018
  largest force 208.8 meV/Å
point 3
DAV:  13    -0.119829084293E+04   -0.19756E-05   -0.13360E-05  5576   0.270E-02
   1 F= -.11982908E+04 E0= -.11982908E+04  d E =-.223020-110
  in kB      -0.57434    -0.47562    -0.64159     0.01969     0.03033     0.01290
  largest force 89.9 meV/Å
point 4
DAV:  16    -0.119829087963E+04   -0.60429E-06   -0.66474E-06  4544   0.200E-02
   1 F= -.11982909E+04 E0= -.11982909E+04  d E =-.272339E-13
  in kB      -0.77553    -0.66142    -0.83541     0.01624     0.03223     0.01060
  largest force 87.8 meV/Å
point 5
DAV:  16    -0.119823054312E+04   -0.29661E-05   -0.28978E-06  4032   0.169E-02
   1 F= -.11982305E+04 E0= -.11982305E+04  d E =-.234337-117
  in kB       5.03180     5.10680     4.87386     0.01440     0.07430    -0.04329
  largest force 83.1 meV/Å
point 6
DAV:  17    -0.119829325370E+04   -0.52054E-06   -0.18647E-06  3912   0.158E-02
   1 F= -.11982933E+04 E0= -.11982933E+04  d E =-.143131-106
  in kB       0.01799    -0.02941     0.06911     0.00041    -0.01095    -0.00138
  largest force 47.6 meV/Å
point 7
DAV:   7    -0.119829404385E+04   -0.25929E-05   -0.11788E-05  4992   0.297E-02
   1 F= -.11982940E+04 E0= -.11982940E+04  d E =-.717793-102
  in kB      -0.61916    -0.70940    -0.67368    -0.02731    -0.02789     0.00659
  largest force 8.5 meV/Å
point 8
DAV:   7    -0.119829392516E+04    0.50406E-06   -0.66217E-06  4336   0.232E-02
   1 F= -.11982939E+04 E0= -.11982939E+04  d E =-.737246-100
  in kB      -0.16649    -0.11274    -0.16261     0.00525     0.00546    -0.01080
  largest force 9.7 meV/Å
point 9
DAV:   6    -0.119829402547E+04    0.35213E-06   -0.18316E-05  6080   0.301E-02
   1 F= -.11982940E+04 E0= -.11982940E+04  d E =-.193329E-98
  in kB      -0.28704    -0.21818    -0.23741     0.02280     0.02727    -0.00281
  largest force 3.6 meV/Å
point 10
DAV:   5    -0.119829402814E+04   -0.23092E-06   -0.16265E-06  3072   0.132E-02
   1 F= -.11982940E+04 E0= -.11982940E+04  d E =-.174508E-97
  in kB      -0.24825    -0.18542    -0.20373     0.02172     0.02473    -0.00507
  largest force 5.7 meV/Å
point 11
DAV:   7    -0.119829393771E+04    0.10350E-05   -0.14426E-05  5496   0.266E-02
   1 F= -.11982939E+04 E0= -.11982939E+04  d E =-.422472E-96
  in kB      -0.19904    -0.13944    -0.17619     0.01280     0.01392    -0.01347
  largest force 5.3 meV/Å
point 12
DAV:   7    -0.119829399542E+04    0.27620E-06   -0.37283E-06  4056   0.208E-02
   1 F= -.11982940E+04 E0= -.11982940E+04  d E =-.380331E-95
  in kB      -0.23951    -0.18119    -0.20662     0.01203     0.01181    -0.01462
  largest force 5.4 meV/Å
point 13
DAV:   7    -0.119829401946E+04    0.43180E-06   -0.42019E-06  4408   0.204E-02
   1 F= -.11982940E+04 E0= -.11982940E+04  d E =-.117565E-94
  in kB      -0.26926    -0.18370    -0.20927     0.02124     0.02521    -0.00711
  largest force 5.8 meV/Å
point 14
DAV:  14    -0.119829402233E+04   -0.93416E-07   -0.92278E-07  3048   0.881E-03
   1 F= -.11982940E+04 E0= -.11982940E+04  d E =-.918832E-94
  in kB      -0.27714    -0.16277    -0.20907     0.02345     0.03580    -0.00258
  largest force 7.1 meV/Å
point 15
DAV:  14    -0.119829404515E+04   -0.94988E-07   -0.94733E-07  2976   0.815E-03
   1 F= -.11982940E+04 E0= -.11982940E+04  d E =-.588170E-93
  in kB      -0.26097    -0.17568    -0.21243     0.01658     0.02523    -0.00264
  largest force 4.7 meV/Å
point 16
DAV:  22    -0.119829402676E+04   -0.78726E-08   -0.14807E-05  5368   0.357E-02
   1 F= -.11982940E+04 E0= -.11982940E+04  d E =-.488315-114
  in kB       0.03163     0.10136     0.07253     0.01585     0.02461     0.00872
  largest force 2.8 meV/Å
point 17
DAV:  14    -0.119829406498E+04   -0.10652E-06   -0.73905E-07  3264   0.723E-03
   1 F= -.11982941E+04 E0= -.11982941E+04  d E =-.149392-101
  in kB      -0.23510    -0.16199    -0.18815     0.01223     0.01859    -0.01152
  largest force 5.1 meV/Å
point 18
DAV:  22    -0.119829402675E+04   -0.76834E-08   -0.14807E-05  5368   0.357E-02
   1 F= -.11982940E+04 E0= -.11982940E+04  d E =-.488303-114
  in kB       0.03162     0.10135     0.07252     0.01585     0.02461     0.00872
  largest force 2.8 meV/Å
point 19
DAV:  14    -0.119829406501E+04   -0.14951E-06   -0.73135E-07  3264   0.724E-03
   1 F= -.11982941E+04 E0= -.11982941E+04  d E =-.149281-101
  in kB      -0.23602    -0.16286    -0.18901     0.01225     0.01858    -0.01151
  largest force 5.0 meV/Å
point 20
DAV:  22    -0.119829404210E+04    0.35488E-06   -0.26957E-06  3600   0.169E-02
   1 F= -.11982940E+04 E0= -.11982940E+04  d E =-.776597-112
  in kB      -0.09367    -0.01847    -0.04774     0.01595     0.02421     0.00217
  largest force 2.9 meV/Å
point 21
DAV:  14    -0.119829405577E+04   -0.47839E-07   -0.72426E-07  3264   0.774E-03
   1 F= -.11982941E+04 E0= -.11982941E+04  d E =-.101043-102
  in kB      -0.26700    -0.18088    -0.21964     0.01468     0.02513    -0.00576
  largest force 4.1 meV/Å
point 22
DAV:  14    -0.119829405619E+04   -0.20649E-07   -0.18761E-07  3072   0.466E-03
   1 F= -.11982941E+04 E0= -.11982941E+04  d E =-.242313E-97
  in kB      -0.26603    -0.18007    -0.21884     0.01464     0.02525    -0.00593
  largest force 3.3 meV/Å
```

The last point's cell, and its atoms' positions in Å and forces in eV/Å, follow. The atoms are in the order 6 Zn, 42 Br, 4 La, 2 Ce and 6 Pb.

```
  volume of cell :     1823.53
      direct lattice vectors                 reciprocal lattice vectors
    10.522709200 -0.011210300 -0.001346600     0.095029288 -0.000390201 -0.022325169
     0.047129100 12.204080500 -0.012694000     0.000082880  0.081903917 -0.034197374
     3.358700000  5.922660900 14.193121700     0.000009090  0.000073216  0.070423960

 POSITION                                       TOTAL-FORCE (eV/Angst)
 -----------------------------------------------------------------------------------
     10.84989     13.94347      9.97123         0.000525     -0.000127      0.000027
      5.90895     12.89293     11.22286        -0.000154      0.000214     -0.000064
      1.57884      5.93884      0.51870         0.000572     -0.000345     -0.000364
      7.19358      4.88128      1.76936        -0.000580      0.000775      0.000530
      6.19507      3.83528      5.25053        -0.000754     -0.000349      0.000182
     11.77429      2.77350      6.50212         0.000656      0.000604     -0.000069
     10.77286      5.70914     11.28747         0.000283     -0.000289     -0.000168
     12.34777     14.49312     13.81244         0.000049      0.000135     -0.000472
      9.22331     14.34208     11.63249         0.000149      0.001170     -0.000323
      5.51933     10.51835      0.57003         0.000494      0.000599      0.000296
      2.49095     14.95924     10.04361         0.000090      0.000211     -0.000237
     11.48912     11.55525     10.04213         0.000061      0.000298      0.000072
     12.99175      8.31990     12.76542         0.000291      0.000424      0.000079
      3.97071     11.81224     12.40056        -0.000061      0.000339      0.000251
      7.68304      7.66296     10.50946        -0.000207      0.000012     -0.000207
      6.88689     10.42298      3.90690         0.000942     -0.000503     -0.000139
     10.53905     11.28696     13.63786        -0.000481     -0.000755     -0.000165
      6.97495      7.11737      2.73318        -0.000617     -0.000603      0.000499
      5.92487     13.38359      8.89921         0.000321      0.000191     -0.000023
      4.29463      9.82701      9.15518         0.000094      0.000181     -0.000030
      1.54927      9.90793      1.81129        -0.000153     -0.000178     -0.000063
      3.08905      6.48263      4.35120         0.000170      0.000151      0.000858
     10.47361      6.32644      2.17740         0.000442      0.000630     -0.000438
     10.13568      8.40451      5.30176         0.000042      0.000300      0.000050
      3.74399      6.94281      0.58396        -0.000221      0.000143     -0.000246
      2.21987      3.55076      0.58689         0.000079     -0.000104     -0.000532
      3.77199     12.51406      3.30214         0.000252     -0.000336     -0.000364
      5.24167      3.78762      2.93440        -0.000754     -0.000751      0.000672
      8.98104     11.84295      1.04099         0.000283     -0.000728      0.000004
     11.49590      8.31855      8.64857        -0.000122     -0.000013      0.000222
      1.26645      3.27288      4.18059        -0.000212     -0.000029      0.000217
     11.57710      5.01151      7.46724         0.000195      0.000174      0.000375
      7.36581     10.99061     11.62347        -0.000181      0.000052     -0.000459
      8.90083      7.72948     13.89072         0.000171     -0.000230     -0.000017
      6.15992      7.80813      6.54750         0.000262     -0.000266      0.000013
      7.69243      4.39084      9.08867         0.000125      0.000197      0.000961
      4.56540      4.23081      6.90837         0.000051      0.000430      0.000387
      4.21982      6.32773     10.03724         0.000293     -0.000074      0.000315
      8.35712      4.84408      5.31930        -0.000144     -0.000191      0.000210
      6.88750     13.65349      5.30124         0.000214     -0.000105     -0.000094
      8.37653     10.41816      8.02599        -0.000046      0.000163     -0.000081
      9.88059     13.89619      7.66264        -0.000012      0.000575      0.000338
      3.06931      9.75514      5.77318        -0.000022     -0.000034     -0.000223
      5.58423      6.23590     13.38343         0.000064      0.000074     -0.000119
      2.75208     13.08285      6.89170         0.000229      0.000555      0.000344
      5.71275     15.13163     12.18769         0.000355      0.000560     -0.000060
      8.62921      2.96379      2.16439        -0.001421     -0.000901     -0.000170
     10.20996     11.90047      4.41488         0.000041     -0.000188     -0.000142
      5.19932      8.82729     11.79453         0.000094      0.000082      0.000074
      8.05243     17.16250     11.96451         0.000533      0.000048      0.000121
     11.10939     10.90750      7.05932        -0.000022     -0.000582      0.000816
      3.39351      7.05100      7.24126        -0.000009      0.000160      0.000387
      6.50350     13.01730      2.32196         0.000048      0.000587     -0.000466
      9.30256      9.15301      2.51277         0.000285      0.001295      0.000731
      5.80189     11.20940      6.99463        -0.000164     -0.000610     -0.000315
      4.08478      8.72561      2.83299        -0.000537     -0.001082      0.000217
     10.41865      9.11049     11.73520        -0.001301     -0.000787     -0.002932
      8.69823      6.62721      7.56830        -0.000127     -0.000632      0.000016
      1.15795      1.09830      2.27172        -0.000260     -0.000195     -0.000104
     13.35702     16.72470     12.29484        -0.000189     -0.000341     -0.000174
 -----------------------------------------------------------------------------------
    total drift:                                0.005176     -0.002506      0.000038
```

This is the unstrained structure of polymorph F1. Reduced by its symmetry, with the conventional cell in Å and degrees and one atom of each site, it is:

```
P1; a 10.523, b 12.204, c 15.742, α 67.9, β 77.7, γ 89.8
La 0.227 0.320 0.831
La 0.491 0.997 0.844
La 0.894 0.653 0.498
La 0.158 0.330 0.511
Ce 0.561 0.987 0.165
Ce 0.824 0.665 0.178
Zn 0.803 0.802 0.703
Zn 0.306 0.673 0.791
Zn 0.136 0.469 0.037
Zn 0.642 0.340 0.125
Zn 0.470 0.135 0.370
Zn 0.973 0.006 0.458
Pb 0.391 0.679 0.493
Pb 0.322 0.618 0.200
Pb 0.725 0.346 0.827
Pb 0.655 0.285 0.534
Pb 0.059 0.012 0.160
Pb 0.988 0.950 0.867
Br 0.770 0.082 0.795
Br 0.859 0.716 0.974
Br 0.611 0.778 0.820
Br 0.508 0.842 0.041
Br 0.007 0.882 0.708
Br 0.863 0.604 0.708
Br 0.946 0.246 0.900
Br 0.096 0.544 0.874
Br 0.492 0.269 0.741
Br 0.563 0.721 0.276
Br 0.693 0.459 0.961
Br 0.599 0.490 0.193
Br 0.359 0.792 0.628
Br 0.200 0.492 0.646
Br 0.103 0.750 0.128
Br 0.194 0.382 0.307
Br 0.944 0.445 0.154
Br 0.842 0.508 0.374
Br 0.340 0.549 0.042
Br 0.196 0.271 0.042
Br 0.280 0.912 0.234
Br 0.431 0.210 0.207
Br 0.826 0.935 0.074
Br 0.896 0.387 0.610
Br 0.026 0.125 0.295
Br 0.932 0.156 0.526
Br 0.436 0.503 0.819
Br 0.533 0.159 0.979
Br 0.436 0.416 0.462
Br 0.526 0.049 0.640
Br 0.278 0.111 0.487
Br 0.174 0.175 0.707
Br 0.674 0.216 0.375
Br 0.531 0.938 0.374
Br 0.613 0.580 0.566
Br 0.762 0.877 0.541
Br 0.159 0.602 0.407
Br 0.229 0.054 0.943
Br 0.103 0.836 0.486
Br 0.265 0.823 0.859
Br 0.771 0.169 0.153
Br 0.867 0.825 0.312
La has 8 Br at 2.94–3.49 Å; Ce has 8 Br at 2.95–3.46 Å; Zn has 4 Br at 2.36–2.52 Å; Pb has 7 Br at 2.88–3.45 Å.
```

Tensors and directions refer to the frame that has x along a and y along b. In it the conventional cell's vectors, in Å, are:

```
a = 10.5227 -0.0112 -0.0013
b = 0.0471 12.2041 -0.0127
c = 3.3587 5.9227 14.1931
```

### The strained cells

Hooke's law in Voigt's notation is σ = C ε, where the indices 1 to 6 stand for xx, yy, zz, yz, xz and xy, and a shear is the engineering strain, twice the tensor's entry. The symmetry of this cell leaves 21 independent constants. Each strain gives six stresses, and 6 strains fix them all. Each is taken with both signs, and half the difference of the two stresses is used, which cancels the stress at rest and the term of second order. In each run the first point has the atoms carried along by the strain, and the later ones relax them at a fixed cell. The last geometry is calculated again, from its own orbitals, since the stress settles later than the energy. The forces' change between such repeats is their noise, and can take them a little over the limit.

Strain 1 is ε₁ = 1%.

```
point 1
DAV:  17    -0.119825243374E+04   -0.24967E-06   -0.49848E-06  4248   0.198E-02
   1 F= -.11982524E+04 E0= -.11982524E+04  d E =-.774072-110
  in kB      -7.45921    -3.00530    -2.41009    -0.07225     0.07490     0.44525
  largest force 115.4 meV/Å
point 2
DAV:  22    -0.119827378942E+04   -0.28819E-06   -0.27767E-06  3432   0.142E-02
   1 F= -.11982738E+04 E0= -.11982738E+04  d E =-.135962-107
  in kB      -3.55959    -2.07846    -1.56014    -0.10236    -0.12398    -0.06800
  largest force 18.7 meV/Å
point 3
DAV:   7    -0.119827406277E+04    0.11536E-05   -0.16329E-05  5248   0.274E-02
   1 F= -.11982741E+04 E0= -.11982741E+04  d E =-.365026-104
  in kB      -3.80738    -2.07569    -1.51238    -0.09094    -0.10490     0.01773
  largest force 7.5 meV/Å
point 4
DAV:   7    -0.119827380116E+04    0.16308E-05   -0.20786E-05  5712   0.271E-02
   1 F= -.11982738E+04 E0= -.11982738E+04  d E =-.783159-102
  in kB      -3.96855    -2.04753    -1.51545    -0.06501    -0.08368     0.01584
  largest force 6.3 meV/Å
point 5
DAV:  14    -0.119827401169E+04   -0.55865E-07   -0.59678E-07  3024   0.677E-03
   1 F= -.11982740E+04 E0= -.11982740E+04  d E =-.744469-100
  in kB      -3.87460    -2.07733    -1.53505    -0.08166    -0.09502     0.00032
  largest force 10.1 meV/Å
point 6
DAV:  14    -0.119827399722E+04   -0.96377E-07   -0.66320E-07  3024   0.650E-03
   1 F= -.11982740E+04 E0= -.11982740E+04  d E =-.406620E-98
  in kB      -3.91105    -2.10190    -1.56426    -0.09804    -0.09662     0.00147
  largest force 8.7 meV/Å
point 7
DAV:  14    -0.119827406019E+04   -0.16246E-06   -0.71680E-07  2904   0.746E-03
   1 F= -.11982741E+04 E0= -.11982741E+04  d E =-.820772E-97
  in kB      -3.85470    -2.09199    -1.55267    -0.09233    -0.10638     0.00330
  largest force 3.2 meV/Å
point 8
DAV:  14    -0.119827404171E+04    0.28656E-06   -0.50594E-06  4232   0.228E-02
   1 F= -.11982740E+04 E0= -.11982740E+04  d E =-.455105-133
  in kB      -3.67516    -1.92760    -1.38215    -0.09317    -0.10852     0.00349
  largest force 3.6 meV/Å
point 9
DAV:  14    -0.119827404635E+04    0.48924E-07   -0.17841E-06  3264   0.211E-02
   1 F= -.11982740E+04 E0= -.11982740E+04  d E =-.182250-112
  in kB      -3.84519    -2.11409    -1.57187    -0.10057    -0.10875     0.01159
  largest force 9.9 meV/Å
point 10
DAV:  14    -0.119827406079E+04   -0.68270E-07   -0.67164E-07  3168   0.594E-03
   1 F= -.11982741E+04 E0= -.11982741E+04  d E =-.553387-102
  in kB      -3.83833    -2.09295    -1.55728    -0.09108    -0.10668     0.00771
  largest force 4.2 meV/Å
point 11
DAV:  14    -0.119827406114E+04    0.18190E-08   -0.91543E-08  3072   0.381E-03
   1 F= -.11982741E+04 E0= -.11982741E+04  d E =-.576412E-94
  in kB      -3.83660    -2.09085    -1.55561    -0.09146    -0.10709     0.00787
  largest force 3.5 meV/Å
```

The last point's cell, positions and forces are:

```
  volume of cell :     1841.77
      direct lattice vectors                 reciprocal lattice vectors
    10.627936300 -0.011210300 -0.001346600     0.094088404 -0.000390201 -0.022325169
     0.047600400 12.204080500 -0.012694000     0.000082059  0.081903917 -0.034197374
     3.392287000  5.922660900 14.193121700     0.000009000  0.000073216  0.070423960

 POSITION                                       TOTAL-FORCE (eV/Angst)
 -----------------------------------------------------------------------------------
     10.95815     13.94289      9.97480         0.000407      0.000155      0.000291
      5.97247     12.89607     11.22054         0.000049      0.000387     -0.000409
      1.59484      5.93869      0.52091        -0.000194     -0.000100     -0.000289
      7.24510      4.87943      1.76452        -0.001012      0.000406     -0.000734
      6.25762      3.83446      5.25839        -0.001080      0.000104      0.001121
     11.89931      2.77527      6.50179        -0.001321      0.000222      0.000256
     10.87290      5.70784     11.30469         0.000974      0.001151      0.000707
     12.47871     14.49674     13.81022         0.000444      0.001369      0.001405
      9.32064     14.34696     11.62715        -0.000554      0.000342      0.000463
      5.57974     10.51669      0.56882         0.000190      0.000903      0.003018
      2.49693     14.96129     10.04990         0.000829      0.001590      0.000777
     11.59529     11.55263     10.04381         0.000295     -0.001672      0.000258
     13.13520      8.32765     12.75346        -0.000732     -0.001561      0.001058
      4.02623     11.81924     12.39982        -0.000239     -0.000877      0.000918
      7.75746      7.66621     10.51877         0.001432      0.000047      0.000252
      6.96731     10.42000      3.90124         0.000873      0.000537     -0.001452
     10.62096     11.27834     13.62873        -0.000169     -0.001280     -0.000207
      7.05163      7.12158      2.71753        -0.000390      0.000960     -0.000254
      5.96952     13.37604      8.89125        -0.000734     -0.001943     -0.002763
      4.33666      9.82788      9.15782         0.000943      0.000685     -0.001147
      1.55555      9.90582      1.82696        -0.000135      0.000845      0.001005
      3.12899      6.48664      4.35157        -0.000015      0.001702     -0.001525
     10.58484      6.33099      2.17196        -0.000408      0.000934      0.000155
     10.24118      8.40280      5.30152        -0.000818      0.001124     -0.001395
      3.76262      6.94570      0.58873         0.000691      0.001377      0.001738
      2.23275      3.54845      0.58696        -0.000078     -0.001775      0.001586
      3.82424     12.51541      3.29182         0.000304     -0.000548     -0.000017
      5.29909      3.78935      2.94128         0.000145     -0.001462     -0.000811
      9.06981     11.84655      1.05109         0.000276     -0.000169      0.002354
     11.62155      8.31670      8.64282         0.000028      0.000305      0.000042
      1.26024      3.26281      4.17406        -0.001085     -0.001170     -0.002891
     11.70457      5.01779      7.45224        -0.000951      0.000871     -0.000639
      7.42222     10.99292     11.61887         0.000693     -0.001182      0.000313
      8.98832      7.72950     13.89335         0.001466     -0.000401      0.001685
      6.21366      7.80632      6.56590         0.001128      0.001384     -0.000087
      7.77977      4.39517      9.08804        -0.000361      0.001216     -0.001245
      4.61699      4.23533      6.90717        -0.000156      0.000124     -0.000904
      4.26595      6.32747     10.03735        -0.000365      0.000198      0.000687
      8.42134      4.84716      5.32582        -0.000680      0.000319     -0.000842
      6.94902     13.65086      5.30295        -0.000971     -0.001869     -0.002221
      8.47504     10.42344      8.01431         0.000179     -0.001015      0.000250
      9.99673     13.90195      7.66302        -0.000774     -0.001069     -0.000954
      3.09829      9.75774      5.78345         0.001364      0.000807     -0.000332
      5.65053      6.23464     13.37683        -0.000211     -0.000022      0.001615
      2.76515     13.08426      6.89039        -0.000190     -0.000260     -0.001398
      5.78042     15.13916     12.17130        -0.000790      0.001025      0.000547
      8.68989      2.97054      2.15972        -0.001470     -0.001722     -0.000209
     10.31228     11.89978      4.41836         0.000592      0.000573     -0.002129
      5.25428      8.82764     11.79383         0.000877     -0.001060      0.000189
      8.13494     17.16364     11.96789        -0.000650     -0.000498     -0.000465
     11.22474     10.90693      7.05944         0.000773     -0.000031      0.000629
      3.42938      7.05176      7.24547        -0.000418      0.000195      0.000813
      6.57213     13.01579      2.32152         0.000524     -0.000381     -0.000051
      9.39696      9.15110      2.51516        -0.000570      0.001102      0.000439
      5.88152     11.18600      7.00256         0.000740     -0.001203      0.000429
      4.11118      8.73236      2.83089         0.000444      0.000757      0.000132
     10.54255      9.08564     11.74143         0.000366     -0.001380     -0.001006
      8.77106      6.63534      7.56610         0.000710      0.001130      0.000984
      1.19166      1.07269      2.28037        -0.000364     -0.000748     -0.000140
     13.47616     16.73172     12.29296         0.000147      0.000552      0.000399
 -----------------------------------------------------------------------------------
    total drift:                                0.017440      0.002238     -0.011428
```

Strain 1 reversed is ε₁ = −1%.

```
point 1
DAV:  17    -0.119825140194E+04   -0.28086E-05   -0.28542E-05  6832   0.282E-02
   1 F= -.11982514E+04 E0= -.11982514E+04  d E =-.385101-122
  in kB       9.13615     4.34656     3.66895     0.12675    -0.03640    -0.44942
  largest force 130.6 meV/Å
point 2
DAV:  26    -0.119827004029E+04   -0.11139E-05   -0.14891E-05  4600   0.209E-02
   1 F= -.11982700E+04 E0= -.11982700E+04  d E =-.105130E-99
  in kB       2.73398     1.14915     0.42733     0.07306     0.19613     0.05403
  largest force 29.6 meV/Å
point 3
DAV:  10    -0.119827100811E+04   -0.13174E-05   -0.24813E-05  6528   0.355E-02
   1 F= -.11982710E+04 E0= -.11982710E+04  d E =-.902568E-99
  in kB       3.66184     1.82240     1.25681     0.03038     0.17101     0.02813
  largest force 10.6 meV/Å
point 4
DAV:   9    -0.119827154195E+04   -0.62898E-06   -0.23595E-05  5760   0.211E-02
   1 F= -.11982715E+04 E0= -.11982715E+04  d E =-.296490E-96
  in kB       3.82048     1.99605     1.35342     0.07658     0.15532    -0.04174
  largest force 8.2 meV/Å
point 5
DAV:  14    -0.119827157152E+04   -0.65462E-07   -0.65475E-07  3072   0.774E-03
   1 F= -.11982716E+04 E0= -.11982716E+04  d E =-.375912E-94
  in kB       3.74497     1.89910     1.28641     0.06417     0.15763    -0.02238
  largest force 5.1 meV/Å
point 6
DAV:  14    -0.119827160358E+04   -0.89771E-07   -0.85646E-07  3024   0.807E-03
   1 F= -.11982716E+04 E0= -.11982716E+04  d E =-.597040E-93
  in kB       3.69487     1.89306     1.25979     0.06636     0.15881    -0.01629
  largest force 4.6 meV/Å
point 7
DAV:  14    -0.119827163111E+04   -0.10405E-06   -0.94170E-07  3000   0.788E-03
   1 F= -.11982716E+04 E0= -.11982716E+04  d E =-.941112E-92
  in kB       3.67754     1.90535     1.27564     0.07591     0.15812    -0.01686
  largest force 4.0 meV/Å
point 8
DAV:  14    -0.119827162274E+04   -0.31457E-06   -0.11701E-06  2976   0.123E-02
   1 F= -.11982716E+04 E0= -.11982716E+04  d E =-.314685E-91
  in kB       3.68405     1.91443     1.29118     0.07588     0.15993    -0.02418
  largest force 6.1 meV/Å
point 9
DAV:  21    -0.119827163296E+04   -0.10255E-05   -0.11441E-05  4744   0.190E-02
   1 F= -.11982716E+04 E0= -.11982716E+04  d E =-.223160E-13
  in kB       3.71275     1.93593     1.30873     0.07544     0.15775    -0.01360
  largest force 2.1 meV/Å
point 10
DAV:  20    -0.119827162434E+04   -0.16209E-05   -0.14891E-05  5048   0.220E-02
   1 F= -.11982716E+04 E0= -.11982716E+04  d E =-.769664E-14
  in kB       3.73007     1.95098     1.32516     0.07664     0.15773    -0.01327
  largest force 2.3 meV/Å
point 11
DAV:  14    -0.119827164748E+04   -0.14465E-06   -0.85091E-07  3264   0.809E-03
   1 F= -.11982716E+04 E0= -.11982716E+04  d E =-.846225-135
  in kB       3.65681     1.92233     1.26895     0.08244     0.16299    -0.02071
  largest force 3.7 meV/Å
point 12
DAV:  14    -0.119827164796E+04   -0.24462E-07   -0.13821E-07  3072   0.360E-03
   1 F= -.11982716E+04 E0= -.11982716E+04  d E =-.137231-121
  in kB       3.65791     1.92321     1.27030     0.08250     0.16313    -0.02068
  largest force 2.3 meV/Å
```

The last point's cell, positions and forces are:

```
  volume of cell :     1805.30
      direct lattice vectors                 reciprocal lattice vectors
    10.417482100 -0.011210300 -0.001346600     0.095989180 -0.000390201 -0.022325169
     0.046657800 12.204080500 -0.012694000     0.000083717  0.081903917 -0.034197374
     3.325113000  5.922660900 14.193121700     0.000009182  0.000073216  0.070423960

 POSITION                                       TOTAL-FORCE (eV/Angst)
 -----------------------------------------------------------------------------------
     10.73913     13.94508      9.96602        -0.000048     -0.000222      0.000019
      5.85468     12.89272     11.22687        -0.000175      0.000135     -0.000158
      1.56028      5.93999      0.51469         0.000362     -0.000268      0.000344
      7.12479      4.88225      1.76868         0.000336      0.000052      0.000226
      6.13339      3.83791      5.23989         0.000087     -0.000559     -0.000317
     11.65959      2.77372      6.50284        -0.001195     -0.000890     -0.000128
     10.67249      5.70903     11.26841         0.000091      0.000761      0.000014
     12.21463     14.48782     13.81666         0.000645      0.000212      0.000674
      9.12616     14.33750     11.63804        -0.000088      0.001387     -0.000172
      5.45871     10.51891      0.57134         0.000658      0.000934      0.000503
      2.48473     14.95443     10.03902        -0.000413      0.000539     -0.000706
     11.38298     11.55911     10.04028        -0.000445     -0.000523     -0.001168
     12.84524      8.31580     12.77450         0.000854     -0.000199      0.000184
      3.91852     11.80875     12.39836         0.000324     -0.000258      0.000303
      7.60617      7.65907     10.49850        -0.000376     -0.000086      0.000285
      6.80718     10.42598      3.91351         0.001253     -0.000422      0.000038
     10.45319     11.29642     13.64324        -0.000229     -0.000434     -0.000423
      6.89686      7.11050      2.75017         0.000595      0.000608      0.000114
      5.88607     13.39286      8.90888        -0.000332     -0.000305     -0.001058
      4.25453      9.82574      9.15101        -0.000192      0.000061      0.000804
      1.54214      9.90850      1.79383         0.000361      0.000330      0.000137
      3.04912      6.47754      4.35470         0.000147     -0.000001      0.000187
     10.36389      6.32231      2.18418         0.000210      0.001207      0.000277
     10.03022      8.40516      5.30385         0.000166      0.000607      0.000008
      3.72481      6.93737      0.57944         0.000201      0.000969     -0.000299
      2.20382      3.55383      0.58494         0.000296     -0.000475     -0.000868
      3.71943     12.51023      3.31376         0.000343     -0.000102      0.000799
      5.17571      3.78492      2.92885         0.000841     -0.001153      0.000202
      8.89282     11.83951      1.03179        -0.000090     -0.000283      0.000189
     11.37098      8.32045      8.65543         0.000465     -0.000135      0.000161
      1.27351      3.28215      4.18756        -0.000500     -0.000576     -0.000168
     11.45589      5.00417      7.48528        -0.000406     -0.000188     -0.000250
      7.31054     10.98604     11.62801        -0.000722      0.000329     -0.001050
      8.81315      7.72838     13.88549         0.000160     -0.000841     -0.000023
      6.10785      7.80942      6.52892        -0.000815     -0.000197      0.000434
      7.60722      4.38474      9.09163        -0.000039      0.000361      0.000913
      4.51896      4.22755      6.91133        -0.000673      0.000250      0.000070
      4.17303      6.32683     10.03898         0.000334      0.000870     -0.000004
      8.29443      4.84048      5.31222        -0.000674      0.000022      0.000215
      6.82745     13.65803      5.29761         0.000599     -0.000869     -0.000937
      8.27859     10.41487      8.03753        -0.000130     -0.000205      0.000052
      9.76945     13.89276      7.65972        -0.000682     -0.000838      0.000881
      3.04097      9.75209      5.76373        -0.000699     -0.000590      0.000181
      5.51661      6.23785     13.39026         0.000480      0.000577     -0.000373
      2.74342     13.08060      6.89593        -0.001839     -0.000810     -0.000162
      5.64875     15.12436     12.20712         0.000291      0.001210     -0.000349
      8.56009      2.96128      2.16653        -0.001063     -0.000568     -0.000344
     10.11075     11.89970      4.41219        -0.000222     -0.001306     -0.000425
      5.14198      8.82693     11.79471         0.000313      0.000591      0.000160
      7.96958     17.16327     11.96290         0.000376      0.001388      0.000200
     10.99509     10.90779      7.06009        -0.000547      0.000036      0.000169
      3.35984      7.05158      7.24005        -0.000620     -0.000491     -0.000343
      6.43342     13.01785      2.32081         0.000282      0.000693      0.000151
      9.20800      9.15384      2.51244        -0.000570      0.000171      0.000530
      5.72371     11.23766      6.98643         0.000244     -0.001866     -0.000765
      4.05482      8.71576      2.83559         0.000464      0.000890      0.001058
     10.29193      9.13727     11.72360         0.000458     -0.001631     -0.001519
      8.62238      6.61661      7.57046         0.000537      0.001124      0.000975
      1.12579      1.12343      2.26337         0.000433     -0.000202     -0.000322
     13.23275     16.71501     12.29747         0.000574      0.001183      0.000874
 -----------------------------------------------------------------------------------
    total drift:                               -0.012122     -0.001942     -0.004447
```

Strain 2 is ε₂ = 1%.

```
point 1
DAV:  23    -0.119825390205E+04   -0.18488E-05   -0.32977E-06  3816   0.195E-02
   1 F= -.11982539E+04 E0= -.11982539E+04  d E =-.353739E-93
  in kB      -3.08008    -7.21954    -3.12486    -0.16531    -0.05933     0.25406
  largest force 72.0 meV/Å
point 2
DAV:  16    -0.119826742642E+04   -0.24738E-06   -0.58955E-06  4504   0.140E-02
   1 F= -.11982674E+04 E0= -.11982674E+04  d E =-.572204E-99
  in kB      -2.22794    -4.74872    -1.83069    -0.10317    -0.11032     0.28612
  largest force 17.4 meV/Å
point 3
DAV:  17    -0.119826745356E+04    0.67588E-06   -0.26479E-06  4048   0.175E-02
   1 F= -.11982675E+04 E0= -.11982675E+04  d E =-.466103-120
  in kB      -1.21233    -3.75157    -0.81869    -0.10364    -0.11710     0.29617
  largest force 17.5 meV/Å
point 4
DAV:  10    -0.119826763114E+04    0.98340E-06   -0.72639E-06  4600   0.329E-02
   1 F= -.11982676E+04 E0= -.11982676E+04  d E =-.966271-108
  in kB      -2.31663    -5.08705    -2.03762    -0.10799    -0.08547     0.27898
  largest force 12.0 meV/Å
point 5
DAV:  20    -0.119826764778E+04    0.13811E-05   -0.11512E-05  4728   0.304E-02
   1 F= -.11982676E+04 E0= -.11982676E+04  d E =-.805658-110
  in kB      -1.99198    -4.76938    -1.71541    -0.10478    -0.08572     0.27925
  largest force 10.4 meV/Å
point 6
DAV:  10    -0.119826776825E+04    0.37209E-06   -0.45821E-06  4288   0.234E-02
   1 F= -.11982678E+04 E0= -.11982678E+04  d E =-.154098E-99
  in kB      -2.21656    -4.89531    -1.89570    -0.10805    -0.10049     0.26575
  largest force 9.1 meV/Å
point 7
DAV:  14    -0.119826778449E+04   -0.10896E-06   -0.83108E-07  3072   0.770E-03
   1 F= -.11982678E+04 E0= -.11982678E+04  d E =-.346510E-94
  in kB      -2.19730    -4.92068    -1.89050    -0.11191    -0.09910     0.27552
  largest force 3.8 meV/Å
point 8
DAV:  14    -0.119826778104E+04   -0.22758E-06   -0.15319E-06  3072   0.100E-02
   1 F= -.11982678E+04 E0= -.11982678E+04  d E =-.471203E-90
  in kB      -2.22276    -4.94224    -1.92051    -0.10938    -0.09415     0.27586
  largest force 6.4 meV/Å
point 9
DAV:  17    -0.119826778584E+04   -0.20746E-05   -0.24950E-05  6584   0.576E-02
   1 F= -.11982678E+04 E0= -.11982678E+04  d E =-.237850-129
  in kB      -1.97616    -4.72148    -1.68276    -0.11398    -0.10276     0.28523
  largest force 2.3 meV/Å
point 10
DAV:  14    -0.119826778579E+04   -0.23365E-06   -0.64737E-07  3288   0.867E-03
   1 F= -.11982678E+04 E0= -.11982678E+04  d E =-.261603-111
  in kB      -2.22197    -4.93295    -1.92190    -0.10900    -0.09762     0.26668
  largest force 5.3 meV/Å
point 11
DAV:  14    -0.119826779041E+04    0.94158E-07   -0.66192E-07  3120   0.101E-02
   1 F= -.11982678E+04 E0= -.11982678E+04  d E =-.615860E-99
  in kB      -2.20513    -4.93638    -1.91063    -0.11233    -0.09802     0.27348
  largest force 5.5 meV/Å
point 12
DAV:  14    -0.119826779479E+04   -0.65447E-07   -0.63984E-07  3072   0.813E-03
   1 F= -.11982678E+04 E0= -.11982678E+04  d E =-.193549E-92
  in kB      -2.22705    -4.92494    -1.90921    -0.10793    -0.09196     0.27676
  largest force 4.4 meV/Å
point 13
DAV:  17    -0.119826778822E+04   -0.73754E-06   -0.37918E-06  4320   0.180E-02
   1 F= -.11982678E+04 E0= -.11982678E+04  d E =-.218977-119
  in kB      -1.50436    -4.22200    -1.19370    -0.11141    -0.09736     0.27832
  largest force 2.8 meV/Å
point 14
DAV:  14    -0.119826779802E+04    0.28032E-05   -0.58864E-07  3264   0.124E-02
   1 F= -.11982678E+04 E0= -.11982678E+04  d E =-.377911-105
  in kB      -2.22987    -4.92962    -1.91234    -0.10811    -0.09236     0.27628
  largest force 2.7 meV/Å
point 15
DAV:  14    -0.119826779526E+04   -0.24207E-07   -0.15670E-07  3096   0.328E-03
   1 F= -.11982678E+04 E0= -.11982678E+04  d E =-.397745E-98
  in kB      -2.22713    -4.92650    -1.91036    -0.10839    -0.09256     0.27666
  largest force 4.2 meV/Å
```

The last point's cell, positions and forces are:

```
  volume of cell :     1841.77
      direct lattice vectors                 reciprocal lattice vectors
    10.522709200 -0.011322400 -0.001346600     0.095029288 -0.000386337 -0.022325169
     0.047129100 12.326121300 -0.012694000     0.000082880  0.081092987 -0.034197374
     3.358700000  5.981887500 14.193121700     0.000009090  0.000072491  0.070423960

 POSITION                                       TOTAL-FORCE (eV/Angst)
 -----------------------------------------------------------------------------------
     10.84565     14.06862      9.97048        -0.000271      0.000108     -0.000909
      5.92908     13.02553     11.23953         0.000682      0.000828      0.001228
      1.57474      5.98865      0.51843         0.000673      0.000869      0.001147
      7.19858      4.92510      1.79224         0.001850     -0.000929     -0.000382
      6.19282      3.85688      5.25943         0.000812      0.000083     -0.000231
     11.79026      2.80278      6.51557         0.000207     -0.000485      0.000266
     10.77415      5.76044     11.29793        -0.000204      0.000124     -0.000224
     12.34256     14.64712     13.80902         0.000070      0.000337      0.000455
      9.21816     14.49681     11.62543        -0.000163     -0.000210      0.000012
      5.50919     10.63836      0.56638         0.000154     -0.000231     -0.000045
      2.48364     15.09840     10.04151        -0.000157      0.000101     -0.000242
     11.47733     11.67420     10.04033         0.000221      0.000356     -0.000230
     12.99012      8.41783     12.75139        -0.000106      0.000345      0.000346
      3.98304     11.93490     12.39693        -0.000404     -0.000236     -0.000088
      7.68791      7.73428     10.51107         0.000091     -0.000056      0.000092
      6.88535     10.53304      3.89927         0.000104     -0.000529     -0.000034
     10.54458     11.39028     13.65469        -0.000506     -0.000044      0.000384
      6.97912      7.18227      2.73343        -0.000087      0.000623     -0.000086
      5.93426     13.51119      8.90995        -0.000033      0.000480     -0.000800
      4.30289      9.92504      9.15837        -0.000086     -0.000328      0.000065
      1.54956     10.00053      1.82082        -0.000304     -0.000503     -0.000326
      3.08643      6.55760      4.34917         0.000104     -0.000419      0.000210
     10.46929      6.40136      2.17196         0.000101      0.000280      0.000403
     10.12474      8.50332      5.29823         0.000222     -0.000175      0.000427
      3.73796      7.00288      0.58202         0.000429      0.000442      0.000305
      2.20744      3.59191      0.58409         0.000193      0.000426      0.000091
      3.77163     12.64793      3.28979         0.000184      0.000376     -0.000049
      5.24762      3.82220      2.93937        -0.000515     -0.000319      0.000385
      8.98661     11.95435      1.04241        -0.000168     -0.000213      0.000075
     11.49272      8.40884      8.64139         0.000109      0.000155      0.000119
      1.27491      3.29790      4.18912        -0.000073      0.000316      0.000792
     11.58268      5.05726      7.46448        -0.000241     -0.000491     -0.000481
      7.36706     11.09269     11.61616         0.000576     -0.000058      0.000165
      8.90940      7.80413     13.89393        -0.000028      0.000278      0.000413
      6.16013      7.87914      6.55960        -0.000136     -0.000323     -0.000120
      7.68967      4.44619      9.08641         0.000417     -0.000780     -0.000544
      4.55922      4.28276      6.90644         0.000546     -0.000073      0.000576
      4.20837      6.40739     10.03445        -0.000023      0.000181     -0.000389
      8.35014      4.88159      5.31925         0.000068     -0.000669      0.000393
      6.87854     13.79117      5.30044        -0.000018      0.000810      0.000204
      8.37545     10.53459      8.01153         0.000529      0.000205      0.000561
      9.89139     14.03697      7.65885        -0.000316      0.000259      0.000107
      3.07445      9.84604      5.77503         0.000048     -0.000022     -0.000134
      5.58118      6.30611     13.37575         0.000361     -0.000367     -0.000133
      2.75179     13.20562      6.88513         0.000109      0.000313     -0.000263
      5.71961     15.28038     12.18603         0.000305      0.000160      0.000568
      8.62652      2.98402      2.15940        -0.000609      0.000081     -0.000044
     10.22045     12.01723      4.41669         0.000341      0.000391      0.000749
      5.20479      8.91348     11.79290        -0.000277      0.000150     -0.000001
      8.04995     17.33690     11.96132         0.000117     -0.000626     -0.000592
     11.11526     11.01275      7.05693        -0.000083      0.000491      0.000504
      3.38954      7.12275      7.23846         0.000367      0.000037      0.000014
      6.50982     13.14275      2.32037        -0.000627      0.000374      0.000104
      9.29872      9.24472      2.50841         0.000545     -0.000476     -0.001252
      5.79600     11.33933      7.00618        -0.002414     -0.002732     -0.002102
      4.08157      8.79634      2.82352         0.000853     -0.001159      0.000626
     10.41191      9.22149     11.74699         0.000408      0.000328      0.000250
      8.69491      6.67887      7.55917        -0.001785      0.001398     -0.000084
      1.15496      1.12425      2.28094        -0.001943     -0.000081     -0.002520
     13.35241     16.87443     12.28510        -0.000218      0.000829      0.000272
 -----------------------------------------------------------------------------------
    total drift:                                0.004991      0.007586     -0.018851
```

Strain 2 reversed is ε₂ = −1%.

```
point 1
DAV:  35    -0.119825091676E+04    0.13032E-05   -0.26570E-06  3552   0.181E-02
   1 F= -.11982509E+04 E0= -.11982509E+04  d E =-.951715E-11
  in kB       2.62755     7.38547     2.76645     0.18574     0.13234    -0.28594
  largest force 76.5 meV/Å
point 2
DAV:  15    -0.119826358191E+04    0.20121E-06   -0.16892E-05  4912   0.269E-02
   1 F= -.11982636E+04 E0= -.11982636E+04  d E =-.241667-117
  in kB       1.74350     4.80949     1.51001     0.18814     0.18345    -0.31592
  largest force 16.9 meV/Å
point 3
DAV:  10    -0.119826368562E+04   -0.92966E-06   -0.61420E-06  4400   0.268E-02
   1 F= -.11982637E+04 E0= -.11982637E+04  d E =-.245144-109
  in kB       1.76973     4.97177     1.60527     0.20333     0.19974    -0.29314
  largest force 14.2 meV/Å
point 4
DAV:   7    -0.119826406788E+04    0.23419E-05   -0.14283E-05  5464   0.292E-02
   1 F= -.11982641E+04 E0= -.11982641E+04  d E =-.197385-106
  in kB       1.69326     4.89915     1.54848     0.17629     0.18515    -0.29560
  largest force 9.6 meV/Å
point 5
DAV:  14    -0.119826388708E+04   -0.24789E-07   -0.12020E-06  3312   0.116E-02
   1 F= -.11982639E+04 E0= -.11982639E+04  d E =-.177322-100
  in kB       1.92390     5.03461     1.67444     0.15858     0.15189    -0.31917
  largest force 9.3 meV/Å
point 6
DAV:  14    -0.119826407959E+04   -0.20735E-06   -0.14971E-06  3120   0.105E-02
   1 F= -.11982641E+04 E0= -.11982641E+04  d E =-.265366E-95
  in kB       1.82029     4.96585     1.61585     0.17800     0.16232    -0.30925
  largest force 5.8 meV/Å
point 7
DAV:  14    -0.119826398581E+04   -0.97600E-07   -0.86540E-07  3048   0.755E-03
   1 F= -.11982640E+04 E0= -.11982640E+04  d E =-.278490E-92
  in kB       1.82870     4.97580     1.61026     0.17774     0.15493    -0.32788
  largest force 9.7 meV/Å
point 8
DAV:  17    -0.119826407565E+04   -0.27418E-05   -0.16511E-05  5624   0.277E-02
   1 F= -.11982641E+04 E0= -.11982641E+04  d E =-.424131-136
  in kB       2.00031     5.14214     1.79871     0.17736     0.16238    -0.30594
  largest force 5.4 meV/Å
point 9
DAV:  14    -0.119826406267E+04   -0.10434E-06   -0.87527E-07  3264   0.822E-03
   1 F= -.11982641E+04 E0= -.11982641E+04  d E =-.254102-114
  in kB       1.76418     4.93859     1.58432     0.19418     0.17609    -0.31409
  largest force 5.6 meV/Å
point 10
DAV:  14    -0.119826407523E+04   -0.68125E-07   -0.56051E-07  3096   0.695E-03
   1 F= -.11982641E+04 E0= -.11982641E+04  d E =-.112175-103
  in kB       1.78695     4.96155     1.60317     0.18782     0.17536    -0.31391
  largest force 3.1 meV/Å
point 11
DAV:  14    -0.119826407553E+04    0.11561E-07   -0.11838E-07  3048   0.423E-03
   1 F= -.11982641E+04 E0= -.11982641E+04  d E =-.157133E-99
  in kB       1.78839     4.96308     1.60448     0.18761     0.17517    -0.31388
  largest force 2.6 meV/Å
```

The last point's cell, positions and forces are:

```
  volume of cell :     1805.30
      direct lattice vectors                 reciprocal lattice vectors
    10.522709200 -0.011098200 -0.001346600     0.095029288 -0.000394142 -0.022325169
     0.047129100 12.082039700 -0.012694000     0.000082880  0.082731229 -0.034197374
     3.358700000  5.863434300 14.193121700     0.000009090  0.000073956  0.070423960

 POSITION                                       TOTAL-FORCE (eV/Angst)
 -----------------------------------------------------------------------------------
     10.85217     13.81825      9.96692         0.001381      0.000618     -0.001284
      5.89980     12.76372     11.20508         0.000745      0.000373     -0.000071
      1.58199      5.90015      0.51428         0.001080      0.000107     -0.000142
      7.16406      4.82818      1.75061        -0.000782     -0.000769      0.000118
      6.19676      3.81180      5.24833         0.000959     -0.000444      0.000610
     11.76279      2.74759      6.48049         0.001704     -0.000306     -0.000683
     10.77357      5.65405     11.27825        -0.000525     -0.000093     -0.000332
     12.34976     14.33722     13.81618        -0.000116      0.000638     -0.000199
      9.22856     14.18666     11.63652         0.000336      0.000704     -0.000935
      5.53272     10.39673      0.57403        -0.000322      0.000671     -0.000728
      2.49808     14.81810     10.04518         0.000493      0.000008     -0.000154
     11.50126     11.43736     10.04305        -0.000645      0.000776     -0.000636
     12.99149      8.22770     12.77625         0.000127      0.000897     -0.000853
      3.96290     11.69649     12.39984         0.000746      0.000475     -0.000384
      7.67868      7.59140     10.50819        -0.000906      0.000321      0.000121
      6.89042     10.31126      3.91609         0.000433      0.000353      0.000157
     10.53069     11.18099     13.62577        -0.001427      0.000024      0.000145
      6.96781      7.04790      2.73504        -0.000044     -0.000933      0.000668
      5.91950     13.25814      8.88766         0.000677     -0.000167     -0.000728
      4.28822      9.73021      9.15261        -0.000067      0.000579      0.000511
      1.54910      9.80960      1.80143        -0.000345     -0.000560      0.000184
      3.09167      6.40836      4.35667         0.000471      0.000496      0.001096
     10.47940      6.25251      2.18164         0.000265     -0.000334     -0.000341
     10.14803      8.30587      5.30584         0.000003      0.000638     -0.000088
      3.75364      6.88250      0.58560        -0.000368      0.000100     -0.000227
      2.22902      3.51570      0.58757        -0.000400      0.000211     -0.000514
      3.77038     12.37778      3.31115        -0.000185     -0.000280      0.000023
      5.22365      3.74810      2.93784        -0.000059     -0.001165      0.000998
      8.97709     11.73003      1.03968        -0.000204      0.000032      0.000519
     11.49975      8.22921      8.65698        -0.000017      0.000830     -0.000365
      1.25735      3.25075      4.16592         0.000518     -0.000800      0.000241
     11.57298      4.96550      7.46943         0.000673      0.000010     -0.000304
      7.36828     10.88769     11.63046        -0.000373     -0.000350     -0.000428
      8.89330      7.65428     13.88779        -0.000187     -0.000467     -0.000267
      6.16111      7.73256      6.53835        -0.000702     -0.000504      0.000625
      7.69592      4.33630      9.09277         0.000589      0.000932      0.000683
      4.57081      4.17770      6.91487        -0.000098     -0.000280      0.000078
      4.23271      6.24862     10.04251        -0.000499      0.001173     -0.000188
      8.36324      4.80458      5.32044         0.000085     -0.000804      0.000947
      6.89700     13.51458      5.30183         0.000263     -0.000370      0.000138
      8.37771     10.30427      8.03778         0.000429      0.000370     -0.000780
      9.87250     13.75853      7.66150         0.000900     -0.000230     -0.001050
      3.06584      9.66407      5.77296        -0.000643     -0.000218      0.000450
      5.58816      6.16703     13.39265        -0.000202      0.000773     -0.000608
      2.75367     12.96191      6.89656         0.000049     -0.000414      0.000162
      5.70919     14.98391     12.19051         0.000920      0.000243     -0.000270
      8.62335      2.94374      2.17085        -0.000650     -0.000827      0.000551
     10.20300     11.78401      4.41132         0.000724      0.000348      0.001067
      5.19398      8.74206     11.79730        -0.001216      0.000206     -0.000366
      8.05667     16.98937     11.96980        -0.000192      0.001216      0.000223
     11.10445     10.80262      7.06057         0.000430      0.000465      0.000050
      3.39850      6.98015      7.24795        -0.000187     -0.000477     -0.000115
      6.49688     12.88806      2.32311        -0.000290     -0.000332     -0.000061
      9.30636      9.05864      2.51778        -0.000611      0.000357      0.000582
      5.80612     11.08261      6.98284         0.000358      0.000316      0.001145
      4.09008      8.65220      2.84427        -0.001922     -0.001293     -0.001124
     10.42103      9.00421     11.72111         0.000379      0.000946      0.001877
      8.70367      6.57406      7.57862        -0.000881     -0.001971      0.000501
      1.15965      1.07386      2.25777         0.000351      0.000118      0.000705
     13.36176     16.57019     12.30525        -0.001020     -0.001934     -0.000951
 -----------------------------------------------------------------------------------
    total drift:                               -0.007177     -0.003370      0.001633
```

Strain 3 is ε₃ = 1%.

```
point 1
DAV:  17    -0.119824767742E+04    0.21030E-05   -0.51470E-06  4208   0.201E-02
   1 F= -.11982477E+04 E0= -.11982477E+04  d E =-.719896E-94
  in kB      -2.16902    -2.80831    -7.97327     0.00962     0.10967     0.05623
  largest force 129.4 meV/Å
point 2
DAV:  23    -0.119826750714E+04    0.13385E-05   -0.13400E-06  3264   0.126E-02
   1 F= -.11982675E+04 E0= -.11982675E+04  d E =-.184607E-94
  in kB      -1.60280    -1.78574    -4.59045    -0.04125    -0.01044     0.35180
  largest force 31.4 meV/Å
point 3
DAV:  10    -0.119826795632E+04   -0.57233E-07   -0.34776E-06  4032   0.212E-02
   1 F= -.11982680E+04 E0= -.11982680E+04  d E =-.397408E-92
  in kB      -1.54303    -1.78372    -4.81219    -0.04395    -0.01890     0.26500
  largest force 13.2 meV/Å
point 4
DAV:   7    -0.119826799312E+04    0.19325E-05   -0.99098E-06  5120   0.259E-02
   1 F= -.11982680E+04 E0= -.11982680E+04  d E =-.101255E-90
  in kB      -1.64292    -1.92024    -4.93063    -0.05139    -0.01407     0.28087
  largest force 5.9 meV/Å
point 5
DAV:  14    -0.119826797509E+04   -0.56949E-07   -0.69984E-07  3096   0.689E-03
   1 F= -.11982680E+04 E0= -.11982680E+04  d E =-.459077E-89
  in kB      -1.58024    -1.85601    -4.83854    -0.05146    -0.02318     0.28893
  largest force 9.1 meV/Å
point 6
DAV:  14    -0.119826805409E+04   -0.12277E-06   -0.94495E-07  3000   0.849E-03
   1 F= -.11982681E+04 E0= -.11982681E+04  d E =-.101627E-87
  in kB      -1.58195    -1.84184    -4.82168    -0.04530    -0.02363     0.28980
  largest force 5.7 meV/Å
point 7
DAV:  14    -0.119826805170E+04   -0.14418E-06   -0.11842E-06  3120   0.933E-03
   1 F= -.11982681E+04 E0= -.11982681E+04  d E =-.983799E-87
  in kB      -1.59894    -1.85867    -4.84427    -0.03413    -0.01265     0.28163
  largest force 5.7 meV/Å
point 8
DAV:  34    -0.119826805782E+04    0.35336E-06   -0.29490E-06  3432   0.209E-02
   1 F= -.11982681E+04 E0= -.11982681E+04  d E =-.774331-121
  in kB      -1.54636    -1.80338    -4.78398    -0.04501    -0.02398     0.28817
  largest force 5.1 meV/Å
point 9
DAV:  36    -0.119826805309E+04    0.89669E-07   -0.47920E-06  4128   0.159E-02
   1 F= -.11982681E+04 E0= -.11982681E+04  d E =-.148771-117
  in kB      -1.53885    -1.79818    -4.78145    -0.04261    -0.02361     0.29080
  largest force 6.8 meV/Å
point 10
DAV:  14    -0.119826804236E+04   -0.11194E-06   -0.96658E-07  3168   0.876E-03
   1 F= -.11982680E+04 E0= -.11982680E+04  d E =-.211610-101
  in kB      -1.58848    -1.85830    -4.85596    -0.03116    -0.01811     0.27414
  largest force 7.2 meV/Å
point 11
DAV:  14    -0.119826806388E+04   -0.43678E-07   -0.66393E-07  3048   0.754E-03
   1 F= -.11982681E+04 E0= -.11982681E+04  d E =-.199305E-91
  in kB      -1.59177    -1.84653    -4.84868    -0.03677    -0.01680     0.27148
  largest force 3.4 meV/Å
point 12
DAV:  14    -0.119826806424E+04    0.12253E-07   -0.22902E-07  2928   0.759E-03
   1 F= -.11982681E+04 E0= -.11982681E+04  d E =-.541956E-85
  in kB      -1.59021    -1.84424    -4.84639    -0.03681    -0.01668     0.27150
  largest force 2.9 meV/Å
```

The last point's cell, positions and forces are:

```
  volume of cell :     1841.77
      direct lattice vectors                 reciprocal lattice vectors
    10.522709200 -0.011210300 -0.001360100     0.095029288 -0.000390201 -0.022104128
     0.047129100 12.204080500 -0.012820900     0.000082879  0.081903917 -0.033858786
     3.358700000  5.922660900 14.335052900     0.000009090  0.000073216  0.069726693

 POSITION                                       TOTAL-FORCE (eV/Angst)
 -----------------------------------------------------------------------------------
     10.84683     13.93375     10.05695         0.001473     -0.000084     -0.000046
      5.90366     12.89228     11.32370        -0.001572     -0.000654     -0.000007
      1.57727      5.93618      0.51099        -0.000349      0.000328     -0.000389
      7.16929      4.87743      1.77509        -0.001719     -0.000333     -0.001432
      6.19285      3.82904      5.29012         0.001032      0.000878     -0.000089
     11.76618      2.77042      6.55164         0.000485     -0.000359     -0.001142
     10.77722      5.71802     11.40599        -0.000049     -0.000059      0.000038
     12.35387     14.50304     13.97016         0.000231      0.000199      0.001303
      9.23843     14.34685     11.73761         0.000387     -0.000474      0.000014
      5.50434     10.52457      0.57267         0.000229      0.000118      0.000019
      2.48418     14.96194     10.15707         0.001026      0.000223      0.000191
     11.48008     11.54703     10.12259         0.000777     -0.000360      0.000152
     12.99150      8.32005     12.89642        -0.000502      0.000092     -0.000780
      3.97292     11.81482     12.52741        -0.001144      0.000363     -0.000058
      7.68741      7.66309     10.63148         0.000044      0.000463     -0.000508
      6.88801     10.42215      3.92929        -0.000264      0.000074      0.000114
     10.53288     11.28140     13.78132        -0.001484      0.000263     -0.000082
      6.97865      7.10973      2.75363        -0.000168      0.000398      0.000011
      5.92232     13.37912      8.99544        -0.000491     -0.000454     -0.000013
      4.31294      9.82749      9.25026         0.000013     -0.000022     -0.000297
      1.55336      9.91597      1.83400        -0.000059      0.000621      0.000361
      3.09695      6.49330      4.41478         0.000907      0.000789      0.001026
     10.49002      6.33255      2.18964        -0.000846      0.000500      0.000623
     10.11968      8.41071      5.35126         0.000236      0.000517     -0.000398
      3.74018      6.94777      0.60258        -0.000237     -0.000228     -0.000004
      2.20938      3.54633      0.57266        -0.000405     -0.000268     -0.000145
      3.77142     12.51095      3.33832         0.000100     -0.000774     -0.000756
      5.23401      3.78577      2.96949        -0.000986     -0.000014      0.000218
      8.98649     11.84368      1.06851        -0.000129      0.000096     -0.000519
     11.49636      8.31723      8.71749        -0.000560      0.000176      0.000208
      1.26075      3.26817      4.22675        -0.000648     -0.001264     -0.000522
     11.58328      5.00304      7.53299         0.000508      0.000872     -0.000014
      7.36259     10.99578     11.74140        -0.000273     -0.000514     -0.000170
      8.91819      7.72903     14.03270        -0.000534     -0.000204      0.000506
      6.16407      7.81590      6.62037         0.000837      0.000535     -0.000655
      7.70071      4.40125      9.19980         0.000951      0.000084      0.000331
      4.58151      4.23526      6.96827         0.000437      0.000285      0.000441
      4.20369      6.33430     10.13465         0.000195     -0.000504      0.000424
      8.35128      4.84784      5.38508         0.000777      0.000829     -0.000798
      6.87799     13.64710      5.33372         0.000217     -0.000421     -0.000245
      8.37709     10.41592      8.10995         0.000284      0.000048      0.000017
      9.88148     13.89570      7.74101        -0.000183     -0.000447     -0.000576
      3.07479      9.75493      5.84881         0.000309      0.000692     -0.000806
      5.58434      6.23614     13.50017        -0.000635     -0.000377      0.000824
      2.74819     13.08810      6.96199         0.000663     -0.000105     -0.000763
      5.71927     15.12602     12.30190        -0.000148     -0.000109      0.000173
      8.61853      2.97201      2.18738        -0.000631     -0.000445     -0.000987
     10.22961     11.90000      4.46113        -0.000196     -0.000679     -0.000515
      5.19538      8.82511     11.90651        -0.000872     -0.000376      0.000163
      8.05926     17.16214     12.08863        -0.000072     -0.000390     -0.000167
     11.10567     10.90378      7.12267         0.000505      0.000233     -0.000118
      3.39987      7.04897      7.31811         0.001113      0.001199      0.000893
      6.49940     13.01396      2.33883        -0.000659      0.000090     -0.000292
      9.30922      9.15156      2.54151        -0.000118      0.000020      0.000041
      5.80376     11.21000      7.07860         0.001505      0.000329      0.002422
      4.08201      8.72014      2.86304        -0.000382     -0.000599     -0.000309
     10.41913      9.11085     11.86469         0.001178      0.000675      0.002118
      8.69535      6.62023      7.64503        -0.000620     -0.000519     -0.000213
      1.16016      1.09842      2.30524         0.000998     -0.000281      0.001702
     13.35295     16.71745     12.41843        -0.000484     -0.000670     -0.000521
 -----------------------------------------------------------------------------------
    total drift:                               -0.007688      0.000702     -0.000702
```

Strain 3 reversed is ε₃ = −1%.

```
point 1
DAV:  19    -0.119824546575E+04    0.23856E-05   -0.12086E-05  5112   0.312E-02
   1 F= -.11982455E+04 E0= -.11982455E+04  d E =-.381057-139
  in kB       1.88657     2.74687     8.37487     0.01781    -0.05607    -0.04412
  largest force 144.2 meV/Å
point 2
DAV:  21    -0.119826484410E+04   -0.20800E-05   -0.45607E-06  3672   0.172E-02
   1 F= -.11982648E+04 E0= -.11982648E+04  d E =-.694858-117
  in kB       0.81382     1.22724     4.20372     0.08805     0.10368    -0.41123
  largest force 36.4 meV/Å
point 3
DAV:  11    -0.119826455339E+04   -0.92121E-07   -0.19200E-06  4080   0.140E-02
   1 F= -.11982646E+04 E0= -.11982646E+04  d E =-.148445-115
  in kB       1.11674     1.56428     4.93204     0.08972     0.07813    -0.34952
  largest force 7.6 meV/Å
point 4
DAV:  11    -0.119826494138E+04   -0.95210E-06   -0.14680E-05  5352   0.238E-02
   1 F= -.11982649E+04 E0= -.11982649E+04  d E =-.150657-113
  in kB       1.15218     1.61353     4.71173     0.10079     0.10343    -0.36804
  largest force 9.3 meV/Å
point 5
DAV:  14    -0.119826486312E+04   -0.10766E-06   -0.83244E-07  3264   0.818E-03
   1 F= -.11982649E+04 E0= -.11982649E+04  d E =-.142188-110
  in kB       1.24778     1.71645     4.83987     0.10075     0.08701    -0.33395
  largest force 10.6 meV/Å
point 6
DAV:  14    -0.119826496113E+04   -0.25131E-07   -0.58088E-07  3000   0.741E-03
   1 F= -.11982650E+04 E0= -.11982650E+04  d E =-.106678-106
  in kB       1.21452     1.66299     4.78255     0.09531     0.08660    -0.35036
  largest force 5.8 meV/Å
point 7
DAV:  14    -0.119826494267E+04   -0.97883E-07   -0.86649E-07  3096   0.837E-03
   1 F= -.11982649E+04 E0= -.11982649E+04  d E =-.448150-103
  in kB       1.19425     1.63973     4.75943     0.09191     0.09494    -0.36363
  largest force 10.1 meV/Å
point 8
DAV:  20    -0.119826495946E+04   -0.83256E-06   -0.79870E-06  4616   0.220E-02
   1 F= -.11982650E+04 E0= -.11982650E+04  d E =-.399818-122
  in kB       1.26547     1.71796     4.83910     0.09536     0.08565    -0.35104
  largest force 3.7 meV/Å
point 9
DAV:  14    -0.119826502412E+04    0.10376E-05   -0.13043E-06  3264   0.124E-02
   1 F= -.11982650E+04 E0= -.11982650E+04  d E =-.282081-108
  in kB       1.23246     1.67992     4.85824     0.09581     0.09079    -0.35338
  largest force 6.1 meV/Å
point 10
DAV:  14    -0.119826422334E+04   -0.34503E-06   -0.18118E-06  3408   0.127E-02
   1 F= -.11982642E+04 E0= -.11982642E+04  d E =-.173931-102
  in kB       1.21068     1.74214     4.99801     0.09612     0.10134    -0.37092
  largest force 13.4 meV/Å
point 11
DAV:  14    -0.119826500635E+04   -0.27068E-06   -0.18185E-06  3264   0.143E-02
   1 F= -.11982650E+04 E0= -.11982650E+04  d E =-.951277-101
  in kB       1.21330     1.68900     4.86403     0.09368     0.09323    -0.35873
  largest force 6.5 meV/Å
point 12
DAV:  14    -0.119826489185E+04   -0.19092E-06   -0.13020E-06  3072   0.104E-02
   1 F= -.11982649E+04 E0= -.11982649E+04  d E =-.146976E-99
  in kB       1.18832     1.70371     4.87149     0.10113     0.09378    -0.36038
  largest force 8.7 meV/Å
point 13
DAV:  14    -0.119826500682E+04   -0.16024E-06   -0.14567E-06  3072   0.107E-02
   1 F= -.11982650E+04 E0= -.11982650E+04  d E =-.753195E-99
  in kB       1.20157     1.69308     4.86416     0.09828     0.09406    -0.35680
  largest force 4.8 meV/Å
point 14
DAV:  26    -0.119826502343E+04   -0.60319E-06   -0.34615E-06  3648   0.189E-02
   1 F= -.11982650E+04 E0= -.11982650E+04  d E =-.269463-118
  in kB       1.44931     1.93162     5.10504     0.09556     0.09614    -0.35038
  largest force 4.9 meV/Å
point 15
DAV:  14    -0.119826501371E+04   -0.28786E-05   -0.16982E-06  3272   0.110E-02
   1 F= -.11982650E+04 E0= -.11982650E+04  d E =-.405141-111
  in kB       0.98214     1.45933     4.62520     0.10123     0.09469    -0.35391
  largest force 6.2 meV/Å
point 16
DAV:  14    -0.119826500623E+04    0.14120E-06   -0.31689E-07  3072   0.612E-03
   1 F= -.11982650E+04 E0= -.11982650E+04  d E =-.265722-107
  in kB       1.20679     1.69767     4.86931     0.09871     0.09425    -0.35712
  largest force 4.6 meV/Å
point 17
DAV:  14    -0.119826500686E+04    0.39938E-07   -0.13639E-07  3024   0.636E-03
   1 F= -.11982650E+04 E0= -.11982650E+04  d E =-.514745-105
  in kB       1.19670     1.68761     4.85880     0.09845     0.09440    -0.35706
  largest force 4.3 meV/Å
```

The last point's cell, positions and forces are:

```
  volume of cell :     1805.30
      direct lattice vectors                 reciprocal lattice vectors
    10.522709200 -0.011210300 -0.001333100     0.095029288 -0.000390201 -0.022550676
     0.047129100 12.204080500 -0.012567100     0.000082880  0.081903917 -0.034542802
     3.358700000  5.922660900 14.051190500     0.000009090  0.000073216  0.071135313

 POSITION                                       TOTAL-FORCE (eV/Angst)
 -----------------------------------------------------------------------------------
     10.85263     13.94829      9.88744        -0.000844     -0.000452     -0.000285
      5.92214     12.89563     11.12392        -0.000008      0.000474     -0.000137
      1.58327      5.94519      0.52649         0.000710      0.000511      0.000177
      7.20034      4.88251      1.77106        -0.000784     -0.000836     -0.000359
      6.19723      3.84171      5.21480        -0.000044      0.000035      0.000222
     11.78904      2.77559      6.44959         0.000395     -0.000327     -0.000236
     10.76947      5.70079     11.16953        -0.000986      0.000060      0.000219
     12.33957     14.48235     13.65356        -0.000131      0.000656     -0.000074
      9.20682     14.33650     11.52629        -0.001277     -0.000744      0.000206
      5.53654     10.51181      0.56663         0.000350      0.000219     -0.000896
      2.49660     14.95460      9.92939         0.000725     -0.000237      0.000019
     11.49976     11.56121      9.96215         0.000229     -0.000298      0.000449
     12.98989      8.32470     12.63289        -0.000280     -0.000114     -0.001559
      3.97329     11.81300     12.27292         0.000164      0.000380      0.000304
      7.67740      7.66246     10.38736        -0.000233      0.000183     -0.000076
      6.88795     10.42285      3.88335        -0.000417     -0.000312      0.000158
     10.53875     11.29090     13.50096         0.000445      0.000357     -0.000635
      6.96892      7.12467      2.71562        -0.000059      0.001517      0.000769
      5.93085     13.38855      8.80439        -0.000111      0.000489      0.001273
      4.27520      9.82774      9.06031        -0.000546     -0.000647      0.000395
      1.54459      9.89942      1.78685         0.000227     -0.000203      0.000026
      3.08402      6.47244      4.28754        -0.001037      0.000508     -0.000729
     10.45894      6.32135      2.16381        -0.001107     -0.000196      0.000455
     10.15195      8.39935      5.25108         0.000913     -0.000081     -0.000002
      3.75063      6.94023      0.56299        -0.000629     -0.000887      0.000205
      2.23241      3.55777      0.59881        -0.000183     -0.000765      0.000918
      3.77013     12.51449      3.26315        -0.000228      0.001210     -0.001218
      5.23994      3.78564      2.90565         0.000615      0.000606     -0.001371
      8.97593     11.84275      1.01434        -0.000095      0.000019     -0.000489
     11.49585      8.31883      8.57753         0.000121      0.000465      0.000452
      1.27203      3.27984      4.13299        -0.000299      0.000561     -0.000325
     11.57303      5.01883      7.39907        -0.000234      0.001181      0.000538
      7.37132     10.98306     11.50341         0.001239     -0.000804      0.000738
      8.88241      7.72786     13.74870        -0.001010      0.000526     -0.000192
      6.15690      7.79960      6.47928        -0.000297      0.000079     -0.000239
      7.68736      4.37996      8.97752        -0.001245      0.000208     -0.000209
      4.54992      4.22621      6.85192        -0.001324     -0.000534     -0.000903
      4.23500      6.32262      9.94007         0.000555      0.000497     -0.000313
      8.36278      4.83908      5.25275         0.000673      0.000405     -0.000804
      6.89662     13.65943      5.26830         0.000274      0.000513      0.000378
      8.37674     10.42064      7.94074         0.000400      0.000074     -0.000183
      9.88462     13.89599      7.58321         0.000173     -0.000206      0.000174
      3.06422      9.75479      5.69890         0.000081      0.000104     -0.000298
      5.58415      6.23632     13.26405        -0.000598      0.000346      0.000077
      2.75917     13.07565      6.82041         0.000623      0.000048     -0.000898
      5.70799     15.14007     12.07094        -0.000364     -0.000265      0.001748
      8.63210      2.95666      2.14155         0.001340      0.000068     -0.000479
     10.19326     11.90172      4.36806        -0.000660     -0.001113      0.000046
      5.20150      8.82998     11.68192         0.000630      0.000436      0.000321
      8.04683     17.16464     11.84039         0.000292      0.000450      0.000413
     11.11336     10.91046      6.99507         0.000156      0.000979      0.000499
      3.38763      7.05343      7.16477         0.000042      0.000281      0.000176
      6.50639     13.01858      2.30513        -0.000664      0.000637     -0.000074
      9.29656      9.15409      2.48279        -0.000246     -0.000483      0.000042
      5.79863     11.20995      6.91302        -0.000557     -0.001002      0.000110
      4.08805      8.73191      2.80178         0.001785      0.000326     -0.000133
     10.41167      9.11409     11.60714         0.001760     -0.003019      0.000587
      8.70438      6.63172      7.49079        -0.000150      0.001575     -0.000326
      1.15291      1.10194      2.23687         0.000602     -0.004116      0.000900
     13.36066     16.72926     12.16937         0.001129      0.000657      0.000450
 -----------------------------------------------------------------------------------
    total drift:                                0.010900      0.004704     -0.001738
```

Strain 4 is ε₄ = 1.5%.

```
point 1
DAV:  20    -0.119826710568E+04   -0.26428E-05   -0.38436E-06  4048   0.172E-02
   1 F= -.11982671E+04 E0= -.11982671E+04  d E =-.116224-101
  in kB       0.10648     0.03633     0.27577     0.18934    -3.16569     0.13172
  largest force 74.5 meV/Å
point 2
DAV:  11    -0.119827676476E+04    0.10388E-05   -0.18188E-05  5544   0.319E-02
   1 F= -.11982768E+04 E0= -.11982768E+04  d E =-.181884-102
  in kB      -0.47213    -0.35771    -0.25097     0.54367    -1.86952     0.01991
  largest force 22.5 meV/Å
point 3
DAV:   7    -0.119827690420E+04    0.16011E-06   -0.86339E-06  4864   0.224E-02
   1 F= -.11982769E+04 E0= -.11982769E+04  d E =-.229511E-98
  in kB      -0.35940    -0.29861    -0.20697     0.51611    -1.96996     0.02601
  largest force 10.7 meV/Å
point 4
DAV:   7    -0.119827685414E+04    0.51832E-06   -0.48479E-06  4368   0.175E-02
   1 F= -.11982769E+04 E0= -.11982769E+04  d E =-.106655E-95
  in kB      -0.37491    -0.32090    -0.20539     0.50407    -2.02208     0.02637
  largest force 7.0 meV/Å
point 5
DAV:  14    -0.119827692921E+04   -0.10411E-06   -0.10248E-06  3072   0.923E-03
   1 F= -.11982769E+04 E0= -.11982769E+04  d E =-.144256E-91
  in kB      -0.42329    -0.32540    -0.22552     0.51937    -1.99716     0.02205
  largest force 5.8 meV/Å
point 6
DAV:  19    -0.119827694075E+04    0.14927E-06   -0.21297E-05  5344   0.270E-02
   1 F= -.11982769E+04 E0= -.11982769E+04  d E =-.109366-118
  in kB      -0.31395    -0.23882    -0.12706     0.51756    -2.00247     0.02737
  largest force 7.4 meV/Å
point 7
DAV:  14    -0.119827694403E+04   -0.68605E-07   -0.65078E-07  3264   0.861E-03
   1 F= -.11982769E+04 E0= -.11982769E+04  d E =-.190003-103
  in kB      -0.49908    -0.37427    -0.30103     0.53067    -1.97598     0.02420
  largest force 5.4 meV/Å
point 8
DAV:  14    -0.119827696116E+04   -0.31658E-07   -0.62170E-07  3072   0.764E-03
   1 F= -.11982770E+04 E0= -.11982770E+04  d E =-.307425E-97
  in kB      -0.45835    -0.35459    -0.27097     0.52370    -1.97666     0.02362
  largest force 4.7 meV/Å
point 9
DAV:  14    -0.119827697979E+04   -0.16589E-08   -0.89986E-07  3072   0.765E-03
   1 F= -.11982770E+04 E0= -.11982770E+04  d E =-.203462E-95
  in kB      -0.41359    -0.31990    -0.22532     0.52277    -1.98537     0.02233
  largest force 8.3 meV/Å
point 10
DAV:  14    -0.119827697570E+04   -0.95439E-07   -0.96538E-07  3000   0.861E-03
   1 F= -.11982770E+04 E0= -.11982770E+04  d E =-.532710E-94
  in kB      -0.41238    -0.29235    -0.20722     0.52880    -1.98422     0.02120
  largest force 4.6 meV/Å
point 11
DAV:  14    -0.119827697618E+04   -0.23902E-07   -0.20491E-07  2880   0.419E-03
   1 F= -.11982770E+04 E0= -.11982770E+04  d E =-.937893E-93
  in kB      -0.41376    -0.29429    -0.20845     0.52878    -1.98442     0.02100
  largest force 3.1 meV/Å
```

The last point's cell, positions and forces are:

```
  volume of cell :     1823.43
      direct lattice vectors                 reciprocal lattice vectors
    10.522709200 -0.011220400 -0.001430700     0.095029288 -0.000222774 -0.022323498
     0.047129100 12.203985300  0.078836600     0.000082879  0.082165019 -0.034813612
     3.358700000  6.029109300 14.237541700     0.000009090 -0.000454989  0.070427372

 POSITION                                       TOTAL-FORCE (eV/Angst)
 -----------------------------------------------------------------------------------
     10.84406     14.02444     10.07401        -0.000339     -0.002021      0.001305
      5.91000     12.98077     11.31442        -0.000981      0.000114      0.000724
      1.57469      5.94081      0.56510        -0.001079     -0.000267     -0.000113
      7.19308      4.89679      1.80007        -0.000593      0.000421     -0.001014
      6.19231      3.87542      5.28189        -0.001439      0.000066     -0.000520
     11.77540      2.82716      6.51619        -0.000384     -0.000193      0.000862
     10.76313      5.79752     11.34122         0.001543      0.001423     -0.000264
     12.34470     14.59683     13.92971        -0.000253     -0.001020     -0.000702
      9.22648     14.42339     11.74549         0.000524     -0.000430      0.000633
      5.53350     10.52101      0.64923         0.000657     -0.000298      0.000489
      2.48567     15.03841     10.16413        -0.000037      0.000276     -0.000602
     11.49062     11.63100     10.12478         0.000040      0.000111      0.000439
     12.99275      8.41098     12.81188        -0.000213     -0.000927      0.001215
      3.97155     11.90835     12.48879        -0.000541      0.000061     -0.000445
      7.68228      7.74414     10.56082         0.000773      0.000596     -0.000322
      6.89074     10.44097      3.99370        -0.000326     -0.000185      0.000456
     10.55162     11.39003     13.71079         0.000251     -0.000583     -0.000034
      6.96944      7.13173      2.77404        -0.000179     -0.000225     -0.000052
      5.93888     13.45000      8.98818         0.000213      0.000599     -0.000586
      4.28219      9.90982      9.23759        -0.000647     -0.000046     -0.000710
      1.54188      9.92550      1.89941        -0.000382      0.000196     -0.000700
      3.08530      6.51441      4.40922        -0.000564     -0.000317     -0.000417
     10.47723      6.33577      2.23125        -0.000391     -0.000767      0.000318
     10.14979      8.44164      5.36524         0.000080     -0.000431     -0.000020
      3.73809      6.94952      0.64522         0.000061     -0.000621     -0.000230
      2.22253      3.55057      0.60973         0.000845     -0.000296      0.000043
      3.77766     12.53179      3.38511        -0.000542     -0.000435     -0.000231
      5.24265      3.81218      2.96293        -0.000561     -0.000216     -0.000002
      8.98313     11.85350      1.12382        -0.000152      0.000089     -0.000799
     11.49826      8.37292      8.72018        -0.000145     -0.000438      0.000740
      1.28044      3.30388      4.19239         0.000250      0.000800     -0.000657
     11.57163      5.06321      7.49141        -0.000374      0.000021      0.000234
      7.37174     11.07605     11.71146         0.000610      0.000427      0.000087
      8.88905      7.84694     13.95648        -0.000111     -0.000502     -0.000497
      6.15163      7.86173      6.61841         0.001049      0.000675     -0.000121
      7.68830      4.45855      9.13059        -0.000670     -0.000226     -0.000587
      4.56938      4.27599      6.94654         0.000152     -0.000150      0.000565
      4.23364      6.40096     10.08457         0.000088     -0.000141      0.000795
      8.35257      4.88727      5.36515         0.000380     -0.000808     -0.000311
      6.89134     13.69017      5.40003         0.000162      0.000087      0.000352
      8.38008     10.47301      8.09072        -0.000586     -0.000628      0.000218
      9.88063     13.95893      7.76441         0.000099      0.000805     -0.000563
      3.07018      9.80074      5.84071        -0.000039      0.000618     -0.000196
      5.58531      6.32497     13.43870         0.000194     -0.000084      0.000360
      2.75809     13.13412      6.99556         0.000550      0.000661     -0.000128
      5.70653     15.21802     12.28826         0.000063     -0.000021      0.000033
      8.63579      2.97887      2.19122         0.000339     -0.000089     -0.000026
     10.19866     11.94672      4.51365        -0.000276      0.000584     -0.000481
      5.20728      8.91494     11.86319         0.001778      0.000389     -0.001043
      8.04214     17.24205     12.09188         0.001276      0.001964      0.001812
     11.11943     10.95981      7.14440         0.000948      0.001816     -0.000188
      3.38423      7.09528      7.29275        -0.000431      0.001870      0.002438
      6.51409     13.03424      2.42127         0.000076     -0.000083      0.000233
      9.29338      9.16160      2.57990         0.000613     -0.000079     -0.000388
      5.79580     11.27239      7.08023        -0.000106     -0.000689      0.000141
      4.08417      8.74799      2.89078        -0.001356      0.000609     -0.000147
     10.40983      9.21195     11.80313         0.000472     -0.001930     -0.000284
      8.69561      6.68718      7.61065         0.000321      0.000585     -0.000192
      1.15446      1.12213      2.28333        -0.000803     -0.000402     -0.001655
     13.35320     16.82087     12.41130         0.000092     -0.000312      0.000736
 -----------------------------------------------------------------------------------
    total drift:                                0.003960     -0.002796     -0.002693
```

Strain 4 reversed is ε₄ = −1.5%.

```
point 1
DAV:  21    -0.119826655240E+04   -0.21552E-05   -0.21355E-05  6016   0.205E-02
   1 F= -.11982666E+04 E0= -.11982666E+04  d E =-.228572-129
  in kB      -0.45133    -0.06509    -0.37245    -0.15703     3.21601    -0.15578
  largest force 77.8 meV/Å
point 2
DAV:  25    -0.119826656545E+04    0.23738E-05   -0.22354E-06  3456   0.154E-02
   1 F= -.11982666E+04 E0= -.11982666E+04  d E =-.506055-125
  in kB      -0.10555     0.27350    -0.03744    -0.15932     3.21768    -0.15205
  largest force 77.8 meV/Å
point 3
DAV:  13    -0.119827663508E+04   -0.22413E-05   -0.22710E-05  5928   0.233E-02
   1 F= -.11982766E+04 E0= -.11982766E+04  d E =-.538882-115
  in kB      -0.03155     0.12178    -0.06914    -0.52169     1.92420    -0.03517
  largest force 21.8 meV/Å
point 4
DAV:   7    -0.119827678332E+04    0.49913E-08   -0.21887E-05  5680   0.292E-02
   1 F= -.11982768E+04 E0= -.11982768E+04  d E =-.166456-110
  in kB      -0.03362     0.13915    -0.06680    -0.49124     2.01782    -0.05940
  largest force 12.2 meV/Å
point 5
DAV:   7    -0.119827670311E+04    0.25980E-06   -0.10732E-05  5072   0.221E-02
   1 F= -.11982767E+04 E0= -.11982767E+04  d E =-.102048-106
  in kB      -0.04699     0.11692    -0.09687    -0.47965     2.07439    -0.05725
  largest force 7.8 meV/Å
point 6
DAV:  14    -0.119827676924E+04   -0.65513E-07   -0.65496E-07  3072   0.677E-03
   1 F= -.11982768E+04 E0= -.11982768E+04  d E =-.115400-101
  in kB      -0.02815     0.09172    -0.10773    -0.49115     2.05475    -0.05356
  largest force 7.5 meV/Å
point 7
DAV:  14    -0.119827684044E+04   -0.11924E-06   -0.11793E-06  3216   0.964E-03
   1 F= -.11982768E+04 E0= -.11982768E+04  d E =-.196653E-97
  in kB       0.00315     0.10992    -0.08723    -0.50684     2.00026    -0.05266
  largest force 8.0 meV/Å
point 8
DAV:  14    -0.119827687239E+04   -0.94391E-07   -0.71491E-07  3000   0.660E-03
   1 F= -.11982769E+04 E0= -.11982769E+04  d E =-.202066E-93
  in kB      -0.03048     0.09907    -0.09491    -0.49451     2.02065    -0.05599
  largest force 4.9 meV/Å
point 9
DAV:  14    -0.119827689020E+04   -0.61154E-07   -0.67544E-07  2976   0.671E-03
   1 F= -.11982769E+04 E0= -.11982769E+04  d E =-.210774E-90
  in kB      -0.02165     0.09544    -0.08632    -0.49620     2.03253    -0.05121
  largest force 3.5 meV/Å
point 10
DAV:  18    -0.119827690092E+04    0.63136E-06   -0.10017E-05  5112   0.284E-02
   1 F= -.11982769E+04 E0= -.11982769E+04  d E =-.394397-127
  in kB       0.05650     0.16900    -0.01107    -0.49794     2.03060    -0.04866
  largest force 2.6 meV/Å
point 11
DAV:  14    -0.119827688909E+04   -0.52074E-07   -0.69821E-07  3264   0.882E-03
   1 F= -.11982769E+04 E0= -.11982769E+04  d E =-.141313-115
  in kB      -0.01245     0.10394    -0.08849    -0.49693     2.01832    -0.06221
  largest force 5.0 meV/Å
point 12
DAV:  14    -0.119827688937E+04   -0.72614E-08   -0.15011E-07  3072   0.371E-03
   1 F= -.11982769E+04 E0= -.11982769E+04  d E =-.294018-107
  in kB      -0.01542     0.10112    -0.09208    -0.49673     2.01879    -0.06218
  largest force 4.4 meV/Å
```

The last point's cell, positions and forces are:

```
  volume of cell :     1823.43
      direct lattice vectors                 reciprocal lattice vectors
    10.522709200 -0.011200200 -0.001262500     0.095029288 -0.000557671 -0.022329352
     0.047129100 12.204175700 -0.104224600     0.000082880  0.081652029 -0.033584984
     3.358700000  5.816212500 14.148701700     0.000009090  0.000601429  0.070428471

 POSITION                                       TOTAL-FORCE (eV/Angst)
 -----------------------------------------------------------------------------------
     10.85463     13.86637      9.86497        -0.000325     -0.000471      0.000076
      5.90841     12.80415     11.13124        -0.001345      0.000556      0.000641
      1.58394      5.93748      0.47278         0.000519     -0.000735     -0.000704
      7.18689      4.85937      1.74011        -0.000445     -0.000627     -0.000563
      6.19897      3.79515      5.22398         0.000232     -0.000103     -0.000102
     11.77632      2.72232      6.48539        -0.002904     -0.000912     -0.001354
     10.78031      5.61950     11.23415         0.000059      0.000862     -0.000070
     12.34957     14.38920     13.69296        -0.000002      0.000304      0.000506
      9.21839     14.26048     11.51634         0.000069      0.000178      0.000900
      5.50633     10.51663      0.48860         0.000129     -0.000298     -0.000061
      2.49583     14.88207      9.92241         0.000263     -0.000118     -0.000478
     11.48814     11.48308      9.95972         0.000011     -0.000793     -0.000198
     12.98790      8.23086     12.71497         0.000342     -0.000230     -0.000042
      3.97028     11.71718     12.31323        -0.001315     -0.000642     -0.000376
      7.68158      7.58083     10.45927         0.000644      0.000651     -0.000102
      6.88564     10.40403      3.81880        -0.000293     -0.000966      0.000596
     10.52532     11.18061     13.56656        -0.000111      0.000378     -0.000399
      6.97903      7.09945      2.69195        -0.000157      0.000894      0.000379
      5.91333     13.31555      8.81026        -0.000045      0.000231     -0.000784
      4.30730      9.74773      9.07523        -0.000111      0.000128     -0.000382
      1.55681      9.88847      1.72630         0.000802      0.000739     -0.000109
      3.09369      6.45122      4.29285        -0.000015      0.000266      0.000519
     10.46991      6.31660      2.12282         0.000175     -0.000577      0.000163
     10.12183      8.36904      5.23734         0.000243     -0.000329      0.000744
      3.75039      6.93707      0.52256         0.000454     -0.000158     -0.000663
      2.21679      3.55152      0.56368         0.000344     -0.000562      0.000104
      3.76849     12.49422      3.21980        -0.000576     -0.000399      0.000733
      5.23792      3.76023      2.91052        -0.001240      0.000320     -0.000689
      8.98076     11.83095      0.95997         0.000377      0.000742     -0.000466
     11.49457      8.26524      8.57668         0.000209     -0.000309      0.000530
      1.25435      3.24079      4.16631         0.000138     -0.000176     -0.000953
     11.58226      4.96087      7.44208        -0.000105      0.000414     -0.000015
      7.36010     10.90426     11.53566         0.000260     -0.000034     -0.000462
      8.91303      7.61396     13.82691        -0.000735      0.000592     -0.001443
      6.16828      7.75438      6.47936        -0.000010      0.000464     -0.000254
      7.69633      4.32342      9.04469         0.000054      0.000194      0.000562
      4.56008      4.18548      6.87174         0.000069      0.000493      0.000910
      4.20579      6.25607      9.98863         0.000240      0.000121      0.000221
      8.36154      4.80245      5.27451         0.000315     -0.000457     -0.000174
      6.88540     13.61721      5.20290         0.000287     -0.000642      0.000351
      8.37452     10.36486      7.96115        -0.000140     -0.000392      0.000392
      9.88202     13.83622      7.55864        -0.001565     -0.000801     -0.000405
      3.06897      9.70950      5.70738         0.000581      0.000670     -0.000298
      5.58253      6.14648     13.32720        -0.000010     -0.000079      0.000378
      2.74765     13.03319      6.78778        -0.000566     -0.000622     -0.000670
      5.71749     15.04445     12.08665        -0.000238      0.000588     -0.000158
      8.62190      2.94755      2.13822         0.000776     -0.000375     -0.000301
     10.22274     11.85677      4.31930         0.000078      0.000660     -0.000155
      5.18968      8.74054     11.72718         0.001072     -0.000385     -0.000523
      8.06050     17.08096     11.83541        -0.000071      0.000699      0.000377
     11.10110     10.85710      6.97582         0.000569     -0.000306     -0.000692
      3.40239      7.00661      7.18930         0.000197     -0.000057      0.000044
      6.49411     12.99995      2.22249         0.000487     -0.000108     -0.000099
      9.31118      9.14108      2.44401        -0.000837      0.000773      0.000502
      5.80840     11.14479      6.90853         0.001411      0.001074      0.001348
      4.08889      8.70254      2.77561        -0.000984     -0.000853     -0.000916
     10.42272      9.00991     11.66366         0.002474      0.001421      0.003291
      8.70231      6.56876      7.52702        -0.000288     -0.001197     -0.000082
      1.16321      1.06922      2.26045         0.000863      0.000173      0.000862
     13.35952     16.62953     12.17804        -0.000311      0.000131      0.000013
 -----------------------------------------------------------------------------------
    total drift:                               -0.003924      0.003002      0.011911
```

Strain 5 is ε₅ = 1.5%.

```
point 1
DAV:  16    -0.119827034045E+04   -0.82218E-09   -0.12480E-05  5432   0.299E-02
   1 F= -.11982703E+04 E0= -.11982703E+04  d E =-.120448E-13
  in kB       0.56723     0.28140    -0.04021    -0.02977     0.15401    -2.79327
  largest force 123.4 meV/Å
point 2
DAV:  14    -0.119828376978E+04    0.18110E-06   -0.41505E-06  4080   0.207E-02
   1 F= -.11982838E+04 E0= -.11982838E+04  d E =-.177483-128
  in kB      -0.51514     0.12742     0.25941    -0.32115     0.05696    -0.98064
  largest force 16.4 meV/Å
point 3
DAV:  11    -0.119827873775E+04   -0.29035E-06   -0.23263E-05  5912   0.230E-02
   1 F= -.11982787E+04 E0= -.11982787E+04  d E =-.119613-114
  in kB      -0.47462     0.23433     0.32702    -0.41676     0.08554    -0.45050
  largest force 29.3 meV/Å
point 4
DAV:  11    -0.119828323271E+04    0.70305E-06   -0.23100E-06  4048   0.149E-02
   1 F= -.11982832E+04 E0= -.11982832E+04  d E =-.168503-109
  in kB      -0.33031     0.25095     0.29586    -0.35810     0.07394    -0.89421
  largest force 15.5 meV/Å
point 5
DAV:  14    -0.119828370471E+04   -0.81942E-07   -0.10005E-06  3240   0.110E-02
   1 F= -.11982837E+04 E0= -.11982837E+04  d E =-.403188-103
  in kB      -0.31544     0.27316     0.32987    -0.33646     0.06114    -0.98413
  largest force 11.8 meV/Å
point 6
DAV:  14    -0.119828380120E+04   -0.74433E-07   -0.87635E-07  3072   0.845E-03
   1 F= -.11982838E+04 E0= -.11982838E+04  d E =-.244264-100
  in kB      -0.26542     0.29768     0.29670    -0.33718     0.06844    -1.02663
  largest force 7.1 meV/Å
point 7
DAV:  19    -0.119828385881E+04   -0.92155E-06   -0.27954E-06  4032   0.188E-02
   1 F= -.11982839E+04 E0= -.11982839E+04  d E =-.851853-135
  in kB      -0.18938     0.32338     0.33996    -0.34182     0.06232    -1.01454
  largest force 9.2 meV/Å
point 8
DAV:  19    -0.119828390109E+04    0.25733E-05   -0.22863E-06  4032   0.156E-02
   1 F= -.11982839E+04 E0= -.11982839E+04  d E =-.181732-133
  in kB       0.00441     0.52561     0.53779    -0.34142     0.05952    -1.01468
  largest force 9.0 meV/Å
point 9
DAV:  14    -0.119828391354E+04    0.20046E-05   -0.30624E-06  3360   0.208E-02
   1 F= -.11982839E+04 E0= -.11982839E+04  d E =-.198846-119
  in kB      -0.36410     0.06738     0.09966    -0.31997     0.06133    -1.16797
  largest force 7.1 meV/Å
point 10
DAV:  14    -0.119828401978E+04   -0.61453E-07   -0.71157E-07  3072   0.764E-03
   1 F= -.11982840E+04 E0= -.11982840E+04  d E =-.472613-107
  in kB      -0.24051     0.23629     0.24537    -0.30556     0.05936    -1.17974
  largest force 2.6 meV/Å
point 11
DAV:  14    -0.119828402934E+04   -0.15348E-06   -0.15889E-06  3048   0.105E-02
   1 F= -.11982840E+04 E0= -.11982840E+04  d E =-.118527E-97
  in kB      -0.19064     0.28914     0.31714    -0.31543     0.06037    -1.16874
  largest force 9.2 meV/Å
point 12
DAV:  14    -0.119828403543E+04   -0.82444E-07   -0.80614E-07  2976   0.757E-03
   1 F= -.11982840E+04 E0= -.11982840E+04  d E =-.333406E-96
  in kB      -0.21841     0.26236     0.28866    -0.31352     0.06105    -1.16363
  largest force 5.8 meV/Å
point 13
DAV:  14    -0.119828403574E+04   -0.99826E-08   -0.96403E-08  2880   0.280E-03
   1 F= -.11982840E+04 E0= -.11982840E+04  d E =-.100933E-95
  in kB      -0.21303     0.26793     0.29397    -0.31363     0.06102    -1.16355
  largest force 2.4 meV/Å
```

The last point's cell, positions and forces are:

```
  volume of cell :     1823.43
      direct lattice vectors                 reciprocal lattice vectors
    10.522699100 -0.011210300  0.077573700     0.095202082 -0.000390201 -0.023039185
     0.047033900 12.204080500 -0.012340500     0.000339379  0.081903917 -0.034199919
     3.465148400  5.922660900 14.218312000    -0.000519119  0.000073216  0.070427853

 POSITION                                       TOTAL-FORCE (eV/Angst)
 -----------------------------------------------------------------------------------
     10.92878     13.94256     10.04759        -0.000554     -0.000043      0.000623
      5.98863     12.89473     11.25925         0.000522     -0.000207      0.000248
      1.58918      5.94093      0.52664        -0.000471      0.000045     -0.000382
      7.20675      4.88465      1.81493         0.000040     -0.000114      0.000390
      6.23941      3.83578      5.28639         0.000186      0.000337     -0.000071
     11.82368      2.77475      6.58735        -0.000860     -0.000429      0.000019
     10.86535      5.70988     11.37175         0.000290     -0.000719      0.000543
     12.45431     14.49128     13.92050        -0.000404     -0.000755     -0.000594
      9.31319     14.34401     11.71719        -0.001049     -0.000443      0.000600
      5.53615     10.52423      0.60761         0.000288     -0.000516      0.000059
      2.57090     14.95537     10.05474        -0.001013     -0.000588     -0.000107
     11.56087     11.55399     10.11630        -0.000604      0.000011      0.000374
     13.07687      8.31978     12.85720         0.000765     -0.001111      0.000903
      4.05895     11.81024     12.44457        -0.000340     -0.000319      0.000507
      7.78100      7.66242     10.57500         0.000474     -0.000034     -0.000105
      6.89941     10.42286      3.95134         0.000280     -0.000128     -0.000523
     10.63044     11.29096     13.71078         0.000280     -0.000475      0.000317
      6.99034      7.11377      2.79326        -0.000260     -0.000191     -0.000409
      5.98269     13.38748      8.93788        -0.001057      0.000021      0.000529
      4.35098      9.82956      9.19929        -0.000026      0.000020     -0.000346
      1.57354      9.90875      1.82728        -0.000893     -0.000404      0.000167
      3.12396      6.47911      4.38817         0.000569      0.000177     -0.000395
     10.49290      6.32884      2.27111        -0.000767     -0.000269      0.000431
     10.18667      8.40895      5.37470        -0.000429      0.000894     -0.000876
      3.75508      6.94064      0.60362        -0.000922     -0.000369     -0.000066
      2.21853      3.55072      0.59161         0.000150     -0.000168     -0.000032
      3.78942     12.51292      3.32961         0.000119     -0.000126     -0.001188
      5.25940      3.78558      2.98320         0.000205      0.000229      0.000098
      9.01151     11.84390      1.11664        -0.000075     -0.000589      0.000018
     11.54373      8.31755      8.72809         0.000241      0.000413     -0.000241
      1.28629      3.27533      4.18822         0.001219      0.000481     -0.000505
     11.62710      5.00734      7.56281         0.000165      0.000142     -0.000528
      7.45295     10.99903     11.66237        -0.000404     -0.000246     -0.000461
      8.99175      7.73147     13.96853         0.000803     -0.000085      0.000253
      6.21777      7.80851      6.59736         0.000493      0.000086      0.000836
      7.76232      4.38716      9.16130         0.000261     -0.000296     -0.000693
      4.62087      4.23200      6.95468         0.000150      0.000496      0.000535
      4.30662      6.33272     10.06434         0.000363      0.000012      0.000547
      8.40239      4.84103      5.37355        -0.000184     -0.000463     -0.000074
      6.92390     13.65323      5.33896        -0.000378     -0.000136      0.000607
      8.42803     10.41590      8.08668         0.000100      0.001414     -0.000516
      9.93415     13.89257      7.74986        -0.000120      0.000431      0.000963
      3.13352      9.75400      5.80468        -0.000275      0.000207     -0.000098
      5.66614      6.23601     13.41846         0.000615     -0.000389     -0.000444
      2.80601     13.08912      6.89840        -0.000550      0.000628     -0.000373
      5.79703     15.12806     12.23707        -0.000272     -0.000333     -0.000073
      8.64709      2.97254      2.21178         0.000248     -0.000637      0.000234
     10.23080     11.90080      4.50358        -0.000046      0.001079     -0.000506
      5.28652      8.83154     11.82756         0.000814     -0.000043     -0.001371
      8.14408     17.16019     12.03277         0.000493      0.000687      0.000135
     11.16220     10.90998      7.13682         0.000203      0.001259     -0.000650
      3.45058      7.04741      7.27393         0.000822      0.001739      0.001389
      6.52156     13.02120      2.36293         0.000055     -0.000187     -0.000655
      9.32547      9.15181      2.59089         0.000278      0.000384      0.000823
      5.85934     11.20456      7.04169        -0.000452      0.000140     -0.000170
      4.10651      8.72028      2.85459         0.000333     -0.000057     -0.000017
     10.50863      9.10649     11.81471        -0.000007     -0.000047      0.000132
      8.75302      6.62121      7.62387         0.000844     -0.000057      0.000454
      1.18139      1.09361      2.28610        -0.000390      0.000236     -0.000375
     13.44782     16.72050     12.38451         0.000136     -0.000595      0.000110
 -----------------------------------------------------------------------------------
    total drift:                               -0.006136      0.001320     -0.000534
```

Strain 5 reversed is ε₅ = −1.5%.

```
point 1
DAV:  17    -0.119827023602E+04    0.21706E-05   -0.10936E-05  4616   0.410E-02
   1 F= -.11982702E+04 E0= -.11982702E+04  d E =-.192606-115
  in kB      -0.91532    -0.56686    -0.23132     0.06076    -0.12272     2.75369
  largest force 117.1 meV/Å
point 2
DAV:  15    -0.119828356508E+04   -0.20488E-06   -0.73958E-06  4504   0.258E-02
   1 F= -.11982836E+04 E0= -.11982836E+04  d E =-.140707-112
  in kB       0.06096    -0.46564    -0.54796     0.33075    -0.00234     1.06685
  largest force 21.3 meV/Å
point 3
DAV:  11    -0.119828353023E+04    0.16429E-07   -0.49460E-06  4288   0.162E-02
   1 F= -.11982835E+04 E0= -.11982835E+04  d E =-.536256-107
  in kB      -0.23248    -0.61604    -0.64382     0.35886    -0.00439     1.28201
  largest force 7.6 meV/Å
point 4
DAV:   7    -0.119828371403E+04    0.19906E-06   -0.49449E-06  4440   0.188E-02
   1 F= -.11982837E+04 E0= -.11982837E+04  d E =-.230847-105
  in kB      -0.25945    -0.65526    -0.67983     0.33493    -0.01798     1.28395
  largest force 5.2 meV/Å
point 5
DAV:  14    -0.119827570001E+04    0.17180E-05   -0.94202E-06  4656   0.280E-02
   1 F= -.11982757E+04 E0= -.11982757E+04  d E =-.237030-105
  in kB      -0.20088    -0.63079    -0.62062     0.12343    -0.06549     1.20590
  largest force 71.8 meV/Å
point 6
DAV:  15    -0.119828382542E+04   -0.61957E-06   -0.25116E-06  4032   0.173E-02
   1 F= -.11982838E+04 E0= -.11982838E+04  d E =-.338701E-99
  in kB      -0.18830    -0.60415    -0.64842     0.32073    -0.01742     1.23391
  largest force 8.0 meV/Å
point 7
DAV:  14    -0.119828384891E+04   -0.10681E-06   -0.11254E-06  3120   0.129E-02
   1 F= -.11982838E+04 E0= -.11982838E+04  d E =-.514220E-96
  in kB      -0.20683    -0.62182    -0.66573     0.33890    -0.02052     1.22612
  largest force 8.0 meV/Å
point 8
DAV:  35    -0.119828385528E+04    0.15424E-05   -0.55329E-06  4320   0.162E-02
   1 F= -.11982839E+04 E0= -.11982839E+04  d E =-.589219E-98
  in kB      -0.12313    -0.52913    -0.55665     0.34347    -0.01742     1.28266
  largest force 6.3 meV/Å
point 9
DAV:  35    -0.119828385535E+04    0.15263E-05   -0.55294E-06  4320   0.162E-02
   1 F= -.11982839E+04 E0= -.11982839E+04  d E =-.588941E-98
  in kB      -0.12262    -0.52861    -0.55614     0.34347    -0.01742     1.28266
  largest force 6.3 meV/Å
point 10
DAV:  14    -0.119828384105E+04   -0.78495E-06   -0.19107E-06  3416   0.177E-02
   1 F= -.11982838E+04 E0= -.11982838E+04  d E =-.531495E-92
  in kB      -0.26271    -0.63752    -0.70358     0.35156    -0.01222     1.16797
  largest force 4.4 meV/Å
point 11
DAV:  14    -0.119828387598E+04   -0.62697E-07   -0.69516E-07  3048   0.772E-03
   1 F= -.11982839E+04 E0= -.11982839E+04  d E =-.395948E-88
  in kB      -0.26325    -0.63708    -0.68194     0.36089    -0.01501     1.16100
  largest force 4.3 meV/Å
point 12
DAV:  14    -0.119828387640E+04   -0.22963E-07   -0.21790E-07  2976   0.496E-03
   1 F= -.11982839E+04 E0= -.11982839E+04  d E =-.116472E-84
  in kB      -0.26500    -0.63937    -0.68427     0.36068    -0.01516     1.16120
  largest force 3.9 meV/Å
```

The last point's cell, positions and forces are:

```
  volume of cell :     1823.43
      direct lattice vectors                 reciprocal lattice vectors
    10.522719300 -0.011210300 -0.080266900     0.094867186 -0.000390201 -0.021613665
     0.047224300 12.204080500 -0.013047500    -0.000173610  0.081903917 -0.034198676
     3.252251600  5.922660900 14.167931500     0.000537300  0.000073216  0.070427989

 POSITION                                       TOTAL-FORCE (eV/Angst)
 -----------------------------------------------------------------------------------
     10.77152     13.94509      9.89370        -0.000050     -0.000680      0.000799
      5.83075     12.89078     11.18597         0.000909      0.000843      0.000193
      1.56941      5.93831      0.51103        -0.000166     -0.000724     -0.001148
      7.17032      4.87607      1.72342         0.000213      0.000526     -0.000906
      6.15127      3.83611      5.21293         0.000405     -0.000367      0.000023
     11.72920      2.77202      6.41673         0.000408      0.000622      0.000418
     10.68059      5.70872     11.20143        -0.001410      0.000327      0.001748
     12.23933     14.49557     13.70500         0.000549      0.001293      0.001200
      9.13302     14.34055     11.54517        -0.000516      0.001411      0.002746
      5.50265     10.51257      0.53250         0.000962      0.001213     -0.001164
      2.41127     14.96390     10.03289         0.001572      0.000132      0.000121
     11.41770     11.55737      9.96843        -0.000468     -0.001628     -0.001716
     12.90401      8.32118     12.67120         0.001170     -0.000290     -0.000409
      3.88357     11.81617     12.35669        -0.000297     -0.001770     -0.000579
      7.58307      7.66337     10.44282         0.000331     -0.000139      0.002029
      6.87559     10.42290      3.86264         0.000038      0.001113     -0.001352
     10.44879     11.28154     13.56504        -0.001780     -0.000054     -0.001080
      6.95799      7.12007      2.67278         0.000552      0.001270      0.000625
      5.87421     13.37870      8.86038        -0.001280     -0.000172     -0.001019
      4.23942      9.82562      9.11137        -0.000126     -0.000848      0.001164
      1.52546      9.90692      1.79421        -0.000280      0.000361      0.000447
      3.05268      6.48700      4.31532         0.000357      0.000512      0.000416
     10.45429      6.32477      2.08268        -0.000232      0.001871      0.001627
     10.08572      8.39954      5.22957         0.000851      0.001314      0.000026
      3.73341      6.94590      0.56466         0.001450      0.000268     -0.000272
      2.21804      3.55130      0.58210         0.000372     -0.001277     -0.001663
      3.75387     12.51270      3.27582         0.000472      0.000223     -0.000536
      5.21800      3.78883      2.88665         0.000218     -0.001664     -0.000638
      8.95047     11.84270      0.96615         0.000995     -0.000497      0.000566
     11.44912      8.31967      8.56982         0.000033      0.000632     -0.001538
      1.24812      3.26860      4.17299        -0.001044     -0.000219     -0.000681
     11.52847      5.01545      7.37099         0.000269      0.001130      0.001117
      7.27910     10.98155     11.58757        -0.000586     -0.001534     -0.000703
      8.80874      7.72742     13.81180         0.000381     -0.000564      0.000903
      6.10317      7.80816      6.49714        -0.001091      0.000390      0.000825
      7.62199      4.39484      9.01589         0.000509      0.000798      0.001024
      4.51074      4.23000      6.86084        -0.000602      0.001041      0.001918
      4.13294      6.32238     10.01058         0.001088      0.001529     -0.000540
      8.31148      4.84833      5.26429         0.002019      0.000491     -0.000238
      6.84987     13.65459      5.26234         0.000164     -0.001345     -0.001438
      8.32629     10.41836      7.96716         0.001142      0.000233     -0.000912
      9.82927     13.90043      7.57420        -0.000325     -0.002035     -0.000074
      3.00603      9.75671      5.74266         0.000112     -0.000365      0.001313
      5.50140      6.23586     13.34849         0.000454      0.000802     -0.001153
      2.70094     13.07646      6.88908        -0.000692     -0.001319     -0.000742
      5.62923     15.13542     12.13692         0.000248      0.000893      0.001476
      8.60662      2.95651      2.11878        -0.000578     -0.000580     -0.001145
     10.19062     11.89893      4.32676        -0.000561     -0.000507      0.001309
      5.11068      8.82322     11.76206         0.000355     -0.001425      0.001546
      7.96106     17.16562     11.89596        -0.000475      0.000006      0.000280
     11.05752     10.90505      6.98266         0.000694     -0.002430      0.002183
      3.33750      7.05500      7.20943        -0.001309     -0.000525     -0.001102
      6.48384     13.01284      2.28021         0.001291      0.000608     -0.000296
      9.28042      9.15424      2.43532        -0.000041     -0.000488     -0.000751
      5.74650     11.21314      6.94774        -0.000077      0.000506     -0.000442
      4.06432      8.73015      2.81290        -0.002485     -0.000772     -0.001716
     10.32539      9.11531     11.65247         0.000137     -0.000101      0.000169
      8.64425      6.63222      7.51293        -0.002309     -0.000403     -0.000586
      1.13455      1.10089      2.25707         0.000746      0.000748      0.000717
     13.26621     16.72811     12.20635        -0.002685      0.001618     -0.002393
 -----------------------------------------------------------------------------------
    total drift:                                0.011987     -0.002529     -0.005186
```

Strain 6 is ε₆ = 1.5%.

```
point 1
DAV:  15    -0.119826946748E+04    0.86922E-06   -0.98865E-06  4744   0.344E-02
   1 F= -.11982695E+04 E0= -.11982695E+04  d E =-.341888-108
  in kB      -0.15358    -0.17724    -0.02945    -2.91517     0.18684    -0.06556
  largest force 98.9 meV/Å
point 2
DAV:  14    -0.119827910416E+04   -0.15301E-06   -0.32627E-06  4056   0.190E-02
   1 F= -.11982791E+04 E0= -.11982791E+04  d E =-.268776E-96
  in kB      -0.23325    -0.24592    -0.22869    -1.70256     0.53448    -0.33054
  largest force 13.3 meV/Å
point 3
DAV:  10    -0.119827922710E+04   -0.15929E-06   -0.39317E-06  4120   0.206E-02
   1 F= -.11982792E+04 E0= -.11982792E+04  d E =-.443813E-93
  in kB      -0.36763    -0.42297    -0.35754    -1.79255     0.52916    -0.34320
  largest force 7.0 meV/Å
point 4
DAV:  21    -0.119827922232E+04   -0.10275E-05   -0.58222E-06  4448   0.187E-02
   1 F= -.11982792E+04 E0= -.11982792E+04  d E =-.192544-117
  in kB      -0.23397    -0.29055    -0.22354    -1.79190     0.53053    -0.34020
  largest force 4.0 meV/Å
point 5
DAV:   7    -0.119827929389E+04    0.54412E-06   -0.95514E-06  4888   0.221E-02
   1 F= -.11982793E+04 E0= -.11982793E+04  d E =-.136732-103
  in kB      -0.34274    -0.32398    -0.26464    -1.75185     0.52802    -0.33234
  largest force 6.4 meV/Å
point 6
DAV:  18    -0.119827924976E+04    0.28863E-05   -0.21583E-05  6440   0.361E-02
   1 F= -.11982792E+04 E0= -.11982792E+04  d E =-.602175-125
  in kB      -0.18012    -0.25145    -0.17694    -1.79359     0.52614    -0.33686
  largest force 4.5 meV/Å
point 7
DAV:  14    -0.119827927969E+04   -0.67288E-07   -0.77536E-07  3264   0.806E-03
   1 F= -.11982793E+04 E0= -.11982793E+04  d E =-.605833-101
  in kB      -0.39408    -0.39136    -0.33476    -1.75429     0.52976    -0.33045
  largest force 4.5 meV/Å
point 8
DAV:  14    -0.119827924284E+04   -0.52321E-07   -0.55549E-07  3120   0.640E-03
   1 F= -.11982792E+04 E0= -.11982792E+04  d E =-.352234E-97
  in kB      -0.39331    -0.34659    -0.30542    -1.73837     0.53379    -0.32792
  largest force 4.0 meV/Å
point 9
DAV:  14    -0.119827930626E+04   -0.94093E-07   -0.93405E-07  3072   0.808E-03
   1 F= -.11982793E+04 E0= -.11982793E+04  d E =-.167764E-95
  in kB      -0.35676    -0.34331    -0.28837    -1.75645     0.53283    -0.33667
  largest force 3.0 meV/Å
point 10
DAV:  14    -0.119827931222E+04   -0.33448E-07   -0.68436E-07  3048   0.773E-03
   1 F= -.11982793E+04 E0= -.11982793E+04  d E =-.330229E-94
  in kB      -0.33898    -0.33850    -0.27467    -1.75341     0.52892    -0.33342
  largest force 4.3 meV/Å
point 11
DAV:  14    -0.119827932305E+04   -0.54497E-07   -0.60552E-07  2904   0.774E-03
   1 F= -.11982793E+04 E0= -.11982793E+04  d E =-.118146E-92
  in kB      -0.35163    -0.34160    -0.27685    -1.74858     0.52925    -0.33053
  largest force 3.4 meV/Å
point 12
DAV:  14    -0.119827932340E+04   -0.18845E-08   -0.10502E-07  2880   0.314E-03
   1 F= -.11982793E+04 E0= -.11982793E+04  d E =-.142928E-91
  in kB      -0.34961    -0.33998    -0.27516    -1.74882     0.52923    -0.33034
  largest force 1.6 meV/Å
```

The last point's cell, positions and forces are:

```
  volume of cell :     1823.43
      direct lattice vectors                 reciprocal lattice vectors
    10.522625100  0.067710000 -0.001346600     0.095037561 -0.001102982 -0.022325170
     0.138659700 12.204434000 -0.012694000    -0.000531430  0.081907902 -0.034197374
     3.403120000  5.947851100 14.193121700     0.000008542  0.000073152  0.070423960

 POSITION                                       TOTAL-FORCE (eV/Angst)
 -----------------------------------------------------------------------------------
     10.96492     14.02752      9.97055        -0.000501     -0.000642      0.000168
      6.00156     12.93798     11.22115         0.000203     -0.000052     -0.000119
      1.63386      5.95467      0.51814        -0.000445     -0.000683     -0.000154
      7.20347      4.93197      1.76444        -0.000207      0.000043      0.000386
      6.23295      3.88311      5.24832        -0.001035     -0.000345      0.000781
     11.79179      2.86276      6.50126         0.000194      0.000467      0.000398
     10.81368      5.78795     11.28822         0.000430      0.000788     -0.000179
     12.46184     14.58884     13.81091        -0.000308      0.000482     -0.000296
      9.34019     14.40583     11.63748        -0.000542     -0.000121     -0.000055
      5.60163     10.56156      0.57206         0.000125      0.000050      0.000127
      2.60754     14.96123     10.04865        -0.000524      0.000950     -0.000613
     11.57533     11.63434     10.04211         0.000538     -0.000027      0.000256
     13.04659      8.42750     12.75749        -0.000381     -0.000862      0.000517
      4.06254     11.85851     12.40052         0.000144     -0.000451     -0.000083
      7.73363      7.71697     10.50251         0.000336     -0.000124      0.000076
      6.96822     10.47461      3.90840         0.000425     -0.000340     -0.000067
     10.62281     11.37266     13.63650        -0.000332     -0.001063      0.000382
      7.03602      7.16944      2.73336        -0.000614     -0.000078     -0.000358
      6.02999     13.43445      8.89980         0.000309     -0.000386     -0.000237
      4.36717      9.87097      9.15348         0.000498     -0.000710     -0.000260
      1.62153      9.91689      1.81284        -0.000193      0.000328     -0.000117
      3.14392      6.50981      4.35080         0.000060      0.000629     -0.000106
     10.53130      6.39957      2.18327         0.000021      0.000513     -0.000071
     10.20246      8.48179      5.30502        -0.000215      0.000343     -0.000431
      3.80068      6.95432      0.58864        -0.000759      0.000513      0.000076
      2.24260      3.56038      0.58634         0.000610     -0.000062     -0.000128
      3.85902     12.54854      3.29591        -0.000123     -0.000957     -0.000083
      5.26129      3.83912      2.93656        -0.000619     -0.000377     -0.000065
      9.06524     11.90693      1.03625         0.000034     -0.000327     -0.000156
     11.56171      8.40565      8.65065         0.000330     -0.000248      0.000255
      1.29031      3.28864      4.18159         0.000400     -0.000038     -0.000382
     11.62673      5.09981      7.46935         0.000271      0.000676     -0.000205
      7.44683     11.02958     11.63003         0.000072      0.000076      0.000235
      8.95506      7.80753     13.88744         0.000897     -0.000282      0.000304
      6.21760      7.85276      6.54932         0.000225      0.000445     -0.000142
      7.73235      4.45165      9.08712        -0.000526      0.000674     -0.000438
      4.60734      4.25924      6.91433        -0.000349      0.000688     -0.000247
      4.27043      6.36076     10.04037        -0.000087      0.000116      0.000004
      8.39545      4.89062      5.32246        -0.000869      0.000683     -0.000012
      6.98813     13.69735      5.29903         0.000532      0.000204      0.000200
      8.45004     10.48941      8.02042        -0.000276     -0.000758     -0.000131
      9.98840     13.98559      7.66274         0.000552      0.000110     -0.000226
      3.13805      9.77513      5.76826        -0.000145     -0.000219     -0.000312
      5.63270      6.27859     13.38560         0.000229     -0.000296      0.000147
      2.85036     13.08836      6.89891         0.000155      0.000586     -0.000004
      5.83792     15.17601     12.18923         0.000063      0.000296      0.000160
      8.64071      3.01603      2.16905        -0.000224     -0.000127     -0.000138
     10.29787     11.98777      4.41411         0.000463     -0.000586     -0.000168
      5.25599      8.86904     11.79469        -0.000062     -0.000181      0.000480
      8.18679     17.22151     11.96335         0.000036      0.000751      0.000179
     11.18350     10.99363      7.05952         0.000764      0.001287     -0.000073
      3.45354      7.07466      7.24120         0.000651      0.001079      0.000953
      6.59121     13.06749      2.32024         0.000016     -0.000340     -0.000087
      9.37771      9.21877      2.51176        -0.000197     -0.000088     -0.000265
      5.86661     11.26457      6.99396         0.000519     -0.000977      0.000057
      4.16079      8.74505      2.83192        -0.000342      0.000511     -0.000124
     10.46411      9.20090     11.73130         0.000174     -0.001514      0.000240
      8.75789      6.68056      7.56572        -0.000475      0.000361     -0.000198
      1.14499      1.11787      2.27149         0.000149     -0.000809      0.000137
     13.49093     16.81397     12.29349        -0.000077      0.000420      0.000214
 -----------------------------------------------------------------------------------
    total drift:                               -0.028481     -0.000810     -0.001140
```

Strain 6 reversed is ε₆ = −1.5%.

```
point 1
DAV:  29    -0.119826882592E+04   -0.37086E-06   -0.15675E-05  5576   0.215E-02
   1 F= -.11982688E+04 E0= -.11982688E+04  d E =-.340452-116
  in kB      -0.49371    -0.29525    -0.66413     2.92020    -0.16272     0.03505
  largest force 102.8 meV/Å
point 2
DAV:  14    -0.119827868455E+04    0.13840E-05   -0.58828E-06  4288   0.334E-02
   1 F= -.11982787E+04 E0= -.11982787E+04  d E =-.276575-108
  in kB       0.14350     0.28196     0.06537     1.65960    -0.51891     0.32136
  largest force 11.0 meV/Å
point 3
DAV:   8    -0.119827884194E+04    0.18840E-05   -0.65640E-06  4528   0.241E-02
   1 F= -.11982788E+04 E0= -.11982788E+04  d E =-.142369-103
  in kB      -0.13190     0.12916    -0.06918     1.75643    -0.49169     0.34445
  largest force 8.3 meV/Å
point 4
DAV:   7    -0.119827878425E+04    0.13230E-05   -0.44900E-06  4600   0.235E-02
   1 F= -.11982788E+04 E0= -.11982788E+04  d E =-.161160-100
  in kB      -0.14211     0.14380    -0.11886     1.79365    -0.47217     0.31329
  largest force 9.8 meV/Å
point 5
DAV:  14    -0.119827882552E+04   -0.89924E-07   -0.10357E-06  3072   0.808E-03
   1 F= -.11982788E+04 E0= -.11982788E+04  d E =-.175963E-96
  in kB      -0.08456     0.15434    -0.10133     1.77388    -0.46567     0.30260
  largest force 8.1 meV/Å
point 6
DAV:  14    -0.119827892562E+04   -0.34182E-07   -0.78075E-07  3240   0.924E-03
   1 F= -.11982789E+04 E0= -.11982789E+04  d E =-.198828E-93
  in kB      -0.03632     0.11365    -0.09159     1.73123    -0.48389     0.32703
  largest force 7.8 meV/Å
point 7
DAV:  14    -0.119827894937E+04   -0.11065E-06   -0.98991E-07  3000   0.880E-03
   1 F= -.11982789E+04 E0= -.11982789E+04  d E =-.352111E-91
  in kB      -0.06170     0.11799    -0.08613     1.73177    -0.49738     0.33413
  largest force 8.9 meV/Å
point 8
DAV:  14    -0.119827895888E+04   -0.41095E-07   -0.70938E-07  2880   0.832E-03
   1 F= -.11982790E+04 E0= -.11982790E+04  d E =-.120312E-89
  in kB      -0.05814     0.13264    -0.07570     1.73422    -0.48902     0.32571
  largest force 4.1 meV/Å
point 9
DAV:  15    -0.119827898197E+04   -0.35113E-06   -0.36860E-06  4032   0.215E-02
   1 F= -.11982790E+04 E0= -.11982790E+04  d E =-.184446E-11
  in kB       0.18874     0.36264     0.16344     1.73507    -0.49360     0.32591
  largest force 5.5 meV/Å
point 10
DAV:  14    -0.119827884099E+04   -0.23567E-07   -0.10244E-06  3288   0.104E-02
   1 F= -.11982788E+04 E0= -.11982788E+04  d E =-.257695-125
  in kB      -0.15464     0.04684    -0.17731     1.72790    -0.47923     0.34364
  largest force 4.3 meV/Å
point 11
DAV:  14    -0.119827884181E+04   -0.34561E-07   -0.13888E-07  3144   0.379E-03
   1 F= -.11982788E+04 E0= -.11982788E+04  d E =-.494077-112
  in kB      -0.15511     0.04603    -0.17787     1.72826    -0.47952     0.34349
  largest force 5.2 meV/Å
```

The last point's cell, positions and forces are:

```
  volume of cell :     1823.43
      direct lattice vectors                 reciprocal lattice vectors
    10.522793300 -0.090130600 -0.001346600     0.095031707  0.000322537 -0.022325169
    -0.044401500 12.203727000 -0.012694000     0.000697198  0.081909146 -0.034197374
     3.314280000  5.897470600 14.193121700     0.000009640  0.000073288  0.070423960

 POSITION                                       TOTAL-FORCE (eV/Angst)
 -----------------------------------------------------------------------------------
     10.73026     13.85940      9.96882        -0.000447     -0.000776      0.001411
      5.81831     12.84959     11.22439         0.000435      0.000413     -0.000388
      1.52215      5.92586      0.51850         0.000118     -0.000883      0.002264
      7.16110      4.82782      1.76935        -0.001034      0.000444     -0.000340
      6.15851      3.78654      5.25085        -0.001410     -0.001150      0.000292
     11.76030      2.68557      6.50182         0.000293      0.000840     -0.000002
     10.73184      5.63077     11.28454        -0.001976     -0.000744      0.001666
     12.23117     14.39600     13.81538         0.001633      0.003504      0.002817
      9.10665     14.27957     11.62838        -0.000119      0.002412     -0.001844
      5.43972     10.47499      0.56767        -0.000264      0.002586     -0.000403
      2.37274     14.95430     10.03840        -0.002620      0.000400      0.002126
     11.40382     11.47715     10.04292        -0.001932     -0.000111     -0.003042
     12.93721      8.21382     12.77408         0.001390      0.000266     -0.002365
      3.87900     11.76820     12.39991         0.004400     -0.001625      0.000508
      7.63255      7.60989     10.51489        -0.001245     -0.001655      0.002464
      6.80664     10.37029      3.90605         0.001038      0.000862     -0.002505
     10.44997     11.20191     13.63574         0.000218     -0.003396      0.001441
      6.91047      7.06229      2.73323         0.001321     -0.000085     -0.000969
      5.82183     13.33431      8.89828        -0.000069     -0.003403      0.001494
      4.22433      9.78479      9.15781         0.001435     -0.002822      0.000561
      1.47691      9.89853      1.80824        -0.002372     -0.000816      0.002077
      3.03328      6.45530      4.35383         0.001574      0.003377      0.002633
     10.41761      6.25466      2.17364        -0.000046      0.002560     -0.002014
     10.07181      8.32707      5.29945        -0.000193      0.002824     -0.000215
      3.68807      6.93008      0.57839        -0.002901      0.000312      0.002107
      2.19562      3.54297      0.58811        -0.001999     -0.000024     -0.003223
      3.68581     12.47698      3.31041         0.001787     -0.000270     -0.002393
      5.21101      3.73272      2.93486         0.004241     -0.001585      0.000963
      8.89920     11.78022      1.04667        -0.000594     -0.002080      0.002420
     11.43222      8.23081      8.64748         0.001131      0.001256     -0.002915
      1.23943      3.25831      4.17843        -0.000190     -0.003710      0.001326
     11.53038      4.92213      7.46692         0.001458      0.000120     -0.000980
      7.28524     10.95275     11.61658        -0.003949     -0.001907     -0.000232
      8.84600      7.65270     13.89286         0.001418     -0.002502      0.000658
      6.10497      7.76405      6.54484        -0.001729     -0.000303      0.001973
      7.65281      4.32842      9.09125         0.001710      0.003354      0.002724
      4.52813      4.20347      6.90377        -0.000173      0.002364     -0.001595
      4.17155      6.29398     10.03515        -0.000137      0.002411     -0.000484
      8.32043      4.79627      5.31363        -0.002820      0.000165      0.002019
      6.78863     13.60932      5.30226        -0.001883      0.000018     -0.002935
      8.30743     10.34632      8.03570         0.001663     -0.000471     -0.002415
      9.77320     13.80718      7.65976         0.004395     -0.001513      0.000608
      3.00470      9.73665      5.77914        -0.001309     -0.001706      0.002663
      5.53491      6.19318     13.38278         0.001489      0.001234     -0.002824
      2.65656     13.07959      6.88504        -0.004052     -0.001656     -0.000345
      5.58770     15.08748     12.18743         0.001641     -0.000123     -0.001294
      8.60894      2.91683      2.15698        -0.004033     -0.001858     -0.000215
     10.12457     11.81366      4.41700         0.001171     -0.002630      0.000826
      5.14293      8.78591     11.79599        -0.000301     -0.000148     -0.000300
      7.91794     17.10571     11.96649         0.000124     -0.000526      0.000192
     11.03840     10.82117      7.06014        -0.000570     -0.000129     -0.000892
      3.33668      7.02851      7.24301        -0.000155      0.000067      0.000504
      6.41559     12.96588      2.32253        -0.000733      0.000041     -0.000246
      9.22800      9.08693      2.51510         0.000884     -0.000186     -0.000584
      5.74291     11.15351      6.99747        -0.001687      0.001164     -0.002475
      4.00768      8.70369      2.83410         0.002535      0.002040      0.000750
     10.37399      9.01935     11.73545        -0.001432     -0.000542     -0.002488
      8.63810      6.56968      7.56981         0.003920      0.003203      0.001278
      1.17302      1.07782      2.27265        -0.001592      0.001332     -0.000991
     13.21972     16.63190     12.29532         0.002540      0.001761      0.001150
 -----------------------------------------------------------------------------------
    total drift:                                0.002762      0.000578     -0.001886
```

### From the stresses to their changes

With a finite basis, VASP's normal stresses carry an offset, which its energies don't, and which falls as one over the volume. It can be read from any strain that changes the volume, provided that both its cells settled and stayed in the same state. Between the two signs, Simpson's rule gives the work per volume as (σ₊ + 4σ₀ + σ₋)·ε/3, and the excess of that over the rise in energy per volume, divided by the change in relative volume, is the offset.

| strain | work (MPa) | rise in energy (MPa) | change in relative volume | offset (GPa) |
| --- | --- | --- | --- | --- |
| 1 | 0.41 | -0.21 | 0.020 | 0.031 |
| 2 | 0.23 | -0.33 | 0.020 | 0.028 |
| 3 | 0.29 | -0.27 | 0.020 | 0.028 |

Their median, 0.028 GPa, times the unstrained volume over the cell's own, is taken off every normal stress from here on. The values span 0.004 GPa. That leaves the unstrained cell with a stress of -0.001 -0.010 -0.006 -0.003 0.001 -0.001 GPa.

Strain 1. Less the offset, the relaxed stress is 0.356 0.182 0.128 0.011 -0.001 0.009 GPa, and the opposite strain's -0.394 -0.220 -0.155 -0.016 0.002 -0.008. Half their difference is 0.375 0.201 0.142 0.014 -0.001 0.009 GPa. From the first points, with the atoms clamped, it is 0.830 0.368 0.304 -0.006 -0.045 0.010 GPa. The atoms relaxed away from where the strain put them. Taking half the difference between the two signs, the root mean square and the largest shift of each element are, in mÅ: Zn 6.9 and 12.0; Br 15.2 and 24.4; La 3.6 and 4.2; Ce 3.6 and 4.5; Pb 26.6 and 34.5.

Strain 2. Less the offset, the relaxed stress is 0.195 0.465 0.163 0.009 -0.028 0.011 GPa, and the opposite strain's -0.207 -0.524 -0.189 -0.018 0.031 -0.019. Half their difference is 0.201 0.495 0.176 0.013 -0.030 0.015 GPa. From the first points, with the atoms clamped, it is 0.286 0.731 0.295 0.010 -0.027 0.018 GPa. The atoms relaxed away from where the strain put them. Taking half the difference between the two signs, the root mean square and the largest shift of each element are, in mÅ: Zn 20.4 and 27.0; Br 12.5 and 20.6; La 6.4 and 7.0; Ce 6.7 and 7.2; Pb 19.5 and 22.3.

Strain 3. Less the offset, the relaxed stress is 0.131 0.157 0.457 0.002 -0.027 0.004 GPa, and the opposite strain's -0.148 -0.197 -0.514 -0.009 0.036 -0.010. Half their difference is 0.140 0.177 0.486 0.006 -0.031 0.007 GPa. From the first points, with the atoms clamped, it is 0.203 0.278 0.818 -0.008 -0.005 0.000 GPa. The atoms relaxed away from where the strain put them. Taking half the difference between the two signs, the root mean square and the largest shift of each element are, in mÅ: Zn 17.4 and 22.2; Br 15.5 and 23.8; La 7.7 and 8.5; Ce 7.7 and 7.7; Pb 10.2 and 13.1.

Strain 4. Less the offset, the relaxed stress is 0.014 0.002 -0.007 0.198 -0.002 -0.053 GPa, and the opposite strain's -0.026 -0.038 -0.019 -0.202 0.006 0.050. Half their difference is 0.020 0.020 0.006 0.200 -0.004 -0.051 GPa. From the first points, with the atoms clamped, it is -0.028 -0.005 -0.032 0.319 -0.014 -0.017 GPa. The atoms relaxed away from where the strain put them. Taking half the difference between the two signs, the root mean square and the largest shift of each element are, in mÅ: Zn 6.5 and 9.1; Br 12.5 and 19.2; La 11.5 and 13.5; Ce 11.3 and 12.4; Pb 11.2 and 14.6.

Strain 5. Less the offset, the relaxed stress is -0.007 -0.055 -0.057 -0.006 0.116 0.031 GPa, and the opposite strain's -0.001 0.036 0.041 0.002 -0.116 -0.036. Half their difference is -0.003 -0.045 -0.049 -0.004 0.116 0.034 GPa. From the first points, with the atoms clamped, it is -0.074 -0.042 -0.010 -0.014 0.277 0.005 GPa. The atoms relaxed away from where the strain put them. Taking half the difference between the two signs, the root mean square and the largest shift of each element are, in mÅ: Zn 8.4 and 10.8; Br 15.0 and 24.1; La 7.8 and 8.6; Ce 8.8 and 8.9; Pb 9.7 and 11.8.

Strain 6. Less the offset, the relaxed stress is 0.007 0.006 0.000 -0.053 0.033 0.175 GPa, and the opposite strain's -0.012 -0.032 -0.010 0.048 -0.034 -0.173. Half their difference is 0.010 0.019 0.005 -0.050 0.034 0.174 GPa. From the first points, with the atoms clamped, it is -0.017 -0.006 -0.032 -0.017 0.005 0.292 GPa. The atoms relaxed away from where the strain put them. Taking half the difference between the two signs, the root mean square and the largest shift of each element are, in mÅ: Zn 10.7 and 15.7; Br 11.0 and 18.2; La 8.3 and 10.0; Ce 8.9 and 10.1; Pb 20.8 and 26.6.

### Checks

The energies give a second estimate of each strain's stiffness, ε·Cε/|ε|², which owes nothing to the stresses. It can be much noisier, since the number of plane waves changes in steps with the cell, and so is only a check against gross errors. The sag is the work done on a cell, by the trapezoid rule, less its rise in energy, as a mean over the two signs. It is near zero if the response is linear, and large if the atoms or electrons fell into another state.

| strain | stiffness from the stresses (GPa) | from the energies (GPa) | mean sag (meV/atom) | largest shift of an atom (mÅ) | largest stress that the fit misses (GPa) |
| --- | --- | --- | --- | --- | --- |
| 1 | 37.5 | 37.3 | 0.002 | 36.9 | 0.002 |
| 2 | 49.5 | 49.4 | 0.001 | 35.2 | 0.001 |
| 3 | 48.6 | 48.4 | 0.002 | 27.4 | 0.002 |
| 4 | 13.3 | 13.4 | -0.001 | 20.8 | 0.001 |
| 5 | 7.7 | 7.9 | -0.003 | 24.1 | 0.001 |
| 6 | 11.6 | 11.7 | -0.002 | 28.1 | 0.002 |

To test the strain's size, strain 6 was repeated at half of it.

For ε₆ = 0.75%, the points were:

```
point 1
DAV:  18    -0.119828796870E+04   -0.11467E-05   -0.20229E-05  4984   0.541E-02
   1 F= -.11982880E+04 E0= -.11982880E+04  d E =-.139653-110
  in kB      -0.11700    -0.09148    -0.01846    -1.44724     0.11049    -0.02913
  largest force 50.4 meV/Å
point 2
DAV:  18    -0.119828796870E+04   -0.11453E-05   -0.20229E-05  4984   0.541E-02
   1 F= -.11982880E+04 E0= -.11982880E+04  d E =-.139651-110
  in kB      -0.11701    -0.09149    -0.01847    -1.44725     0.11049    -0.02913
  largest force 50.4 meV/Å
point 3
DAV:  10    -0.119829037996E+04    0.86962E-07   -0.12228E-05  5328   0.370E-02
   1 F= -.11982904E+04 E0= -.11982904E+04  d E =-.538626-104
  in kB      -0.39142    -0.34237    -0.34956    -0.81988     0.28985    -0.16865
  largest force 6.0 meV/Å
point 4
DAV:   7    -0.119829037311E+04    0.23615E-06   -0.27916E-06  3912   0.172E-02
   1 F= -.11982904E+04 E0= -.11982904E+04  d E =-.359281-101
  in kB      -0.32316    -0.25123    -0.27427    -0.83461     0.29355    -0.17769
  largest force 4.6 meV/Å
point 5
DAV:   7    -0.119829037905E+04   -0.18160E-06   -0.44861E-06  4280   0.183E-02
   1 F= -.11982904E+04 E0= -.11982904E+04  d E =-.394664E-99
  in kB      -0.30349    -0.25449    -0.25960    -0.86241     0.27782    -0.17469
  largest force 4.5 meV/Å
point 6
DAV:  19    -0.119829038430E+04   -0.14800E-05   -0.26306E-06  4032   0.130E-02
   1 F= -.11982904E+04 E0= -.11982904E+04  d E =-.958442-129
  in kB      -0.29451    -0.24577    -0.24763    -0.85977     0.27841    -0.17720
  largest force 3.7 meV/Å
point 7
DAV:  14    -0.119829042937E+04   -0.43590E-07   -0.78614E-07  3264   0.790E-03
   1 F= -.11982904E+04 E0= -.11982904E+04  d E =-.313318-117
  in kB      -0.34035    -0.29145    -0.26649    -0.85881     0.28053    -0.16841
  largest force 7.2 meV/Å
point 8
DAV:  14    -0.119829042642E+04   -0.83943E-07   -0.84357E-07  3072   0.763E-03
   1 F= -.11982904E+04 E0= -.11982904E+04  d E =-.595737-110
  in kB      -0.32027    -0.28562    -0.26773    -0.86313     0.27709    -0.16727
  largest force 4.3 meV/Å
point 9
DAV:  19    -0.119829037984E+04   -0.12016E-05   -0.69902E-06  4488   0.203E-02
   1 F= -.11982904E+04 E0= -.11982904E+04  d E =-.645542-129
  in kB      -0.27932    -0.23124    -0.23220    -0.85867     0.27825    -0.17775
  largest force 3.6 meV/Å
point 10
DAV:  14    -0.119829043035E+04   -0.26153E-06   -0.93224E-07  3264   0.126E-02
   1 F= -.11982904E+04 E0= -.11982904E+04  d E =-.242663-117
  in kB      -0.32730    -0.28085    -0.25449    -0.85950     0.27899    -0.17022
  largest force 4.1 meV/Å
point 11
DAV:  14    -0.119828999327E+04   -0.52925E-07   -0.34461E-06  3360   0.173E-02
   1 F= -.11982900E+04 E0= -.11982900E+04  d E =-.114564-109
  in kB      -0.39923    -0.31750    -0.28028    -0.87112     0.29311    -0.17542
  largest force 13.3 meV/Å
point 12
DAV:  14    -0.119829041865E+04    0.16121E-06   -0.32412E-06  3264   0.183E-02
   1 F= -.11982904E+04 E0= -.11982904E+04  d E =-.455669-105
  in kB      -0.34172    -0.28273    -0.26581    -0.86695     0.28330    -0.17281
  largest force 4.9 meV/Å
point 13
DAV:  14    -0.119829041902E+04   -0.32174E-07   -0.17724E-07  2928   0.483E-03
   1 F= -.11982904E+04 E0= -.11982904E+04  d E =-.726976-102
  in kB      -0.34589    -0.28754    -0.26977    -0.86705     0.28348    -0.17273
  largest force 2.7 meV/Å
```

For ε₆ = −0.75%, the points were:

```
point 1
DAV:  20    -0.119828764661E+04    0.19512E-05   -0.72471E-06  4744   0.301E-02
   1 F= -.11982876E+04 E0= -.11982876E+04  d E =-.428397E-11
  in kB      -0.18187    -0.03760    -0.22272     1.47116    -0.06374     0.01409
  largest force 51.3 meV/Å
point 2
DAV:  20    -0.119828764661E+04    0.19526E-05   -0.72470E-06  4744   0.301E-02
   1 F= -.11982876E+04 E0= -.11982876E+04  d E =-.428397E-11
  in kB      -0.18187    -0.03761    -0.22272     1.47116    -0.06374     0.01409
  largest force 51.3 meV/Å
point 3
DAV:   8    -0.119829014895E+04   -0.26565E-05   -0.27968E-05  6000   0.422E-02
   1 F= -.11982901E+04 E0= -.11982901E+04  d E =-.105971-127
  in kB      -0.17137    -0.00145    -0.10769     0.81742    -0.24594     0.17456
  largest force 16.3 meV/Å
point 4
DAV:  11    -0.119828707249E+04    0.16996E-05   -0.41164E-06  4296   0.166E-02
   1 F= -.11982871E+04 E0= -.11982871E+04  d E =-.481277-113
  in kB       0.06044    -0.17720    -0.12100     0.39846    -0.38117     0.26099
  largest force 33.1 meV/Å
point 5
DAV:  10    -0.119828987669E+04   -0.24035E-05   -0.19703E-05  6304   0.372E-02
   1 F= -.11982899E+04 E0= -.11982899E+04  d E =-.632091-106
  in kB      -0.10929    -0.12215    -0.17516     0.76561    -0.27240     0.19013
  largest force 12.8 meV/Å
point 6
DAV:  14    -0.119829010109E+04   -0.15602E-06   -0.15320E-06  3288   0.103E-02
   1 F= -.11982901E+04 E0= -.11982901E+04  d E =-.133476-100
  in kB      -0.13014    -0.05438    -0.14430     0.82484    -0.26002     0.17845
  largest force 8.7 meV/Å
point 7
DAV:  29    -0.119829009310E+04   -0.13041E-05   -0.24671E-06  3456   0.132E-02
   1 F= -.11982901E+04 E0= -.11982901E+04  d E =-.778708-108
  in kB      -0.14412    -0.07098    -0.15803     0.82390    -0.26108     0.17957
  largest force 6.8 meV/Å
point 8
DAV:  14    -0.119829013695E+04   -0.93904E-07   -0.72933E-07  3192   0.682E-03
   1 F= -.11982901E+04 E0= -.11982901E+04  d E =-.461922E-94
  in kB      -0.18664    -0.04734    -0.16254     0.89196    -0.22847     0.16198
  largest force 2.4 meV/Å
point 9
DAV:  14    -0.119829013495E+04   -0.70890E-07   -0.61508E-07  3072   0.756E-03
   1 F= -.11982901E+04 E0= -.11982901E+04  d E =-.665968E-90
  in kB      -0.19193    -0.04537    -0.15352     0.88564    -0.22710     0.15944
  largest force 3.4 meV/Å
point 10
DAV:  14    -0.119829014222E+04    0.15738E-07   -0.50011E-07  2976   0.625E-03
   1 F= -.11982901E+04 E0= -.11982901E+04  d E =-.150111E-88
  in kB      -0.18520    -0.04431    -0.15318     0.87532    -0.23572     0.16023
  largest force 3.8 meV/Å
point 11
DAV:  14    -0.119829014465E+04   -0.50255E-07   -0.54991E-07  2880   0.732E-03
   1 F= -.11982901E+04 E0= -.11982901E+04  d E =-.373931E-87
  in kB      -0.17203    -0.05178    -0.15690     0.88222    -0.23444     0.16559
  largest force 3.9 meV/Å
point 12
DAV:  14    -0.119829014493E+04   -0.22541E-07   -0.13968E-07  2880   0.355E-03
   1 F= -.11982901E+04 E0= -.11982901E+04  d E =-.417238E-86
  in kB      -0.17159    -0.05131    -0.15678     0.88226    -0.23440     0.16565
  largest force 2.3 meV/Å
```

Less the offset, the relaxed stress is 0.007 0.001 -0.001 -0.028 0.017 0.087 GPa, and the opposite strain's -0.011 -0.023 -0.012 0.023 -0.017 -0.088. Half their difference is 0.009 0.012 0.006 -0.026 0.017 0.087 GPa. Doubled, that is 0.017 0.024 0.011 -0.052 0.034 0.175 GPa, against the whole strain's 0.010 0.019 0.005 -0.050 0.034 0.174. The difference has a part of 0.0062 GPa that is common to the three normal stresses, and at most 0.0018 GPa besides. The first is read as noise in the pressure, which any strain would have, and over a normal strain of 1% it is 0.62 GPa in a constant. The second holds noise as well as any curvature, and over the whole strain's smallest component, 1.5%, it is 0.12 GPa.

### The tensor

A least-squares fit of a tensor with the crystal's symmetry to all these stresses has 15 to spare. It leaves at most 0.24 GPa unexplained in a constant, and a standard deviation of 0.11 GPa. With the atoms relaxed it is, in GPa:

```
    37.5     20.1     14.1      1.3     -0.2      0.7
    20.1     49.5     17.6      1.3     -3.0      1.3
    14.1     17.6     48.6      0.4     -3.2      0.4
     1.3      1.3      0.4     13.3     -0.3     -3.4
    -0.2     -3.0     -3.2     -0.3      7.7      2.2
     0.7      1.3      0.4     -3.4      2.2     11.6
```

With the atoms clamped it is:

```
    83.0     32.7     25.4     -1.5     -4.8     -0.5
    32.7     73.1     28.6      0.1     -2.8      0.3
    25.4     28.6     81.8     -1.8     -0.6     -1.5
    -1.5      0.1     -1.8     21.3     -0.9     -1.2
    -4.8     -2.8     -0.6     -0.9     18.5      0.3
    -0.5      0.3     -1.5     -1.2      0.3     19.5
```

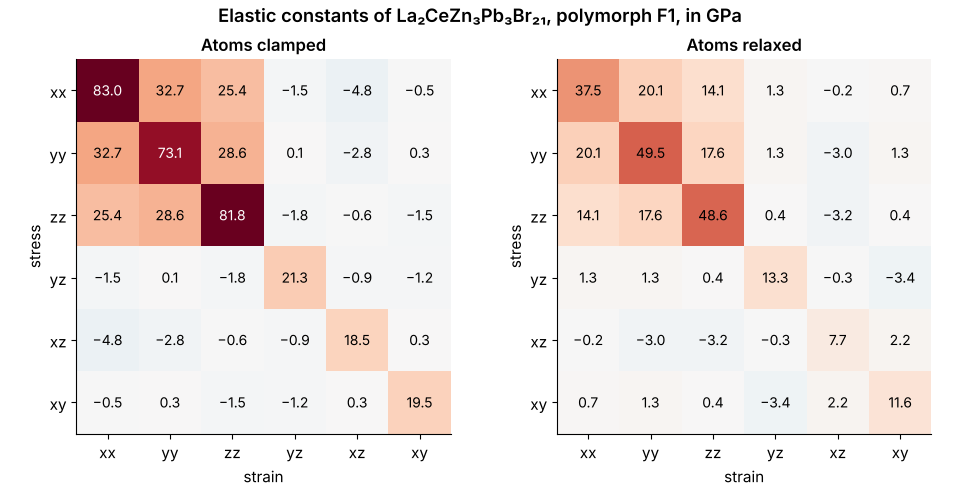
The elastic constants of polymorph F1 in GPa, with the atoms carried along by the strain (left) and after they relax (right). The atoms' own relaxation lowers the six diagonal constants by 32 to 58%.

The error bar of a constant is taken as the root of the summed squares of the fit's scatter and the change with the size of the strain, which is √(0.11² + 0.12²) = 0.16 GPa. A constant with an index of 1, 2 or 3 also has the noise in the pressure, which makes √(0.16² + 0.62²) = 0.64 GPa. It covers those alone, as far as the runs here test them. It leaves out the k-mesh, which wasn't tested, the cutoff, the Fourier grids, the limit on forces, the stress left in the unstrained cell, the functional's error and the effect of temperature.

A crystal is mechanically stable if every strain costs energy, which needs all six eigenvalues to be positive in Kelvin's form, where each shear's row and column is multiplied by √2. They are 11.9, 19.2, 23.4, 32.5, 32.9 and 81.0 GPa. It is mechanically stable, since the tensor's least eigenvalue is 11.9 GPa, for a strain in the proportions ε₁ = −0.11, ε₂ = 0.13, ε₃ = 0.08, ε₄ = −0.23, ε₅ = 1, ε₆ = −0.56. This tests uniform strains only. The atoms relax within each strained cell's own size and symmetry, so an unstable vibration need not show.

The 4f shell of Ce is in the core here, and was in the valence in the polymorph's first relaxation, and this cell is 0.2% larger in volume than that one. No error bar covers that change, and any gap of these cells has no 4f levels, so it isn't comparable with that relaxation's.

### A polycrystal's moduli

The compliance is the tensor's inverse. In 1/TPa it is:

```
   35.85   -12.72    -6.20    -2.21    -6.88     0.18
  -12.72    28.25    -5.89    -2.37     9.54    -4.82
   -6.20    -5.89    25.10     0.18     8.46    -1.46
   -2.21    -2.37     0.18    81.73    -5.45    25.37
   -6.88     9.54     8.46    -5.45   144.83   -30.67
    0.18    -4.82    -1.46    25.37   -30.67   100.25
```

Voigt's bound gives every grain the same strain. With A = C₁₁ + C₂₂ + C₃₃ = 135.5, B = C₁₂ + C₁₃ + C₂₃ = 51.8 and D = C₄₄ + C₅₅ + C₆₆ = 32.7 GPa, the bulk modulus is (A + 2B)/9 = 26.6 GPa and the shear modulus (A − B + 3D)/15 = 12.1 GPa. Reuss's bound gives every grain the same stress. The same sums of the compliance are A′ = 89.21, B′ = -24.80 and D′ = 326.80 per TPa, so the bulk modulus is 1/(A′ + 2B′) = 25.3 GPa and the shear modulus 15/(4A′ − 4B′ + 3D′) = 10.4 GPa.

Hill's means of the two bounds are K = 25.9 GPa and G = 11.3 GPa. Young's modulus is then 9KG/(3K + G) = 29.6 GPa, and Poisson's ratio (3K − 2G)/(6K + 2G) = 0.310. The universal index of anisotropy comes from the ratios of the bounds, as 5 × 12.118/10.442 + 26.571/25.251 − 6 = 0.85, where an isotropic solid has 0.

Pugh's ratio K/G is 2.30. The larger it is, the more easily the crystal shears for its resistance to compression.

### How it depends on direction

Written with four indices, C_ijkl is the entry of Voigt's matrix, and S_ijkl is that of the compliance above, halved for each of its two pairs of indices that is a shear. Along a unit vector n, Young's modulus is 1/(S_ijkl n_i n_j n_k n_l), and the linear compressibility, by which a pressure shortens that direction, is S_ijkk n_i n_j. The shear modulus and Poisson's ratio also depend on a second direction at right angles, so the table has their ranges. The squares of the three sound speeds are the eigenvalues of C_ijkl n_j n_l over the density. The directions are those of the conventional cell.

| direction | Young's modulus (GPa) | linear compressibility (1/TPa) | shear modulus (GPa) | Poisson's ratio | sound speeds (km/s) |
| --- | --- | --- | --- | --- | --- |
| [1 0 0] | 27.9 | 16.94 | 6.2 to 11.8 | 0.17 to 0.36 | 1.12, 1.54, 2.66 |
| [0 1 0] | 35.4 | 9.63 | 8.5 to 15.6 | 0.12 to 0.54 | 1.29, 1.73, 3.06 |
| [0 0 1] | 30.4 | 12.88 | 9.8 to 13.1 | 0.20 to 0.41 | 1.44, 1.62, 2.91 |
| [1 1 0] | 31.8 | 9.75 | 9.1 to 11.8 | 0.05 to 0.64 | 1.39, 1.49, 2.97 |
| [1 −1 0] | 27.2 | 15.76 | 8.7 to 11.4 | 0.14 to 0.44 | 1.37, 1.48, 2.87 |
| [1 0 1] | 23.5 | 17.59 | 8.7 to 13.6 | 0.10 to 0.48 | 1.34, 1.66, 2.61 |
| [1 0 −1] | 33.7 | 8.99 | 8.5 to 16.2 | 0.06 to 0.64 | 1.29, 1.75, 3.05 |
| [0 1 1] | 30.5 | 9.26 | 12.0 to 16.0 | 0.31 to 0.41 | 1.51, 1.74, 2.98 |
| [0 1 −1] | 26.8 | 16.80 | 7.6 to 12.3 | 0.16 to 0.39 | 1.21, 1.57, 2.86 |
| [1 1 1] | 26.8 | 11.88 | 11.3 to 13.9 | 0.29 to 0.39 | 1.51, 1.68, 2.80 |
| [1 1 −1] | 29.9 | 9.77 | 7.5 to 15.9 | 0.28 to 0.43 | 1.27, 1.74, 2.95 |
| [1 −1 1] | 17.5 | 21.64 | 10.2 to 14.2 | 0.13 to 0.49 | 1.40, 1.65, 2.41 |
| [1 −1 −1] | 40.5 | 8.92 | 9.8 to 12.6 | 0.23 to 0.41 | 1.39, 1.64, 3.13 |

Over all directions, given as Cartesian unit vectors, Young's modulus runs from 16.7 GPa along (0.63, -0.50, 0.59) to 41.6 GPa along (-0.40, 0.77, 0.49), and the linear compressibility runs from 8.50 per TPa along (0.20, 0.96, 0.22) to 22.02 per TPa along (0.78, -0.29, 0.55). The shear modulus runs from 6.0 to 16.3 GPa, and Poisson's ratio from 0.04 to 0.67.

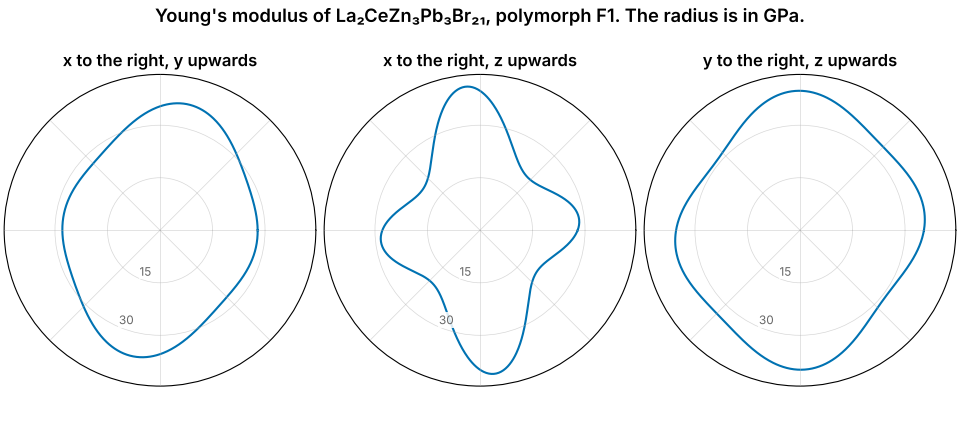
Young's modulus of polymorph F1 along each direction in the three Cartesian planes. An isotropic solid would give three equal circles. Over all directions, in these planes or not, it runs from 16.7 to 41.6 GPa.

### Sound and the Debye temperature

With the standard atomic masses, the cell's 5827.30 u in 1823.53 Å³ make a density ρ of 5.306 g/cm³. In a polycrystal the longitudinal speed is √((K + 4G/3)/ρ) = 2.778 km/s and the transverse √(G/ρ) = 1.458 km/s. With these as v_l and v_t, Debye's mean speed is v = [(2/v_t³ + 1/v_l³)/3]^(−1/3) = 1.631 km/s. Averaging the single crystal's own 1/v³ over directions gives 1.609 km/s instead. With 60 atoms in the cell, Debye's wave number is k_D = (6π² N/V)^(1/3) = 1.2490 per Å, and the Debye temperature is ħ k_D v/k_B = 156 K. It governs the lattice's heat capacity at low temperatures, and ignores the optical branches.

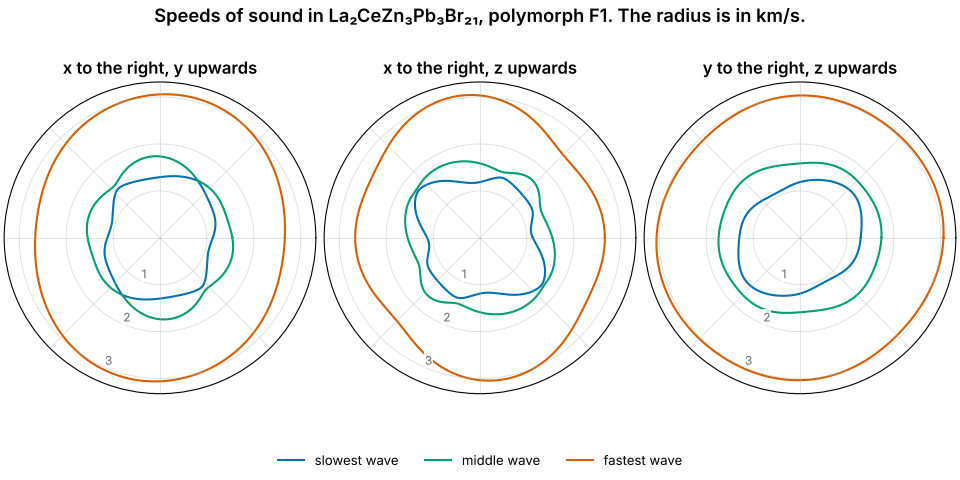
The phase speeds of the three sound waves of polymorph F1 along each direction in the three Cartesian planes. In these planes the slowest falls to 1.07 km/s, and the fastest reaches 3.07 km/s.

For error bars, the working above was repeated on 1,000 tensors. In each, every independent constant was shifted by a Gaussian draw with a standard deviation of 0.16 GPa. The noise in the pressure, 0.62 GPa, was drawn once for all the constants whose indices are both at most 3, and separately for each that has one such index. Half the range that holds the middle 68% of the results gives K = 25.9 ± 0.6 GPa, G = 11.3 ± 0.1 GPa, a Young's modulus of 29.6 ± 0.2 GPa, a Poisson's ratio of 0.310 ± 0.004, a longitudinal speed of 2.78 ± 0.02 km/s, a transverse speed of 1.46 ± 0.01 km/s and a Debye temperature of 156 ± 1 K. These leave out the uncertainty of Hill's mean itself, which the bounds put within ±0.7 GPa for K and ±0.8 GPa for G.

### Films

A film that is held to a substrate has an equal strain e in its plane and no stress on its faces. Its energy per volume is M e², where M is the plane's biaxial modulus, and its strain along the normal is proportional to e. The tensor gives these for the low-index planes:

| plane | biaxial modulus (GPa) | normal strain over e | energy at a misfit of 2% (meV/atom) |
| --- | --- | --- | --- |
| (1 0 0) | 38.6 | -1.05 | 2.9 |
| (0 1 0) | 43.1 | -0.84 | 3.3 |
| (0 0 1) | 52.9 | -0.64 | 4.0 |
| (1 1 0) | 39.2 | -0.96 | 3.0 |
| (1 0 1) | 50.0 | -1.05 | 3.8 |
| (1 0 −1) | 32.8 | -1.13 | 2.5 |
| (1 −1 0) | 44.9 | -1.02 | 3.4 |
| (0 1 1) | 40.3 | -0.80 | 3.1 |
| (0 1 −1) | 48.0 | -0.81 | 3.6 |
| (1 1 1) | 46.0 | -0.81 | 3.5 |
| (1 1 −1) | 37.1 | -0.99 | 2.8 |
| (1 −1 1) | 36.7 | -1.31 | 2.8 |
| (1 −1 −1) | 48.5 | -0.73 | 3.7 |

### How far to trust it

These are the constants of a perfect crystal at 0 K without vibrations. Warming usually softens a crystal, and pores soften a polycrystal much more. No error bar here covers the functional's own error. The cell has no centre of inversion, so a strain may polarise it. These constants are at zero electric field, and the sound speeds leave out the stiffening that such a polarisation would bring.

## Ideal strength of La2CeZn3Pb3Br21, polymorph F1

The ideal strength is the highest stress that a perfect crystal bears before it gives way. A real one fails at its flaws far sooner, but the ideal strength sets the limit, and shows which bonds go first and whether shear or tension is the easier way to fail.

The values are for this polymorph's structure F1-1.

The settings and the unstrained structure are those of the elastic constants: VASP with plane waves up to 600 eV and r²SCAN+rVV10, in a cell of 60 atoms with a 2×2×2 k-mesh. There is no spin polarisation or spin–orbit coupling. The 4f electrons of Ce are frozen in the core, as in the trivalent ion, so any moment of theirs, its coupling to strain and any change of valence are left out. The polymorph's first relaxation had them in the valence. They are frozen here because, with them in the valence and a U on them, the electrons of this structure did not settle within the cycles and time allowed. A load is applied in steps, each to the last one's relaxed cell. One strain is imposed, and the other five and the atoms relax until those stresses match the unstrained cell's, to forces under 10 meV/Å, or 20 after eight points. A relaxation starts from a guess in the open learned potential PET-OMat, where that stays near the start. That guess could break a bond too soon, so where the stress falls by over 3% straight after its highest, the step is done again without it. A load ends once its stress has fallen by about 2% from its highest, or after twelve steps, or at a step that doesn't settle. So only the first peak is found, which may be a slip or a change of structure rather than a fracture. The first pull is across the most widely spaced planes. The shear slides the most widely spaced planes along their shortest repeat, in one sense only. The cell keeps whatever symmetry the load leaves it, so a weaker way of failing that breaks that symmetry, or needs a larger cell, would be missed. The numbers of k-points and of points in the Fourier grids stay as they were, so along a stretch the k-mesh gets finer and the grids coarser.

For each point the listings have VASP's last cycle, its energy in eV and its stress, and then the largest force. The stress is in kbar, in the order xx, yy, zz, xy, yz, zx, and is positive in compression. In the tables it is multiplied by −0.1 and resolved on the load. It is the true stress, and the strain is the engineering one. Normal stresses first have the finite basis's offset taken off, which is 0.028 GPa, with tension positive, times the unstrained volume over the cell's own. The unstrained cell keeps a stress of -0.001 -0.010 -0.006 -0.003 0.001 -0.001 GPa, with tension positive and in the order xx, yy, zz, yz, xz, xy. Indices are the conventional cell's, and Cartesian directions refer to the frame that has x along a and y along b. The unstrained cell's last point was:

```
DAV:  14    -0.119829405619E+04   -0.20649E-07   -0.18761E-07  3072   0.466E-03
   1 F= -.11982941E+04 E0= -.11982941E+04  d E =-.242313E-97
  in kB      -0.26603    -0.18007    -0.21884     0.01464     0.02525    -0.00593
```

Gaps are followed on the k-mesh alone, whose points are in the calculated cell's reciprocal vectors, so the true one may be smaller.

The levels, in eV, are:

```
on the mesh  k = 0.0000 0.5000 0.5000  highest filled 0.6632  lowest empty 4.2385
on the mesh  k = 0.0000 0.5000 0.0000  highest filled 0.6588  lowest empty 4.2282
```

The gap is 4.2282 − 0.6632 = 3.5650 eV.

### The pull across (0 0 1)

In Cartesian axes the pull is along (0.00, 0.00, 1.00). Each step adds a strain of 4% to the last cell.

Step 1:

```
point 1
DAV:  28    -0.119796345069E+04   -0.15503E-05   -0.15337E-05  5176   0.250E-02
   1 F= -.11979635E+04 E0= -.11979635E+04  d E =-.128718E-90
  in kB       0.32179     0.47816   -13.90855     0.01453    -0.03080    -0.05173
  largest force 48.7 meV/Å
point 2
DAV:  12    -0.119796674187E+04    0.62816E-06   -0.44324E-06  4152   0.228E-02
   1 F= -.11979667E+04 E0= -.11979667E+04  d E =-.131502E-77
  in kB      -0.18340    -0.11675   -13.99515     0.03567     0.01479     0.01511
  largest force 31.2 meV/Å
point 3
DAV:   8    -0.119796705210E+04   -0.20530E-05   -0.20092E-05  6456   0.300E-02
   1 F= -.11979671E+04 E0= -.11979671E+04  d E =-.387239E-72
  in kB      -0.32936    -0.25842   -14.13598     0.00318     0.01143    -0.00694
  largest force 16.8 meV/Å
point 4
DAV:   7    -0.119796702210E+04    0.11492E-05   -0.17029E-05  5744   0.292E-02
   1 F= -.11979670E+04 E0= -.11979670E+04  d E =-.627677E-69
  in kB      -0.21998    -0.12572   -14.06440     0.01534     0.02662    -0.02012
  largest force 15.2 meV/Å
point 5
DAV:   7    -0.119796706409E+04   -0.18950E-06   -0.59059E-06  4672   0.197E-02
   1 F= -.11979671E+04 E0= -.11979671E+04  d E =-.262268E-67
  in kB      -0.33584    -0.25989   -14.16523     0.01454     0.01146    -0.01585
  largest force 12.4 meV/Å
point 6
DAV:   7    -0.119796711593E+04   -0.60513E-06   -0.40850E-06  4304   0.171E-02
   1 F= -.11979671E+04 E0= -.11979671E+04  d E =-.137240E-66
  in kB      -0.25987    -0.17056   -14.09540     0.01966     0.01893    -0.01458
  largest force 5.0 meV/Å
```

The last point's cell, positions and forces are:

```
  volume of cell :     1862.94
      direct lattice vectors                 reciprocal lattice vectors
    10.425394157 -0.018912741  0.050771310     0.096025950 -0.000303423 -0.021943851
     0.037650521 12.100460716 -0.002557908     0.000310386  0.082633550 -0.032953049
     3.396694004  5.882303514 14.782544233    -0.000329752  0.000015341  0.067717019

 POSITION                                       TOTAL-FORCE (eV/Angst)
 -----------------------------------------------------------------------------------
     10.78805     13.80873     10.36941        -0.000345     -0.001277      0.000082
      5.87711     12.78414     11.65950         0.000935     -0.000562     -0.000223
      1.55397      5.87728      0.48362         0.000056     -0.000684     -0.000320
      7.08214      4.82576      1.82270        -0.002400      0.001120     -0.002406
      6.15754      3.78611      5.42566         0.000258      0.000658      0.000651
     11.67048      2.73975      6.76896         0.000885     -0.001759      0.000419
     10.75290      5.70462     11.79774        -0.001288      0.000387      0.000803
     12.31958     14.39838     14.52781         0.000172      0.000673     -0.000382
      9.24935     14.22820     12.12539        -0.000602      0.000087      0.000283
      5.41511     10.44075      0.61560         0.000043      0.001681      0.000883
      2.51304     14.85771     10.50238        -0.000417      0.000073     -0.000138
     11.40166     11.42874     10.41902         0.000590     -0.000832     -0.000530
     12.91188      8.23074     13.38272        -0.000537     -0.001025     -0.000480
      3.97096     11.71902     12.93744        -0.000799     -0.000960      0.000297
      7.68855      7.60593     11.04022         0.000457     -0.000862      0.000368
      6.81396     10.32039      4.03978         0.000404      0.000759     -0.000029
     10.48677     11.20153     14.27783         0.000031      0.000749     -0.000485
      6.91958      7.02073      2.87258        -0.001230      0.000829     -0.000240
      5.89721     13.27987      9.33165         0.000201     -0.000429     -0.000351
      4.34349      9.75056      9.56904         0.000446     -0.001081     -0.000624
      1.56075      9.86411      1.90063         0.001402      0.002307     -0.000128
      3.10528      6.45569      4.63856         0.000489     -0.000492     -0.000455
     10.44321      6.27022      2.29399         0.000557      0.001976     -0.000000
     10.01324      8.34714      5.55266         0.001472     -0.000645      0.004562
      3.70892      6.90052      0.66330         0.001000      0.000501     -0.000320
      2.16869      3.49511      0.53278         0.000567     -0.000540     -0.000435
      3.72525     12.38103      3.49881         0.000768      0.000821      0.000352
      5.17519      3.74636      3.09653        -0.001207      0.000958     -0.000149
      8.92466     11.74073      1.20232        -0.000541      0.001192      0.001021
     11.40774      8.23612      8.98885         0.000577     -0.000285      0.000860
      1.25835      3.25191      4.39116        -0.000201     -0.000284     -0.000052
     11.51197      4.93601      7.81717        -0.000291     -0.000310      0.000405
      7.35581     10.92654     12.13786        -0.000555     -0.000764     -0.000055
      8.93045      7.67128     14.51529         0.000081      0.000861      0.000925
      6.15763      7.78362      6.84840        -0.000268      0.000964     -0.000239
      7.69526      4.38318      9.58523        -0.000368     -0.000252     -0.000119
      4.62017      4.20117      7.18290        -0.000644      0.000301     -0.000139
      4.17906      6.29589     10.45189        -0.000131      0.000099      0.000009
      8.30671      4.81900      5.60691        -0.000313      0.001138     -0.000293
      6.81571     13.50908      5.46419         0.001671      0.000343      0.001427
      8.31786     10.30654      8.43444        -0.000414     -0.000815     -0.000424
      9.80223     13.77332      8.04359        -0.001140     -0.001530      0.000150
      3.09440      9.67946      6.09398         0.000830     -0.000107     -0.000151
      5.57565      6.18060     13.88650         0.000415      0.000009      0.000759
      2.76122     13.00075      7.19558        -0.000474     -0.000333     -0.000307
      5.71818     14.98126     12.70684        -0.000075     -0.000188      0.000388
      8.55452      2.96161      2.29658         0.000155      0.002307     -0.000523
     10.17660     11.79806      4.66911         0.000640     -0.001077     -0.000583
      5.18078      8.74954     12.27140        -0.000892     -0.000700     -0.001104
      8.05212     17.01542     12.51778        -0.001765     -0.001727     -0.001343
     11.01241     10.80386      7.37429        -0.000284     -0.001694      0.000050
      3.42059      6.98728      7.57371        -0.000356     -0.000516     -0.001439
      6.41954     12.89400      2.42820         0.002380     -0.000940     -0.000418
      9.24501      9.06013      2.68402         0.000520      0.004943     -0.000593
      5.76995     11.13389      7.37518        -0.000319     -0.000946      0.000175
      4.05162      8.62692      2.97068         0.001974     -0.000144     -0.001215
     10.36532      9.05546     12.32165        -0.000456     -0.000334      0.000918
      8.65119      6.54485      7.91349        -0.001101     -0.000715      0.000787
      1.14908      1.10668      2.42861         0.001002     -0.000933     -0.000436
     13.28154     16.56023     12.86391        -0.001564      0.000006      0.000556
 -----------------------------------------------------------------------------------
    total drift:                                0.022545     -0.002488     -0.010585
```

The levels, in eV, are:

```
on the mesh  k = 0.5000 0.5000 0.0000  highest filled 0.5186  lowest empty 4.0380
on the mesh  k = 0.0000 0.0000 0.0000  highest filled 0.4957  lowest empty 4.0353
```

The gap is 4.0353 − 0.5186 = 3.5167 eV.

Step 2:

```
point 1
DAV:  23    -0.119708281667E+04    0.10344E-06   -0.29202E-05  7528   0.328E-02
   1 F= -.11970828E+04 E0= -.11970828E+04  d E =-.204873E-53
  in kB       1.23655     1.28995   -22.09284    -0.03949    -0.26968     0.00165
  largest force 46.5 meV/Å
point 2
DAV:  12    -0.119708809439E+04   -0.23394E-05   -0.20312E-05  6160   0.218E-02
   1 F= -.11970881E+04 E0= -.11970881E+04  d E =-.281148E-47
  in kB      -0.98384    -0.89588   -23.58230    -0.01670    -0.03066    -0.00754
  largest force 35.1 meV/Å
point 3
DAV:   9    -0.119709076750E+04    0.19167E-05   -0.27790E-05  6888   0.388E-02
   1 F= -.11970908E+04 E0= -.11970908E+04  d E =-.545404E-43
  in kB      -0.44357    -0.34131   -23.43448    -0.00142     0.07066    -0.03006
  largest force 15.8 meV/Å
point 4
DAV:   9    -0.119709119064E+04    0.13537E-05   -0.67794E-06  4712   0.327E-02
   1 F= -.11970912E+04 E0= -.11970912E+04  d E =-.106249E-39
  in kB      -0.41145    -0.32771   -23.50854     0.01218     0.03320    -0.03472
  largest force 10.9 meV/Å
point 5
DAV:   8    -0.119709126676E+04    0.17238E-05   -0.13534E-05  5048   0.430E-02
   1 F= -.11970913E+04 E0= -.11970913E+04  d E =-.974058E-37
  in kB      -0.10956    -0.01402   -23.36516     0.01577     0.03017    -0.02734
  largest force 10.7 meV/Å
point 6
DAV:   7    -0.119709138039E+04   -0.14745E-05   -0.42462E-06  4096   0.260E-02
   1 F= -.11970914E+04 E0= -.11970914E+04  d E =-.374207E-35
  in kB      -0.46643    -0.38368   -23.72931     0.01332     0.04464    -0.02515
  largest force 7.5 meV/Å
point 7
DAV:   6    -0.119709138054E+04   -0.39559E-06   -0.13564E-05  5264   0.345E-02
   1 F= -.11970914E+04 E0= -.11970914E+04  d E =-.135082E-34
  in kB      -0.09771     0.00171   -23.37412     0.02528     0.05689    -0.03220
  largest force 6.9 meV/Å
point 8
DAV:  20    -0.119709138634E+04    0.33310E-06   -0.26597E-06  3480   0.176E-02
   1 F= -.11970914E+04 E0= -.11970914E+04  d E =-.581817E-57
  in kB      -0.38231    -0.29206   -23.63093     0.01646     0.05479    -0.02325
  largest force 4.0 meV/Å
point 9
DAV:   8    -0.119709141084E+04    0.66492E-06   -0.12567E-05  5312   0.256E-02
   1 F= -.11970914E+04 E0= -.11970914E+04  d E =-.983083E-48
  in kB      -0.27046    -0.17990   -23.59295     0.01244    -0.00840    -0.00464
  largest force 6.3 meV/Å
```

The last point's cell, positions and forces are:

```
  volume of cell :     1908.56
      direct lattice vectors                 reciprocal lattice vectors
    10.346554388 -0.006581031  0.062880034     0.096779131 -0.000324863 -0.021194061
     0.051347045 12.011668794  0.050352373     0.000247818  0.083385671 -0.032049954
     3.392841925  5.909898231 15.402257438    -0.000395913 -0.000271274  0.065116849

 POSITION                                       TOTAL-FORCE (eV/Angst)
 -----------------------------------------------------------------------------------
     10.72689     13.73058     10.79492         0.001910      0.001253      0.005899
      5.81290     12.73175     12.17019        -0.002677     -0.000884     -0.000042
      1.54914      5.79508      0.48098         0.000249     -0.000184      0.001599
      6.99189      4.79288      1.89793         0.001712     -0.000763      0.002521
      6.11335      3.75825      5.59724         0.002964     -0.002351      0.003520
     11.55051      2.75265      7.04240        -0.001615      0.000475      0.002928
     10.70039      5.77643     12.33017        -0.001101      0.000116     -0.000564
     12.30436     14.42561     15.24096        -0.000723     -0.000400     -0.001902
      9.26146     14.17467     12.62644        -0.000489      0.000823     -0.000257
      5.35024     10.39455      0.66450         0.000113      0.001422     -0.000160
      2.51078     14.80663     10.99626         0.000428      0.000749     -0.000649
     11.30667     11.35897     10.81107        -0.000374      0.000219     -0.001570
     12.82611      8.21230     13.99175         0.002508      0.000400     -0.000925
      3.94482     11.68791     13.52597        -0.000430     -0.000487     -0.000061
      7.67271      7.62177     11.60829        -0.000646      0.000270     -0.000632
      6.77824     10.24197      4.16183         0.000505     -0.000533      0.000299
     10.43945     11.22572     14.97615         0.000001      0.000437     -0.000115
      6.88687      6.96064      2.99825         0.000303      0.000112     -0.000550
      5.87967     13.25879      9.84568         0.000069      0.000141     -0.000125
      4.36578      9.75468     10.04247        -0.001002     -0.001174      0.001396
      1.57563      9.85171      2.04782         0.000563      0.000524     -0.001115
      3.14227      6.48914      4.91247        -0.000402      0.000238      0.000011
     10.42942      6.23158      2.37370         0.000301     -0.000023     -0.000654
      9.91779      8.34310      5.78789         0.000314      0.000653      0.000499
      3.68158      6.86386      0.73158         0.000298      0.000665     -0.000475
      2.12724      3.42364      0.48868         0.000138     -0.000206     -0.001524
      3.70723     12.27680      3.72229         0.001070      0.000062     -0.000871
      5.11696      3.73645      3.24551        -0.000521     -0.000327     -0.000142
      8.89724     11.68436      1.39435         0.000511     -0.000320     -0.001716
     11.33881      8.20064      9.30016         0.000723      0.000287     -0.000195
      1.26258      3.27720      4.65421        -0.000112      0.000459      0.000122
     11.44773      4.92080      8.13928         0.000782      0.000453     -0.000515
      7.32249     10.91800     12.70036        -0.000031      0.000263     -0.000472
      8.91926      7.71941     15.18466        -0.000766     -0.000437     -0.000686
      6.13981      7.81432      7.18512        -0.001084      0.000282     -0.000916
      7.69850      4.45836     10.05096        -0.000554     -0.000015      0.000105
      4.65349      4.19530      7.43460        -0.000016      0.000931     -0.000719
      4.12781      6.32227     10.87202        -0.000328      0.000978     -0.001291
      8.24447      4.82755      5.86130         0.000325      0.000841     -0.000967
      6.75414     13.40066      5.65818         0.000186     -0.000134     -0.000928
      8.26574     10.24684      8.84726         0.001290      0.000144      0.000099
      9.72880     13.71685      8.44397        -0.000422     -0.000728      0.000316
      3.11294      9.65551      6.46755        -0.000906      0.000513     -0.000834
      5.55271      6.17373     14.38131         0.000845      0.000321      0.000035
      2.76097     12.95369      7.56423        -0.000303     -0.000501     -0.000642
      5.71243     14.90408     13.26480         0.000863      0.000127     -0.000538
      8.49312      2.97240      2.42804         0.000260     -0.000219     -0.000413
     10.15055     11.77404      4.96389         0.000142     -0.000476      0.000385
      5.14046      8.72915     12.78127        -0.001719     -0.000290      0.000384
      8.03916     16.93112     13.08044         0.001070     -0.000243      0.000164
     10.92771     10.75614      7.70262        -0.001139     -0.000503     -0.000368
      3.42949      6.95209      7.89005         0.001420      0.000735     -0.000685
      6.36781     12.80367      2.56434        -0.001376      0.000495     -0.000328
      9.20613      8.99225      2.81996        -0.000498      0.001091      0.000100
      5.71265     11.14511      7.85215         0.000745     -0.003271      0.003046
      4.05400      8.56660      3.06781        -0.001368      0.000968     -0.000203
     10.27500      9.10589     12.99054         0.000796     -0.002263      0.002522
      8.61788      6.52302      8.20001        -0.000858      0.001383     -0.001395
      1.11255      1.15720      2.66060         0.000006     -0.002656      0.001321
     13.22878     16.49407     13.40135        -0.001949      0.000556     -0.001127
 -----------------------------------------------------------------------------------
    total drift:                                0.027117     -0.018953      0.021430
```

The levels, in eV, are:

```
on the mesh  k = 0.0000 0.5000 0.0000  highest filled 0.3717  lowest empty 3.8296
on the mesh  k = 0.5000 0.5000 0.0000  highest filled 0.3683  lowest empty 3.8269
```

The gap is 3.8269 − 0.3717 = 3.4552 eV.

Step 3:

```
point 1
DAV:  15    -0.119543708887E+04    0.17018E-05   -0.40573E-06  4032   0.215E-02
   1 F= -.11954371E+04 E0= -.11954371E+04  d E =-.100791E-43
  in kB      -7.30935    -9.67154   -44.96770    -0.16143     0.96905     0.46512
  largest force 453.6 meV/Å
point 2
DAV:  15    -0.119581999535E+04   -0.23850E-05   -0.20655E-05  5704   0.206E-02
   1 F= -.11958200E+04 E0= -.11958200E+04  d E =-.320748E-35
  in kB       0.43188     0.78522   -28.71169     0.15355    -0.01860     0.07031
  largest force 135.6 meV/Å
point 3
DAV:  15    -0.119582000315E+04    0.21099E-05   -0.35795E-06  4260   0.193E-02
   1 F= -.11958200E+04 E0= -.11958200E+04  d E =-.929636E-16
  in kB       0.25637     0.61130   -28.88604     0.15566    -0.01822     0.06717
  largest force 137.3 meV/Å
point 4
DAV:  12    -0.119585955260E+04   -0.18949E-05   -0.26029E-05  5550   0.345E-02
   1 F= -.11958596E+04 E0= -.11958596E+04  d E =-.743408-125
  in kB      -0.23962    -0.21615   -28.56296     0.10475     0.06167     0.05869
  largest force 37.2 meV/Å
point 5
DAV:  12    -0.119587041251E+04    0.17676E-05   -0.21839E-05  5445   0.346E-02
   1 F= -.11958704E+04 E0= -.11958704E+04  d E =-.344227-125
  in kB      -0.60310    -0.49002   -27.07035     0.08475    -0.18427    -0.05651
  largest force 62.5 meV/Å
point 6
DAV:  11    -0.119587369019E+04   -0.28191E-05   -0.38083E-06  4575   0.192E-02
   1 F= -.11958737E+04 E0= -.11958737E+04  d E =-.230549-127
  in kB      -0.47742    -0.59495   -27.69743    -0.09303     0.04017    -0.07399
  largest force 32.1 meV/Å
point 7
DAV:  11    -0.119587484234E+04    0.20304E-05   -0.27861E-06  4470   0.161E-02
   1 F= -.11958748E+04 E0= -.11958748E+04  d E =-.226508-123
  in kB      -0.19508     0.02467   -27.32255     0.04121    -0.17598    -0.05648
  largest force 25.4 meV/Å
point 8
DAV:  10    -0.119587548278E+04   -0.13607E-05   -0.40494E-06  4815   0.189E-02
   1 F= -.11958755E+04 E0= -.11958755E+04  d E =-.132549-123
  in kB      -0.19362    -0.02052   -26.71190     0.05278    -0.23971    -0.05003
  largest force 16.2 meV/Å
point 9
DAV:   7    -0.119587581503E+04   -0.23074E-05   -0.25540E-05  7545   0.314E-02
   1 F= -.11958758E+04 E0= -.11958758E+04  d E =-.343082-122
  in kB      -0.23981    -0.18067   -26.93081     0.00522    -0.13000    -0.04097
  largest force 13.0 meV/Å
point 10
DAV:   7    -0.119587581832E+04    0.25252E-05   -0.23575E-05  7650   0.301E-02
   1 F= -.11958758E+04 E0= -.11958758E+04  d E =-.700925-121
  in kB      -0.24835    -0.18696   -27.12379     0.00654    -0.07379    -0.03363
  largest force 9.2 meV/Å
```

The last point's cell, positions and forces are:

```
  volume of cell :     1967.09
      direct lattice vectors                 reciprocal lattice vectors
    10.327182246  0.040175359  0.078695953     0.096989879 -0.000470534 -0.020499818
     0.104697008 11.929771192  0.221523185    -0.000084474  0.084419067 -0.032011611
     3.433828135  6.110833554 16.106056141    -0.000472741 -0.001158803  0.062628899

 POSITION                                       TOTAL-FORCE (eV/Angst)
 -----------------------------------------------------------------------------------
     10.77544     13.78917     11.36505         0.001238      0.000107     -0.001816
      5.82024     12.80470     12.79931        -0.000441      0.001267     -0.000761
      1.56552      5.72138      0.50866         0.002493     -0.000158      0.000209
      6.94144      4.76401      2.00875        -0.000338      0.000481     -0.000204
      6.11732      3.78445      5.81040        -0.001659     -0.000256     -0.000803
     11.49287      2.83535      7.32931        -0.000570      0.002837     -0.001715
     10.68314      6.02438     13.03737         0.001258      0.001348     -0.000336
     12.44507     14.72609     16.05974         0.000796      0.001095      0.001633
      9.36653     14.25676     13.25429        -0.000271     -0.000031     -0.000547
      5.38754     10.39772      0.84130        -0.001291     -0.000348      0.000169
      2.54903     14.88082     11.57897        -0.000245      0.000542      0.000749
     11.28175     11.40909     11.37774         0.000168      0.001390     -0.002772
     12.85991      8.33663     14.70426         0.000594      0.000518     -0.000107
      3.97768     11.82216     14.24752         0.001021     -0.000414      0.000542
      7.72465      7.82274     12.32473         0.000358      0.000364     -0.000059
      6.85090     10.16951      4.40140         0.000196      0.000421      0.000357
     10.56894     11.46143     15.81370         0.000052     -0.000201      0.001021
      6.88447      6.92302      3.13688         0.002025      0.001281     -0.000118
      6.02560     13.38666     10.49666         0.000817      0.000301     -0.000214
      4.43337     10.00500     10.79952         0.001780      0.001749      0.001078
      1.57593      9.87344      2.41331        -0.000499     -0.000016      0.000625
      3.25722      6.64934      5.21029         0.000346      0.001524      0.001294
     10.48189      6.21195      2.47804        -0.000645      0.001189      0.000571
      9.94032      8.45522      6.10468        -0.003483     -0.003331      0.007084
      3.66449      6.85668      0.79132         0.000071     -0.000220      0.001497
      2.07028      3.34021      0.51575         0.000062      0.000679      0.001395
      3.76195     12.17446      4.07116        -0.001460      0.000459      0.000774
      5.09416      3.76947      3.44944        -0.000295      0.000113     -0.000263
      8.95642     11.70412      1.76616         0.000606     -0.001643      0.001409
     11.39369      8.24020      9.71029         0.000509      0.000550      0.000034
      1.37368      3.38153      4.95043        -0.000000     -0.001432      0.000994
     11.44450      4.99841      8.45239         0.001139     -0.000697     -0.000073
      7.36979     11.07465     13.46877         0.001066      0.000040      0.000353
      8.97061      8.07538     16.11483         0.004022      0.000717      0.008300
      6.13737      7.94683      7.71353        -0.000841      0.001109     -0.000984
      7.80294      4.73950     10.51730         0.001075      0.001865      0.001797
      4.72491      4.24288      7.71349        -0.001654      0.000446     -0.000561
      4.16120      6.49338     11.38576        -0.000664      0.000857     -0.002941
      8.22342      4.90964      6.09626        -0.000562      0.000982     -0.000427
      6.73611     13.33609      6.03863        -0.000897      0.000863     -0.002417
      8.31324     10.26089      9.36936        -0.000248      0.000590     -0.000345
      9.75438     13.78622      9.00495         0.001158     -0.000118      0.000507
      3.17954      9.73898      7.00853        -0.000394     -0.000204      0.000521
      5.62203      6.27987     14.96561         0.001299      0.000518     -0.000466
      2.82192     12.99843      8.15134         0.000634      0.000503      0.000059
      5.76769     14.97115     13.91599         0.000626     -0.000970     -0.000036
      8.48499      3.02732      2.67133        -0.000564     -0.000866     -0.000000
     10.21102     11.98531      5.57148         0.001977     -0.000981      0.001067
      5.18701      8.87659     13.47507        -0.001006      0.000301     -0.001562
      8.07193     16.95873     13.67889        -0.002849     -0.004628     -0.001665
     10.96984     10.84179      8.22836        -0.001510     -0.000532     -0.000919
      3.42587      6.94212      8.14991        -0.000709     -0.001824     -0.002592
      6.41260     12.76704      2.90191        -0.001427      0.002474     -0.006930
      9.18182      8.91299      2.90196        -0.001775     -0.005145     -0.002605
      5.72433     11.24442      8.53576        -0.000680     -0.000540     -0.000327
      4.15715      8.62922      3.08780        -0.001131     -0.002164     -0.000193
     10.27382      9.31615     13.85811        -0.000457      0.000248     -0.001204
      8.71647      6.69223      8.37475         0.001099     -0.000850      0.000798
      1.07930      1.22832      2.99577         0.000136      0.000120     -0.000711
      3.03546     16.65833     13.86837        -0.000051     -0.002283      0.001837
 -----------------------------------------------------------------------------------
    total drift:                                0.004093     -0.014488     -0.003212
```

The levels, in eV, are:

```
on the mesh  k = 0.0000 0.5000 0.5000  highest filled 0.1831  lowest empty 3.6168
on the mesh  k = 0.5000 0.5000 0.0000  highest filled 0.1393  lowest empty 3.6073
```

The gap is 3.6073 − 0.1831 = 3.4242 eV.

Step 4:

```
point 1
DAV:  17    -0.119403933327E+04   -0.13359E-05   -0.84245E-06  4496   0.243E-02
   1 F= -.11940393E+04 E0= -.11940393E+04  d E =-.121757E-14
  in kB      -6.72675    -9.11691   -46.82960    -0.15104     1.12529     0.93750
  largest force 455.0 meV/Å
point 2
DAV:  17    -0.119450373868E+04   -0.13427E-05   -0.40423E-06  4176   0.192E-02
   1 F= -.11945037E+04 E0= -.11945037E+04  d E =-.446252E-44
  in kB       0.02541     0.86374   -26.31252     0.19970    -0.51223     0.40653
  largest force 409.2 meV/Å
point 3
DAV:  20    -0.119455827681E+04   -0.98832E-06   -0.28838E-06  4024   0.174E-02
   1 F= -.11945583E+04 E0= -.11945583E+04  d E =-.950005E-26
  in kB       0.77048     1.55563   -26.63168     0.33273    -0.70699    -0.29818
  largest force 406.6 meV/Å
point 4
DAV:  31    -0.119455827563E+04   -0.41070E-06   -0.61717E-06  4416   0.273E-02
   1 F= -.11945583E+04 E0= -.11945583E+04  d E =-.385227E-24
  in kB       0.86046     1.64867   -26.53651     0.33014    -0.70415    -0.29633
  largest force 409.7 meV/Å
point 5
DAV:  12    -0.119464155470E+04    0.17431E-05   -0.12767E-05  5592   0.278E-02
   1 F= -.11946416E+04 E0= -.11946416E+04  d E =-.549165E-44
  in kB      -0.47484     0.43102   -24.00957     0.09551    -0.35001     0.19432
  largest force 407.7 meV/Å
point 6
DAV:  13    -0.119474105104E+04    0.46894E-07   -0.22508E-05  6320   0.253E-02
   1 F= -.11947411E+04 E0= -.11947411E+04  d E =-.321293E-47
  in kB      -1.04122    -0.22609   -22.55751     0.09388    -0.17289     0.21278
  largest force 190.0 meV/Å
point 7
DAV:  14    -0.119486902452E+04   -0.51796E-06   -0.79652E-06  4944   0.181E-02
   1 F= -.11948690E+04 E0= -.11948690E+04  d E =-.299192E-46
  in kB      -1.38233    -0.77540   -20.91864     0.18078    -0.23960     0.04661
  largest force 235.0 meV/Å
point 8
DAV:  14    -0.119486902317E+04    0.14948E-05   -0.43322E-06  4192   0.265E-02
   1 F= -.11948690E+04 E0= -.11948690E+04  d E =-.325093-100
  in kB      -1.35081    -0.74574   -20.88612     0.17845    -0.23921     0.04978
  largest force 236.0 meV/Å
point 9
DAV:  14    -0.119503357172E+04   -0.11419E-05   -0.16100E-05  5600   0.234E-02
   1 F= -.11950336E+04 E0= -.11950336E+04  d E =-.531531E-86
  in kB      -0.76858    -0.10950   -18.36322     0.25852    -0.24425    -0.15931
  largest force 137.0 meV/Å
point 10
DAV:  14    -0.119520094035E+04   -0.33983E-06   -0.24599E-05  6936   0.270E-02
   1 F= -.11952009E+04 E0= -.11952009E+04  d E =-.782633E-84
  in kB      -0.44707     0.11525   -16.49912     0.41794    -0.30316    -0.23553
  largest force 207.2 meV/Å
point 11
DAV:  16    -0.119539550679E+04   -0.56199E-07   -0.28052E-06  4032   0.169E-02
   1 F= -.11953955E+04 E0= -.11953955E+04  d E =-.156957-106
  in kB       0.31969     0.23267   -14.72806     0.33369    -0.36117    -0.01161
  largest force 231.1 meV/Å
point 12
DAV:  23    -0.119539550164E+04    0.88177E-06   -0.55104E-06  3808   0.215E-02
   1 F= -.11953955E+04 E0= -.11953955E+04  d E =-.153455-131
  in kB       0.42189     0.33050   -14.62603     0.33435    -0.36196    -0.00847
  largest force 232.0 meV/Å
point 13
DAV:  15    -0.119554289033E+04   -0.95093E-06   -0.16433E-05  5704   0.264E-02
   1 F= -.11955429E+04 E0= -.11955429E+04  d E =-.125832E-12
  in kB       0.29689    -0.10190   -13.75702    -0.27750    -0.30876     0.33580
  largest force 165.7 meV/Å
point 14
DAV:  14    -0.119560218241E+04    0.17555E-06   -0.76237E-06  4984   0.217E-02
   1 F= -.11956022E+04 E0= -.11956022E+04  d E =-.181822-128
  in kB      -1.33113    -0.66805   -13.11808    -0.12924    -0.09904     0.01054
  largest force 176.9 meV/Å
point 15
DAV:  13    -0.119562199078E+04   -0.33182E-06   -0.20497E-05  6456   0.284E-02
   1 F= -.11956220E+04 E0= -.11956220E+04  d E =-.198158-137
  in kB      -1.04794    -0.49737   -11.27122    -0.12357     0.07277    -0.07916
  largest force 128.9 meV/Å
point 16
DAV:  20    -0.119562201548E+04    0.72661E-06   -0.15047E-05  5440   0.275E-02
   1 F= -.11956220E+04 E0= -.11956220E+04  d E =-.573492E-12
  in kB      -0.88976    -0.32954   -11.11676    -0.12204     0.08165    -0.08309
  largest force 129.1 meV/Å
point 17
DAV:  11    -0.119563038213E+04   -0.12039E-05   -0.19479E-05  6320   0.249E-02
   1 F= -.11956304E+04 E0= -.11956304E+04  d E =-.118888E-10
  in kB      -0.31994    -0.20776   -11.11975     0.03375    -0.05453     0.08333
  largest force 39.8 meV/Å
point 18
DAV:  11    -0.119563175571E+04   -0.67936E-07   -0.56002E-06  4632   0.214E-02
   1 F= -.11956318E+04 E0= -.11956318E+04  d E =-.164403-136
  in kB      -0.15388    -0.04769   -10.95746     0.00055    -0.07649     0.04315
  largest force 38.0 meV/Å
point 19
DAV:  10    -0.119563348989E+04   -0.13979E-05   -0.69444E-06  4288   0.273E-02
   1 F= -.11956335E+04 E0= -.11956335E+04  d E =-.477057-135
  in kB      -0.16628    -0.06800   -10.82263     0.00121    -0.00925    -0.00902
  largest force 14.5 meV/Å
```

The last point's cell, positions and forces are:

```
  volume of cell :     2017.25
      direct lattice vectors                 reciprocal lattice vectors
    10.174866640  0.066960061  0.148795020     0.098588485 -0.001297845 -0.020415900
     0.135887499 11.940470928 -0.102857740    -0.000134056  0.083505571 -0.028411821
     3.513473699  5.655993133 16.607029113    -0.000884160  0.000528831  0.060222416

 POSITION                                       TOTAL-FORCE (eV/Angst)
 -----------------------------------------------------------------------------------
     10.74814     13.57195     11.43190         0.000315     -0.000046     -0.002699
      5.86007     12.39166     13.14083         0.002744      0.000456     -0.005603
      1.58169      5.77040      0.29195         0.001361      0.007402     -0.002492
      6.86557      4.65813      2.12736        -0.002824     -0.001123      0.004053
      6.10798      3.71440      5.90940         0.003181     -0.006624      0.003791
     11.52005     14.52674      7.65943        -0.003639      0.000591     -0.003741
     10.19763      5.52603     13.94778         0.000278      0.001151      0.000480
     12.15160     14.21054     15.67164         0.001999     -0.001303     -0.005391
      9.06103     14.05974     13.05721        -0.001267     -0.000860     -0.000644
      5.86355     10.19705      1.06729        -0.002818      0.011967      0.007717
     12.68781     14.96349     11.70292         0.001159      0.002317      0.000628
     11.33688     11.24695     11.56715         0.000329     -0.000379      0.000244
     12.90891      7.83382     15.06552         0.000435      0.000274      0.002336
      4.06566     11.34232     14.56646         0.001321      0.000174      0.000365
      7.89084      7.62204     12.34884        -0.000694      0.000793     -0.000798
      7.36796     10.19189      4.37202         0.001533     -0.000863      0.004663
     10.53904     10.90642     16.43726         0.001109      0.000543      0.002685
      6.65762      6.90331      3.15582         0.001919     -0.000234      0.001626
      6.01597     12.98377     10.84022        -0.001122     -0.000468      0.001118
      4.61233      9.64076     11.37321         0.001289     -0.003029      0.003517
      1.16622      9.67444      2.72519        -0.010013     -0.002861     -0.003015
      3.00655      6.42237      4.53317         0.000688     -0.000592     -0.000641
     10.07070      6.33227      2.06786        -0.002188      0.002231      0.003460
     10.37297      8.12876      6.68985        -0.000857     -0.000795      0.000888
      3.52156      7.16449      0.55697         0.001267      0.001311      0.001167
      2.16029      3.44475      0.42963        -0.000220      0.001950     -0.000093
      3.88377     11.97739      3.80477        -0.003566      0.001106      0.009708
      5.08300      3.61297      3.57102         0.000382      0.001060      0.000817
      9.04387     11.84010      1.26275         0.004982     -0.003517     -0.001185
     11.88145      8.11505      9.99015        -0.000054      0.001703      0.002315
      1.37554      3.11770      5.31520        -0.002030     -0.000651      0.000022
     11.17500      4.82619      8.79306        -0.002068      0.001241      0.001969
      7.53419     10.78605     13.90228        -0.002000      0.000310     -0.000987
      5.61005      1.91389      0.38878         0.000216      0.001046     -0.002522
      5.69087      7.60687      8.33102         0.000685      0.001261      0.000172
      7.50813      4.34747     10.14616        -0.000252      0.000540     -0.000909
      4.42062      4.19749      7.53549         0.000814     -0.001073      0.000972
      4.70491      5.98031     12.16088        -0.001491      0.001541      0.001285
      8.04385      5.10999      6.17337         0.000821      0.000572     -0.000781
      6.82772     13.32666      5.93201         0.002346      0.002447      0.001435
      8.39755      9.91128      9.45341         0.001025     -0.001306     -0.000077
      9.72579     13.48592      9.09484         0.001170     -0.000407      0.000965
      3.38246      9.70384      6.73822        -0.000476      0.002559     -0.001806
      6.22447      5.97557     15.45808        -0.000997      0.001119      0.001576
      3.02145     12.86837      8.29554         0.000285     -0.001231     -0.008145
      5.64516     14.62797     14.17193        -0.001382     -0.000711      0.002278
      8.54504      3.06303      2.90850        -0.000172      0.000340     -0.002850
     10.28230     11.78904      5.90731        -0.000970     -0.002260      0.000191
      5.47714      8.49153     13.98686         0.000329     -0.000699     -0.001464
      7.40545      4.71426     13.00968         0.000651     -0.002109     -0.000671
     11.14093     10.63674      8.52203         0.000951     -0.000776     -0.001372
      2.89940      6.79303      7.39471        -0.000160     -0.001233     -0.002411
      6.63431     12.70996      2.89863        -0.003224     -0.008444     -0.008133
      8.56650      8.93077      1.92945         0.010291     -0.002482      0.002283
      5.66996     10.69787      8.97314        -0.001216      0.000759     -0.000861
      3.98074      8.70812      2.98596         0.001226     -0.003186     -0.001950
     10.17998      8.61380     14.58818        -0.002246     -0.001042     -0.000796
      8.49176      6.63625      8.61681         0.001827     -0.002564     -0.001406
      1.15476     12.77508      3.34792        -0.001292      0.003134      0.000545
     13.13262     16.49625     14.13871         0.000310      0.000972     -0.001825
 -----------------------------------------------------------------------------------
    total drift:                               -0.002550     -0.000895     -0.006297
```

The levels, in eV, are:

```
on the mesh  k = 0.5000 0.5000 0.5000  highest filled -0.0990  lowest empty 3.4184
on the mesh  k = 0.0000 0.0000 0.5000  highest filled -0.1229  lowest empty 3.3815
```

The gap is 3.3815 − (-0.0990) = 3.4805 eV.

The table follows the longest of each kind of bond that the unstrained crystal has, which are the contacts within 1.2 times an atom's nearest distance and under 1 Å longer than the sum of the covalent radii, or else under 1.1 times that sum, counting only a cation's distances to anions. Together, the steps are:

| strain (%) | stress (GPa) | energy (meV/atom) | volume (Å³/atom) | space group | gap on the mesh (eV) | longest Ce–Br (Å) | longest La–Br (Å) | longest Pb–Br (Å) | longest Zn–Br (Å) |
| --- | --- | --- | --- | --- | --- | --- | --- | --- | --- |
| 0.00 | -0.006 | 0.00 | 30.392 | P1 | 3.565 | 3.463 | 3.490 | 3.449 | 2.523 |
| 4.00 | 1.382 | 5.45 | 31.049 | P1 | 3.517 | 3.508 | 3.531 | 3.588 | 2.535 |
| 8.16 | 2.333 | 20.04 | 31.809 | P1 | 3.455 | 3.637 | 3.656 | 3.946 | 2.560 |
| 12.50 | 2.687 | 40.30 | 32.785 | P1 | 3.424 | 4.198 | 4.173 | 4.429 | 2.578 |
| 16.97 | 1.057 | 44.34 | 33.621 | P1 | 3.481 | 5.190 | 5.196 | 4.930 | 2.555 |

In the relaxed steps the other five stresses stay within 0.009 GPa of the unstrained cell's. The first step's rise in stress over its strain is 34.7 GPa, where the elastic tensor, calculated separately, gives 39.8 for a very small one. The work of a step is the mean of stress times volume at its two ends, times its logarithmic strain, summed over the components. Up to step 3 that comes to 39.4 meV per atom, against a rise in energy of 40.3.

The highest stress is 2.69 GPa, at step 3, so the peak lies at a strain between 8.2 and 17.0%. If the curve bends downwards, no step rises by more than the one before it, so the peak is at most 2 × 2.333 − 1.382 = 3.28 GPa. The strength is then 2.69 to 3.28 GPa. At step 4 the bond that has stretched most in proportion, which need not be the longest, is La–Br, from 3.01 Å at rest to 5.17. By the last relaxed step a new bond has formed, La–Br, from 4.47 Å at rest to 3.10, so the structure is rearranging and not only stretching. A contact that was no bond at rest counts as a new one once it comes from beyond 1.25 to within 1.15 times its atom's nearest distance at rest, or from beyond 1.5 to within 1.2, if it is then under 1 Å longer than the sum of the covalent radii.

### The shear on (0 0 −1) along [1 0 0]

In Cartesian axes the plane's normal is (0.00, 0.00, -1.00), and the side that it faces slides along (1.00, 0.00, 0.00). Each step adds a strain of 5.3% to the last cell.

Step 1:

```
point 1
DAV:  21    -0.119817392314E+04    0.29533E-05   -0.36104E-06  4144   0.119E-02
   1 F= -.11981739E+04 E0= -.11981739E+04  d E =-.103869E-77
  in kB      -0.38461    -0.29718    -0.38359    -0.05665     0.02257     3.86848
  largest force 34.9 meV/Å
point 2
DAV:  21    -0.119817392314E+04    0.29528E-05   -0.36107E-06  4144   0.119E-02
   1 F= -.11981739E+04 E0= -.11981739E+04  d E =-.103870E-77
  in kB      -0.38460    -0.29717    -0.38358    -0.05665     0.02257     3.86848
  largest force 34.9 meV/Å
point 3
DAV:  10    -0.119817581139E+04   -0.19407E-05   -0.19899E-05  6032   0.341E-02
   1 F= -.11981758E+04 E0= -.11981758E+04  d E =-.118046E-72
  in kB      -0.13792    -0.13527    -0.13910     0.05134     0.03139     3.96649
  largest force 15.0 meV/Å
point 4
DAV:  37    -0.119817581232E+04    0.17092E-06   -0.87132E-06  4664   0.230E-02
   1 F= -.11981758E+04 E0= -.11981758E+04  d E =-.192894E-78
  in kB      -0.09486    -0.08224    -0.10479     0.05251     0.02868     3.96616
  largest force 14.4 meV/Å
point 5
DAV:   9    -0.119817601700E+04   -0.19256E-05   -0.44556E-06  4168   0.217E-02
   1 F= -.11981760E+04 E0= -.11981760E+04  d E =-.195310E-72
  in kB      -0.30105    -0.20856    -0.25973     0.00300     0.01560     3.91933
  largest force 17.1 meV/Å
point 6
DAV:   7    -0.119817609626E+04    0.97993E-06   -0.12920E-05  5584   0.308E-02
   1 F= -.11981761E+04 E0= -.11981761E+04  d E =-.221690E-68
  in kB      -0.25102    -0.16794    -0.20320     0.00918     0.02573     3.94754
  largest force 8.9 meV/Å
```

The last point's cell, positions and forces are:

```
  volume of cell :     1816.48
      direct lattice vectors                 reciprocal lattice vectors
    10.557134550  0.046360921 -0.001413412     0.094724238 -0.000884271 -0.017309909
     0.114004097 12.156255125  0.002860934    -0.000365906  0.082273706 -0.034410840
     2.642220587  5.932411503 14.155849749     0.000009532 -0.000016716  0.070647400

 POSITION                                       TOTAL-FORCE (eV/Angst)
 -----------------------------------------------------------------------------------
     10.40658     13.96553      9.98166        -0.000998     -0.000463      0.000192
      5.40793     12.88094     11.21912         0.000277     -0.001019      0.001474
      1.56768      5.93371      0.54631        -0.001326     -0.000877      0.000955
      7.12880      4.89636      1.78819         0.008881      0.000425     -0.000730
      5.94068      3.86847      5.26222         0.000492      0.001797     -0.003642
     11.48673      2.82772      6.49846        -0.001145     -0.000754      0.000187
     10.19495      5.75960     11.24331        -0.000659      0.000052      0.000544
     11.72589     14.52856     13.73621        -0.000445     -0.000273     -0.000102
      8.70135     14.33367     11.57093        -0.001312     -0.000320      0.000698
      5.54106     10.48158      0.59627        -0.001076      0.000123     -0.000416
      2.01155     14.93021     10.06732        -0.000061      0.000485     -0.000046
     11.05810     11.57862     10.07307        -0.000271     -0.000645     -0.000581
     12.42529      8.37115     12.73655        -0.000272     -0.000748     -0.000273
      3.40822     11.82395     12.32815        -0.001266     -0.001053     -0.000018
      7.10594      7.68904     10.44829        -0.000858      0.000011      0.000446
      6.82570     10.42111      3.93918        -0.000757      0.000102      0.000044
      9.94685     11.30212     13.61987         0.002167      0.000205     -0.001089
      6.91389      7.15052      2.69996         0.001767      0.001360      0.000333
      5.59312     13.35893      8.89636         0.000005     -0.000091     -0.000767
      3.90691      9.82692      9.09812        -0.000202      0.000173      0.000984
      1.47158      9.88009      1.80089        -0.002420     -0.000614      0.000716
      2.90228      6.49106      4.29502        -0.001542      0.000200     -0.000776
     10.42196      6.34832      2.13745        -0.002474     -0.000510      0.000932
      9.91603      8.40434      5.31283        -0.000447      0.000587     -0.001504
      3.73249      6.94194      0.62587        -0.001098      0.000960     -0.000209
      2.21746      3.54553      0.63503        -0.000678     -0.000244      0.000400
      3.70414     12.48584      3.30639         0.000886     -0.000428      0.000145
      5.13078      3.82410      2.88921         0.000167     -0.000478     -0.000687
      8.93772     11.85059      1.01877        -0.000976      0.000265      0.000092
     11.18583      8.35431      8.66503         0.000065      0.000019      0.000050
      1.10757      3.25930      4.17832         0.000260     -0.000109     -0.000842
     11.27432      5.08094      7.41649        -0.000195     -0.000064      0.000152
      6.81994     10.96071     11.67510         0.000138     -0.000324      0.001030
      8.25551      7.76850     13.81462         0.000570     -0.000304      0.001078
      5.83623      7.82046      6.52096        -0.001301     -0.000750      0.000053
      7.25954      4.43631      9.01156        -0.000579      0.000026      0.000104
      4.23265      4.23339      6.84969        -0.000658      0.000397      0.000015
      3.71060      6.30780     10.03031        -0.000554      0.000122     -0.000699
      8.09899      4.88484      5.34131         0.000934      0.001133     -0.001265
      6.70561     13.63865      5.34626        -0.000461     -0.000060     -0.000662
      8.06714     10.42636      8.01685        -0.001013     -0.000194      0.000198
      9.60257     13.92436      7.60926        -0.001140     -0.000521     -0.000677
      2.74849      9.74463      5.73242        -0.001541      0.000206      0.000254
      4.98396      6.25202     13.38136         0.000433      0.000425     -0.000392
      2.45837     13.01878      6.96020         0.000120     -0.001507      0.001077
      5.19004     15.13508     12.13404        -0.000487     -0.000041      0.000166
      8.53734      2.96900      2.23398         0.003298      0.000185      0.000888
     10.10831     11.91742      4.37727        -0.000032      0.000559      0.000303
      4.62704      8.82262     11.79280        -0.001333      0.000843      0.000061
      7.52187     17.15890     11.92205         0.001013      0.000110     -0.000374
     10.82759     10.92280      7.07617         0.000546      0.000423     -0.000273
      3.05032      7.05607      7.20276         0.000075      0.001382      0.000323
      6.46291     12.99400      2.35359        -0.002367      0.001893      0.001973
      9.24195      9.17627      2.49295         0.000311      0.000319      0.000236
      5.48809     11.21027      6.96628         0.003945     -0.003649      0.000133
      3.99941      8.73757      2.87098         0.004432     -0.001565      0.001305
      9.84594      9.15484     11.68884        -0.003912      0.005283     -0.001964
      8.36595      6.67851      7.58909         0.003960     -0.001581      0.000956
      1.01800      1.11134      2.24330         0.000293     -0.001620     -0.001145
     12.83527     16.76483     12.31489         0.000816      0.000738      0.000635
 -----------------------------------------------------------------------------------
    total drift:                                0.032894      0.000713      0.000780
```

The levels, in eV, are:

```
on the mesh  k = 0.0000 0.5000 0.5000  highest filled 0.7577  lowest empty 4.2596
on the mesh  k = 0.5000 0.0000 0.0000  highest filled 0.6651  lowest empty 4.2317
```

The gap is 4.2317 − 0.7577 = 3.4740 eV.

Step 2:

```
point 1
DAV:  21    -0.119780588091E+04    0.19686E-06   -0.64528E-06  4448   0.441E-02
   1 F= -.11978059E+04 E0= -.11978059E+04  d E =-.511653E-66
  in kB      -0.28789     0.07489     0.07007    -0.11292    -0.06263     7.98544
  largest force 39.9 meV/Å
point 2
DAV:  11    -0.119780807219E+04   -0.12368E-05   -0.41716E-06  4048   0.208E-02
   1 F= -.11978081E+04 E0= -.11978081E+04  d E =-.326094E-57
  in kB      -0.46075    -0.42147    -0.46156     0.06407     0.03151     8.25514
  largest force 19.3 meV/Å
point 3
DAV:   8    -0.119780828677E+04    0.14704E-05   -0.12667E-05  5016   0.292E-02
   1 F= -.11978083E+04 E0= -.11978083E+04  d E =-.441860E-53
  in kB      -0.41750    -0.32600    -0.36992     0.02581     0.01743     8.19786
  largest force 11.5 meV/Å
point 4
DAV:   7    -0.119780827968E+04    0.12644E-05   -0.96234E-06  4472   0.297E-02
   1 F= -.11978083E+04 E0= -.11978083E+04  d E =-.161373E-49
  in kB       0.14396     0.30491     0.23812     0.02718     0.00647     8.18857
  largest force 8.3 meV/Å
point 5
DAV:   7    -0.119780826866E+04   -0.20408E-05   -0.67095E-06  4336   0.275E-02
   1 F= -.11978083E+04 E0= -.11978083E+04  d E =-.567387E-46
  in kB      -0.69440    -0.60655    -0.63538    -0.02945    -0.01099     8.22558
  largest force 6.6 meV/Å
point 6
DAV:   6    -0.119780834589E+04   -0.79451E-06   -0.20540E-05  6008   0.416E-02
   1 F= -.11978083E+04 E0= -.11978083E+04  d E =-.145108E-43
  in kB      -0.06278    -0.00086    -0.03742     0.01301     0.03133     8.20844
  largest force 10.3 meV/Å
point 7
DAV:   7    -0.119780829014E+04   -0.10071E-05   -0.31621E-06  4032   0.237E-02
   1 F= -.11978083E+04 E0= -.11978083E+04  d E =-.493582E-40
  in kB      -0.68143    -0.68513    -0.67385    -0.02113     0.00052     8.23788
  largest force 10.1 meV/Å
point 8
DAV:   6    -0.119780838766E+04    0.31016E-06   -0.13976E-05  5128   0.203E-02
   1 F= -.11978084E+04 E0= -.11978084E+04  d E =-.209880E-38
  in kB      -0.25941    -0.19578    -0.23055     0.00910     0.00320     8.22542
  largest force 6.1 meV/Å
```

The last point's cell, positions and forces are:

```
  volume of cell :     1810.73
      direct lattice vectors                 reciprocal lattice vectors
    10.603648889  0.103660965 -0.001405938     0.094318971 -0.001374902 -0.012287469
     0.179907108 12.098375661  0.027228449    -0.000813522  0.082745903 -0.034693798
     1.927406206  5.943308992 14.129801479     0.000010953 -0.000159590  0.070838036

 POSITION                                       TOTAL-FORCE (eV/Angst)
 -----------------------------------------------------------------------------------
      9.96212     13.98153      9.99398        -0.001300     -0.000566     -0.000779
      4.89313     12.86124     11.21940        -0.000980      0.001116      0.001571
      1.55047      5.92532      0.57231         0.000428     -0.001705     -0.000070
      7.09374      4.90696      1.79887         0.005994      0.000327      0.000336
      5.67568      3.89833      5.26720        -0.000134     -0.000355     -0.001057
     11.20498      2.88197      6.50121        -0.001372      0.001863     -0.000411
      9.62622      5.82031     11.20826         0.000372      0.000413      0.000021
     11.12573     14.56485     13.68588         0.000377      0.000269     -0.000008
      8.19546     14.32164     11.52574         0.001007     -0.000434     -0.001146
      5.58496     10.43084      0.62484         0.000178     -0.000114      0.000501
     12.11785     15.00727     10.10977        -0.000700     -0.000187     -0.000166
     10.61211     11.59318     10.10477        -0.000639      0.000244     -0.000493
     11.87642      8.39692     12.71068         0.000176     -0.000320     -0.000659
      2.84492     11.82621     12.27312         0.001214      0.000195     -0.000274
      6.54855      7.72114     10.40400        -0.000136      0.000341      0.000357
      6.77076     10.40767      3.97750        -0.000105      0.000011     -0.000373
      9.39128     11.30248     13.61726        -0.000194     -0.000533      0.001272
      6.86836      7.17411      2.66103         0.000018     -0.000837     -0.000577
      5.27944     13.32029      8.91169         0.000020     -0.000697      0.000663
      3.51845      9.82757      9.06297        -0.000017     -0.000044     -0.000025
      1.39491      9.85568      1.80050         0.000734      0.000784      0.000236
      2.72660      6.50305      4.25316        -0.000241      0.000535      0.000614
     10.38843      6.36575      2.10486         0.000484     -0.000670     -0.000961
      9.72387      8.39333      5.32681        -0.000349     -0.000345      0.000117
      3.70849      6.94839      0.67826        -0.001782     -0.000357      0.000471
      2.19756      3.53518      0.67750        -0.000679      0.000374     -0.000190
      3.64288     12.43316      3.31001        -0.000713     -0.001357      0.000300
      5.04180      3.85894      2.83801         0.000048     -0.000269      0.000690
      8.91374     11.85335      1.00929        -0.000159      0.000624      0.000219
     10.88475      8.38357      8.68810        -0.000260      0.000090     -0.000696
      0.97332      3.23584      4.19210         0.000069     -0.000761      0.001129
     10.98220      5.14710      7.36839         0.000608     -0.000604     -0.000838
      6.27024     10.93918     11.76019        -0.000375      0.000545     -0.000076
      7.61969      7.81090     13.76011        -0.000058     -0.000063     -0.000141
      5.51463      7.83921      6.50259        -0.000177      0.000380     -0.000849
      6.83694      4.48983      8.95183         0.000483      0.000645      0.000918
      3.90553      4.23560      6.79560         0.000510     -0.000316     -0.000428
      3.22557      6.28196     10.02522        -0.000346     -0.000363      0.000359
      7.82742      4.93181      5.37637        -0.001087     -0.000225     -0.000271
      6.50539     13.61052      5.39416        -0.000509     -0.000032     -0.000058
      7.76247     10.41252      8.00560         0.000146     -0.000493     -0.000125
      9.33153     13.94251      7.56781         0.001022      0.000323     -0.000052
      2.43762      9.73446      5.70641        -0.000468      0.000408     -0.000172
      4.38828      6.26629     13.38672         0.000099     -0.000418      0.000353
      2.15569     12.95180      7.06480        -0.000127      0.000088     -0.000043
      4.67012     15.12701     12.08952         0.000525     -0.000942     -0.000587
      8.46141      2.97370      2.33036        -0.000902      0.000949     -0.000411
     10.01368     11.93152      4.35847        -0.000120      0.000032     -0.000727
      4.06280      8.81475     11.80002        -0.000107     -0.000364     -0.000680
      6.81722      5.04527     11.87272         0.001943      0.000244      0.003951
     10.55435     10.92898      7.09985        -0.003665      0.001581     -0.004626
      2.70781      7.05656      7.17390         0.002725      0.001225      0.004106
      6.43161     12.95864      2.39245        -0.000633     -0.000244     -0.000784
      9.19275      9.19125      2.48286         0.000832      0.000054      0.001091
      5.17210     11.20356      6.95344        -0.000935      0.000145     -0.000093
      3.91164      8.75076      2.91993        -0.000270     -0.000087     -0.000923
      9.28740      9.18665     11.65782        -0.001143      0.000116      0.000608
      8.03145      6.73210      7.62066         0.000270      0.000974      0.000023
      0.87825      1.12630      2.22342         0.000293     -0.001757      0.000690
     12.32084     16.80245     12.35521         0.000105      0.000564     -0.000828
 -----------------------------------------------------------------------------------
    total drift:                                0.010922      0.020344      0.003361
```

The levels, in eV, are:

```
on the mesh  k = 0.0000 0.5000 0.5000  highest filled 0.8697  lowest empty 4.2710
on the mesh  k = 0.5000 0.0000 0.0000  highest filled 0.7618  lowest empty 4.2205
```

The gap is 4.2205 − 0.8697 = 3.3508 eV.

Step 3:

```
point 1
DAV:  22    -0.119717499935E+04   -0.12231E-05   -0.35392E-06  4000   0.219E-02
   1 F= -.11971750E+04 E0= -.11971750E+04  d E =-.197304E-28
  in kB      -0.39150    -0.18706    -0.20207    -0.10486    -0.10632    12.39479
  largest force 35.6 meV/Å
point 2
DAV:  11    -0.119717696099E+04    0.20723E-05   -0.42198E-06  4248   0.216E-02
   1 F= -.11971770E+04 E0= -.11971770E+04  d E =-.624334E-24
  in kB      -0.17578    -0.13913    -0.16753     0.07629     0.03053    12.66625
  largest force 15.8 meV/Å
point 3
DAV:   7    -0.119717725079E+04    0.72677E-06   -0.28515E-05  6792   0.342E-02
   1 F= -.11971773E+04 E0= -.11971773E+04  d E =-.164920E-20
  in kB      -0.27892    -0.21965    -0.27415     0.01518     0.00052    12.64969
  largest force 7.4 meV/Å
```

The last point's cell, positions and forces are:

```
  volume of cell :     1807.55
      direct lattice vectors                 reciprocal lattice vectors
    10.656676660  0.163267192 -0.001201885     0.093866037 -0.001890997 -0.007261758
     0.247297209 12.036999889  0.062089169    -0.001279919  0.083284183 -0.035033171
     1.212931628  5.960784665 14.126229986     0.000013612 -0.000366221  0.070943660

 POSITION                                       TOTAL-FORCE (eV/Angst)
 -----------------------------------------------------------------------------------
      9.51365     13.99788     10.02489         0.001575     -0.000619      0.000912
      4.38182     12.84430     11.24121        -0.001067      0.002001      0.001733
      1.52801      5.91256      0.58844         0.003215      0.000979      0.006585
      7.04902      4.90875      1.81135         0.001382      0.000163      0.000737
      5.41305      3.92921      5.28044         0.000700     -0.001552      0.001943
     10.91534      2.93899      6.49437        -0.000525     -0.002192     -0.003190
      9.06183      5.90012     11.20770         0.002210      0.001004     -0.001773
     10.54377     14.61169     13.67506        -0.002928     -0.000075     -0.001286
      7.70317     14.31578     11.51500         0.000868     -0.001106     -0.002093
      5.66324     10.37480      0.65282         0.000747     -0.001437      0.000264
     11.65307     15.05494     10.18034         0.000427     -0.000210     -0.000282
     10.15200     11.60783     10.14774        -0.000463      0.000405      0.001125
     11.33577      8.42160     12.68131        -0.000956     -0.000818     -0.001102
      2.28721     11.82931     12.23919         0.000248      0.000950     -0.001467
      6.01347      7.76838     10.38584         0.000285     -0.000092     -0.001957
      6.72010     10.38750      4.02097        -0.000484      0.000032      0.000694
      8.84718     11.29904     13.65717         0.004964      0.000231     -0.000919
      6.83087      7.18670      2.62742         0.000840      0.001725      0.000423
      4.97257     13.27504      8.96156         0.005183     -0.000603     -0.000207
      3.12301      9.83751      9.05868        -0.001146      0.000465     -0.001795
      1.31971      9.83994      1.82515         0.000763      0.000545     -0.001932
      2.56422      6.52088      4.23308        -0.001878     -0.000607     -0.001400
     10.37532      6.38798      2.08168        -0.000104     -0.001995     -0.000989
      9.56849      8.38237      5.34315        -0.000233     -0.001325      0.001535
      3.67057      6.96361      0.73810        -0.000332     -0.000510      0.000279
      2.16009      3.51944      0.70951        -0.000476      0.000885      0.002122
      3.58877     12.36447      3.30469        -0.000130     -0.001566      0.001645
      4.95436      3.88775      2.80103         0.000889      0.000483     -0.000192
      8.91533     11.86435      1.01743         0.000563     -0.001327     -0.000875
     10.58676      8.41286      8.71972        -0.000530     -0.001802      0.001750
      0.84503      3.20468      4.21552         0.003086      0.000536      0.000884
     10.70065      5.20930      7.32465        -0.000085      0.000728     -0.000032
      5.71911     10.93033     11.88578        -0.000762      0.000423      0.001115
      6.97926      7.86535     13.74285        -0.001344      0.000083     -0.001812
      5.19575      7.87156      6.51282         0.001852      0.001538     -0.001079
      6.43342      4.55504      8.91918        -0.001630     -0.001107     -0.001548
      3.59387      4.24475      6.76067        -0.000401     -0.001438     -0.000653
      2.77177      6.25824     10.02700        -0.000433     -0.001396      0.000627
      7.54668      4.99466      5.42453         0.000691     -0.000765      0.000387
      6.29149     13.57654      5.44980         0.001265      0.000248      0.002024
      7.46548     10.39169      7.98617        -0.001262      0.000081     -0.001047
      9.06845     13.95819      7.54888        -0.000134      0.000914     -0.000671
      2.14765      9.73480      5.70166         0.000238     -0.000248     -0.000787
      3.79065      6.28184     13.40511        -0.001674     -0.000763     -0.000019
      1.84503     12.89866      7.20205        -0.000404      0.001226      0.001385
      4.15721     15.11562     12.06945        -0.000953     -0.000011     -0.000946
      8.38079      2.98782      2.45136         0.000926      0.000923      0.000995
      9.91937     11.95377      4.36650        -0.001852      0.000578     -0.000475
      3.50377      8.81103     11.82411        -0.000647     -0.002589      0.000001
      6.22861      5.09324     11.84511        -0.001432     -0.000006     -0.000885
     10.29257     10.93900      7.13676        -0.000381     -0.001396      0.000071
      2.36481      7.05692      7.15814        -0.001929     -0.000100     -0.000014
      6.41095     12.91969      2.44209        -0.002098     -0.000435     -0.002053
      9.14787      9.20228      2.48177        -0.000511      0.001742      0.000889
      4.84766     11.20326      6.96677        -0.002179      0.002815     -0.001886
      3.82376      8.76202      2.98065        -0.000590     -0.001354     -0.000528
      8.72139      9.23170     11.65916        -0.001002      0.004192      0.004613
      7.69819      6.79377      7.66933        -0.001129      0.001011      0.000796
      0.73271      1.13810      2.21162         0.001719     -0.000788      0.001135
     11.80836     16.84563     12.42646        -0.000553      0.003328     -0.000775
 -----------------------------------------------------------------------------------
    total drift:                               -0.001731      0.020788     -0.000130
```

The levels, in eV, are:

```
on the mesh  k = 0.0000 0.5000 0.5000  highest filled 0.9762  lowest empty 4.2641
on the mesh  k = 0.5000 0.0000 0.0000  highest filled 0.8663  lowest empty 4.1965
```

The gap is 4.1965 − 0.9762 = 3.2203 eV.

Step 4:

```
point 1
DAV:  14    -0.119628616605E+04    0.52545E-06   -0.80186E-06  4664   0.283E-02
   1 F= -.11962862E+04 E0= -.11962862E+04  d E =-.742437E-46
  in kB      -0.16775    -0.12422    -0.07645    -0.06580    -0.11792    16.47478
  largest force 25.1 meV/Å
point 2
DAV:  11    -0.119628852129E+04   -0.92753E-06   -0.52248E-06  4272   0.176E-02
   1 F= -.11962885E+04 E0= -.11962885E+04  d E =-.760352E-38
  in kB      -0.28661    -0.23335    -0.24539     0.08678     0.02397    16.72376
  largest force 13.7 meV/Å
point 3
DAV:  10    -0.119628891230E+04   -0.91321E-07   -0.59086E-06  4464   0.227E-02
   1 F= -.11962889E+04 E0= -.11962889E+04  d E =-.322033E-32
  in kB      -0.19649    -0.13606    -0.18189     0.03682     0.00980    16.70955
  largest force 8.0 meV/Å
```

The last point's cell, positions and forces are:

```
  volume of cell :     1808.71
      direct lattice vectors                 reciprocal lattice vectors
    10.699544473  0.234219321 -0.000568634     0.093516863 -0.002515226 -0.002241690
     0.325299999 11.990724893  0.116719969    -0.001836157  0.083792747 -0.035456495
     0.501046886  6.004738408 14.164782329     0.000018884 -0.000690566  0.070889703

 POSITION                                       TOTAL-FORCE (eV/Angst)
 -----------------------------------------------------------------------------------
      9.05408     14.04698     10.08867        -0.000451     -0.000628      0.004297
      3.87726     12.85556     11.30581        -0.005481      0.001392     -0.002330
      1.49698      5.90003      0.61483         0.002878     -0.000407      0.003305
      7.01098      4.93593      1.82810        -0.007714     -0.001692     -0.001143
      5.12595      3.97257      5.28746         0.004996      0.000521     -0.000317
     10.62670      3.01279      6.49954        -0.005585     -0.000760     -0.002835
      8.48371      6.01903     11.27581         0.000641      0.001108     -0.001099
      9.97348     14.70954     13.73451        -0.002528      0.000393     -0.000921
      7.22386     14.35489     11.56591        -0.000365     -0.000030     -0.000662
      5.79088     10.34242      0.67831         0.000304     -0.000486     -0.000200
     11.16567     15.15469     10.29526         0.000632      0.001513     -0.000384
      9.67062     11.65357     10.22357         0.000042     -0.000203     -0.000247
     10.79989      8.47615     12.65357        -0.001330     -0.000805     -0.000678
      1.73820     11.85923     12.25904         0.001404     -0.000000     -0.000770
      5.50494      7.86355     10.40878        -0.000740     -0.000257     -0.000577
      6.66403     10.38227      4.07712         0.001819      0.000700     -0.000713
      8.30701     11.32583     13.75787         0.002381     -0.001310      0.002220
      6.79378      7.21308      2.61046        -0.000796      0.000391     -0.000461
      4.68488     13.24656      9.07342         0.001723     -0.001685      0.002313
      2.70180      9.88838      9.11247        -0.000919      0.002010     -0.000472
      1.24492      9.85150      1.90045         0.002367      0.001378     -0.001977
      2.42432      6.56002      4.24109        -0.001163      0.000789     -0.000026
     10.36213      6.43385      2.08951        -0.001207      0.000682     -0.000183
      9.46638      8.40054      5.36686         0.000308     -0.000294      0.001825
      3.61121      7.00357      0.80732        -0.000156      0.000960     -0.001001
      2.09926      3.50235      0.73991        -0.000327      0.000112     -0.000535
      3.54933     12.31543      3.27913        -0.002123     -0.000997      0.001854
      4.87007      3.93113      2.76599         0.000018      0.000222     -0.000141
      8.94135     11.91859      1.05618         0.000860     -0.001445     -0.000796
     10.27853      8.45893      8.77215         0.001209     -0.000155     -0.000233
      0.72629      3.17269      4.26864         0.001782     -0.000848      0.002170
     10.41187      5.28168      7.30273        -0.000188      0.001471      0.000307
      5.16694     10.96522     12.07750        -0.000804      0.000366     -0.001034
      6.30993      7.96280     13.78599        -0.001445      0.002276     -0.001510
      4.87082      7.93625      6.58930         0.000288      0.001032     -0.000008
      6.03703      4.64402      8.92478        -0.001832      0.000474      0.000178
      3.28795      4.27403      6.75662        -0.000027     -0.000100     -0.000883
      2.37434      6.26020     10.03799         0.001482      0.000278      0.000130
      7.23286      5.08789      5.48743         0.000736      0.001989      0.000503
      6.05651     13.56871      5.52572         0.000186     -0.000741      0.000893
      7.18693     10.39139      7.95912        -0.001460     -0.000392     -0.000236
      8.81446     14.00271      7.56703         0.000835     -0.000594      0.001888
      1.89443      9.77462      5.73187         0.000216     -0.000388      0.000712
      3.18238      6.31310     13.44752         0.000254      0.000023     -0.001233
      1.54678     12.88400      7.39541         0.000603     -0.000018     -0.000327
      3.64945     15.12814     12.09634         0.000211      0.002167     -0.000145
      8.28968      3.03228      2.59635        -0.001568     -0.000597     -0.001482
      9.80150     12.01623      4.42641        -0.000357      0.001276      0.000023
      2.95916      8.83992     11.89169         0.002845     -0.000166     -0.000318
      5.62054      5.16672     11.83892        -0.003215      0.001058     -0.002380
     10.04902     10.98499      7.21342         0.002856     -0.002326      0.001214
      2.00973      7.07281      7.15397         0.000090     -0.000534     -0.000926
      6.40391     12.91149      2.51807         0.002254     -0.001329      0.001827
      9.09275      9.23827      2.49455        -0.003118      0.001666     -0.001387
      4.51696     11.22819      7.03919         0.002571      0.002938     -0.001608
      3.74329      8.78862      3.05600         0.003655      0.001163     -0.001295
      8.13808      9.31206     11.71824        -0.000572     -0.005077     -0.000728
      7.36312      6.86617      7.74447         0.003941     -0.001130      0.000268
      0.56350      1.16202      2.22380        -0.000663     -0.005144      0.002961
     11.29846     16.92615     12.55011        -0.000250      0.000190      0.005315
 -----------------------------------------------------------------------------------
    total drift:                                0.025899     -0.023467      0.000746
```

The levels, in eV, are:

```
on the mesh  k = 0.0000 0.5000 0.5000  highest filled 1.0557  lowest empty 4.2249
on the mesh  k = 0.5000 0.0000 0.0000  highest filled 0.9561  lowest empty 4.1492
```

The gap is 4.1492 − 1.0557 = 3.0935 eV.

Step 5:

```
point 1
DAV:  17    -0.119500402268E+04   -0.58085E-06   -0.31803E-06  4048   0.221E-02
   1 F= -.11950040E+04 E0= -.11950040E+04  d E =-.128744-114
  in kB      -0.58407    -1.81605    -0.21873     1.37433    -0.29596    25.85436
  largest force 328.9 meV/Å
point 2
DAV:  14    -0.119518360193E+04   -0.13465E-05   -0.12360E-05  5216   0.411E-02
   1 F= -.11951836E+04 E0= -.11951836E+04  d E =-.276670E-11
  in kB       0.39936     0.11609     0.08807     0.07718     0.25015    20.04454
  largest force 99.3 meV/Å
point 3
DAV:  12    -0.119519764320E+04   -0.18674E-05   -0.15896E-05  5344   0.258E-02
   1 F= -.11951976E+04 E0= -.11951976E+04  d E =-.634421E-12
  in kB      -0.65640    -0.23769    -0.24536     0.10947     0.19464    19.38832
  largest force 87.4 meV/Å
point 4
DAV:  13    -0.119520234873E+04   -0.63742E-06   -0.34238E-06  4032   0.186E-02
   1 F= -.11952023E+04 E0= -.11952023E+04  d E =-.449178E-12
  in kB      -0.72213    -0.29919    -0.33501     0.07341     0.20253    19.10883
  largest force 41.7 meV/Å
point 5
DAV:  10    -0.119520413971E+04   -0.12534E-05   -0.86511E-06  4752   0.340E-02
   1 F= -.11952041E+04 E0= -.11952041E+04  d E =-.257068E-12
  in kB      -0.39841    -0.27978    -0.37543     0.15498     0.11979    18.97889
  largest force 23.4 meV/Å
point 6
DAV:  19    -0.119520414350E+04    0.68932E-06   -0.55439E-06  4288   0.137E-02
   1 F= -.11952041E+04 E0= -.11952041E+04  d E =-.650681E-24
  in kB      -0.38311    -0.25187    -0.34684     0.14914     0.12804    18.97460
  largest force 22.9 meV/Å
point 7
DAV:  11    -0.119520538682E+04   -0.25973E-06   -0.24197E-06  4032   0.160E-02
   1 F= -.11952054E+04 E0= -.11952054E+04  d E =-.167315E-17
  in kB      -0.27447    -0.14559    -0.18199     0.05212     0.04896    18.86833
  largest force 11.5 meV/Å
point 8
DAV:  10    -0.119520581395E+04   -0.12038E-05   -0.42143E-06  4056   0.201E-02
   1 F= -.11952058E+04 E0= -.11952058E+04  d E =-.190174E-15
  in kB      -0.20714    -0.12793    -0.15247     0.02810    -0.00476    18.80028
  largest force 11.7 meV/Å
point 9
DAV:   7    -0.119520591996E+04   -0.16594E-05   -0.56701E-06  4384   0.248E-02
   1 F= -.11952059E+04 E0= -.11952059E+04  d E =-.334025E-14
  in kB      -0.19689    -0.12264    -0.15513     0.04818     0.01217    18.80706
  largest force 6.8 meV/Å
```

The last point's cell, positions and forces are:

```
  volume of cell :     1816.60
      direct lattice vectors                 reciprocal lattice vectors
    10.677783767  0.355400304  0.002270526     0.093771637 -0.003600293  0.002766001
     0.453212964 11.996076608  0.249772051    -0.002795505  0.084220773 -0.036240587
    -0.186161886  6.159389460 14.328381642     0.000033872 -0.001467564  0.070422859

 POSITION                                       TOTAL-FORCE (eV/Angst)
 -----------------------------------------------------------------------------------
      8.58748     14.24046     10.30383         0.000290      0.000907     -0.002356
      3.37342     13.00009     11.48751        -0.001337      0.001271     -0.003158
      1.44033      5.91831      0.65654         0.003469      0.000663      0.000035
      6.90572      5.01434      1.86000        -0.001152      0.000033      0.001952
      4.79595      4.08194      5.34768        -0.006768     -0.000808      0.000581
     10.24672      3.18438      6.55444         0.000177      0.000631     -0.001535
      7.86234      6.28394     11.54139         0.000273      0.000944      0.001075
      9.50241     15.00022     13.97059         0.000588      0.001048      0.002370
      6.78159     14.54838     11.82580        -0.000113     -0.000398      0.000110
      6.05020     10.37512      0.72350         0.001442     -0.001764     -0.000831
     10.64120     15.45102     10.53863        -0.000156     -0.000541     -0.001716
      9.12984     11.83086     10.42592        -0.000112     -0.000444      0.000499
     10.28270      8.67368     12.64347         0.000525      0.000129     -0.000480
      1.21409     12.01035     12.42328        -0.000068      0.000881     -0.001570
      5.02767      8.10949     10.58354        -0.000185      0.000609      0.000737
      6.60093     10.43170      4.18554        -0.000194      0.000946     -0.000826
      7.80299     11.48534     14.05324         0.000200     -0.000393      0.001933
      6.70464      7.28444      2.62915         0.001068      0.001414      0.000133
      4.45817     13.32054      9.35299         0.000579     -0.000170      0.000107
      2.24462     10.08798      9.35504        -0.001002      0.000639     -0.000206
      1.16825      9.94065      2.15834        -0.000055     -0.000137     -0.000134
      2.37945      6.66627      4.32818         0.000971     -0.000424     -0.000819
     10.32085      6.56752      2.19596         0.000578      0.001637     -0.000766
      9.42230      8.53681      5.40652         0.001141     -0.001755      0.000938
      3.50048      7.11810      0.89229         0.000938     -0.000223     -0.000471
      1.97741      3.50271      0.78431         0.000205     -0.000793     -0.000322
      3.58972     12.33249      3.25213        -0.001776     -0.001065     -0.000664
      4.74687      4.01635      2.78275        -0.000701     -0.000126      0.000177
      9.00340     12.11101      1.20842         0.000694      0.001319      0.000188
      9.94515      8.60197      8.87538         0.000206     -0.000954     -0.000801
      0.64548      3.15439      4.41392         0.001319     -0.000061     -0.000150
     10.05037      5.45085      7.33638        -0.001322      0.000113     -0.001122
      4.64055     11.18312     12.43726         0.000675      0.000589     -0.000115
      5.56960      8.24530     14.03635         0.000013      0.001369      0.001433
      4.52253      8.11257      6.85102        -0.000456      0.000414      0.000274
      5.70599      4.83743      9.02661         0.001290      0.000405     -0.001026
      2.99087      4.37452      6.87277        -0.002619      0.000371      0.002127
      2.08226      6.36040     10.09573         0.000808     -0.000752     -0.000536
      6.84890      5.29112      5.58903        -0.002378     -0.001317     -0.001395
      5.79348     13.66577      5.71662        -0.001650     -0.001023      0.001638
      6.94318     10.50037      7.95210        -0.000009     -0.000166     -0.001205
      8.54303     14.18714      7.73964         0.000195      0.000035     -0.001802
      1.68813      9.93315      5.89547         0.000076      0.000264     -0.000348
      2.59498      6.41827     13.56781         0.000811     -0.000335     -0.000715
      1.29498     13.00986      7.74506         0.000888      0.000639      0.000353
      3.16833     15.26868     12.26423        -0.000755     -0.000067     -0.000665
      8.16610      3.18858      2.80547         0.000529      0.000147      0.001400
      9.58358     12.26144      4.66280         0.000200      0.001587      0.000490
      2.49110      9.00869     12.13386         0.002067     -0.000477      0.000319
      4.98175      5.32423     11.88199        -0.001192     -0.000197     -0.001059
      9.82834     11.18931      7.44166         0.001715     -0.000720      0.000487
      1.64365      7.14177      7.18078        -0.002271      0.000140     -0.001044
      6.47438     13.02102      2.74214         0.001509      0.000708      0.002679
      8.96849      9.33540      2.50507         0.001114     -0.002371     -0.004087
      4.17297     11.35490      7.28515        -0.000320     -0.000211     -0.000224
      3.70999      8.87978      3.15263         0.000998     -0.000620      0.001865
      7.51452      9.52951     11.97636        -0.001297     -0.000649      0.003710
      7.05220      7.04158      7.86125         0.000459      0.000027      0.001249
      0.36938      1.19600      2.33853        -0.000151     -0.001002      0.000743
     10.84618     17.20447     12.80344         0.000028      0.000082      0.002541
 -----------------------------------------------------------------------------------
    total drift:                               -0.010724      0.001202      0.014799
```

The levels, in eV, are:

```
on the mesh  k = 0.0000 0.5000 0.5000  highest filled 1.0429  lowest empty 4.1552
on the mesh  k = 0.5000 0.0000 0.0000  highest filled 0.9679  lowest empty 4.0844
```

The gap is 4.0844 − 1.0429 = 3.0415 eV.

Step 6:

```
point 1
DAV:  20    -0.119379704394E+04   -0.18972E-05   -0.22829E-05  5920   0.227E-02
   1 F= -.11937970E+04 E0= -.11937970E+04  d E =-.707470E-63
  in kB      -0.06344    -1.69107    -0.14500     1.84762    -0.05641    27.65211
  largest force 307.9 meV/Å
point 2
DAV:  14    -0.119401040001E+04   -0.18068E-06   -0.77604E-06  4680   0.267E-02
   1 F= -.11940104E+04 E0= -.11940104E+04  d E =-.548001-132
  in kB       0.18257     0.16949     0.64379     0.23822     0.47658    21.57383
  largest force 105.5 meV/Å
point 3
DAV:  14    -0.119410004927E+04   -0.16165E-05   -0.10484E-05  4808   0.275E-02
   1 F= -.11941000E+04 E0= -.11941000E+04  d E =-.154656E-20
  in kB      -1.30066     0.03941     0.23339    -0.07613     0.72405    19.21052
  largest force 77.1 meV/Å
point 4
DAV:  14    -0.119419169431E+04    0.72158E-06   -0.14121E-05  5176   0.381E-02
   1 F= -.11941917E+04 E0= -.11941917E+04  d E =-.470688E-30
  in kB      -2.21676    -0.25420     0.24942    -0.29270     1.05141    17.63033
  largest force 103.8 meV/Å
point 5
DAV:  15    -0.119430246102E+04   -0.71280E-06   -0.70090E-06  4560   0.156E-02
   1 F= -.11943025E+04 E0= -.11943025E+04  d E =-.226863E-45
  in kB      -1.78315    -0.39900     0.16877     0.04369     1.35162    17.08684
  largest force 89.5 meV/Å
point 6
DAV:  14    -0.119441671483E+04    0.49527E-06   -0.12162E-05  4704   0.336E-02
   1 F= -.11944167E+04 E0= -.11944167E+04  d E =-.806047E-23
  in kB      -1.16819    -0.44460     0.42731     0.04244     1.34516    16.32540
  largest force 122.8 meV/Å
point 7
DAV:  15    -0.119441672499E+04    0.24957E-05   -0.56639E-06  4360   0.233E-02
   1 F= -.11944167E+04 E0= -.11944167E+04  d E =-.524305E-26
  in kB      -1.03076    -0.33065     0.53245     0.04146     1.32643    16.33818
  largest force 122.7 meV/Å
point 8
DAV:  14    -0.119456527764E+04   -0.24126E-05   -0.15081E-05  4272   0.270E-02
   1 F= -.11945653E+04 E0= -.11945653E+04  d E =-.816531E-31
  in kB      -0.99102    -0.08108     0.13193    -0.09700     0.74703    15.36949
  largest force 78.1 meV/Å
point 9
DAV:  14    -0.119467411602E+04   -0.15019E-05   -0.14093E-05  4368   0.255E-02
   1 F= -.11946741E+04 E0= -.11946741E+04  d E =-.250321E-32
  in kB      -1.05699    -0.27287     0.14376    -0.14623     0.29323    14.73728
  largest force 80.0 meV/Å
point 10
DAV:  14    -0.119476221836E+04   -0.58846E-06   -0.19101E-05  4776   0.254E-02
   1 F= -.11947622E+04 E0= -.11947622E+04  d E =-.109361E-28
  in kB      -0.92739    -0.48278    -0.13664    -0.05227     0.05790    14.34118
  largest force 59.0 meV/Å
point 11
DAV:  14    -0.119483460221E+04   -0.15996E-05   -0.17035E-05  4416   0.243E-02
   1 F= -.11948346E+04 E0= -.11948346E+04  d E =-.679283E-20
  in kB      -0.83831    -0.63646    -0.28282     0.02934    -0.11775    13.79752
  largest force 49.3 meV/Å
point 12
DAV:  15    -0.119486047025E+04   -0.75422E-06   -0.60437E-06  4224   0.187E-02
   1 F= -.11948605E+04 E0= -.11948605E+04  d E =-.268045E-48
  in kB      -0.33722    -0.85271    -0.40195     0.26441    -0.25502    12.97960
  largest force 58.6 meV/Å
point 13
DAV:  12    -0.119486043943E+04   -0.10765E-05   -0.22641E-05  6144   0.306E-02
   1 F= -.11948604E+04 E0= -.11948604E+04  d E =-.351386E-17
  in kB      -0.29585    -0.44974    -0.41260     0.16570    -0.22111    13.16749
  largest force 103.4 meV/Å
point 14
DAV:  12    -0.119486656665E+04    0.37921E-06   -0.19416E-05  5760   0.242E-02
   1 F= -.11948666E+04 E0= -.11948666E+04  d E =-.126964E-17
  in kB      -0.18905    -0.10368    -0.15658     0.23775    -0.08487    13.00620
  largest force 33.4 meV/Å
point 15
DAV:  18    -0.119486671359E+04   -0.96882E-06   -0.41300E-06  4256   0.183E-02
   1 F= -.11948667E+04 E0= -.11948667E+04  d E =-.103233E-30
  in kB      -0.11457    -0.08066    -0.07286     0.21897    -0.10340    13.02808
  largest force 27.3 meV/Å
point 16
DAV:  11    -0.119487210279E+04   -0.22509E-05   -0.97243E-06  4728   0.220E-02
   1 F= -.11948721E+04 E0= -.11948721E+04  d E =-.846589E-28
  in kB      -0.42124    -0.23021    -0.24272     0.03390    -0.04063    12.90098
  largest force 17.5 meV/Å
point 17
DAV:  12    -0.119487740446E+04   -0.17072E-05   -0.16714E-05  5552   0.220E-02
   1 F= -.11948774E+04 E0= -.11948774E+04  d E =-.210255E-25
  in kB      -0.50907    -0.30171    -0.16136    -0.05810    -0.03463    12.74846
  largest force 16.7 meV/Å
point 18
DAV:  13    -0.119488990280E+04   -0.14238E-05   -0.23897E-05  6328   0.321E-02
   1 F= -.11948899E+04 E0= -.11948899E+04  d E =-.190943E-22
  in kB      -0.73084    -0.69423    -0.06895    -0.21805    -0.06124    12.29592
  largest force 56.5 meV/Å
point 19
DAV:  13    -0.119490814206E+04   -0.10781E-05   -0.24367E-05  6552   0.300E-02
   1 F= -.11949081E+04 E0= -.11949081E+04  d E =-.368265E-19
  in kB      -0.94243    -1.10150    -0.06149    -0.29503    -0.13811    11.69822
  largest force 104.9 meV/Å
point 20
DAV:  24    -0.119490814874E+04    0.66131E-07   -0.24739E-05  5576   0.199E-02
   1 F= -.11949081E+04 E0= -.11949081E+04  d E =-.102554E-46
  in kB      -0.87169    -1.03610    -0.01458    -0.29685    -0.13212    11.69920
  largest force 105.1 meV/Å
point 21
DAV:  14    -0.119496719025E+04    0.89903E-06   -0.87394E-06  4736   0.375E-02
   1 F= -.11949672E+04 E0= -.11949672E+04  d E =-.187390E-42
  in kB      -0.61170    -0.15587     0.35280     0.12817    -0.22813    11.20970
  largest force 71.0 meV/Å
```

The last point's cell, positions and forces are:

```
  volume of cell :     1865.76
      direct lattice vectors                 reciprocal lattice vectors
    10.025946434  0.448940074  0.018913959     0.099934473 -0.004624965  0.007330866
     0.509195602 12.174102368  0.739149639    -0.003715523  0.084518078 -0.036582318
    -0.840336851  6.770097609 15.726667108     0.000054441 -0.003966767  0.065296807

 POSITION                                       TOTAL-FORCE (eV/Angst)
 -----------------------------------------------------------------------------------
      7.63035     14.76568     11.54892        -0.018218     -0.007812     -0.005969
      2.37879     13.72078     12.78315        -0.023202      0.039454     -0.005442
      1.32233      5.91373      0.79849        -0.005685     -0.025615      0.002267
      6.11780      5.30811      2.05535        -0.020496      0.020512     -0.002243
      4.22403      4.24990      5.79988        -0.007133     -0.020162     -0.000733
      8.99796      3.64332      7.05903        -0.031057      0.037294     -0.015952
      6.67208      6.91900     13.57570        -0.009356      0.001973      0.016379
      9.18544     16.31988     15.81627         0.022072      0.001077     -0.009076
      6.15012     15.31186     13.31540         0.012464     -0.000883     -0.008766
      6.01974     10.06056      0.74979        -0.042565      0.000154     -0.035150
      9.76734     15.79302     11.86149         0.035701     -0.036561     -0.007022
      7.61713     12.26727     11.68261        -0.004501     -0.006339     -0.002600
      9.20530      9.29167     13.29987         0.009401     -0.003529     -0.014472
      0.34218     12.62006     14.01929        -0.003732     -0.000336      0.015687
      4.09059      8.84210     12.15304         0.002239      0.002353      0.002403
      6.15988     10.59212      4.53622        -0.000293      0.008695     -0.002130
      6.61156     12.36441     15.80892        -0.011923      0.017201     -0.008283
      6.26393      7.38434      3.29789         0.002268     -0.014034      0.001688
      3.71960     14.00156     10.81259        -0.016736      0.019463     -0.005352
      1.33553     10.87535     10.99367        -0.002612      0.025495      0.004446
      0.89034     10.22728      3.57004        -0.016409      0.006644      0.018639
      2.90071      7.45773      5.06982         0.010294     -0.001982      0.011478
      9.87454      6.89220      2.59460         0.010496      0.002459     -0.004107
      8.89718      8.42511      5.74302        -0.011010     -0.009409     -0.009794
      3.47074      6.91809      1.11971         0.030126     -0.035399     -0.004641
      1.32120      3.41033      0.93617        -0.003628     -0.004692     -0.003074
      3.41942     12.60301      3.29172         0.013039     -0.007331     -0.019025
      4.08144      4.19260      3.29450        -0.005411      0.001039      0.014647
      8.33143     12.58844      2.16732         0.002413      0.005063      0.001543
      9.04557      8.93081      9.53842         0.001046      0.004411     -0.007362
      0.32010      3.48308      5.07440        -0.013599      0.017317     -0.005882
      9.15559      5.72805      8.28773         0.001424     -0.011431      0.004386
      3.83062     12.01900     13.81063        -0.002742     -0.012401     -0.006725
      5.07551      2.46004      0.27219        -0.001934      0.022540      0.011817
      3.77615      8.57088      8.57333        -0.010450      0.003539      0.015400
      5.79159      5.81065     10.07075         0.015058     -0.002037      0.006583
      2.75276      4.78950      7.57651         0.010673      0.001384     -0.007127
      1.76401      6.32059     10.72948        -0.008527     -0.010185     -0.000565
      6.37139      5.25717      6.11880         0.029582     -0.030779     -0.004500
      4.73765     13.92633      6.67419        -0.006661     -0.009843      0.001357
      6.30691     10.94715      8.29422         0.010061     -0.005476     -0.014946
      7.47371     14.71608      9.04588        -0.005723      0.001700      0.012968
      1.19071     10.49142      7.14888         0.002413      0.000723      0.002853
      1.92500      6.83118     14.52496         0.000548      0.006235     -0.005404
      0.93512     13.66888      8.80967        -0.002402     -0.005140     -0.010639
      2.53516     15.80375     14.01657        -0.000673     -0.023094     -0.003948
      7.56867      3.60262      3.07692        -0.000465     -0.003399     -0.012387
      8.46620     12.98641      6.00568         0.011381      0.026995      0.015670
      1.83900      9.79991     13.96942        -0.008050      0.007966      0.000210
      4.14169      5.75987     12.55008        -0.001049     -0.014135      0.007043
      8.96774     11.89961      8.98233        -0.009955      0.003774     -0.004176
      1.24535      7.40824      7.55055         0.013101     -0.010564      0.007649
      6.08871     13.56028      3.97897        -0.025510      0.005045     -0.011199
      8.37174      9.51315      2.57427         0.036352     -0.038671      0.047191
      3.37964     11.62801      8.94243         0.005126      0.009411      0.006399
      3.79236      9.29652      2.92183         0.013407      0.014514      0.007059
      6.28012      9.98221     13.94551         0.004370      0.010823      0.009081
      6.68697      7.64025      7.92046         0.011766      0.009433      0.003563
      0.50042     13.28742      3.93871         0.001003      0.005958      0.002449
      0.06206     17.71113     13.65664         0.013880      0.010594      0.007841
 -----------------------------------------------------------------------------------
    total drift:                               -0.015128     -0.021343      0.004488
```

The levels, in eV, are:

```
on the mesh  k = 0.0000 0.0000 0.0000  highest filled 0.6465  lowest empty 3.9263
on the mesh  k = 0.5000 0.5000 0.5000  highest filled 0.5303  lowest empty 3.8722
```

The gap is 3.8722 − 0.6465 = 3.2257 eV.

The table follows the longest of each kind of bond that the unstrained crystal has, which are the contacts within 1.2 times an atom's nearest distance and under 1 Å longer than the sum of the covalent radii, or else under 1.1 times that sum, counting only a cation's distances to anions. Together, the steps are:

| strain (%) | stress (GPa) | energy (meV/atom) | volume (Å³/atom) | space group | gap on the mesh (eV) | longest Ce–Br (Å) | longest La–Br (Å) | longest Pb–Br (Å) | longest Zn–Br (Å) |
| --- | --- | --- | --- | --- | --- | --- | --- | --- | --- |
| 0.00 | -0.001 | 0.00 | 30.392 | P1 | 3.565 | 3.463 | 3.490 | 3.449 | 2.523 |
| 5.35 | 0.395 | 1.97 | 30.275 | P1 | 3.474 | 3.437 | 3.465 | 3.459 | 2.521 |
| 10.71 | 0.823 | 8.09 | 30.179 | P1 | 3.351 | 3.421 | 3.450 | 3.471 | 2.528 |
| 16.09 | 1.265 | 18.61 | 30.126 | P1 | 3.220 | 3.423 | 3.452 | 3.585 | 2.532 |
| 21.47 | 1.671 | 33.42 | 30.145 | P1 | 3.094 | 3.457 | 3.499 | 3.755 | 2.545 |
| 26.70 | 1.881 | 51.47 | 30.277 | P1 | 3.042 | 3.687 | 3.711 | 4.048 | 2.566 |
| 30.05 | 1.121 | 55.45 | 31.096 | P1 | 3.226 | 4.883 | 4.893 | 5.312 | 2.632 |

At step 6 the atoms were still moving when the relaxation stopped, with a force of 71 meV/Å, so that row is no relaxed state. In the relaxed steps the other five stresses stay within 0.007 GPa of the unstrained cell's. The first step's rise in stress over its strain is 7.4 GPa, where the elastic tensor, calculated separately, gives 6.9 for a very small one. The work of a step is the mean of stress times volume at its two ends, times its logarithmic strain, summed over the components. Up to step 5 that comes to 51.2 meV per atom, against a rise in energy of 51.5.

The stress was at its highest in the last relaxed step, and the next step did not settle, so that stress, 1.88 GPa at a strain of 26.7%, is only a lower bound on this path's strength.

### All the loads

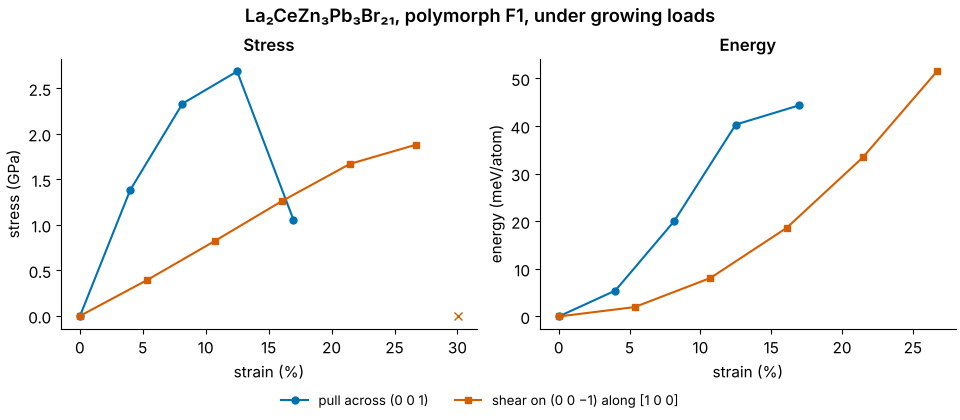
The stress (left) and the energy (right) of polymorph F1 along each load, with the other strains and the atoms relaxed at every step. A curve's peak, which lies near its highest point, is its ideal strength. A curve that ends without a peak gives only a lower bound on its strength. A cross at zero stress marks the strain of a further step, which isn't drawn since its atoms didn't settle.

The 4f shell of Ce is in the core here, and was in the valence in the polymorph's first relaxation, and this cell is 0.2% larger in volume than that one. No error bar covers that change, and any gap of these cells has no 4f levels, so it isn't comparable with that relaxation's. In the shear on (0 0 −1) along [1 0 0], the atoms were still moving when the last step stopped, with a force of 71 meV/Å. By then one Ce–Br contact had come from 4.47 Å at rest to a bond's 3.03, so the structure may have been changing into another. These strengths are for a perfect crystal at 0 K, with its symmetry kept, and along these loads alone. The weakest direction may be another, and vibrations and flaws would lower them all. Their ranges come from the steps' size alone, and leave out the k-mesh and the functional's error.

## Vibrations at the zone centre, in DFT: polymorph F1 of La2CeZn3Pb3Br21

The state of this polymorph that was run is F1-1.

### The relaxed cell

A calculation with spin can converge on a state that isn't the lowest. With a U, here 3.99 eV on Ce, several fillings of a partly filled shell can each be self-consistent too. So a single point in r²SCAN+rVV10+U came before the relaxation, on a coarse k-mesh and with scf.lower_state_search set to standard. At that setting our DFT code can try other magnetic orders of the same cell and keep a lower one. It doesn't always try any, and no setting proves that a state is the lowest.

That run ended at an energy of -247009.3351 eV, with a net moment of 0.00 μB in its cell. It left the order that it started from, going from parallel moments on 2 Ce to opposed moments (1 Ce up, 1 Ce down). The relaxed cell has a net moment of 0.00 μB, with opposed moments (1 Ce up, 1 Ce down). The table has each atom that was given a starting moment or ended either run with at least 0.3 μB. These moments needn't add up to the cell's.

| Atom | Start (μB) | After the single point (μB) | Relaxed (μB) |
|---|---:|---:|---:|
| Ce1 | 0.92 | 0.99 | 0.99 |
| Ce2 | 0.92 | -0.99 | -0.99 |

Frequencies are curvatures of the energy at its minimum, and a low one moves a lot with a small error in the structure. So the cell and the atoms were relaxed again with the settings that give the forces: r²SCAN+rVV10 with a Hubbard U of 3.99 eV on Ce in our DFT code, with projector-augmented waves up to 500 eV and a mesh of 3×2×2 k-points through Γ. All the runs here are without spin–orbit coupling. Our DFT code's steps follow, between which the energy can also shift slightly as the basis follows the cell. The aim was forces under 0.004 eV/Å and stresses under 0.01 GPa.

| Step | Energy above the lowest (meV/atom) | Largest force component (eV/Å) | Pressure (GPa) |
| --- | --- | --- | --- |
| 1 | 0.119 | 0.0721 | -0.025 |
| 2 | 0.065 | 0.0612 | 0.004 |
| 3 | 0.018 | 0.0162 | -0.001 |
| 4 | 0.012 | 0.0136 | -0.002 |
| 5 | 0.005 | 0.0079 | -0.003 |
| 6 | 0.004 | 0.0149 | 0.002 |
| 7 | 0.000 | 0.0028 | 0.000 |
| 8 | 0.007 | 0.0028 | 0.000 |

The volume went from 30.323 to 30.270 Å³ per atom. The total energy at rest is -4116.8223 eV per atom, which compares only with runs of the same build and settings and the same U. The space group is P1 and the point group 1. The gap on this mesh is 3.56 eV. The primitive cell that it returned, averaged over that symmetry, has these vectors, as rows in Å. They fix the Cartesian axes x, y and z of every tensor below:

```
10.5017  -0.0058  -0.0026
 0.0533  12.1949  -0.0082
 3.3533   5.9251  14.1770
```

| Atom | Fractional coordinates in the primitive cell | Moment (μB) |
| --- | --- | --- |
| Zn1 | 0.80300 0.80184 0.70368 | 0.00 |
| Zn2 | 0.30673 0.67289 0.79124 | 0.00 |
| Zn3 | 0.13625 0.46917 0.03682 | 0.00 |
| Zn4 | 0.64040 0.33936 0.12519 | 0.00 |
| Zn5 | 0.47017 0.13479 0.36990 | 0.00 |
| Zn6 | 0.97334 0.00587 0.45818 | 0.00 |
| Br1 | 0.76969 0.08258 0.79514 | 0.00 |
| Br2 | 0.85858 0.71576 0.97468 | 0.01 |
| Br3 | 0.61083 0.77724 0.82063 | 0.00 |
| Br4 | 0.50734 0.84213 0.04096 | 0.00 |
| Br5 | 0.00669 0.88176 0.70903 | 0.00 |
| Br6 | 0.86350 0.60382 0.70849 | 0.00 |
| Br7 | 0.94580 0.24571 0.89996 | 0.00 |
| Br8 | 0.09600 0.54414 0.87394 | 0.00 |
| Br9 | 0.49244 0.26888 0.74053 | 0.00 |
| Br10 | 0.56383 0.72069 0.27542 | 0.00 |
| Br11 | 0.69289 0.45882 0.96145 | 0.00 |
| Br12 | 0.59868 0.48979 0.19322 | 0.00 |
| Br13 | 0.36021 0.79224 0.62751 | 0.00 |
| Br14 | 0.20016 0.49221 0.64509 | 0.00 |
| Br15 | 0.10181 0.74890 0.12873 | 0.00 |
| Br16 | 0.19364 0.38254 0.30690 | 0.00 |
| Br17 | 0.94401 0.44441 0.15391 | 0.00 |
| Br18 | 0.84102 0.50922 0.37334 | 0.00 |
| Br19 | 0.34032 0.54911 0.04160 | 0.00 |
| Br20 | 0.19665 0.27111 0.04166 | 0.00 |
| Br21 | 0.28024 0.91324 0.23245 | 0.00 |
| Br22 | 0.42992 0.20996 0.20711 | 0.00 |
| Br23 | 0.82442 0.93443 0.07496 | 0.00 |
| Br24 | 0.89602 0.38663 0.60971 | 0.00 |
| Br25 | 0.02641 0.12585 0.29461 | 0.00 |
| Br26 | 0.93171 0.15601 0.52649 | 0.00 |
| Br27 | 0.43666 0.50291 0.81968 | 0.00 |
| Br28 | 0.53330 0.15803 0.97929 | 0.00 |
| Br29 | 0.43676 0.41637 0.46135 | 0.00 |
| Br30 | 0.52664 0.04953 0.64023 | 0.00 |
| Br31 | 0.27839 0.11054 0.48712 | 0.00 |
| Br32 | 0.17434 0.17493 0.70775 | 0.00 |
| Br33 | 0.67394 0.21504 0.37497 | 0.00 |
| Br34 | 0.53113 0.93727 0.37370 | 0.00 |
| Br35 | 0.61282 0.57938 0.56630 | 0.00 |
| Br36 | 0.76273 0.87707 0.54088 | 0.00 |
| Br37 | 0.15920 0.60226 0.40680 | 0.00 |
| Br38 | 0.22918 0.05333 0.94354 | 0.00 |
| Br39 | 0.10360 0.83622 0.48646 | 0.00 |
| Br40 | 0.26465 0.82305 0.85951 | 0.00 |
| Br41 | 0.76923 0.16860 0.15295 | 0.00 |
| Br42 | 0.86712 0.82576 0.31244 | 0.00 |
| La1 | 0.22712 0.32011 0.83139 | 0.00 |
| La2 | 0.49110 0.99719 0.84395 | 0.00 |
| La3 | 0.89421 0.65344 0.49809 | 0.00 |
| La4 | 0.15833 0.33039 0.51056 | 0.00 |
| Ce1 | 0.56030 0.98659 0.16428 | 0.99 |
| Ce2 | 0.82522 0.66356 0.17718 | -0.99 |
| Pb1 | 0.39146 0.67970 0.49272 | 0.00 |
| Pb2 | 0.32226 0.61788 0.20030 | 0.00 |
| Pb3 | 0.72403 0.34624 0.82698 | 0.00 |
| Pb4 | 0.65565 0.28452 0.53327 | 0.00 |
| Pb5 | 0.05713 0.01332 0.16013 | 0.00 |
| Pb6 | 0.98807 0.95087 0.86765 | 0.00 |

The spins are collinear and not all parallel, with 0.0 μB in the cell: opposed moments (1 Ce up, 1 Ce down), reached from a parallel start; the magnetic calculations found this polymorph's lowest order in another arrangement of its atoms, so it isn't used here.

The U is the same as in the magnetic calculations, where it is calculated by linear response. A U belongs to its program's projectors, so this one is our DFT code's alone.

The tensors are averaged over the crystal's symmetry without its spins, which this order may break slightly.

### Displaced cells and force constants

Each atom that symmetry doesn't relate to an earlier one was moved by 0.015 Å, in as many directions as its site's symmetry needs, and in both senses unless symmetry turns one into the other. That takes 360 cells, where there would be 360 without symmetry. Our DFT code returned these energies in eV (at zero smearing) and forces along x, y and z in eV/Å, with the shifts in Å:

```
at rest; energy -247009.339549
Zn1 -0.00147 -0.00088 -0.00049
Zn2 0.00224 -0.00102 -0.00085
Zn3 -0.00021 -0.00184 -0.00106
Zn4 0.00208 -0.00046 0.00187
Zn5 -0.00213 -0.00123 -0.00171
Zn6 0.00076 0.00053 0.00069
Br1 0.00061 -0.00015 -0.00027
Br2 -0.00061 -0.00076 0.00020
Br3 0.00173 -0.00052 -0.00064
Br4 0.00049 -0.00027 -0.00064
Br5 0.00165 -0.00055 -0.00007
Br6 0.00076 0.00035 -0.00016
Br7 -0.00029 0.00090 -0.00003
Br8 -0.00184 0.00099 0.00086
Br9 0.00001 0.00045 0.00095
Br10 -0.00131 0.00102 0.00106
Br11 0.00006 -0.00029 -0.00063
Br12 0.00188 -0.00166 -0.00029
Br13 -0.00096 0.00022 0.00001
Br14 0.00040 0.00004 0.00079
Br15 -0.00143 0.00088 -0.00030
Br16 -0.00041 -0.00039 0.00052
Br17 -0.00241 -0.00016 0.00039
Br18 0.00018 0.00011 -0.00086
Br19 -0.00068 0.00046 0.00045
Br20 -0.00044 0.00047 0.00071
Br21 -0.00129 0.00080 -0.00011
Br22 -0.00035 0.00095 0.00254
Br23 0.00179 0.00150 -0.00069
Br24 0.00063 0.00024 -0.00100
Br25 -0.00028 -0.00068 -0.00093
Br26 0.00071 -0.00046 -0.00025
Br27 -0.00204 0.00065 -0.00084
Br28 0.00061 0.00060 -0.00082
Br29 0.00013 -0.00039 -0.00029
Br30 -0.00048 0.00001 0.00029
Br31 -0.00115 -0.00021 -0.00047
Br32 -0.00011 0.00021 -0.00058
Br33 0.00116 0.00105 -0.00106
Br34 -0.00009 0.00153 0.00079
Br35 -0.00095 0.00000 -0.00028
Br36 0.00089 0.00081 0.00044
Br37 -0.00027 0.00018 0.00031
Br38 -0.00034 0.00065 0.00066
Br39 -0.00004 0.00083 -0.00038
Br40 -0.00208 -0.00010 0.00004
Br41 0.00142 0.00250 -0.00067
Br42 -0.00035 0.00016 -0.00019
La1 0.00075 -0.00135 -0.00036
La2 -0.00073 0.00113 0.00138
La3 0.00039 -0.00156 -0.00019
La4 -0.00068 0.00052 0.00088
Ce1 -0.00019 -0.00278 0.00010
Ce2 0.00127 0.00132 0.00026
Pb1 0.00105 -0.00058 -0.00044
Pb2 0.00163 -0.00042 -0.00040
Pb3 0.00063 -0.00123 0.00116
Pb4 -0.00086 -0.00054 0.00051
Pb5 0.00147 -0.00164 0.00000
Pb6 -0.00091 0.00007 0.00006

Zn1 moved by 0.01500 -0.00001 0.00000; energy -247009.338574
Zn1 -0.12904 -0.00999 0.02895
Zn2 0.00601 -0.00089 -0.00093
Zn3 0.00071 -0.00158 -0.00023
Zn4 0.00210 -0.00049 0.00185
Zn5 -0.00122 -0.00159 -0.00194
Zn6 -0.00603 -0.00187 -0.00064
Br1 0.00370 0.00027 -0.00045
Br2 -0.00011 -0.00028 -0.00202
Br3 0.04240 -0.00490 -0.04514
Br4 0.00080 0.00083 0.00142
Br5 0.07157 0.02691 -0.00566
Br6 0.00571 -0.01274 0.00068
Br7 -0.00044 0.00063 0.00003
Br8 -0.00249 0.00093 0.00064
Br9 -0.00003 0.00125 0.00091
Br10 -0.00106 0.00098 0.00105
Br11 0.00000 -0.00050 -0.00090
Br12 0.00202 -0.00160 -0.00042
Br13 -0.00181 0.00022 0.00006
Br14 0.00026 -0.00032 0.00103
Br15 -0.00170 0.00085 -0.00043
Br16 -0.00049 -0.00057 0.00106
Br17 -0.00259 -0.00006 0.00025
Br18 0.00031 0.00028 -0.00133
Br19 -0.00123 0.00042 0.00044
Br20 -0.00060 0.00054 0.00038
Br21 -0.00145 0.00092 0.00002
Br22 -0.00042 0.00101 0.00257
Br23 0.00286 0.00103 -0.00254
Br24 0.00063 0.00095 -0.00032
Br25 0.00029 -0.00058 -0.00163
Br26 0.00182 -0.00001 0.00037
Br27 -0.00305 -0.00009 -0.00067
Br28 0.00111 0.00131 -0.00178
Br29 -0.00031 -0.00047 -0.00022
Br30 -0.00054 0.00198 -0.00101
Br31 -0.00169 -0.00003 -0.00016
Br32 -0.00077 -0.00123 -0.00038
Br33 0.00089 0.00116 -0.00121
Br34 -0.00025 0.00154 0.00072
Br35 -0.00081 -0.00038 -0.00031
Br36 0.01446 0.00080 0.01370
Br37 -0.00030 0.00019 0.00046
Br38 -0.00205 0.00054 0.00087
Br39 0.00194 0.00044 0.00018
Br40 -0.00523 -0.00006 -0.00010
Br41 0.00152 0.00237 -0.00070
Br42 -0.00023 -0.00048 -0.00112
La1 0.00245 -0.00055 -0.00014
La2 0.00335 -0.00909 -0.00019
La3 -0.00281 0.00126 -0.00273
La4 -0.00045 0.00116 -0.00062
Ce1 -0.00097 -0.00329 0.00049
Ce2 0.00152 0.00146 0.00204
Pb1 0.00183 -0.00029 -0.00062
Pb2 0.00206 -0.00022 -0.00127
Pb3 -0.00112 -0.00271 0.00361
Pb4 -0.00223 -0.00209 0.00154
Pb5 0.00149 -0.00144 0.00085
Pb6 -0.00029 0.00816 0.01162

Zn1 moved by -0.01500 0.00001 0.00000; energy -247009.338631
Zn1 0.12334 0.00499 -0.03245
Zn2 -0.00153 -0.00114 -0.00076
Zn3 -0.00113 -0.00210 -0.00188
Zn4 0.00207 -0.00042 0.00188
Zn5 -0.00304 -0.00087 -0.00147
Zn6 0.00755 0.00294 0.00202
Br1 -0.00247 -0.00058 -0.00009
Br2 -0.00113 -0.00123 0.00239
Br3 -0.04060 0.00448 0.04642
Br4 0.00020 -0.00138 -0.00271
Br5 -0.06371 -0.02541 0.00573
Br6 -0.00444 0.01350 -0.00101
Br7 -0.00015 0.00116 -0.00010
Br8 -0.00119 0.00105 0.00108
Br9 0.00004 -0.00034 0.00098
Br10 -0.00152 0.00105 0.00106
Br11 0.00012 -0.00008 -0.00035
Br12 0.00173 -0.00173 -0.00016
Br13 -0.00010 0.00022 -0.00004
Br14 0.00055 0.00039 0.00055
Br15 -0.00115 0.00090 -0.00016
Br16 -0.00032 -0.00021 -0.00001
Br17 -0.00222 -0.00028 0.00051
Br18 0.00004 -0.00007 -0.00040
Br19 -0.00015 0.00050 0.00046
Br20 -0.00028 0.00039 0.00103
Br21 -0.00110 0.00067 -0.00023
Br22 -0.00029 0.00088 0.00250
Br23 0.00075 0.00197 0.00116
Br24 0.00063 -0.00047 -0.00168
Br25 -0.00086 -0.00079 -0.00023
Br26 -0.00040 -0.00092 -0.00087
Br27 -0.00102 0.00140 -0.00102
Br28 0.00010 -0.00012 0.00013
Br29 0.00056 -0.00032 -0.00035
Br30 -0.00043 -0.00197 0.00158
Br31 -0.00061 -0.00040 -0.00078
Br32 0.00055 0.00166 -0.00078
Br33 0.00144 0.00093 -0.00091
Br34 0.00008 0.00152 0.00085
Br35 -0.00109 0.00037 -0.00026
Br36 -0.01261 0.00077 -0.01310
Br37 -0.00024 0.00017 0.00016
Br38 0.00137 0.00076 0.00045
Br39 -0.00201 0.00122 -0.00094
Br40 0.00106 -0.00013 0.00019
Br41 0.00133 0.00264 -0.00066
Br42 -0.00048 0.00079 0.00072
La1 -0.00095 -0.00215 -0.00058
La2 -0.00481 0.01134 0.00298
La3 0.00358 -0.00437 0.00238
La4 -0.00093 -0.00011 0.00239
Ce1 0.00057 -0.00225 -0.00022
Ce2 0.00101 0.00124 -0.00145
Pb1 0.00027 -0.00087 -0.00025
Pb2 0.00120 -0.00063 0.00046
Pb3 0.00240 0.00026 -0.00129
Pb4 0.00052 0.00101 -0.00051
Pb5 0.00144 -0.00185 -0.00085
Pb6 -0.00151 -0.00800 -0.01150

Zn1 moved by 0.00007 0.01500 -0.00001; energy -247009.339022
Zn1 -0.01074 -0.06860 -0.01287
Zn2 0.00177 -0.00379 -0.00085
Zn3 -0.00057 -0.00219 -0.00178
Zn4 0.00194 -0.00042 0.00043
Zn5 -0.00187 -0.00159 -0.00231
Zn6 0.00074 -0.00099 -0.00179
Br1 0.00164 -0.00273 -0.00075
Br2 -0.00059 -0.00063 -0.00162
Br3 -0.00571 0.00227 0.00700
Br4 0.00037 -0.00057 -0.00139
Br5 0.02834 0.01010 -0.00293
Br6 -0.01450 0.03954 -0.00451
Br7 0.00094 -0.00005 0.00034
Br8 -0.00175 0.00146 0.00104
Br9 -0.00021 -0.00052 0.00084
Br10 -0.00124 0.00098 0.00078
Br11 0.00006 -0.00036 0.00073
Br12 0.00196 -0.00119 -0.00009
Br13 -0.00124 0.00124 0.00089
Br14 0.00140 -0.00050 0.00081
Br15 -0.00156 0.00088 -0.00051
Br16 -0.00044 -0.00055 0.00044
Br17 -0.00245 0.00008 0.00035
Br18 -0.00032 -0.00057 -0.00155
Br19 -0.00036 0.00061 0.00031
Br20 -0.00036 0.00045 0.00090
Br21 -0.00126 0.00074 -0.00021
Br22 -0.00040 0.00091 0.00291
Br23 0.00226 0.00112 -0.00170
Br24 0.00110 -0.00302 -0.00256
Br25 -0.00026 -0.00049 -0.00105
Br26 0.00046 -0.00153 0.00008
Br27 -0.00233 0.00123 -0.00089
Br28 -0.00044 -0.00116 0.00125
Br29 0.00031 -0.00083 -0.00029
Br30 -0.00025 -0.00132 0.00110
Br31 -0.00130 -0.00020 -0.00018
Br32 -0.00033 -0.00093 -0.00022
Br33 0.00109 0.00106 -0.00101
Br34 -0.00003 0.00184 0.00081
Br35 -0.00315 0.00005 -0.00109
Br36 0.00255 0.00531 0.00396
Br37 0.00051 -0.00034 -0.00027
Br38 -0.00049 -0.00030 0.00048
Br39 0.00031 0.00273 -0.00096
Br40 -0.00251 0.00006 -0.00028
Br41 0.00155 0.00218 -0.00046
Br42 -0.00076 0.00097 -0.00132
La1 -0.00012 0.00015 -0.00108
La2 -0.00317 0.00501 0.00377
La3 0.00218 -0.00035 0.01308
La4 -0.00116 0.00316 0.00109
Ce1 -0.00064 -0.00198 -0.00008
Ce2 0.00134 0.00118 0.00210
Pb1 0.00144 -0.00212 0.00005
Pb2 0.00170 -0.00036 0.00040
Pb3 0.00476 0.00836 -0.00571
Pb4 -0.00053 0.00214 -0.00048
Pb5 0.00141 -0.00139 0.00044
Pb6 0.00093 0.00575 0.00638

Zn1 moved by -0.00007 -0.01500 0.00001; energy -247009.339028
Zn1 0.00539 0.07097 0.01183
Zn2 0.00272 0.00176 -0.00086
Zn3 0.00015 -0.00150 -0.00033
Zn4 0.00222 -0.00049 0.00332
Zn5 -0.00239 -0.00088 -0.00111
Zn6 0.00076 0.00200 0.00318
Br1 -0.00041 0.00241 0.00020
Br2 -0.00064 -0.00089 0.00201
Br3 0.00949 -0.00349 -0.00867
Br4 0.00062 0.00003 0.00011
Br5 -0.02430 -0.01118 0.00285
Br6 0.01723 -0.04275 0.00436
Br7 -0.00153 0.00184 -0.00041
Br8 -0.00194 0.00052 0.00068
Br9 0.00022 0.00143 0.00105
Br10 -0.00137 0.00106 0.00134
Br11 0.00006 -0.00022 -0.00200
Br12 0.00179 -0.00213 -0.00048
Br13 -0.00068 -0.00081 -0.00087
Br14 -0.00060 0.00058 0.00078
Br15 -0.00129 0.00088 -0.00009
Br16 -0.00037 -0.00024 0.00061
Br17 -0.00237 -0.00041 0.00042
Br18 0.00068 0.00079 -0.00015
Br19 -0.00100 0.00031 0.00059
Br20 -0.00052 0.00049 0.00051
Br21 -0.00131 0.00086 -0.00001
Br22 -0.00031 0.00100 0.00216
Br23 0.00132 0.00190 0.00033
Br24 0.00015 0.00349 0.00056
Br25 -0.00031 -0.00087 -0.00082
Br26 0.00095 0.00061 -0.00057
Br27 -0.00173 0.00008 -0.00079
Br28 0.00166 0.00235 -0.00290
Br29 -0.00005 0.00004 -0.00028
Br30 -0.00071 0.00134 -0.00053
Br31 -0.00101 -0.00023 -0.00076
Br32 0.00011 0.00135 -0.00094
Br33 0.00124 0.00104 -0.00112
Br34 -0.00015 0.00121 0.00078
Br35 0.00126 -0.00006 0.00053
Br36 -0.00064 -0.00362 -0.00280
Br37 -0.00105 0.00069 0.00090
Br38 -0.00019 0.00160 0.00084
Br39 -0.00037 -0.00109 0.00020
Br40 -0.00167 -0.00025 0.00036
Br41 0.00130 0.00283 -0.00089
Br42 0.00006 -0.00065 0.00093
La1 0.00162 -0.00285 0.00036
La2 0.00168 -0.00280 -0.00097
La3 -0.00141 -0.00276 -0.01351
La4 -0.00020 -0.00211 0.00067
Ce1 0.00026 -0.00359 0.00029
Ce2 0.00121 0.00146 -0.00159
Pb1 0.00065 0.00098 -0.00093
Pb2 0.00156 -0.00048 -0.00120
Pb3 -0.00348 -0.01082 0.00803
Pb4 -0.00119 -0.00321 0.00150
Pb5 0.00152 -0.00190 -0.00042
Pb6 -0.00271 -0.00564 -0.00628

Zn1 moved by 0.00320 0.00565 0.01352; energy -247009.338894
Zn1 -0.00236 -0.04015 -0.07781
Zn2 0.00083 -0.00338 -0.00260
Zn3 -0.00036 -0.00246 -0.00065
Zn4 0.00197 -0.00098 0.00286
Zn5 -0.00110 -0.00209 -0.00147
Zn6 -0.00968 -0.00630 0.00589
Br1 0.00117 -0.00261 -0.00017
Br2 -0.00104 -0.00142 -0.00269
Br3 -0.03121 0.00305 0.03449
Br4 0.00031 -0.00074 -0.00242
Br5 0.02574 0.00943 -0.00032
Br6 -0.00399 0.01251 0.00256
Br7 0.00003 0.00043 0.00014
Br8 -0.00185 0.00142 0.00076
Br9 -0.00007 -0.00029 0.00175
Br10 -0.00123 0.00073 0.00043
Br11 0.00009 -0.00014 -0.00069
Br12 0.00200 -0.00141 -0.00059
Br13 -0.00122 0.00098 0.00208
Br14 0.00068 -0.00049 0.00178
Br15 -0.00160 0.00051 -0.00085
Br16 -0.00021 -0.00020 -0.00015
Br17 -0.00238 0.00008 -0.00003
Br18 -0.00038 -0.00052 -0.00192
Br19 -0.00050 0.00033 -0.00010
Br20 -0.00039 0.00095 0.00004
Br21 -0.00107 0.00066 -0.00062
Br22 -0.00040 0.00115 0.00204
Br23 0.00200 0.00088 -0.00198
Br24 0.00069 -0.00039 -0.00028
Br25 0.00045 -0.00070 -0.00335
Br26 0.00208 0.00216 0.00019
Br27 -0.00186 0.00149 -0.00079
Br28 0.00004 -0.00021 -0.00056
Br29 0.00002 -0.00063 -0.00027
Br30 -0.00063 -0.00055 0.00330
Br31 -0.00139 0.00012 -0.00019
Br32 -0.00036 -0.00092 0.00055
Br33 0.00075 0.00153 -0.00097
Br34 -0.00062 0.00159 -0.00025
Br35 -0.00250 -0.00121 -0.00020
Br36 0.02402 0.00060 0.03168
Br37 0.00068 -0.00067 -0.00032
Br38 0.00002 -0.00029 -0.00002
Br39 0.00338 -0.00040 -0.00070
Br40 -0.00027 -0.00031 0.00002
Br41 0.00125 0.00275 -0.00096
Br42 -0.00041 -0.00045 -0.00310
La1 0.00033 -0.00090 -0.00104
La2 -0.00457 0.00997 0.00149
La3 -0.00248 0.00934 0.00391
La4 -0.00190 0.00104 -0.00011
Ce1 -0.00039 -0.00180 0.00257
Ce2 0.00188 0.00230 0.00472
Pb1 0.00153 -0.00030 -0.00107
Pb2 0.00134 -0.00041 0.00165
Pb3 0.00245 0.00241 -0.00208
Pb4 0.00001 -0.00006 -0.00106
Pb5 0.00108 -0.00097 0.00297
Pb6 0.00161 0.00594 0.00446

Zn1 moved by -0.00320 -0.00565 -0.01352; energy -247009.338913
Zn1 0.00184 0.03820 0.07927
Zn2 0.00365 0.00134 0.00090
Zn3 -0.00005 -0.00123 -0.00147
Zn4 0.00220 0.00007 0.00087
Zn5 -0.00316 -0.00038 -0.00195
Zn6 0.01124 0.00739 -0.00456
Br1 0.00006 0.00230 -0.00036
Br2 -0.00020 -0.00011 0.00306
Br3 0.03317 -0.00401 -0.03500
Br4 0.00068 0.00020 0.00114
Br5 -0.02212 -0.01050 -0.00009
Br6 0.00556 -0.01179 -0.00269
Br7 -0.00061 0.00137 -0.00020
Br8 -0.00184 0.00057 0.00096
Br9 0.00009 0.00120 0.00014
Br10 -0.00138 0.00131 0.00169
Br11 0.00003 -0.00044 -0.00056
Br12 0.00176 -0.00190 0.00001
Br13 -0.00069 -0.00055 -0.00206
Br14 0.00013 0.00057 -0.00019
Br15 -0.00126 0.00125 0.00025
Br16 -0.00061 -0.00059 0.00120
Br17 -0.00243 -0.00040 0.00080
Br18 0.00073 0.00073 0.00020
Br19 -0.00087 0.00059 0.00100
Br20 -0.00050 -0.00002 0.00137
Br21 -0.00151 0.00094 0.00041
Br22 -0.00031 0.00075 0.00303
Br23 0.00158 0.00212 0.00061
Br24 0.00057 0.00085 -0.00173
Br25 -0.00102 -0.00067 0.00149
Br26 -0.00067 -0.00311 -0.00069
Br27 -0.00221 -0.00018 -0.00090
Br28 0.00118 0.00139 -0.00108
Br29 0.00024 -0.00015 -0.00030
Br30 -0.00033 0.00057 -0.00273
Br31 -0.00091 -0.00054 -0.00074
Br32 0.00013 0.00134 -0.00171
Br33 0.00158 0.00056 -0.00116
Br34 0.00045 0.00147 0.00183
Br35 0.00061 0.00121 -0.00037
Br36 -0.02363 0.00112 -0.03386
Br37 -0.00122 0.00103 0.00094
Br38 -0.00070 0.00159 0.00134
Br39 -0.00346 0.00207 -0.00006
Br40 -0.00389 0.00012 0.00006
Br41 0.00160 0.00225 -0.00039
Br42 -0.00029 0.00078 0.00271
La1 0.00117 -0.00179 0.00032
La2 0.00310 -0.00773 0.00128
La3 0.00325 -0.01250 -0.00428
La4 0.00053 0.00001 0.00188
Ce1 0.00000 -0.00376 -0.00237
Ce2 0.00067 0.00033 -0.00416
Pb1 0.00057 -0.00085 0.00020
Pb2 0.00193 -0.00044 -0.00246
Pb3 -0.00117 -0.00485 0.00437
Pb4 -0.00172 -0.00102 0.00210
Pb5 0.00185 -0.00232 -0.00296
Pb6 -0.00338 -0.00577 -0.00437

Zn2 moved by 0.01500 -0.00001 0.00000; energy -247009.339217
Zn1 0.00231 -0.00139 -0.00277
Zn2 -0.04629 0.02033 0.01039
Zn3 -0.00699 -0.00184 -0.01106
Zn4 0.00239 -0.00036 0.00225
Zn5 -0.00212 -0.00137 -0.00178
Zn6 0.00107 0.00074 0.00052
Br1 0.00037 -0.00051 -0.00028
Br2 -0.00090 -0.00011 0.00023
Br3 -0.00049 -0.00257 0.00055
Br4 0.00051 -0.00025 -0.00116
Br5 -0.00010 -0.00044 0.00020
Br6 0.00007 0.00049 -0.00015
Br7 -0.00153 -0.00028 -0.00059
Br8 0.02753 0.00858 -0.00564
Br9 -0.00025 0.00249 0.00133
Br10 -0.00149 0.00108 0.00116
Br11 -0.00050 -0.00057 -0.00120
Br12 0.00170 -0.00172 -0.00028
Br13 -0.00048 0.00181 -0.00270
Br14 0.00103 -0.00054 0.00041
Br15 -0.00122 0.00098 -0.00031
Br16 -0.00033 -0.00033 0.00045
Br17 -0.00318 0.00083 0.00238
Br18 0.00014 0.00018 -0.00016
Br19 0.00116 0.00085 0.00106
Br20 0.00108 -0.00194 0.00133
Br21 -0.00111 0.00073 -0.00012
Br22 -0.00041 0.00093 0.00253
Br23 0.00165 0.00169 -0.00062
Br24 0.00043 0.00029 -0.00078
Br25 -0.00032 -0.00070 -0.00076
Br26 0.00054 -0.00034 -0.00029
Br27 0.02569 -0.02181 0.00475
Br28 0.00034 0.00090 -0.00146
Br29 0.00044 -0.00043 -0.00030
Br30 -0.00049 -0.00001 0.00085
Br31 -0.00111 -0.00029 -0.00039
Br32 0.00007 0.00032 -0.00051
Br33 0.00125 0.00123 -0.00079
Br34 -0.00011 0.00158 0.00027
Br35 -0.00122 -0.00021 0.00029
Br36 0.00050 0.00081 0.00073
Br37 -0.00031 0.00022 0.00027
Br38 -0.00009 0.00053 0.00030
Br39 0.00020 0.00078 -0.00025
Br40 0.00352 -0.00724 -0.00342
Br41 0.00120 0.00252 -0.00075
Br42 -0.00040 0.00010 0.00017
La1 -0.01074 0.00067 0.00214
La2 -0.00330 0.00268 0.00317
La3 0.00121 -0.00155 -0.00048
La4 -0.00057 0.00080 0.00101
Ce1 0.00018 -0.00269 0.00081
Ce2 0.00171 0.00012 -0.00058
Pb1 0.00072 -0.00043 -0.00033
Pb2 0.00162 -0.00033 -0.00019
Pb3 0.00571 -0.00223 0.00188
Pb4 -0.00041 -0.00055 -0.00074
Pb5 0.00170 -0.00119 -0.00040
Pb6 -0.00161 -0.00105 -0.00020

Zn2 moved by -0.01500 0.00001 0.00000; energy -247009.339146
Zn1 -0.00522 -0.00040 0.00172
Zn2 0.05150 -0.01935 -0.01403
Zn3 0.00660 -0.00184 0.00896
Zn4 0.00178 -0.00055 0.00149
Zn5 -0.00215 -0.00111 -0.00163
Zn6 0.00047 0.00032 0.00085
Br1 0.00085 0.00019 -0.00026
Br2 -0.00033 -0.00142 0.00014
Br3 0.00389 0.00147 -0.00182
Br4 0.00048 -0.00030 -0.00013
Br5 0.00340 -0.00068 -0.00034
Br6 0.00145 0.00024 -0.00016
Br7 0.00095 0.00207 0.00053
Br8 -0.03273 -0.00765 0.00845
Br9 0.00026 -0.00160 0.00055
Br10 -0.00112 0.00096 0.00095
Br11 0.00062 -0.00001 -0.00005
Br12 0.00205 -0.00159 -0.00029
Br13 -0.00147 -0.00152 0.00341
Br14 -0.00023 0.00061 0.00117
Br15 -0.00164 0.00078 -0.00028
Br16 -0.00049 -0.00046 0.00059
Br17 -0.00163 -0.00115 -0.00161
Br18 0.00021 0.00003 -0.00155
Br19 -0.00252 0.00007 -0.00016
Br20 -0.00197 0.00290 0.00007
Br21 -0.00146 0.00087 -0.00009
Br22 -0.00030 0.00098 0.00255
Br23 0.00193 0.00132 -0.00076
Br24 0.00083 0.00019 -0.00122
Br25 -0.00025 -0.00067 -0.00110
Br26 0.00088 -0.00059 -0.00021
Br27 -0.02902 0.02156 -0.00610
Br28 0.00088 0.00029 -0.00018
Br29 -0.00018 -0.00036 -0.00027
Br30 -0.00048 0.00003 -0.00027
Br31 -0.00120 -0.00014 -0.00055
Br32 -0.00030 0.00009 -0.00065
Br33 0.00108 0.00087 -0.00134
Br34 -0.00006 0.00148 0.00130
Br35 -0.00067 0.00020 -0.00085
Br36 0.00127 0.00082 0.00017
Br37 -0.00023 0.00014 0.00035
Br38 -0.00058 0.00079 0.00103
Br39 -0.00028 0.00088 -0.00051
Br40 -0.00757 0.00675 0.00332
Br41 0.00164 0.00248 -0.00060
Br42 -0.00031 0.00022 -0.00055
La1 0.01227 -0.00333 -0.00286
La2 0.00175 -0.00036 -0.00039
La3 -0.00043 -0.00157 0.00009
La4 -0.00079 0.00025 0.00076
Ce1 -0.00056 -0.00287 -0.00060
Ce2 0.00085 0.00252 0.00112
Pb1 0.00138 -0.00068 -0.00052
Pb2 0.00165 -0.00051 -0.00061
Pb3 -0.00449 -0.00021 0.00044
Pb4 -0.00131 -0.00053 0.00177
Pb5 0.00123 -0.00210 0.00040
Pb6 -0.00017 0.00122 0.00034

Zn2 moved by 0.00007 0.01500 -0.00001; energy -247009.338726
Zn1 -0.00133 -0.00366 -0.00200
Zn2 0.02117 -0.10895 0.01244
Zn3 -0.00266 -0.00335 -0.00751
Zn4 0.00229 -0.00031 0.00027
Zn5 -0.00216 -0.00121 -0.00229
Zn6 0.00086 0.00067 0.00003
Br1 0.00148 -0.00199 0.00055
Br2 -0.00027 0.00009 -0.00098
Br3 0.00011 0.00030 0.00063
Br4 -0.00016 -0.00075 -0.00216
Br5 0.00249 0.00020 0.00016
Br6 0.00066 0.00162 -0.00070
Br7 -0.00013 -0.00032 0.00059
Br8 0.01430 0.00800 -0.00336
Br9 0.00123 -0.00279 0.00066
Br10 -0.00142 0.00111 0.00121
Br11 0.00048 -0.00052 0.00067
Br12 0.00184 -0.00105 -0.00006
Br13 0.00029 0.00699 -0.01901
Br14 -0.00017 -0.00061 -0.00197
Br15 -0.00129 0.00107 -0.00106
Br16 -0.00032 -0.00024 0.00051
Br17 -0.00313 0.00091 0.00172
Br18 0.00009 0.00001 -0.00077
Br19 0.00028 0.00188 0.00111
Br20 -0.00051 -0.00145 0.00270
Br21 -0.00115 0.00064 -0.00011
Br22 -0.00036 0.00085 0.00292
Br23 0.00196 0.00119 -0.00133
Br24 0.00052 -0.00007 -0.00143
Br25 -0.00032 -0.00085 -0.00069
Br26 0.00063 -0.00072 -0.00009
Br27 -0.03377 0.03477 -0.00895
Br28 0.00053 -0.00062 -0.00022
Br29 0.00040 -0.00024 -0.00046
Br30 -0.00118 -0.00156 0.00215
Br31 -0.00120 -0.00017 -0.00038
Br32 -0.00041 -0.00157 -0.00045
Br33 0.00112 0.00097 -0.00089
Br34 0.00000 0.00168 0.00113
Br35 -0.00114 0.00037 -0.00111
Br36 0.00090 0.00122 0.00093
Br37 0.00001 0.00034 0.00000
Br38 0.00069 -0.00410 0.00054
Br39 0.00023 0.00116 -0.00027
Br40 -0.00784 0.04485 0.02457
Br41 0.00139 0.00196 -0.00039
Br42 -0.00046 0.00008 -0.00020
La1 0.00635 0.01346 -0.00160
La2 0.00790 0.01072 0.00022
La3 -0.00004 -0.00228 0.00083
La4 -0.00066 0.00196 0.00122
Ce1 -0.00024 -0.00141 -0.00024
Ce2 0.00104 0.00000 0.00116
Pb1 0.00077 -0.00521 0.00008
Pb2 0.00191 -0.00178 -0.00021
Pb3 -0.00389 0.00283 0.00140
Pb4 -0.00058 0.00136 0.00008
Pb5 0.00163 0.00017 -0.00018
Pb6 -0.00877 0.00434 0.00058

Zn2 moved by -0.00007 -0.01500 0.00001; energy -247009.338762
Zn1 -0.00161 0.00190 0.00100
Zn2 -0.01801 0.10586 -0.01729
Zn3 0.00224 -0.00033 0.00537
Zn4 0.00187 -0.00061 0.00347
Zn5 -0.00210 -0.00126 -0.00112
Zn6 0.00066 0.00038 0.00134
Br1 -0.00025 0.00168 -0.00109
Br2 -0.00095 -0.00161 0.00136
Br3 0.00334 -0.00133 -0.00191
Br4 0.00115 0.00020 0.00087
Br5 0.00082 -0.00130 -0.00030
Br6 0.00086 -0.00091 0.00039
Br7 -0.00045 0.00210 -0.00065
Br8 -0.01840 -0.00602 0.00532
Br9 -0.00121 0.00368 0.00122
Br10 -0.00119 0.00093 0.00091
Br11 -0.00037 -0.00006 -0.00192
Br12 0.00191 -0.00226 -0.00051
Br13 -0.00220 -0.00696 0.01940
Br14 0.00098 0.00069 0.00357
Br15 -0.00157 0.00069 0.00046
Br16 -0.00049 -0.00055 0.00054
Br17 -0.00169 -0.00124 -0.00095
Br18 0.00026 0.00021 -0.00093
Br19 -0.00165 -0.00095 -0.00021
Br20 -0.00037 0.00238 -0.00129
Br21 -0.00143 0.00096 -0.00010
Br22 -0.00035 0.00106 0.00216
Br23 0.00162 0.00181 -0.00005
Br24 0.00074 0.00056 -0.00057
Br25 -0.00025 -0.00052 -0.00118
Br26 0.00079 -0.00021 -0.00041
Br27 0.03187 -0.03569 0.00786
Br28 0.00069 0.00181 -0.00142
Br29 -0.00014 -0.00055 -0.00011
Br30 0.00020 0.00157 -0.00156
Br31 -0.00110 -0.00025 -0.00055
Br32 0.00020 0.00199 -0.00071
Br33 0.00121 0.00113 -0.00124
Br34 -0.00017 0.00137 0.00045
Br35 -0.00076 -0.00038 0.00055
Br36 0.00088 0.00041 -0.00005
Br37 -0.00055 0.00002 0.00063
Br38 -0.00136 0.00543 0.00079
Br39 -0.00031 0.00049 -0.00049
Br40 0.00327 -0.04138 -0.02259
Br41 0.00145 0.00305 -0.00096
Br42 -0.00024 0.00025 -0.00018
La1 -0.00485 -0.01623 0.00094
La2 -0.00936 -0.00841 0.00256
La3 0.00081 -0.00083 -0.00121
La4 -0.00071 -0.00092 0.00053
Ce1 -0.00015 -0.00416 0.00044
Ce2 0.00151 0.00264 -0.00064
Pb1 0.00133 0.00410 -0.00096
Pb2 0.00136 0.00092 -0.00059
Pb3 0.00514 -0.00528 0.00092
Pb4 -0.00114 -0.00245 0.00095
Pb5 0.00130 -0.00345 0.00018
Pb6 0.00694 -0.00418 -0.00046

Zn2 moved by 0.00320 0.00565 0.01352; energy -247009.338878
Zn1 -0.00070 -0.00203 -0.00327
Zn2 0.01039 -0.02594 -0.08974
Zn3 -0.00381 -0.00467 0.00083
Zn4 0.00208 -0.00097 0.00229
Zn5 -0.00216 -0.00254 -0.00039
Zn6 0.00121 -0.00082 0.00135
Br1 0.00127 -0.00111 0.00063
Br2 -0.00035 -0.00063 -0.00077
Br3 0.00029 0.00023 0.00147
Br4 -0.00012 -0.00078 -0.00213
Br5 0.00172 0.00013 0.00108
Br6 0.00068 0.00064 0.00084
Br7 -0.00005 0.00094 0.00019
Br8 -0.00519 -0.00016 0.00731
Br9 0.00000 0.00070 0.00182
Br10 -0.00071 0.00046 -0.00081
Br11 0.00034 -0.00011 -0.00044
Br12 0.00171 -0.00159 -0.00051
Br13 -0.00069 -0.02033 0.05795
Br14 -0.00012 -0.00250 0.00202
Br15 -0.00102 0.00074 -0.00100
Br16 -0.00029 -0.00013 -0.00095
Br17 -0.00201 -0.00002 0.00037
Br18 0.00000 -0.00008 -0.00166
Br19 -0.00059 -0.00044 -0.00175
Br20 -0.00021 0.00068 0.00076
Br21 -0.00163 0.00072 -0.00050
Br22 -0.00041 0.00120 0.00179
Br23 0.00209 0.00121 -0.00148
Br24 0.00042 -0.00009 -0.00060
Br25 -0.00036 -0.00081 -0.00190
Br26 0.00063 -0.00030 -0.00026
Br27 -0.00279 0.00315 -0.00150
Br28 0.00032 0.00021 -0.00116
Br29 0.00032 -0.00156 -0.00020
Br30 -0.00064 -0.00011 0.00263
Br31 -0.00145 0.00066 -0.00063
Br32 0.00009 -0.00090 0.00097
Br33 0.00146 0.00129 -0.00104
Br34 -0.00007 0.00213 -0.00193
Br35 0.00148 -0.00096 -0.00044
Br36 0.00075 0.00118 0.00123
Br37 -0.00092 -0.00059 -0.00062
Br38 0.00033 -0.00218 0.00002
Br39 -0.00125 0.00127 -0.00057
Br40 -0.00516 0.03157 0.01741
Br41 0.00152 0.00266 -0.00094
Br42 -0.00029 0.00030 -0.00136
La1 0.00037 0.00124 -0.00450
La2 0.00596 0.00688 -0.00069
La3 -0.00010 -0.00108 0.00036
La4 0.00030 0.00140 0.00093
Ce1 0.00016 -0.00207 0.00300
Ce2 0.00039 0.00170 0.00263
Pb1 0.00149 0.00984 0.00949
Pb2 0.00212 0.00110 0.00350
Pb3 0.00044 -0.00033 0.00041
Pb4 -0.00111 0.00031 -0.00041
Pb5 0.00122 -0.00116 0.00202
Pb6 -0.00735 0.00239 -0.00117

Zn2 moved by -0.00320 -0.00565 -0.01352; energy -247009.338888
Zn1 -0.00224 0.00027 0.00228
Zn2 -0.00566 0.01998 0.09179
Zn3 0.00333 0.00092 -0.00296
Zn4 0.00209 0.00006 0.00145
Zn5 -0.00210 0.00006 -0.00302
Zn6 0.00031 0.00187 0.00003
Br1 -0.00004 0.00081 -0.00117
Br2 -0.00088 -0.00089 0.00117
Br3 0.00317 -0.00126 -0.00274
Br4 0.00111 0.00022 0.00085
Br5 0.00158 -0.00124 -0.00122
Br6 0.00084 0.00007 -0.00115
Br7 -0.00054 0.00085 -0.00025
Br8 0.00175 0.00223 -0.00577
Br9 0.00001 0.00020 0.00006
Br10 -0.00190 0.00158 0.00292
Br11 -0.00022 -0.00047 -0.00081
Br12 0.00204 -0.00173 -0.00006
Br13 -0.00103 0.02202 -0.06192
Br14 0.00092 0.00259 -0.00043
Br15 -0.00182 0.00101 0.00041
Br16 -0.00052 -0.00067 0.00198
Br17 -0.00280 -0.00030 0.00040
Br18 0.00035 0.00029 -0.00005
Br19 -0.00076 0.00135 0.00260
Br20 -0.00068 0.00027 0.00067
Br21 -0.00094 0.00088 0.00028
Br22 -0.00030 0.00071 0.00329
Br23 0.00149 0.00179 0.00010
Br24 0.00083 0.00057 -0.00140
Br25 -0.00020 -0.00055 0.00004
Br26 0.00078 -0.00063 -0.00024
Br27 -0.00163 -0.00141 -0.00026
Br28 0.00090 0.00098 -0.00048
Br29 -0.00007 0.00078 -0.00037
Br30 -0.00034 0.00013 -0.00206
Br31 -0.00086 -0.00109 -0.00031
Br32 -0.00032 0.00132 -0.00214
Br33 0.00087 0.00080 -0.00109
Br34 -0.00010 0.00092 0.00350
Br35 -0.00338 0.00096 -0.00012
Br36 0.00101 0.00044 -0.00034
Br37 0.00039 0.00094 0.00124
Br38 -0.00100 0.00350 0.00130
Br39 0.00117 0.00038 -0.00019
Br40 0.00070 -0.02968 -0.01683
Br41 0.00132 0.00234 -0.00041
Br42 -0.00042 0.00003 0.00098
La1 0.00115 -0.00391 0.00381
La2 -0.00744 -0.00460 0.00346
La3 0.00087 -0.00203 -0.00074
La4 -0.00166 -0.00037 0.00083
Ce1 -0.00053 -0.00349 -0.00280
Ce2 0.00216 0.00094 -0.00211
Pb1 0.00063 -0.01094 -0.01041
Pb2 0.00115 -0.00191 -0.00426
Pb3 0.00081 -0.00212 0.00192
Pb4 -0.00061 -0.00140 0.00145
Pb5 0.00172 -0.00213 -0.00202
Pb6 0.00554 -0.00225 0.00129

Zn3 moved by 0.01500 -0.00001 0.00000; energy -247009.338594
Zn1 -0.00055 -0.00125 -0.00073
Zn2 -0.00455 -0.00343 -0.00220
Zn3 -0.12751 -0.01103 0.02845
Zn4 0.00585 -0.00030 0.00180
Zn5 -0.00121 -0.00097 -0.00090
Zn6 0.00078 0.00049 0.00067
Br1 0.00017 -0.00023 -0.00020
Br2 -0.00066 0.00120 -0.00108
Br3 0.00118 -0.00033 -0.00033
Br4 -0.00016 -0.00171 -0.00046
Br5 0.00137 -0.00044 -0.00022
Br6 0.00059 0.00037 -0.00022
Br7 -0.00015 0.00053 -0.00006
Br8 0.01169 0.00097 0.01396
Br9 -0.00002 0.00046 0.00110
Br10 -0.00302 0.00090 0.00125
Br11 -0.00080 -0.00028 -0.00058
Br12 -0.00126 -0.00158 -0.00042
Br13 -0.00038 0.00032 -0.00069
Br14 0.00052 -0.00059 -0.00012
Br15 0.00163 0.00135 -0.00049
Br16 0.00012 0.00007 -0.00171
Br17 0.03791 -0.00450 -0.04385
Br18 0.00047 0.00124 0.00125
Br19 0.06930 0.02783 -0.00537
Br20 0.00452 -0.01263 0.00158
Br21 -0.00142 0.00053 -0.00004
Br22 -0.00100 0.00089 0.00232
Br23 0.00175 0.00230 -0.00074
Br24 0.00085 0.00021 -0.00100
Br25 -0.00034 -0.00088 -0.00119
Br26 0.00086 -0.00039 -0.00037
Br27 -0.00005 0.00027 -0.00028
Br28 0.00047 0.00024 -0.00058
Br29 -0.00017 -0.00041 -0.00042
Br30 -0.00057 -0.00017 0.00083
Br31 -0.00134 -0.00010 -0.00059
Br32 0.00003 0.00039 -0.00103
Br33 0.00062 0.00100 -0.00107
Br34 -0.00025 0.00160 0.00047
Br35 -0.00113 0.00012 -0.00016
Br36 0.00082 0.00088 0.00049
Br37 0.00080 -0.00029 -0.00158
Br38 -0.00033 0.00136 0.00133
Br39 0.00006 0.00069 -0.00040
Br40 -0.00096 0.00036 0.00067
Br41 0.00041 0.00178 -0.00050
Br42 0.00016 0.00086 -0.00115
La1 -0.00245 0.00146 -0.00290
La2 -0.00049 0.00178 -0.00012
La3 -0.00037 -0.00209 0.00016
La4 -0.00044 0.00062 0.00261
Ce1 0.00150 -0.00201 0.00033
Ce2 0.00533 -0.00886 -0.00127
Pb1 0.00109 -0.00037 0.00041
Pb2 0.00233 0.00765 0.01121
Pb3 0.00142 -0.00094 0.00097
Pb4 -0.00042 -0.00034 -0.00035
Pb5 -0.00030 -0.00313 0.00245
Pb6 -0.00228 -0.00147 0.00109

Zn3 moved by -0.01500 0.00001 0.00000; energy -247009.338615
Zn1 -0.00239 -0.00052 -0.00025
Zn2 0.00903 0.00140 0.00050
Zn3 0.12432 0.00411 -0.03306
Zn4 -0.00169 -0.00060 0.00195
Zn5 -0.00305 -0.00149 -0.00251
Zn6 0.00075 0.00056 0.00071
Br1 0.00106 -0.00008 -0.00033
Br2 -0.00056 -0.00273 0.00147
Br3 0.00228 -0.00070 -0.00096
Br4 0.00115 0.00117 -0.00083
Br5 0.00193 -0.00066 0.00008
Br6 0.00092 0.00034 -0.00009
Br7 -0.00044 0.00127 -0.00001
Br8 -0.01530 0.00096 -0.01252
Br9 0.00004 0.00045 0.00080
Br10 0.00040 0.00115 0.00086
Br11 0.00092 -0.00029 -0.00067
Br12 0.00500 -0.00173 -0.00015
Br13 -0.00154 0.00011 0.00072
Br14 0.00028 0.00066 0.00170
Br15 -0.00449 0.00041 -0.00011
Br16 -0.00093 -0.00086 0.00275
Br17 -0.04437 0.00479 0.04717
Br18 -0.00011 -0.00102 -0.00296
Br19 -0.06609 -0.02432 0.00646
Br20 -0.00565 0.01362 -0.00018
Br21 -0.00114 0.00107 -0.00017
Br22 0.00029 0.00102 0.00275
Br23 0.00183 0.00071 -0.00064
Br24 0.00041 0.00028 -0.00099
Br25 -0.00022 -0.00048 -0.00067
Br26 0.00056 -0.00054 -0.00012
Br27 -0.00402 0.00105 -0.00140
Br28 0.00075 0.00096 -0.00107
Br29 0.00042 -0.00037 -0.00016
Br30 -0.00040 0.00019 -0.00025
Br31 -0.00096 -0.00033 -0.00035
Br32 -0.00025 0.00004 -0.00013
Br33 0.00170 0.00109 -0.00106
Br34 0.00007 0.00146 0.00111
Br35 -0.00077 -0.00012 -0.00040
Br36 0.00096 0.00075 0.00040
Br37 -0.00133 0.00064 0.00221
Br38 -0.00034 -0.00007 -0.00001
Br39 -0.00013 0.00096 -0.00036
Br40 -0.00320 -0.00055 -0.00058
Br41 0.00243 0.00324 -0.00085
Br42 -0.00087 -0.00054 0.00077
La1 0.00394 -0.00416 0.00220
La2 -0.00097 0.00049 0.00289
La3 0.00114 -0.00102 -0.00054
La4 -0.00092 0.00043 -0.00085
Ce1 -0.00189 -0.00357 -0.00013
Ce2 -0.00278 0.01147 0.00182
Pb1 0.00101 -0.00079 -0.00128
Pb2 0.00097 -0.00849 -0.01201
Pb3 -0.00014 -0.00152 0.00135
Pb4 -0.00129 -0.00075 0.00138
Pb5 0.00324 -0.00015 -0.00245
Pb6 0.00046 0.00162 -0.00098

Zn3 moved by 0.00007 0.01500 -0.00001; energy -247009.339008
Zn1 -0.00120 -0.00123 -0.00110
Zn2 0.00220 -0.00256 -0.00333
Zn3 -0.00955 -0.06957 -0.01318
Zn4 0.00157 -0.00322 0.00187
Zn5 -0.00249 -0.00158 -0.00243
Zn6 0.00063 0.00056 -0.00074
Br1 0.00079 -0.00059 -0.00027
Br2 -0.00037 -0.00209 0.00100
Br3 0.00158 -0.00050 -0.00035
Br4 0.00027 -0.00140 -0.00028
Br5 0.00157 -0.00054 -0.00001
Br6 0.00082 0.00066 -0.00014
Br7 -0.00250 0.00094 -0.00083
Br8 -0.00016 0.00553 0.00443
Br9 0.00079 -0.00006 0.00037
Br10 -0.00146 0.00008 0.00087
Br11 -0.00023 0.00075 0.00026
Br12 0.00148 -0.00150 -0.00059
Br13 -0.00093 0.00041 -0.00011
Br14 -0.00001 0.00082 -0.00034
Br15 -0.00041 -0.00168 -0.00079
Br16 -0.00038 -0.00024 -0.00130
Br17 -0.00969 0.00282 0.00782
Br18 0.00005 -0.00018 -0.00159
Br19 0.02585 0.01100 -0.00252
Br20 -0.01567 0.03967 -0.00374
Br21 -0.00006 -0.00012 0.00026
Br22 -0.00027 0.00142 0.00272
Br23 0.00158 0.00055 -0.00080
Br24 0.00069 0.00020 -0.00127
Br25 -0.00028 -0.00076 0.00042
Br26 0.00079 0.00001 -0.00005
Br27 -0.00168 0.00256 -0.00142
Br28 0.00158 0.00006 -0.00079
Br29 -0.00001 -0.00039 -0.00050
Br30 -0.00052 -0.00015 0.00021
Br31 -0.00119 0.00003 -0.00050
Br32 -0.00062 -0.00049 -0.00128
Br33 0.00148 0.00120 -0.00120
Br34 0.00000 0.00150 0.00099
Br35 -0.00093 -0.00006 -0.00039
Br36 0.00084 0.00077 0.00082
Br37 0.00020 -0.00021 -0.00073
Br38 0.00014 -0.00263 -0.00089
Br39 0.00008 0.00050 -0.00016
Br40 -0.00234 -0.00116 0.00037
Br41 0.00113 0.00306 -0.00073
Br42 -0.00142 -0.00160 0.00192
La1 0.00255 -0.00008 0.01292
La2 -0.00121 0.00378 0.00159
La3 -0.00005 -0.00075 -0.00037
La4 -0.00062 0.00038 0.00273
Ce1 -0.00105 -0.00130 -0.00060
Ce2 -0.00116 0.00504 0.00269
Pb1 0.00101 -0.00031 0.00000
Pb2 0.00350 0.00524 0.00595
Pb3 0.00103 -0.00278 0.00163
Pb4 -0.00078 -0.00048 0.00131
Pb5 0.00562 0.00791 -0.00688
Pb6 -0.00058 0.00276 -0.00095

Zn3 moved by -0.00007 -0.01500 0.00001; energy -247009.339043
Zn1 -0.00174 -0.00053 0.00011
Zn2 0.00225 0.00047 0.00163
Zn3 0.00674 0.07001 0.01101
Zn4 0.00259 0.00232 0.00187
Zn5 -0.00177 -0.00088 -0.00098
Zn6 0.00090 0.00049 0.00214
Br1 0.00044 0.00028 -0.00027
Br2 -0.00084 0.00057 -0.00061
Br3 0.00188 -0.00053 -0.00094
Br4 0.00072 0.00087 -0.00101
Br5 0.00173 -0.00056 -0.00012
Br6 0.00069 0.00004 -0.00017
Br7 0.00193 0.00085 0.00078
Br8 -0.00339 -0.00348 -0.00244
Br9 -0.00078 0.00097 0.00153
Br10 -0.00115 0.00197 0.00124
Br11 0.00034 -0.00133 -0.00151
Br12 0.00226 -0.00181 0.00002
Br13 -0.00098 0.00002 0.00013
Br14 0.00081 -0.00076 0.00192
Br15 -0.00244 0.00343 0.00018
Br16 -0.00044 -0.00054 0.00235
Br17 0.00520 -0.00332 -0.00743
Br18 0.00030 0.00040 -0.00012
Br19 -0.02649 -0.01007 0.00347
Br20 0.01599 -0.04266 0.00532
Br21 -0.00252 0.00172 -0.00047
Br22 -0.00044 0.00048 0.00236
Br23 0.00200 0.00246 -0.00058
Br24 0.00057 0.00029 -0.00072
Br25 -0.00028 -0.00060 -0.00230
Br26 0.00062 -0.00094 -0.00045
Br27 -0.00238 -0.00127 -0.00026
Br28 -0.00037 0.00114 -0.00086
Br29 0.00026 -0.00039 -0.00008
Br30 -0.00045 0.00017 0.00037
Br31 -0.00111 -0.00046 -0.00044
Br32 0.00040 0.00091 0.00012
Br33 0.00084 0.00090 -0.00093
Br34 -0.00017 0.00155 0.00059
Br35 -0.00096 0.00006 -0.00018
Br36 0.00093 0.00086 0.00007
Br37 -0.00074 0.00056 0.00135
Br38 -0.00081 0.00391 0.00220
Br39 -0.00016 0.00115 -0.00060
Br40 -0.00184 0.00097 -0.00028
Br41 0.00172 0.00194 -0.00062
Br42 0.00072 0.00193 -0.00231
La1 -0.00105 -0.00261 -0.01368
La2 -0.00025 -0.00151 0.00118
La3 0.00082 -0.00237 0.00000
La4 -0.00074 0.00067 -0.00098
Ce1 0.00067 -0.00427 0.00081
Ce2 0.00369 -0.00246 -0.00213
Pb1 0.00110 -0.00084 -0.00087
Pb2 -0.00019 -0.00613 -0.00677
Pb3 0.00023 0.00034 0.00069
Pb4 -0.00093 -0.00060 -0.00028
Pb5 -0.00268 -0.01120 0.00688
Pb6 -0.00125 -0.00261 0.00105

Zn3 moved by 0.00320 0.00565 0.01352; energy -247009.338889
Zn1 -0.00044 -0.00175 -0.00026
Zn2 -0.00822 -0.00785 0.00435
Zn3 -0.00101 -0.04089 -0.07782
Zn4 0.00063 -0.00283 0.00013
Zn5 -0.00229 -0.00185 -0.00130
Zn6 0.00065 0.00000 0.00169
Br1 0.00051 -0.00039 -0.00025
Br2 -0.00076 -0.00134 0.00319
Br3 0.00148 -0.00019 -0.00036
Br4 0.00025 -0.00140 0.00049
Br5 0.00123 -0.00006 0.00004
Br6 0.00019 0.00042 -0.00121
Br7 -0.00184 -0.00031 0.00007
Br8 0.02123 0.00079 0.03187
Br9 0.00096 -0.00040 0.00032
Br10 -0.00096 0.00008 0.00039
Br11 -0.00020 0.00049 0.00144
Br12 0.00376 -0.00189 -0.00031
Br13 -0.00021 0.00020 -0.00242
Br14 0.00033 -0.00059 -0.00210
Br15 -0.00088 -0.00157 -0.00020
Br16 -0.00085 -0.00108 -0.00239
Br17 -0.03509 0.00338 0.03528
Br18 0.00000 -0.00037 -0.00260
Br19 0.02311 0.01027 0.00015
Br20 -0.00517 0.01265 0.00343
Br21 -0.00097 0.00034 0.00006
Br22 -0.00036 0.00138 0.00244
Br23 0.00172 0.00078 0.00012
Br24 0.00071 -0.00006 -0.00162
Br25 -0.00026 -0.00054 -0.00100
Br26 0.00083 -0.00022 -0.00055
Br27 0.00139 -0.00057 -0.00114
Br28 0.00088 0.00007 0.00017
Br29 -0.00005 -0.00076 -0.00083
Br30 -0.00029 0.00021 -0.00039
Br31 -0.00113 0.00003 -0.00088
Br32 -0.00067 -0.00043 -0.00163
Br33 0.00135 0.00092 -0.00162
Br34 -0.00003 0.00200 0.00015
Br35 -0.00074 -0.00014 -0.00080
Br36 0.00084 0.00101 -0.00005
Br37 -0.00005 -0.00045 -0.00100
Br38 -0.00028 0.00002 0.00139
Br39 -0.00021 0.00108 -0.00066
Br40 -0.00071 0.00254 0.00049
Br41 0.00160 0.00332 -0.00062
Br42 -0.00093 -0.00063 0.00008
La1 -0.00210 0.00956 0.00371
La2 -0.00195 0.00165 0.00039
La3 0.00020 -0.00057 0.00232
La4 -0.00010 0.00153 0.00535
Ce1 -0.00061 -0.00232 -0.00058
Ce2 -0.00257 0.01012 0.00037
Pb1 0.00068 0.00012 0.00252
Pb2 0.00418 0.00545 0.00395
Pb3 0.00111 -0.00095 0.00050
Pb4 -0.00114 -0.00053 0.00256
Pb5 0.00330 0.00199 -0.00324
Pb6 -0.00003 0.00055 -0.00156

Zn3 moved by -0.00320 -0.00565 -0.01352; energy -247009.338927
Zn1 -0.00251 -0.00002 -0.00073
Zn2 0.01273 0.00584 -0.00609
Zn3 0.00302 0.03703 0.07814
Zn4 0.00353 0.00192 0.00361
Zn5 -0.00197 -0.00062 -0.00211
Zn6 0.00088 0.00105 -0.00030
Br1 0.00072 0.00009 -0.00029
Br2 -0.00046 -0.00017 -0.00280
Br3 0.00198 -0.00085 -0.00092
Br4 0.00074 0.00086 -0.00177
Br5 0.00207 -0.00104 -0.00017
Br6 0.00132 0.00029 0.00090
Br7 0.00126 0.00211 -0.00013
Br8 -0.02628 0.00127 -0.03320
Br9 -0.00094 0.00131 0.00157
Br10 -0.00166 0.00196 0.00173
Br11 0.00032 -0.00107 -0.00270
Br12 0.00000 -0.00142 -0.00026
Br13 -0.00170 0.00023 0.00244
Br14 0.00047 0.00066 0.00367
Br15 -0.00196 0.00332 -0.00039
Br16 0.00003 0.00028 0.00342
Br17 0.02879 -0.00362 -0.03373
Br18 0.00036 0.00059 0.00090
Br19 -0.02418 -0.00933 0.00049
Br20 0.00434 -0.01171 -0.00182
Br21 -0.00160 0.00126 -0.00027
Br22 -0.00035 0.00053 0.00264
Br23 0.00186 0.00223 -0.00150
Br24 0.00055 0.00054 -0.00037
Br25 -0.00031 -0.00083 -0.00087
Br26 0.00059 -0.00071 0.00005
Br27 -0.00547 0.00189 -0.00054
Br28 0.00034 0.00113 -0.00182
Br29 0.00030 -0.00003 0.00026
Br30 -0.00068 -0.00018 0.00096
Br31 -0.00118 -0.00045 -0.00006
Br32 0.00045 0.00086 0.00046
Br33 0.00098 0.00118 -0.00051
Br34 -0.00014 0.00105 0.00144
Br35 -0.00116 0.00014 0.00023
Br36 0.00093 0.00062 0.00094
Br37 -0.00048 0.00080 0.00162
Br38 -0.00039 0.00126 -0.00008
Br39 0.00014 0.00058 -0.00010
Br40 -0.00346 -0.00274 -0.00041
Br41 0.00125 0.00169 -0.00073
Br42 0.00022 0.00096 -0.00046
La1 0.00361 -0.01230 -0.00442
La2 0.00049 0.00061 0.00239
La3 0.00057 -0.00254 -0.00270
La4 -0.00127 -0.00047 -0.00357
Ce1 0.00023 -0.00325 0.00078
Ce2 0.00511 -0.00751 0.00017
Pb1 0.00142 -0.00127 -0.00339
Pb2 -0.00086 -0.00626 -0.00478
Pb3 0.00016 -0.00151 0.00183
Pb4 -0.00057 -0.00056 -0.00153
Pb5 -0.00035 -0.00525 0.00322
Pb6 -0.00179 -0.00042 0.00168

Zn4 moved by 0.01500 -0.00001 0.00000; energy -247009.339218
Zn1 -0.00146 -0.00102 -0.00057
Zn2 0.00255 -0.00081 -0.00103
Zn3 0.00358 -0.00239 -0.00337
Zn4 -0.04599 0.02054 0.01281
Zn5 -0.00891 -0.00120 -0.01169
Zn6 0.00106 0.00062 0.00107
Br1 0.00093 -0.00019 -0.00028
Br2 -0.00061 -0.00077 0.00077
Br3 0.00177 -0.00059 -0.00057
Br4 0.00067 -0.00017 -0.00058
Br5 0.00174 -0.00037 0.00021
Br6 0.00073 0.00042 -0.00070
Br7 -0.00056 0.00069 0.00054
Br8 -0.00223 0.00099 0.00116
Br9 -0.00004 0.00049 0.00090
Br10 -0.00108 0.00090 0.00072
Br11 0.00052 0.00116 -0.00292
Br12 0.00766 -0.00868 -0.00374
Br13 -0.00099 0.00020 0.00018
Br14 0.00036 -0.00002 0.00115
Br15 -0.00165 0.00049 -0.00031
Br16 -0.00070 0.00026 0.00056
Br17 -0.00467 -0.00223 0.00160
Br18 0.00020 0.00012 -0.00138
Br19 -0.00243 0.00056 0.00071
Br20 -0.00113 0.00061 0.00072
Br21 -0.00253 -0.00043 -0.00066
Br22 0.02896 0.00864 -0.00388
Br23 0.00152 0.00358 -0.00029
Br24 0.00045 0.00030 -0.00090
Br25 -0.00083 -0.00096 -0.00150
Br26 0.00053 -0.00053 -0.00024
Br27 -0.00180 0.00061 -0.00071
Br28 0.00123 0.00004 -0.00122
Br29 0.00034 -0.00030 -0.00030
Br30 -0.00041 0.00008 0.00021
Br31 -0.00192 0.00080 0.00153
Br32 -0.00015 0.00028 0.00011
Br33 0.00301 0.00144 -0.00047
Br34 0.00144 -0.00086 0.00140
Br35 -0.00077 -0.00007 -0.00030
Br36 0.00083 0.00079 0.00043
Br37 -0.00041 0.00036 0.00038
Br38 -0.00054 0.00070 0.00088
Br39 -0.00026 0.00084 -0.00046
Br40 -0.00225 0.00003 0.00001
Br41 0.02863 -0.01989 0.00472
Br42 -0.00062 0.00047 -0.00083
La1 0.00157 -0.00135 -0.00066
La2 -0.00061 0.00141 0.00151
La3 0.00077 -0.00146 0.00052
La4 -0.00024 -0.00069 0.00003
Ce1 -0.01158 -0.00063 0.00256
Ce2 -0.00136 0.00286 0.00209
Pb1 0.00129 -0.00013 -0.00084
Pb2 0.00092 -0.00152 -0.00065
Pb3 0.00030 -0.00104 0.00130
Pb4 -0.00087 -0.00044 0.00074
Pb5 0.00651 -0.00262 0.00071
Pb6 -0.00046 0.00006 -0.00120

Zn4 moved by -0.01500 0.00001 0.00000; energy -247009.339152
Zn1 -0.00149 -0.00074 -0.00042
Zn2 0.00194 -0.00123 -0.00069
Zn3 -0.00396 -0.00133 0.00119
Zn4 0.05089 -0.01845 -0.01099
Zn5 0.00468 -0.00125 0.00830
Zn6 0.00046 0.00043 0.00031
Br1 0.00030 -0.00012 -0.00025
Br2 -0.00061 -0.00075 -0.00037
Br3 0.00169 -0.00044 -0.00072
Br4 0.00032 -0.00038 -0.00071
Br5 0.00156 -0.00073 -0.00034
Br6 0.00078 0.00029 0.00038
Br7 -0.00002 0.00111 -0.00060
Br8 -0.00146 0.00099 0.00058
Br9 0.00005 0.00041 0.00099
Br10 -0.00154 0.00117 0.00140
Br11 -0.00042 -0.00189 0.00236
Br12 -0.00379 0.00506 0.00299
Br13 -0.00092 0.00023 -0.00016
Br14 0.00045 0.00009 0.00044
Br15 -0.00121 0.00125 -0.00029
Br16 -0.00012 -0.00106 0.00047
Br17 -0.00021 0.00183 -0.00081
Br18 0.00015 0.00009 -0.00034
Br19 0.00106 0.00034 0.00019
Br20 0.00024 0.00034 0.00070
Br21 -0.00003 0.00202 0.00044
Br22 -0.03118 -0.00780 0.01003
Br23 0.00206 -0.00058 -0.00109
Br24 0.00081 0.00018 -0.00111
Br25 0.00026 -0.00041 -0.00036
Br26 0.00088 -0.00039 -0.00026
Br27 -0.00227 0.00070 -0.00097
Br28 -0.00002 0.00115 -0.00043
Br29 -0.00009 -0.00049 -0.00027
Br30 -0.00056 -0.00006 0.00037
Br31 -0.00038 -0.00122 -0.00247
Br32 -0.00008 0.00014 -0.00127
Br33 -0.00068 0.00066 -0.00166
Br34 -0.00162 0.00394 0.00018
Br35 -0.00112 0.00006 -0.00027
Br36 0.00094 0.00084 0.00045
Br37 -0.00012 -0.00001 0.00024
Br38 -0.00014 0.00060 0.00044
Br39 0.00018 0.00081 -0.00030
Br40 -0.00191 -0.00022 0.00008
Br41 -0.02507 0.02337 -0.00574
Br42 -0.00008 -0.00014 0.00045
La1 -0.00007 -0.00136 -0.00008
La2 -0.00084 0.00086 0.00125
La3 0.00001 -0.00165 -0.00089
La4 -0.00112 0.00174 0.00174
Ce1 0.01122 -0.00491 -0.00237
Ce2 0.00383 -0.00017 -0.00155
Pb1 0.00082 -0.00103 -0.00004
Pb2 0.00240 0.00070 -0.00012
Pb3 0.00097 -0.00138 0.00105
Pb4 -0.00084 -0.00064 0.00029
Pb5 -0.00363 -0.00065 -0.00069
Pb6 -0.00137 0.00008 0.00132

Zn4 moved by 0.00007 0.01500 -0.00001; energy -247009.338729
Zn1 -0.00151 -0.00085 -0.00108
Zn2 0.00234 -0.00088 -0.00151
Zn3 -0.00004 -0.00462 -0.00258
Zn4 0.02067 -0.10912 0.01521
Zn5 -0.00457 -0.00272 -0.00821
Zn6 0.00097 0.00067 -0.00090
Br1 0.00088 0.00000 -0.00044
Br2 -0.00132 -0.00235 0.00203
Br3 0.00168 -0.00048 -0.00056
Br4 0.00018 -0.00202 -0.00052
Br5 0.00160 -0.00063 0.00010
Br6 0.00084 0.00049 0.00019
Br7 -0.00049 0.00128 -0.00087
Br8 -0.00183 0.00139 0.00136
Br9 0.00030 0.00062 0.00065
Br10 -0.00027 -0.00374 0.00092
Br11 0.00120 0.00650 -0.01970
Br12 -0.00369 0.04350 0.02426
Br13 -0.00099 0.00005 0.00026
Br14 0.00029 -0.00005 0.00078
Br15 -0.00063 -0.00092 0.00051
Br16 -0.00005 0.00046 -0.00066
Br17 -0.00404 0.00063 0.00167
Br18 -0.00050 -0.00038 -0.00236
Br19 0.00014 0.00121 0.00069
Br20 -0.00055 0.00173 0.00017
Br21 -0.00112 -0.00040 0.00049
Br22 0.01603 0.00817 -0.00179
Br23 0.00303 -0.00174 -0.00098
Br24 0.00051 0.00032 -0.00084
Br25 0.00012 -0.00091 0.00035
Br26 0.00068 0.00014 -0.00002
Br27 -0.00177 0.00099 -0.00073
Br28 0.00003 -0.00002 -0.00354
Br29 0.00026 -0.00021 -0.00107
Br30 -0.00040 0.00017 0.00028
Br31 -0.00188 0.00088 0.00088
Br32 -0.00020 0.00010 -0.00050
Br33 0.00213 0.00248 -0.00040
Br34 -0.00017 -0.00043 0.00277
Br35 -0.00081 -0.00017 -0.00029
Br36 0.00088 0.00070 0.00082
Br37 -0.00009 -0.00013 -0.00034
Br38 -0.00044 0.00034 0.00022
Br39 -0.00007 0.00028 -0.00009
Br40 -0.00216 -0.00035 0.00020
Br41 -0.03004 0.03720 -0.00866
Br42 -0.00042 -0.00106 0.00043
La1 0.00031 -0.00207 0.00066
La2 -0.00070 0.00255 0.00173
La3 0.00034 -0.00016 -0.00055
La4 -0.00092 -0.00081 0.00180
Ce1 0.00537 0.01184 -0.00107
Ce2 0.00982 0.01081 -0.00093
Pb1 0.00122 0.00126 -0.00062
Pb2 -0.00621 0.00385 0.00013
Pb3 0.00038 -0.00588 0.00167
Pb4 -0.00057 -0.00192 0.00070
Pb5 -0.00312 0.00240 0.00026
Pb6 -0.00064 0.00199 -0.00037

Zn4 moved by -0.00007 -0.01500 0.00001; energy -247009.338747
Zn1 -0.00144 -0.00092 0.00009
Zn2 0.00214 -0.00117 -0.00020
Zn3 -0.00038 0.00093 0.00045
Zn4 -0.01783 0.10719 -0.01460
Zn5 0.00031 0.00026 0.00478
Zn6 0.00056 0.00038 0.00228
Br1 0.00034 -0.00031 -0.00010
Br2 0.00008 0.00082 -0.00163
Br3 0.00178 -0.00055 -0.00073
Br4 0.00081 0.00147 -0.00077
Br5 0.00170 -0.00047 -0.00024
Br6 0.00067 0.00021 -0.00051
Br7 -0.00010 0.00052 0.00082
Br8 -0.00185 0.00059 0.00037
Br9 -0.00028 0.00029 0.00125
Br10 -0.00234 0.00581 0.00119
Br11 -0.00108 -0.00747 0.01881
Br12 0.00705 -0.04314 -0.02294
Br13 -0.00092 0.00038 -0.00023
Br14 0.00051 0.00012 0.00080
Br15 -0.00223 0.00268 -0.00110
Br16 -0.00076 -0.00125 0.00171
Br17 -0.00078 -0.00096 -0.00090
Br18 0.00085 0.00060 0.00064
Br19 -0.00150 -0.00028 0.00021
Br20 -0.00034 -0.00079 0.00124
Br21 -0.00144 0.00199 -0.00071
Br22 -0.01718 -0.00628 0.00712
Br23 0.00056 0.00472 -0.00040
Br24 0.00074 0.00016 -0.00116
Br25 -0.00070 -0.00046 -0.00221
Br26 0.00074 -0.00107 -0.00048
Br27 -0.00231 0.00032 -0.00096
Br28 0.00119 0.00122 0.00190
Br29 -0.00001 -0.00058 0.00049
Br30 -0.00057 -0.00014 0.00031
Br31 -0.00043 -0.00131 -0.00181
Br32 -0.00002 0.00032 -0.00066
Br33 0.00019 -0.00038 -0.00173
Br34 0.00000 0.00348 -0.00120
Br35 -0.00108 0.00016 -0.00028
Br36 0.00089 0.00092 0.00006
Br37 -0.00044 0.00049 0.00097
Br38 -0.00023 0.00096 0.00109
Br39 -0.00001 0.00137 -0.00067
Br40 -0.00200 0.00016 -0.00011
Br41 0.03506 -0.03447 0.00789
Br42 -0.00029 0.00138 -0.00082
La1 0.00120 -0.00062 -0.00138
La2 -0.00076 -0.00029 0.00103
La3 0.00043 -0.00295 0.00017
La4 -0.00045 0.00186 -0.00004
Ce1 -0.00575 -0.01748 0.00134
Ce2 -0.00728 -0.00810 0.00148
Pb1 0.00088 -0.00241 -0.00025
Pb2 0.00948 -0.00468 -0.00092
Pb3 0.00089 0.00346 0.00064
Pb4 -0.00115 0.00083 0.00033
Pb5 0.00603 -0.00568 -0.00025
Pb6 -0.00119 -0.00184 0.00049

Zn4 moved by 0.00320 0.00565 0.01352; energy -247009.338918
Zn1 -0.00149 -0.00220 0.00081
Zn2 0.00269 -0.00237 -0.00019
Zn3 0.00058 -0.00300 -0.00384
Zn4 0.00992 -0.02569 -0.08666
Zn5 -0.00578 -0.00410 0.00014
Zn6 0.00076 0.00000 0.00111
Br1 0.00080 -0.00131 -0.00019
Br2 -0.00078 -0.00092 0.00253
Br3 0.00143 0.00036 -0.00081
Br4 0.00068 -0.00138 0.00089
Br5 0.00194 -0.00030 -0.00004
Br6 0.00079 0.00099 -0.00292
Br7 0.00213 -0.00006 -0.00018
Br8 -0.00197 0.00136 0.00164
Br9 -0.00065 -0.00031 0.00003
Br10 -0.00063 -0.00188 0.00041
Br11 0.00057 -0.02093 0.05724
Br12 -0.00107 0.03004 0.01704
Br13 -0.00104 0.00009 -0.00096
Br14 0.00047 0.00016 -0.00037
Br15 -0.00082 -0.00006 0.00059
Br16 -0.00013 -0.00027 -0.00045
Br17 -0.00385 0.00058 0.00251
Br18 -0.00045 -0.00042 -0.00230
Br19 -0.00063 0.00114 0.00160
Br20 -0.00052 0.00076 0.00170
Br21 -0.00103 0.00085 0.00012
Br22 -0.00343 -0.00009 0.00880
Br23 0.00179 0.00178 0.00015
Br24 0.00122 -0.00031 -0.00287
Br25 -0.00002 -0.00050 -0.00074
Br26 0.00053 -0.00039 -0.00048
Br27 -0.00325 0.00110 -0.00104
Br28 0.00010 -0.00190 0.00043
Br29 0.00053 -0.00054 -0.00099
Br30 -0.00036 0.00028 -0.00119
Br31 -0.00074 -0.00007 -0.00049
Br32 -0.00028 0.00001 -0.00138
Br33 0.00127 0.00014 -0.00329
Br34 0.00015 0.00171 0.00087
Br35 -0.00131 -0.00009 -0.00067
Br36 0.00083 0.00106 -0.00032
Br37 0.00003 -0.00012 -0.00049
Br38 -0.00053 0.00032 0.00106
Br39 0.00006 0.00099 -0.00064
Br40 -0.00216 0.00007 0.00003
Br41 0.00044 0.00533 -0.00137
Br42 -0.00064 -0.00022 -0.00051
La1 0.00026 -0.00087 0.00019
La2 0.00024 0.00200 0.00144
La3 0.00072 -0.00085 0.00273
La4 -0.00158 0.00091 0.00328
Ce1 -0.00055 -0.00016 -0.00401
Ce2 0.00794 0.00697 -0.00181
Pb1 0.00082 -0.00006 0.00158
Pb2 -0.00480 0.00190 -0.00164
Pb3 0.00109 0.00923 0.01110
Pb4 -0.00035 0.00101 0.00441
Pb5 0.00123 -0.00073 -0.00076
Pb6 -0.00116 0.00094 -0.00088

Zn4 moved by -0.00320 -0.00565 -0.01352; energy -247009.338850
Zn1 -0.00145 0.00043 -0.00180
Zn2 0.00180 0.00032 -0.00151
Zn3 -0.00100 -0.00069 0.00172
Zn4 -0.00550 0.02086 0.09416
Zn5 0.00145 0.00158 -0.00356
Zn6 0.00077 0.00104 0.00027
Br1 0.00043 0.00100 -0.00035
Br2 -0.00045 -0.00061 -0.00214
Br3 0.00202 -0.00139 -0.00048
Br4 0.00031 0.00083 -0.00219
Br5 0.00136 -0.00079 -0.00010
Br6 0.00072 -0.00028 0.00259
Br7 -0.00272 0.00186 0.00012
Br8 -0.00171 0.00062 0.00008
Br9 0.00067 0.00122 0.00186
Br10 -0.00198 0.00395 0.00170
Br11 -0.00028 0.02161 -0.06248
Br12 0.00454 -0.03127 -0.01713
Br13 -0.00088 0.00034 0.00098
Br14 0.00033 -0.00009 0.00196
Br15 -0.00203 0.00182 -0.00118
Br16 -0.00068 -0.00052 0.00150
Br17 -0.00096 -0.00090 -0.00172
Br18 0.00080 0.00062 0.00059
Br19 -0.00074 -0.00022 -0.00070
Br20 -0.00036 0.00018 -0.00028
Br21 -0.00154 0.00075 -0.00034
Br22 0.00296 0.00208 -0.00390
Br23 0.00179 0.00122 -0.00154
Br24 0.00003 0.00079 0.00088
Br25 -0.00055 -0.00087 -0.00112
Br26 0.00088 -0.00054 -0.00002
Br27 -0.00082 0.00020 -0.00065
Br28 0.00111 0.00311 -0.00207
Br29 -0.00027 -0.00025 0.00042
Br30 -0.00060 -0.00026 0.00175
Br31 -0.00155 -0.00036 -0.00045
Br32 0.00006 0.00041 0.00022
Br33 0.00107 0.00194 0.00111
Br34 -0.00031 0.00135 0.00072
Br35 -0.00059 0.00008 0.00011
Br36 0.00094 0.00057 0.00120
Br37 -0.00057 0.00048 0.00111
Br38 -0.00014 0.00098 0.00026
Br39 -0.00014 0.00067 -0.00012
Br40 -0.00201 -0.00026 0.00005
Br41 0.00206 0.00011 -0.00003
Br42 -0.00007 0.00055 0.00013
La1 0.00124 -0.00182 -0.00091
La2 -0.00170 0.00026 0.00133
La3 0.00005 -0.00226 -0.00310
La4 0.00021 0.00015 -0.00152
Ce1 0.00019 -0.00540 0.00425
Ce2 -0.00541 -0.00433 0.00234
Pb1 0.00128 -0.00109 -0.00245
Pb2 0.00808 -0.00275 0.00084
Pb3 0.00019 -0.01163 -0.00882
Pb4 -0.00136 -0.00206 -0.00334
Pb5 0.00169 -0.00255 0.00077
Pb6 -0.00067 -0.00080 0.00100

Zn5 moved by 0.01500 -0.00001 0.00000; energy -247009.338569
Zn1 -0.00056 -0.00062 0.00033
Zn2 0.00225 -0.00106 -0.00088
Zn3 0.00071 -0.00221 -0.00130
Zn4 -0.00471 -0.00285 0.00048
Zn5 -0.12903 -0.01010 0.02780
Zn6 0.00450 0.00065 0.00062
Br1 0.00033 -0.00017 -0.00040
Br2 -0.00070 -0.00094 0.00074
Br3 0.00154 -0.00040 -0.00077
Br4 0.00064 -0.00010 -0.00110
Br5 0.00112 -0.00059 -0.00008
Br6 0.00060 0.00043 -0.00048
Br7 -0.00048 0.00102 0.00009
Br8 -0.00191 0.00105 0.00091
Br9 0.00105 0.00000 -0.00092
Br10 -0.00131 0.00175 0.00174
Br11 0.00064 -0.00019 -0.00133
Br12 0.00300 -0.00122 0.00034
Br13 -0.00102 0.00001 -0.00025
Br14 0.00092 0.00075 -0.00014
Br15 -0.00186 0.00080 -0.00022
Br16 -0.00046 0.00157 -0.00077
Br17 -0.00295 0.00002 0.00070
Br18 -0.00047 -0.00131 -0.00065
Br19 -0.00096 0.00057 0.00030
Br20 -0.00061 0.00048 0.00064
Br21 -0.00115 0.00042 -0.00012
Br22 0.01319 0.00099 0.01580
Br23 0.00177 0.00152 -0.00054
Br24 -0.00110 0.00013 -0.00079
Br25 -0.00114 -0.00067 -0.00088
Br26 -0.00242 -0.00042 -0.00040
Br27 -0.00194 0.00052 -0.00086
Br28 0.00073 -0.00004 -0.00172
Br29 0.00319 0.00004 -0.00047
Br30 0.00005 0.00049 -0.00194
Br31 0.03917 -0.00468 -0.04483
Br32 0.00018 0.00132 0.00149
Br33 0.07072 0.02838 -0.00675
Br34 0.00491 -0.01169 0.00155
Br35 -0.00109 -0.00027 -0.00022
Br36 0.00024 0.00075 0.00021
Br37 -0.00031 0.00097 0.00027
Br38 -0.00012 0.00061 0.00066
Br39 -0.00106 0.00009 -0.00020
Br40 -0.00193 -0.00002 -0.00008
Br41 0.00345 0.00211 -0.00013
Br42 -0.00049 -0.00020 0.00005
La1 0.00000 -0.00188 -0.00002
La2 -0.00049 0.00123 0.00310
La3 0.00208 -0.00077 0.00003
La4 0.00341 -0.00968 -0.00069
Ce1 -0.00340 0.00004 -0.00240
Ce2 0.00150 0.00196 -0.00122
Pb1 -0.00070 -0.00204 0.00200
Pb2 0.00026 -0.00197 0.00063
Pb3 0.00067 -0.00102 0.00201
Pb4 -0.00021 0.00755 0.01208
Pb5 0.00225 -0.00136 -0.00020
Pb6 -0.00048 0.00028 -0.00080

Zn5 moved by -0.01500 0.00001 0.00000; energy -247009.338646
Zn1 -0.00238 -0.00114 -0.00131
Zn2 0.00223 -0.00099 -0.00083
Zn3 -0.00113 -0.00148 -0.00082
Zn4 0.00888 0.00196 0.00327
Zn5 0.12201 0.00440 -0.03371
Zn6 -0.00298 0.00042 0.00078
Br1 0.00090 -0.00013 -0.00014
Br2 -0.00052 -0.00058 -0.00034
Br3 0.00192 -0.00063 -0.00052
Br4 0.00035 -0.00045 -0.00018
Br5 0.00218 -0.00051 -0.00006
Br6 0.00092 0.00028 0.00017
Br7 -0.00011 0.00078 -0.00015
Br8 -0.00177 0.00093 0.00082
Br9 -0.00103 0.00091 0.00281
Br10 -0.00130 0.00029 0.00037
Br11 -0.00052 -0.00040 0.00008
Br12 0.00076 -0.00209 -0.00091
Br13 -0.00090 0.00042 0.00028
Br14 -0.00012 -0.00068 0.00173
Br15 -0.00099 0.00096 -0.00037
Br16 -0.00035 -0.00237 0.00181
Br17 -0.00187 -0.00035 0.00008
Br18 0.00082 0.00154 -0.00106
Br19 -0.00041 0.00035 0.00060
Br20 -0.00028 0.00046 0.00077
Br21 -0.00143 0.00118 -0.00009
Br22 -0.01382 0.00086 -0.01101
Br23 0.00181 0.00149 -0.00083
Br24 0.00235 0.00036 -0.00121
Br25 0.00058 -0.00070 -0.00099
Br26 0.00383 -0.00050 -0.00010
Br27 -0.00213 0.00079 -0.00083
Br28 0.00049 0.00123 0.00008
Br29 -0.00294 -0.00083 -0.00010
Br30 -0.00103 -0.00047 0.00251
Br31 -0.04311 0.00488 0.04644
Br32 -0.00039 -0.00090 -0.00265
Br33 -0.06385 -0.02369 0.00482
Br34 -0.00533 0.01479 0.00002
Br35 -0.00080 0.00026 -0.00035
Br36 0.00154 0.00088 0.00067
Br37 -0.00023 -0.00062 0.00035
Br38 -0.00055 0.00068 0.00066
Br39 0.00098 0.00156 -0.00056
Br40 -0.00223 -0.00017 0.00017
Br41 -0.00059 0.00290 -0.00122
Br42 -0.00021 0.00053 -0.00043
La1 0.00150 -0.00081 -0.00070
La2 -0.00096 0.00104 -0.00034
La3 -0.00131 -0.00236 -0.00041
La4 -0.00478 0.01071 0.00248
Ce1 0.00302 -0.00560 0.00263
Ce2 0.00105 0.00068 0.00175
Pb1 0.00282 0.00090 -0.00288
Pb2 0.00301 0.00113 -0.00143
Pb3 0.00060 -0.00144 0.00031
Pb4 -0.00148 -0.00862 -0.01105
Pb5 0.00069 -0.00193 0.00020
Pb6 -0.00135 -0.00014 0.00091

Zn5 moved by 0.00007 0.01500 -0.00001; energy -247009.339016
Zn1 -0.00182 -0.00123 -0.00120
Zn2 0.00211 -0.00100 -0.00227
Zn3 0.00005 -0.00220 -0.00166
Zn4 0.00207 -0.00197 -0.00068
Zn5 -0.01116 -0.06918 -0.01447
Zn6 0.00030 -0.00223 0.00070
Br1 0.00048 -0.00016 -0.00048
Br2 -0.00066 -0.00091 0.00011
Br3 0.00169 -0.00028 -0.00068
Br4 -0.00002 -0.00097 -0.00133
Br5 0.00196 -0.00040 -0.00020
Br6 0.00084 0.00034 0.00003
Br7 -0.00027 0.00084 -0.00014
Br8 -0.00188 0.00095 0.00123
Br9 0.00046 0.00007 -0.00008
Br10 -0.00082 -0.00231 -0.00053
Br11 0.00009 -0.00009 -0.00075
Br12 0.00163 -0.00277 0.00003
Br13 -0.00096 0.00016 0.00135
Br14 -0.00067 -0.00172 0.00286
Br15 -0.00125 0.00045 -0.00030
Br16 -0.00017 -0.00174 0.00134
Br17 -0.00255 -0.00016 0.00067
Br18 -0.00004 -0.00102 -0.00050
Br19 -0.00076 0.00046 0.00051
Br20 -0.00038 0.00078 0.00072
Br21 -0.00347 0.00085 -0.00091
Br22 0.00132 0.00544 0.00609
Br23 0.00258 0.00100 -0.00126
Br24 0.00047 -0.00071 -0.00119
Br25 -0.00058 0.00036 -0.00004
Br26 0.00030 -0.00031 -0.00056
Br27 -0.00192 0.00033 -0.00063
Br28 0.00020 0.00143 -0.00197
Br29 0.00115 -0.00298 -0.00075
Br30 -0.00046 0.00016 -0.00155
Br31 -0.00877 0.00266 0.00738
Br32 -0.00023 -0.00009 -0.00133
Br33 0.02778 0.01166 -0.00399
Br34 -0.01539 0.04088 -0.00327
Br35 0.00028 -0.00093 0.00009
Br36 0.00097 0.00127 0.00061
Br37 -0.00047 -0.00079 0.00021
Br38 -0.00028 0.00060 0.00038
Br39 -0.00033 0.00141 -0.00043
Br40 -0.00200 0.00037 0.00023
Br41 0.00176 0.00441 -0.00124
Br42 0.00065 -0.00037 -0.00017
La1 0.00033 -0.00055 -0.00052
La2 -0.00066 0.00101 0.00325
La3 -0.00049 -0.00007 -0.00091
La4 -0.00311 0.00443 0.00326
Ce1 0.00164 -0.00153 0.01339
Ce2 0.00076 0.00397 0.00052
Pb1 0.00516 0.00898 -0.00731
Pb2 0.00199 0.00227 -0.00141
Pb3 0.00057 -0.00098 0.00162
Pb4 0.00098 0.00516 0.00684
Pb5 0.00184 -0.00321 0.00046
Pb6 -0.00085 0.00013 0.00086

Zn5 moved by -0.00007 -0.01500 0.00001; energy -247009.339032
Zn1 -0.00112 -0.00053 0.00022
Zn2 0.00237 -0.00105 0.00058
Zn3 -0.00047 -0.00150 -0.00046
Zn4 0.00206 0.00102 0.00442
Zn5 0.00449 0.07086 0.01103
Zn6 0.00123 0.00329 0.00068
Br1 0.00076 -0.00015 -0.00006
Br2 -0.00057 -0.00060 0.00026
Br3 0.00177 -0.00076 -0.00061
Br4 0.00101 0.00042 0.00004
Br5 0.00134 -0.00069 0.00006
Br6 0.00068 0.00037 -0.00035
Br7 -0.00032 0.00096 0.00007
Br8 -0.00180 0.00103 0.00049
Br9 -0.00045 0.00084 0.00197
Br10 -0.00177 0.00432 0.00263
Br11 0.00004 -0.00048 -0.00051
Br12 0.00211 -0.00055 -0.00059
Br13 -0.00095 0.00028 -0.00135
Br14 0.00147 0.00179 -0.00128
Br15 -0.00159 0.00130 -0.00030
Br16 -0.00063 0.00094 -0.00030
Br17 -0.00226 -0.00018 0.00010
Br18 0.00039 0.00124 -0.00123
Br19 -0.00061 0.00046 0.00040
Br20 -0.00051 0.00016 0.00070
Br21 0.00094 0.00074 0.00071
Br22 -0.00190 -0.00348 -0.00075
Br23 0.00103 0.00200 -0.00012
Br24 0.00078 0.00119 -0.00081
Br25 0.00001 -0.00173 -0.00182
Br26 0.00110 -0.00061 0.00007
Br27 -0.00215 0.00098 -0.00106
Br28 0.00102 -0.00024 0.00032
Br29 -0.00090 0.00219 0.00016
Br30 -0.00051 -0.00013 0.00213
Br31 0.00679 -0.00327 -0.00870
Br32 0.00001 0.00052 0.00017
Br33 -0.02472 -0.00955 0.00191
Br34 0.01643 -0.04175 0.00499
Br35 -0.00219 0.00093 -0.00066
Br36 0.00080 0.00035 0.00027
Br37 -0.00006 0.00115 0.00041
Br38 -0.00040 0.00069 0.00094
Br39 0.00026 0.00024 -0.00033
Br40 -0.00217 -0.00056 -0.00015
Br41 0.00110 0.00058 -0.00011
Br42 -0.00137 0.00069 -0.00022
La1 0.00118 -0.00215 -0.00019
La2 -0.00079 0.00126 -0.00049
La3 0.00126 -0.00305 0.00054
La4 0.00171 -0.00343 -0.00146
Ce1 -0.00206 -0.00402 -0.01316
Ce2 0.00177 -0.00127 0.00007
Pb1 -0.00305 -0.01013 0.00644
Pb2 0.00127 -0.00312 0.00059
Pb3 0.00069 -0.00147 0.00072
Pb4 -0.00265 -0.00629 -0.00583
Pb5 0.00108 -0.00006 -0.00046
Pb6 -0.00098 0.00000 -0.00074

Zn5 moved by 0.00320 0.00565 0.01352; energy -247009.338870
Zn1 -0.00162 -0.00150 -0.00007
Zn2 0.00212 -0.00155 0.00016
Zn3 0.00081 -0.00271 -0.00083
Zn4 -0.00835 -0.00732 0.00701
Zn5 -0.00272 -0.04089 -0.07953
Zn6 -0.00063 -0.00182 -0.00105
Br1 0.00044 -0.00052 -0.00082
Br2 -0.00043 -0.00056 -0.00048
Br3 0.00176 -0.00028 -0.00106
Br4 -0.00008 -0.00092 -0.00170
Br5 0.00183 -0.00068 -0.00062
Br6 0.00081 0.00084 -0.00082
Br7 -0.00007 0.00076 -0.00055
Br8 -0.00188 0.00119 0.00036
Br9 0.00021 -0.00017 -0.00035
Br10 -0.00122 0.00042 0.00176
Br11 0.00080 -0.00030 -0.00307
Br12 0.00325 0.00091 0.00015
Br13 -0.00093 0.00037 -0.00007
Br14 -0.00018 -0.00078 0.00106
Br15 -0.00151 0.00063 -0.00028
Br16 -0.00055 -0.00097 0.00354
Br17 -0.00265 0.00016 0.00065
Br18 -0.00006 -0.00102 0.00026
Br19 -0.00109 0.00093 0.00056
Br20 -0.00100 0.00054 -0.00034
Br21 -0.00284 -0.00042 -0.00001
Br22 0.02283 0.00081 0.03395
Br23 0.00277 0.00064 -0.00130
Br24 0.00098 -0.00070 -0.00168
Br25 -0.00055 0.00010 0.00113
Br26 0.00252 -0.00067 -0.00026
Br27 -0.00221 0.00091 -0.00113
Br28 0.00053 -0.00002 -0.00370
Br29 0.00068 -0.00287 -0.00018
Br30 -0.00092 -0.00067 -0.00262
Br31 -0.03413 0.00345 0.03491
Br32 -0.00029 -0.00027 -0.00237
Br33 0.02504 0.01092 -0.00135
Br34 -0.00493 0.01400 0.00362
Br35 -0.00063 -0.00047 -0.00011
Br36 0.00088 0.00123 0.00033
Br37 -0.00035 -0.00057 0.00112
Br38 -0.00026 0.00035 0.00003
Br39 0.00014 0.00166 -0.00032
Br40 -0.00196 0.00014 -0.00026
Br41 0.00487 0.00129 -0.00099
Br42 -0.00008 -0.00039 0.00079
La1 0.00056 -0.00036 0.00214
La2 -0.00013 0.00213 0.00588
La3 -0.00004 -0.00111 -0.00088
La4 -0.00453 0.00942 0.00099
Ce1 -0.00305 0.00807 0.00433
Ce2 0.00001 0.00192 -0.00066
Pb1 0.00288 0.00308 -0.00372
Pb2 0.00251 0.00010 -0.00201
Pb3 0.00027 -0.00054 0.00413
Pb4 0.00167 0.00534 0.00487
Pb5 0.00192 -0.00138 -0.00067
Pb6 -0.00121 0.00009 0.00211

Zn5 moved by -0.00320 -0.00565 -0.01352; energy -247009.338930
Zn1 -0.00132 -0.00026 -0.00091
Zn2 0.00235 -0.00050 -0.00186
Zn3 -0.00123 -0.00098 -0.00129
Zn4 0.01255 0.00645 -0.00332
Zn5 0.00091 0.03825 0.07854
Zn6 0.00216 0.00288 0.00243
Br1 0.00078 0.00021 0.00028
Br2 -0.00081 -0.00095 0.00085
Br3 0.00170 -0.00075 -0.00023
Br4 0.00107 0.00037 0.00040
Br5 0.00147 -0.00041 0.00048
Br6 0.00070 -0.00013 0.00050
Br7 -0.00051 0.00104 0.00049
Br8 -0.00180 0.00079 0.00136
Br9 -0.00020 0.00107 0.00224
Br10 -0.00135 0.00160 0.00034
Br11 -0.00068 -0.00027 0.00181
Br12 0.00050 -0.00425 -0.00072
Br13 -0.00099 0.00006 0.00009
Br14 0.00098 0.00084 0.00053
Br15 -0.00133 0.00112 -0.00032
Br16 -0.00026 0.00018 -0.00250
Br17 -0.00216 -0.00050 0.00012
Br18 0.00041 0.00123 -0.00198
Br19 -0.00027 -0.00001 0.00035
Br20 0.00011 0.00040 0.00175
Br21 0.00029 0.00202 -0.00020
Br22 -0.02492 0.00117 -0.03196
Br23 0.00084 0.00236 -0.00008
Br24 0.00027 0.00118 -0.00032
Br25 -0.00002 -0.00146 -0.00300
Br26 -0.00110 -0.00025 -0.00024
Br27 -0.00186 0.00040 -0.00056
Br28 0.00068 0.00120 0.00204
Br29 -0.00042 0.00208 -0.00040
Br30 -0.00006 0.00068 0.00317
Br31 0.03031 -0.00379 -0.03504
Br32 0.00008 0.00070 0.00121
Br33 -0.02241 -0.00880 -0.00104
Br34 0.00482 -0.01095 -0.00185
Br35 -0.00127 0.00046 -0.00046
Br36 0.00089 0.00039 0.00055
Br37 -0.00019 0.00092 -0.00050
Br38 -0.00041 0.00095 0.00129
Br39 -0.00022 -0.00001 -0.00044
Br40 -0.00220 -0.00033 0.00034
Br41 -0.00204 0.00373 -0.00037
Br42 -0.00063 0.00069 -0.00119
La1 0.00094 -0.00234 -0.00287
La2 -0.00132 0.00014 -0.00308
La3 0.00081 -0.00201 0.00051
La4 0.00315 -0.00839 0.00078
Ce1 0.00264 -0.01367 -0.00406
Ce2 0.00250 0.00079 0.00126
Pb1 -0.00076 -0.00421 0.00283
Pb2 0.00075 -0.00095 0.00121
Pb3 0.00100 -0.00192 -0.00180
Pb4 -0.00333 -0.00640 -0.00387
Pb5 0.00100 -0.00191 0.00067
Pb6 -0.00062 0.00005 -0.00199

Zn6 moved by 0.01500 -0.00001 0.00000; energy -247009.339193
Zn1 -0.00825 -0.00086 -0.01048
Zn2 0.00254 -0.00093 -0.00047
Zn3 -0.00019 -0.00198 -0.00113
Zn4 0.00238 -0.00025 0.00170
Zn5 0.00163 -0.00173 -0.00397
Zn6 -0.04808 0.02199 0.01177
Br1 0.00083 -0.00006 -0.00028
Br2 -0.00054 -0.00069 0.00013
Br3 0.00095 0.00049 0.00136
Br4 0.00046 -0.00020 0.00005
Br5 0.00348 -0.00016 0.00054
Br6 0.00227 -0.00206 0.00047
Br7 -0.00012 0.00083 -0.00005
Br8 -0.00190 0.00097 0.00085
Br9 -0.00014 0.00064 0.00102
Br10 -0.00151 0.00108 0.00128
Br11 0.00003 -0.00030 -0.00046
Br12 0.00171 -0.00153 -0.00032
Br13 -0.00152 -0.00006 -0.00056
Br14 0.00012 0.00035 0.00014
Br15 -0.00112 0.00084 -0.00031
Br16 -0.00041 -0.00041 0.00109
Br17 -0.00237 -0.00024 0.00047
Br18 0.00036 0.00021 -0.00078
Br19 -0.00059 0.00064 0.00073
Br20 -0.00047 0.00053 0.00017
Br21 -0.00157 0.00060 0.00046
Br22 -0.00074 0.00095 0.00283
Br23 0.00174 0.00155 -0.00073
Br24 0.00087 0.00011 -0.00136
Br25 0.00018 0.00087 -0.00347
Br26 0.00630 -0.00754 -0.00366
Br27 -0.00226 0.00067 -0.00092
Br28 0.00056 0.00054 -0.00047
Br29 -0.00011 -0.00075 -0.00029
Br30 -0.00078 0.00068 0.00032
Br31 -0.00335 -0.00224 0.00072
Br32 -0.00009 0.00023 -0.00110
Br33 -0.00058 0.00116 -0.00080
Br34 -0.00076 0.00165 0.00081
Br35 -0.00219 -0.00119 -0.00085
Br36 0.03039 0.00847 -0.00613
Br37 -0.00052 0.00220 0.00070
Br38 -0.00052 0.00071 0.00077
Br39 0.02795 -0.02183 0.00525
Br40 -0.00226 -0.00017 0.00005
Br41 0.00166 0.00246 -0.00055
Br42 0.00029 -0.00041 -0.00057
La1 0.00113 -0.00126 0.00035
La2 -0.00029 -0.00009 0.00053
La3 -0.01115 0.00042 0.00230
La4 -0.00321 0.00207 0.00266
Ce1 0.00063 -0.00278 -0.00020
Ce2 0.00139 0.00159 0.00038
Pb1 0.00612 -0.00158 0.00027
Pb2 0.00209 -0.00044 -0.00166
Pb3 0.00087 -0.00077 0.00077
Pb4 -0.00158 -0.00167 0.00025
Pb5 0.00113 -0.00150 0.00013
Pb6 -0.00093 0.00016 0.00026

Zn6 moved by -0.01500 0.00001 0.00000; energy -247009.339166
Zn1 0.00533 -0.00089 0.00952
Zn2 0.00194 -0.00112 -0.00124
Zn3 -0.00022 -0.00171 -0.00098
Zn4 0.00179 -0.00066 0.00203
Zn5 -0.00586 -0.00076 0.00049
Zn6 0.05032 -0.01789 -0.01234
Br1 0.00040 -0.00025 -0.00025
Br2 -0.00069 -0.00082 0.00026
Br3 0.00251 -0.00152 -0.00265
Br4 0.00053 -0.00034 -0.00134
Br5 -0.00018 -0.00094 -0.00068
Br6 -0.00076 0.00278 -0.00079
Br7 -0.00047 0.00096 -0.00002
Br8 -0.00179 0.00101 0.00087
Br9 0.00015 0.00027 0.00087
Br10 -0.00111 0.00097 0.00084
Br11 0.00009 -0.00027 -0.00079
Br12 0.00205 -0.00179 -0.00025
Br13 -0.00040 0.00049 0.00059
Br14 0.00068 -0.00028 0.00144
Br15 -0.00174 0.00091 -0.00028
Br16 -0.00040 -0.00038 -0.00004
Br17 -0.00245 -0.00009 0.00031
Br18 -0.00001 0.00000 -0.00093
Br19 -0.00077 0.00028 0.00017
Br20 -0.00041 0.00041 0.00123
Br21 -0.00099 0.00101 -0.00067
Br22 0.00002 0.00096 0.00227
Br23 0.00183 0.00146 -0.00065
Br24 0.00038 0.00039 -0.00063
Br25 -0.00077 -0.00238 0.00229
Br26 -0.00476 0.00631 0.00298
Br27 -0.00181 0.00063 -0.00077
Br28 0.00065 0.00065 -0.00118
Br29 0.00036 -0.00005 -0.00028
Br30 -0.00019 -0.00066 0.00024
Br31 0.00098 0.00175 -0.00164
Br32 -0.00012 0.00018 -0.00007
Br33 0.00290 0.00092 -0.00133
Br34 0.00059 0.00142 0.00078
Br35 0.00030 0.00117 0.00029
Br36 -0.03013 -0.00791 0.00810
Br37 -0.00001 -0.00186 -0.00008
Br38 -0.00015 0.00059 0.00055
Br39 -0.02727 0.02191 -0.00566
Br40 -0.00191 -0.00002 0.00004
Br41 0.00119 0.00255 -0.00080
Br42 -0.00100 0.00074 0.00018
La1 0.00037 -0.00143 -0.00106
La2 -0.00117 0.00236 0.00225
La3 0.01195 -0.00351 -0.00268
La4 0.00176 -0.00096 -0.00088
Ce1 -0.00101 -0.00280 0.00039
Ce2 0.00117 0.00104 0.00014
Pb1 -0.00407 0.00045 -0.00113
Pb2 0.00118 -0.00041 0.00086
Pb3 0.00040 -0.00169 0.00155
Pb4 -0.00009 0.00061 0.00081
Pb5 0.00180 -0.00175 -0.00009
Pb6 -0.00090 -0.00002 -0.00015

Zn6 moved by 0.00007 0.01500 -0.00001; energy -247009.338747
Zn1 -0.00391 -0.00237 -0.00695
Zn2 0.00245 -0.00088 -0.00246
Zn3 -0.00025 -0.00181 -0.00165
Zn4 0.00218 -0.00031 0.00120
Zn5 -0.00200 -0.00400 -0.00320
Zn6 0.01978 -0.10780 0.01440
Br1 0.00075 0.00003 -0.00104
Br2 -0.00054 -0.00060 0.00017
Br3 0.00100 0.00058 0.00070
Br4 0.00041 -0.00039 -0.00057
Br5 0.00261 0.00087 0.00059
Br6 0.00069 -0.00157 0.00183
Br7 -0.00015 0.00073 -0.00004
Br8 -0.00184 0.00088 0.00125
Br9 0.00017 0.00015 0.00031
Br10 -0.00139 0.00069 0.00062
Br11 0.00003 -0.00045 -0.00038
Br12 0.00180 -0.00193 -0.00013
Br13 -0.00054 -0.00002 0.00130
Br14 0.00034 -0.00120 0.00138
Br15 -0.00114 0.00102 -0.00047
Br16 -0.00110 -0.00196 0.00238
Br17 -0.00245 -0.00014 0.00046
Br18 -0.00013 -0.00164 -0.00073
Br19 -0.00073 0.00038 0.00062
Br20 -0.00036 0.00061 0.00105
Br21 -0.00146 0.00117 -0.00091
Br22 -0.00034 0.00134 0.00302
Br23 0.00210 0.00167 -0.00102
Br24 0.00165 -0.00453 -0.00112
Br25 0.00092 0.00627 -0.02037
Br26 -0.00494 0.04454 0.02440
Br27 -0.00206 0.00010 -0.00055
Br28 0.00050 0.00051 -0.00084
Br29 0.00099 -0.00224 0.00053
Br30 -0.00013 0.00088 -0.00090
Br31 -0.00276 0.00062 0.00080
Br32 -0.00078 -0.00027 -0.00210
Br33 0.00200 0.00180 -0.00082
Br34 -0.00018 0.00276 0.00025
Br35 -0.00081 -0.00121 0.00033
Br36 0.01712 0.00785 -0.00385
Br37 0.00096 -0.00305 0.00002
Br38 -0.00046 0.00073 0.00082
Br39 -0.03202 0.03510 -0.00851
Br40 -0.00211 0.00051 0.00027
Br41 0.00169 0.00285 -0.00057
Br42 -0.00093 -0.00049 -0.00301
La1 0.00071 0.00005 -0.00071
La2 -0.00096 -0.00020 0.00230
La3 0.00597 0.01326 -0.00144
La4 0.00796 0.01009 -0.00030
Ce1 -0.00065 -0.00347 0.00116
Ce2 0.00128 0.00281 0.00067
Pb1 -0.00344 0.00348 -0.00015
Pb2 0.00191 0.00148 -0.00084
Pb3 0.00080 0.00059 0.00098
Pb4 -0.00872 0.00373 0.00100
Pb5 0.00115 -0.00633 0.00052
Pb6 -0.00063 -0.00129 0.00025

Zn6 moved by -0.00007 -0.01500 0.00001; energy -247009.338736
Zn1 0.00097 0.00061 0.00595
Zn2 0.00203 -0.00117 0.00075
Zn3 -0.00017 -0.00188 -0.00047
Zn4 0.00199 -0.00060 0.00253
Zn5 -0.00226 0.00153 -0.00023
Zn6 -0.01959 0.10781 -0.01615
Br1 0.00048 -0.00034 0.00050
Br2 -0.00070 -0.00091 0.00021
Br3 0.00246 -0.00160 -0.00199
Br4 0.00058 -0.00016 -0.00072
Br5 0.00069 -0.00196 -0.00074
Br6 0.00083 0.00228 -0.00215
Br7 -0.00043 0.00106 -0.00003
Br8 -0.00184 0.00110 0.00048
Br9 -0.00016 0.00076 0.00158
Br10 -0.00119 0.00134 0.00148
Br11 0.00009 -0.00013 -0.00087
Br12 0.00195 -0.00140 -0.00044
Br13 -0.00139 0.00045 -0.00128
Br14 0.00047 0.00127 0.00020
Br15 -0.00170 0.00073 -0.00012
Br16 0.00028 0.00116 -0.00133
Br17 -0.00236 -0.00020 0.00030
Br18 0.00048 0.00185 -0.00100
Br19 -0.00064 0.00054 0.00028
Br20 -0.00053 0.00032 0.00036
Br21 -0.00110 0.00043 0.00071
Br22 -0.00037 0.00055 0.00205
Br23 0.00151 0.00134 -0.00036
Br24 -0.00040 0.00504 -0.00088
Br25 -0.00149 -0.00803 0.01886
Br26 0.00596 -0.04180 -0.02300
Br27 -0.00201 0.00121 -0.00113
Br28 0.00071 0.00068 -0.00082
Br29 -0.00074 0.00146 -0.00111
Br30 -0.00083 -0.00086 0.00147
Br31 0.00044 -0.00105 -0.00173
Br32 0.00055 0.00068 0.00094
Br33 0.00033 0.00030 -0.00130
Br34 0.00001 0.00029 0.00132
Br35 -0.00109 0.00119 -0.00090
Br36 -0.01576 -0.00623 0.00498
Br37 -0.00149 0.00338 0.00059
Br38 -0.00022 0.00057 0.00050
Br39 0.03413 -0.03567 0.00834
Br40 -0.00205 -0.00070 -0.00019
Br41 0.00116 0.00216 -0.00079
Br42 0.00022 0.00081 0.00262
La1 0.00079 -0.00274 -0.00001
La2 -0.00050 0.00246 0.00047
La3 -0.00520 -0.01645 0.00113
La4 -0.00933 -0.00899 0.00207
Ce1 0.00024 -0.00207 -0.00089
Ce2 0.00124 -0.00011 -0.00009
Pb1 0.00551 -0.00463 -0.00071
Pb2 0.00136 -0.00233 0.00003
Pb3 0.00047 -0.00305 0.00134
Pb4 0.00701 -0.00480 0.00005
Pb5 0.00178 0.00308 -0.00053
Pb6 -0.00119 0.00142 -0.00014

Zn6 moved by 0.00320 0.00565 0.01352; energy -247009.338903
Zn1 -0.00506 -0.00369 0.00140
Zn2 0.00224 -0.00154 -0.00044
Zn3 -0.00023 -0.00316 0.00025
Zn4 0.00252 -0.00179 0.00252
Zn5 -0.00136 -0.00237 -0.00447
Zn6 0.00875 -0.02416 -0.08819
Br1 0.00101 -0.00029 -0.00097
Br2 -0.00050 -0.00049 -0.00124
Br3 0.00213 -0.00037 -0.00066
Br4 0.00032 -0.00046 -0.00144
Br5 0.00175 -0.00144 -0.00226
Br6 0.00099 0.00056 -0.00010
Br7 -0.00065 0.00082 -0.00042
Br8 -0.00190 0.00124 0.00010
Br9 0.00030 0.00016 0.00016
Br10 -0.00152 0.00071 0.00145
Br11 -0.00002 -0.00042 -0.00159
Br12 0.00180 -0.00149 -0.00030
Br13 -0.00067 0.00040 0.00020
Br14 0.00011 -0.00036 0.00046
Br15 -0.00124 -0.00026 -0.00022
Br16 -0.00055 -0.00051 0.00287
Br17 -0.00270 0.00070 0.00024
Br18 0.00037 -0.00099 0.00069
Br19 -0.00039 0.00071 0.00048
Br20 -0.00041 0.00110 -0.00206
Br21 0.00112 -0.00014 -0.00027
Br22 -0.00049 0.00133 0.00332
Br23 0.00113 0.00075 -0.00160
Br24 0.00129 -0.00262 -0.00163
Br25 0.00005 -0.02146 0.05698
Br26 -0.00228 0.03123 0.01722
Br27 -0.00193 0.00081 -0.00111
Br28 0.00067 0.00072 -0.00197
Br29 0.00079 -0.00136 0.00061
Br30 -0.00021 0.00014 -0.00068
Br31 -0.00259 0.00055 0.00164
Br32 -0.00073 -0.00030 -0.00206
Br33 0.00123 0.00174 0.00009
Br34 -0.00017 0.00180 0.00178
Br35 -0.00072 0.00005 -0.00006
Br36 -0.00245 -0.00036 0.00687
Br37 -0.00027 0.00042 0.00119
Br38 0.00027 0.00010 -0.00123
Br39 -0.00082 0.00333 -0.00102
Br40 -0.00226 -0.00002 -0.00019
Br41 0.00022 0.00294 -0.00086
Br42 -0.00087 -0.00240 0.00107
La1 0.00109 -0.00064 0.00256
La2 -0.00162 0.00152 0.00378
La3 -0.00001 0.00105 -0.00438
La4 0.00603 0.00625 -0.00122
Ce1 -0.00068 -0.00234 0.00064
Ce2 0.00227 0.00219 0.00032
Pb1 0.00087 0.00033 -0.00120
Pb2 0.00140 0.00041 -0.00133
Pb3 0.00040 -0.00073 0.00317
Pb4 -0.00732 0.00178 -0.00078
Pb5 0.00191 0.00875 0.00997
Pb6 -0.00042 0.00158 0.00392

Zn6 moved by -0.00320 -0.00565 -0.01352; energy -247009.338864
Zn1 0.00205 0.00188 -0.00239
Zn2 0.00225 -0.00051 -0.00127
Zn3 -0.00018 -0.00054 -0.00236
Zn4 0.00164 0.00088 0.00121
Zn5 -0.00290 -0.00010 0.00105
Zn6 -0.00696 0.02127 0.09331
Br1 0.00022 -0.00002 0.00044
Br2 -0.00073 -0.00103 0.00162
Br3 0.00133 -0.00066 -0.00063
Br4 0.00066 -0.00008 0.00015
Br5 0.00157 0.00034 0.00207
Br6 0.00053 0.00016 -0.00020
Br7 0.00006 0.00098 0.00036
Br8 -0.00178 0.00075 0.00162
Br9 -0.00029 0.00075 0.00174
Br10 -0.00109 0.00133 0.00066
Br11 0.00014 -0.00016 0.00034
Br12 0.00195 -0.00182 -0.00027
Br13 -0.00124 0.00004 -0.00017
Br14 0.00070 0.00043 0.00113
Br15 -0.00161 0.00201 -0.00037
Br16 -0.00027 -0.00029 -0.00182
Br17 -0.00212 -0.00102 0.00054
Br18 -0.00002 0.00121 -0.00241
Br19 -0.00098 0.00021 0.00042
Br20 -0.00047 -0.00016 0.00345
Br21 -0.00370 0.00174 0.00006
Br22 -0.00023 0.00057 0.00176
Br23 0.00245 0.00226 0.00022
Br24 -0.00004 0.00313 -0.00036
Br25 -0.00042 0.02137 -0.06281
Br26 0.00341 -0.03007 -0.01722
Br27 -0.00214 0.00049 -0.00058
Br28 0.00055 0.00047 0.00033
Br29 -0.00054 0.00057 -0.00119
Br30 -0.00076 -0.00012 0.00127
Br31 0.00029 -0.00097 -0.00256
Br32 0.00051 0.00071 0.00090
Br33 0.00109 0.00036 -0.00223
Br34 0.00000 0.00125 -0.00019
Br35 -0.00118 -0.00006 -0.00051
Br36 0.00447 0.00206 -0.00617
Br37 -0.00026 -0.00007 -0.00058
Br38 -0.00095 0.00119 0.00255
Br39 0.00038 -0.00125 0.00019
Br40 -0.00191 -0.00017 0.00027
Br41 0.00262 0.00207 -0.00049
Br42 0.00016 0.00275 -0.00145
La1 0.00041 -0.00205 -0.00328
La2 0.00016 0.00075 -0.00102
La3 0.00080 -0.00415 0.00404
La4 -0.00742 -0.00520 0.00299
Ce1 0.00029 -0.00322 -0.00043
Ce2 0.00028 0.00042 0.00021
Pb1 0.00121 -0.00147 0.00033
Pb2 0.00187 -0.00127 0.00053
Pb3 0.00087 -0.00172 -0.00086
Pb4 0.00561 -0.00287 0.00182
Pb5 0.00104 -0.01198 -0.01001
Pb6 -0.00140 -0.00141 -0.00377

Br1 moved by 0.01500 -0.00001 0.00000; energy -247009.338960
Zn1 0.00161 0.00013 -0.00102
Zn2 0.00200 -0.00013 -0.00042
Zn3 -0.00066 -0.00166 -0.00115
Zn4 0.00239 -0.00019 0.00190
Zn5 -0.00242 -0.00136 -0.00177
Zn6 0.00098 0.00065 0.00102
Br1 -0.07890 -0.00100 0.00259
Br2 -0.00312 -0.00331 0.00375
Br3 0.00106 0.00308 0.00004
Br4 0.00000 0.00060 -0.00458
Br5 0.00217 -0.00491 -0.00215
Br6 0.00042 -0.00013 0.00013
Br7 0.00395 0.00609 0.00168
Br8 -0.00135 0.00120 0.00073
Br9 0.00742 -0.00554 0.00186
Br10 -0.00166 0.00120 0.00092
Br11 -0.00010 -0.00069 -0.00108
Br12 0.00161 -0.00195 -0.00014
Br13 -0.00080 0.00012 -0.00023
Br14 0.00063 0.00017 0.00070
Br15 -0.00089 0.00085 -0.00011
Br16 -0.00025 -0.00018 0.00019
Br17 -0.00221 -0.00044 0.00050
Br18 0.00001 -0.00029 -0.00014
Br19 -0.00050 0.00047 0.00059
Br20 -0.00015 0.00035 0.00073
Br21 -0.00088 0.00073 -0.00023
Br22 -0.00049 0.00082 0.00236
Br23 0.00121 0.00191 0.00078
Br24 0.00026 0.00112 -0.00186
Br25 -0.00030 -0.00072 -0.00104
Br26 0.00059 -0.00054 -0.00105
Br27 -0.00156 0.00021 -0.00090
Br28 0.00158 -0.00240 -0.00511
Br29 0.00066 -0.00047 -0.00026
Br30 0.00235 0.00065 0.00572
Br31 -0.00079 -0.00037 -0.00050
Br32 0.00185 0.00168 -0.00185
Br33 0.00131 0.00122 -0.00056
Br34 -0.00008 0.00160 0.00067
Br35 -0.00108 -0.00021 -0.00010
Br36 0.00049 0.00071 0.00035
Br37 -0.00014 0.00017 0.00023
Br38 0.00593 0.00023 -0.00108
Br39 -0.00012 0.00065 -0.00057
Br40 0.00689 0.00050 -0.00105
Br41 0.00110 0.00259 -0.00065
Br42 -0.00025 0.00018 0.00001
La1 -0.00344 -0.00125 0.00108
La2 0.03161 0.00650 -0.00511
La3 0.00076 -0.00153 -0.00026
La4 -0.00105 0.00029 0.00228
Ce1 0.00154 -0.00309 0.00156
Ce2 0.00129 0.00133 -0.00245
Pb1 0.00073 -0.00043 -0.00036
Pb2 0.00079 -0.00109 0.00014
Pb3 0.00461 -0.00062 0.00138
Pb4 0.00025 0.00119 -0.00259
Pb5 0.00083 -0.00190 -0.00007
Pb6 0.01229 -0.00282 0.00656

Br1 moved by -0.01500 0.00001 0.00000; energy -247009.338934
Zn1 -0.00456 -0.00190 0.00005
Zn2 0.00248 -0.00187 -0.00126
Zn3 0.00023 -0.00202 -0.00097
Zn4 0.00177 -0.00073 0.00186
Zn5 -0.00184 -0.00110 -0.00164
Zn6 0.00055 0.00039 0.00036
Br1 0.08167 0.00184 -0.00439
Br2 0.00184 0.00176 -0.00333
Br3 0.00244 -0.00414 -0.00135
Br4 0.00102 -0.00116 0.00333
Br5 0.00112 0.00374 0.00197
Br6 0.00109 0.00080 -0.00043
Br7 -0.00453 -0.00420 -0.00169
Br8 -0.00233 0.00077 0.00100
Br9 -0.00758 0.00660 -0.00002
Br10 -0.00093 0.00083 0.00119
Br11 0.00021 0.00008 -0.00024
Br12 0.00214 -0.00139 -0.00044
Br13 -0.00111 0.00030 0.00023
Br14 0.00017 -0.00010 0.00087
Br15 -0.00196 0.00090 -0.00048
Br16 -0.00057 -0.00061 0.00086
Br17 -0.00260 0.00010 0.00027
Br18 0.00034 0.00050 -0.00158
Br19 -0.00086 0.00045 0.00031
Br20 -0.00074 0.00058 0.00069
Br21 -0.00167 0.00087 0.00002
Br22 -0.00022 0.00108 0.00271
Br23 0.00239 0.00110 -0.00216
Br24 0.00098 -0.00067 -0.00009
Br25 -0.00027 -0.00064 -0.00081
Br26 0.00081 -0.00038 0.00057
Br27 -0.00250 0.00109 -0.00079
Br28 -0.00033 0.00362 0.00346
Br29 -0.00040 -0.00032 -0.00032
Br30 -0.00337 -0.00065 -0.00525
Br31 -0.00152 -0.00005 -0.00044
Br32 -0.00201 -0.00124 0.00066
Br33 0.00102 0.00088 -0.00157
Br34 -0.00010 0.00145 0.00090
Br35 -0.00081 0.00020 -0.00046
Br36 0.00128 0.00091 0.00053
Br37 -0.00040 0.00019 0.00040
Br38 -0.00663 0.00112 0.00242
Br39 0.00004 0.00100 -0.00019
Br40 -0.01106 -0.00080 0.00111
Br41 0.00174 0.00243 -0.00071
Br42 -0.00046 0.00013 -0.00039
La1 0.00497 -0.00147 -0.00180
La2 -0.03571 -0.00501 0.00862
La3 0.00000 -0.00156 -0.00014
La4 -0.00028 0.00075 -0.00052
Ce1 -0.00194 -0.00247 -0.00127
Ce2 0.00124 0.00135 0.00301
Pb1 0.00137 -0.00070 -0.00049
Pb2 0.00248 0.00024 -0.00096
Pb3 -0.00335 -0.00161 0.00101
Pb4 -0.00202 -0.00230 0.00360
Pb5 0.00210 -0.00139 0.00006
Pb6 -0.01284 0.00237 -0.00589

Br1 moved by 0.00007 0.01500 -0.00001; energy -247009.339314
Zn1 -0.00103 -0.00347 -0.00225
Zn2 0.00189 -0.00287 -0.00107
Zn3 -0.00028 -0.00228 -0.00113
Zn4 0.00204 -0.00030 0.00051
Zn5 -0.00215 -0.00124 -0.00211
Zn6 0.00086 0.00071 0.00044
Br1 -0.00126 -0.03118 0.00356
Br2 -0.00061 -0.00025 -0.00104
Br3 0.00414 0.00466 -0.00032
Br4 0.00067 -0.00031 -0.00219
Br5 -0.00113 0.00332 0.00149
Br6 0.00104 0.00271 -0.00132
Br7 0.00544 0.00494 0.00201
Br8 -0.00180 0.00150 0.00080
Br9 -0.00421 0.00171 0.00102
Br10 -0.00130 0.00095 0.00094
Br11 0.00035 0.00157 0.00301
Br12 0.00193 -0.00102 0.00007
Br13 -0.00103 0.00063 0.00039
Br14 0.00042 0.00013 0.00057
Br15 -0.00150 0.00090 -0.00046
Br16 -0.00036 -0.00027 0.00030
Br17 -0.00245 0.00010 0.00030
Br18 0.00003 0.00010 -0.00113
Br19 -0.00064 0.00055 0.00037
Br20 -0.00028 0.00053 0.00096
Br21 -0.00138 0.00065 -0.00010
Br22 -0.00029 0.00096 0.00292
Br23 0.00205 0.00119 -0.00104
Br24 0.00168 0.00340 -0.00460
Br25 -0.00029 -0.00078 -0.00099
Br26 0.00059 -0.00079 0.00022
Br27 -0.00243 0.00170 -0.00096
Br28 -0.00204 0.00187 0.00362
Br29 0.00011 -0.00038 -0.00032
Br30 0.00038 -0.00055 0.00202
Br31 -0.00113 -0.00025 -0.00037
Br32 0.00000 -0.00049 -0.00010
Br33 0.00112 0.00094 -0.00106
Br34 -0.00008 0.00152 0.00093
Br35 -0.00119 0.00007 -0.00034
Br36 0.00078 0.00108 0.00077
Br37 -0.00004 0.00021 0.00003
Br38 -0.00026 -0.00149 -0.00007
Br39 0.00006 0.00111 -0.00035
Br40 -0.00339 0.00149 0.00048
Br41 0.00150 0.00222 -0.00049
Br42 -0.00040 0.00023 -0.00045
La1 -0.00023 -0.00098 -0.00040
La2 0.00953 0.00888 -0.00188
La3 0.00069 -0.00253 0.00069
La4 -0.00129 0.00123 0.00122
Ce1 -0.00053 -0.00126 -0.00090
Ce2 0.00116 0.00115 0.00159
Pb1 0.00108 -0.00107 -0.00046
Pb2 0.00165 -0.00089 0.00021
Pb3 -0.00034 -0.00530 -0.00108
Pb4 -0.00013 0.00044 0.00116
Pb5 0.00138 -0.00112 0.00028
Pb6 -0.00707 0.00569 -0.00395

Br1 moved by -0.00007 -0.01500 0.00001; energy -247009.339321
Zn1 -0.00191 0.00166 0.00126
Zn2 0.00260 0.00079 -0.00064
Zn3 -0.00013 -0.00141 -0.00099
Zn4 0.00212 -0.00060 0.00318
Zn5 -0.00211 -0.00123 -0.00131
Zn6 0.00067 0.00033 0.00094
Br1 0.00231 0.03046 -0.00423
Br2 -0.00059 -0.00126 0.00143
Br3 -0.00079 -0.00583 -0.00094
Br4 0.00032 -0.00023 0.00089
Br5 0.00453 -0.00449 -0.00167
Br6 0.00049 -0.00195 0.00097
Br7 -0.00590 -0.00307 -0.00202
Br8 -0.00189 0.00049 0.00092
Br9 0.00415 -0.00079 0.00087
Br10 -0.00132 0.00110 0.00117
Br11 -0.00022 -0.00209 -0.00415
Br12 0.00183 -0.00227 -0.00063
Br13 -0.00089 -0.00020 -0.00037
Br14 0.00038 -0.00006 0.00100
Br15 -0.00136 0.00086 -0.00014
Br16 -0.00045 -0.00052 0.00074
Br17 -0.00236 -0.00043 0.00048
Br18 0.00032 0.00012 -0.00058
Br19 -0.00072 0.00037 0.00053
Br20 -0.00060 0.00040 0.00046
Br21 -0.00119 0.00095 -0.00012
Br22 -0.00042 0.00094 0.00217
Br23 0.00152 0.00182 -0.00035
Br24 -0.00040 -0.00284 0.00250
Br25 -0.00028 -0.00058 -0.00088
Br26 0.00082 -0.00013 -0.00071
Br27 -0.00166 -0.00038 -0.00073
Br28 0.00322 -0.00069 -0.00521
Br29 0.00015 -0.00041 -0.00025
Br30 -0.00133 0.00058 -0.00141
Br31 -0.00117 -0.00018 -0.00056
Br32 -0.00022 0.00090 -0.00107
Br33 0.00120 0.00115 -0.00106
Br34 -0.00010 0.00153 0.00066
Br35 -0.00072 -0.00008 -0.00022
Br36 0.00099 0.00056 0.00012
Br37 -0.00049 0.00014 0.00059
Br38 -0.00041 0.00276 0.00138
Br39 -0.00013 0.00055 -0.00041
Br40 -0.00078 -0.00164 -0.00039
Br41 0.00134 0.00278 -0.00085
Br42 -0.00031 0.00010 0.00006
La1 0.00172 -0.00169 -0.00031
La2 -0.01105 -0.00649 0.00466
La3 0.00009 -0.00059 -0.00105
La4 -0.00008 -0.00017 0.00054
Ce1 0.00014 -0.00429 0.00110
Ce2 0.00139 0.00147 -0.00106
Pb1 0.00102 -0.00008 -0.00040
Pb2 0.00161 0.00003 -0.00101
Pb3 0.00155 0.00303 0.00336
Pb4 -0.00158 -0.00150 -0.00015
Pb5 0.00155 -0.00216 -0.00027
Pb6 0.00548 -0.00555 0.00416

Br1 moved by 0.00320 0.00565 0.01352; energy -247009.339365
Zn1 -0.00081 -0.00206 -0.00096
Zn2 0.00205 -0.00079 -0.00026
Zn3 -0.00027 -0.00197 -0.00110
Zn4 0.00212 -0.00049 0.00152
Zn5 -0.00232 -0.00145 -0.00231
Zn6 0.00083 -0.00007 0.00026
Br1 -0.01407 -0.00867 -0.02010
Br2 -0.00120 -0.00133 0.00088
Br3 0.00288 0.00190 -0.00108
Br4 -0.00034 -0.00059 -0.00066
Br5 -0.00092 0.00122 -0.00012
Br6 0.00083 0.00103 -0.00059
Br7 0.00457 0.00553 0.00140
Br8 -0.00170 0.00107 0.00071
Br9 0.00237 -0.00148 0.00045
Br10 -0.00142 0.00094 0.00127
Br11 0.00012 0.00004 -0.00003
Br12 0.00183 -0.00162 -0.00014
Br13 -0.00097 0.00029 -0.00013
Br14 0.00038 0.00005 0.00060
Br15 -0.00132 0.00085 -0.00020
Br16 -0.00050 -0.00058 0.00094
Br17 -0.00239 -0.00017 0.00045
Br18 0.00016 -0.00012 -0.00032
Br19 -0.00063 0.00048 0.00054
Br20 -0.00042 0.00058 0.00075
Br21 -0.00137 0.00073 0.00007
Br22 -0.00030 0.00105 0.00294
Br23 0.00231 0.00140 0.00063
Br24 0.00004 -0.00153 0.00036
Br25 -0.00028 -0.00044 -0.00039
Br26 -0.00026 0.00021 0.00240
Br27 -0.00199 0.00076 -0.00094
Br28 -0.00261 0.00355 0.00323
Br29 0.00039 -0.00055 -0.00018
Br30 0.00291 0.00066 0.00250
Br31 -0.00112 -0.00018 -0.00024
Br32 -0.00011 0.00047 -0.00117
Br33 0.00134 0.00125 -0.00069
Br34 -0.00007 0.00161 0.00109
Br35 -0.00090 -0.00006 -0.00022
Br36 0.00078 0.00089 0.00045
Br37 -0.00035 0.00014 0.00052
Br38 0.00131 0.00045 0.00014
Br39 -0.00008 0.00089 -0.00036
Br40 0.00021 -0.00094 -0.00034
Br41 0.00143 0.00260 -0.00059
Br42 -0.00025 0.00009 0.00034
La1 -0.00098 -0.00108 0.00116
La2 -0.00211 0.00158 0.00444
La3 0.00033 -0.00124 -0.00054
La4 -0.00018 0.00084 0.00077
Ce1 -0.00006 -0.00252 -0.00146
Ce2 0.00111 0.00168 -0.00081
Pb1 0.00102 -0.00052 -0.00070
Pb2 0.00172 -0.00011 -0.00092
Pb3 0.00084 -0.00033 0.00286
Pb4 -0.00126 0.00078 -0.00160
Pb5 0.00126 -0.00191 -0.00050
Pb6 0.00840 -0.00284 0.00599

Br1 moved by -0.00320 -0.00565 -0.01352; energy -247009.339370
Zn1 -0.00213 0.00030 -0.00003
Zn2 0.00243 -0.00126 -0.00146
Zn3 -0.00015 -0.00172 -0.00102
Zn4 0.00204 -0.00042 0.00222
Zn5 -0.00195 -0.00101 -0.00110
Zn6 0.00069 0.00113 0.00112
Br1 0.01495 0.00819 0.01969
Br2 -0.00003 -0.00019 -0.00049
Br3 0.00056 -0.00294 -0.00018
Br4 0.00132 0.00004 -0.00063
Br5 0.00424 -0.00235 -0.00002
Br6 0.00068 -0.00032 0.00027
Br7 -0.00503 -0.00361 -0.00143
Br8 -0.00197 0.00091 0.00102
Br9 -0.00236 0.00238 0.00146
Br10 -0.00119 0.00110 0.00085
Br11 0.00000 -0.00062 -0.00122
Br12 0.00192 -0.00169 -0.00043
Br13 -0.00094 0.00014 0.00015
Br14 0.00042 0.00002 0.00098
Br15 -0.00154 0.00091 -0.00039
Br16 -0.00031 -0.00021 0.00010
Br17 -0.00242 -0.00015 0.00032
Br18 0.00019 0.00033 -0.00139
Br19 -0.00074 0.00045 0.00036
Br20 -0.00046 0.00036 0.00067
Br21 -0.00120 0.00087 -0.00029
Br22 -0.00041 0.00085 0.00214
Br23 0.00129 0.00161 -0.00195
Br24 0.00122 0.00203 -0.00236
Br25 -0.00028 -0.00093 -0.00148
Br26 0.00171 -0.00116 -0.00301
Br27 -0.00208 0.00054 -0.00075
Br28 0.00374 -0.00229 -0.00480
Br29 -0.00013 -0.00024 -0.00040
Br30 -0.00398 -0.00067 -0.00196
Br31 -0.00118 -0.00024 -0.00070
Br32 -0.00011 -0.00005 0.00001
Br33 0.00099 0.00084 -0.00144
Br34 -0.00010 0.00144 0.00049
Br35 -0.00100 0.00005 -0.00034
Br36 0.00099 0.00073 0.00044
Br37 -0.00018 0.00021 0.00010
Br38 -0.00198 0.00083 0.00117
Br39 0.00000 0.00077 -0.00040
Br40 -0.00436 0.00077 0.00043
Br41 0.00141 0.00240 -0.00076
Br42 -0.00046 0.00024 -0.00072
La1 0.00247 -0.00161 -0.00189
La2 0.00089 0.00073 -0.00176
La3 0.00044 -0.00187 0.00016
La4 -0.00120 0.00021 0.00099
Ce1 -0.00032 -0.00304 0.00168
Ce2 0.00144 0.00096 0.00135
Pb1 0.00108 -0.00063 -0.00017
Pb2 0.00154 -0.00075 0.00013
Pb3 0.00043 -0.00204 -0.00056
Pb4 -0.00045 -0.00187 0.00264
Pb5 0.00167 -0.00137 0.00052
Pb6 -0.01012 0.00289 -0.00595

Br2 moved by 0.01500 -0.00001 0.00000; energy -247009.339370
Zn1 -0.00096 -0.00086 -0.00108
Zn2 0.00196 -0.00068 -0.00063
Zn3 -0.00025 -0.00161 -0.00131
Zn4 0.00208 -0.00115 0.00197
Zn5 -0.00222 -0.00127 -0.00145
Zn6 0.00084 0.00061 0.00076
Br1 -0.00187 -0.00015 -0.00033
Br2 -0.02315 -0.01678 -0.00147
Br3 0.00529 -0.00056 0.00199
Br4 0.00284 -0.00172 -0.00068
Br5 0.00105 -0.00104 -0.00077
Br6 0.00071 0.00030 -0.00008
Br7 -0.00061 0.00127 -0.00002
Br8 0.00009 -0.00216 -0.00049
Br9 0.00019 0.00049 0.00095
Br10 -0.00141 0.00111 0.00091
Br11 0.00123 0.00280 0.00002
Br12 0.00310 -0.00049 -0.00228
Br13 -0.00092 0.00018 -0.00008
Br14 0.00044 0.00026 0.00056
Br15 0.00168 0.00181 0.00264
Br16 -0.00036 -0.00037 0.00025
Br17 -0.00224 -0.00213 0.00281
Br18 0.00034 0.00021 -0.00136
Br19 -0.00066 0.00042 0.00048
Br20 -0.00044 0.00055 0.00085
Br21 -0.00105 0.00093 -0.00026
Br22 -0.00027 0.00110 0.00238
Br23 0.00002 0.00060 -0.00105
Br24 0.00046 0.00034 -0.00093
Br25 -0.00028 -0.00072 -0.00096
Br26 0.00062 -0.00052 -0.00032
Br27 -0.00186 0.00073 -0.00085
Br28 0.00066 0.00063 -0.00060
Br29 0.00029 -0.00035 -0.00045
Br30 -0.00044 -0.00003 0.00031
Br31 -0.00104 -0.00031 -0.00060
Br32 0.00094 0.00180 -0.00284
Br33 0.00110 0.00104 -0.00123
Br34 -0.00006 0.00155 0.00066
Br35 -0.00091 0.00000 -0.00030
Br36 0.00082 0.00078 0.00050
Br37 -0.00026 0.00022 0.00028
Br38 0.00004 0.00062 0.00088
Br39 -0.00007 0.00081 -0.00040
Br40 -0.00070 0.00025 -0.00055
Br41 0.00139 0.00251 -0.00069
Br42 -0.00046 0.00014 -0.00021
La1 0.00030 -0.00179 -0.00076
La2 -0.00149 0.00193 0.00021
La3 0.00050 -0.00160 -0.00020
La4 -0.00037 0.00040 0.00200
Ce1 -0.00026 -0.00220 0.00064
Ce2 0.00505 0.00372 0.00894
Pb1 0.00087 -0.00065 -0.00015
Pb2 -0.00002 -0.00003 -0.00006
Pb3 0.00096 -0.00191 0.00051
Pb4 -0.00088 -0.00056 0.00080
Pb5 0.00188 -0.00197 -0.00007
Pb6 0.00780 0.01350 -0.00676

Br2 moved by -0.01500 0.00001 0.00000; energy -247009.339387
Zn1 -0.00199 -0.00090 0.00010
Zn2 0.00253 -0.00136 -0.00107
Zn3 -0.00015 -0.00208 -0.00081
Zn4 0.00208 0.00025 0.00175
Zn5 -0.00204 -0.00120 -0.00196
Zn6 0.00069 0.00044 0.00062
Br1 0.00308 -0.00015 -0.00021
Br2 0.02225 0.01533 0.00227
Br3 -0.00194 -0.00048 -0.00338
Br4 -0.00192 0.00122 -0.00059
Br5 0.00225 -0.00005 0.00064
Br6 0.00080 0.00041 -0.00024
Br7 0.00003 0.00053 -0.00004
Br8 -0.00374 0.00407 0.00218
Br9 -0.00018 0.00042 0.00094
Br10 -0.00119 0.00093 0.00120
Br11 -0.00112 -0.00344 -0.00128
Br12 0.00065 -0.00285 0.00174
Br13 -0.00100 0.00025 0.00010
Br14 0.00037 -0.00019 0.00102
Br15 -0.00447 -0.00002 -0.00316
Br16 -0.00045 -0.00042 0.00080
Br17 -0.00260 0.00179 -0.00202
Br18 0.00000 0.00002 -0.00039
Br19 -0.00071 0.00050 0.00042
Br20 -0.00044 0.00039 0.00057
Br21 -0.00153 0.00068 0.00005
Br22 -0.00044 0.00081 0.00270
Br23 0.00357 0.00233 -0.00036
Br24 0.00080 0.00015 -0.00107
Br25 -0.00029 -0.00065 -0.00091
Br26 0.00080 -0.00041 -0.00018
Br27 -0.00221 0.00057 -0.00083
Br28 0.00056 0.00056 -0.00105
Br29 -0.00003 -0.00043 -0.00012
Br30 -0.00053 0.00006 0.00026
Br31 -0.00126 -0.00011 -0.00033
Br32 -0.00117 -0.00139 0.00169
Br33 0.00123 0.00106 -0.00090
Br34 -0.00011 0.00150 0.00093
Br35 -0.00099 0.00000 -0.00027
Br36 0.00095 0.00085 0.00038
Br37 -0.00028 0.00013 0.00034
Br38 -0.00073 0.00068 0.00044
Br39 0.00000 0.00084 -0.00036
Br40 -0.00342 -0.00042 0.00061
Br41 0.00146 0.00249 -0.00066
Br42 -0.00025 0.00019 -0.00018
La1 0.00120 -0.00090 0.00004
La2 0.00004 0.00032 0.00256
La3 0.00028 -0.00151 -0.00016
La4 -0.00100 0.00065 -0.00024
Ce1 -0.00014 -0.00337 -0.00044
Ce2 -0.00261 -0.00114 -0.00860
Pb1 0.00123 -0.00050 -0.00071
Pb2 0.00329 -0.00081 -0.00074
Pb3 0.00031 -0.00055 0.00182
Pb4 -0.00084 -0.00053 0.00024
Pb5 0.00106 -0.00132 0.00008
Pb6 -0.00972 -0.01320 0.00674

Br2 moved by 0.00007 0.01500 -0.00001; energy -247009.339047
Zn1 -0.00099 -0.00075 -0.00138
Zn2 0.00289 -0.00018 -0.00121
Zn3 0.00175 -0.00319 -0.00162
Zn4 0.00206 -0.00204 0.00236
Zn5 -0.00232 -0.00139 -0.00139
Zn6 0.00083 0.00068 0.00091
Br1 -0.00194 0.00037 -0.00052
Br2 -0.01718 -0.06636 0.00019
Br3 0.00243 -0.00116 -0.00018
Br4 -0.00033 -0.00027 -0.00032
Br5 0.00074 -0.00197 -0.00003
Br6 0.00067 0.00025 -0.00011
Br7 -0.00059 0.00175 -0.00014
Br8 -0.00508 0.00479 0.00303
Br9 0.00020 0.00068 0.00095
Br10 -0.00101 0.00054 0.00099
Br11 0.00260 0.00526 0.00043
Br12 0.00334 -0.00063 -0.00224
Br13 -0.00096 0.00019 0.00014
Br14 0.00048 0.00064 0.00070
Br15 -0.00070 0.00030 0.00059
Br16 -0.00046 -0.00050 -0.00020
Br17 -0.00578 0.00415 -0.00494
Br18 0.00032 -0.00001 -0.00056
Br19 -0.00097 0.00030 0.00040
Br20 -0.00057 0.00124 0.00087
Br21 -0.00120 0.00064 0.00004
Br22 -0.00033 0.00127 0.00234
Br23 0.00129 0.01359 0.00707
Br24 0.00040 0.00048 -0.00093
Br25 -0.00030 -0.00047 -0.00089
Br26 0.00059 -0.00065 -0.00036
Br27 -0.00231 0.00099 -0.00079
Br28 0.00076 0.00098 -0.00080
Br29 0.00034 -0.00027 -0.00060
Br30 -0.00045 -0.00009 0.00017
Br31 -0.00098 -0.00037 -0.00072
Br32 0.00209 0.00414 -0.00580
Br33 0.00116 0.00103 -0.00127
Br34 -0.00006 0.00159 0.00080
Br35 -0.00092 0.00001 -0.00030
Br36 0.00081 0.00076 0.00048
Br37 -0.00024 0.00026 0.00011
Br38 0.00104 0.00146 0.00110
Br39 -0.00010 0.00084 -0.00044
Br40 -0.00157 -0.00126 -0.00003
Br41 0.00104 0.00373 -0.00078
Br42 -0.00041 -0.00025 -0.00024
La1 0.00020 -0.00436 -0.00131
La2 -0.00073 0.00258 0.00108
La3 0.00047 -0.00164 -0.00014
La4 0.00002 0.00016 0.00359
Ce1 0.00158 -0.00315 -0.00067
Ce2 0.00357 0.01070 0.01723
Pb1 0.00090 -0.00071 -0.00026
Pb2 0.00100 0.00037 0.00001
Pb3 0.00118 -0.00296 0.00014
Pb4 -0.00088 -0.00052 0.00110
Pb5 0.00057 -0.00227 -0.00085
Pb6 0.01207 0.03066 -0.01479

Br2 moved by -0.00007 -0.01500 0.00001; energy -247009.339074
Zn1 -0.00194 -0.00101 0.00041
Zn2 0.00158 -0.00188 -0.00049
Zn3 -0.00218 -0.00051 -0.00051
Zn4 0.00210 0.00113 0.00137
Zn5 -0.00195 -0.00107 -0.00203
Zn6 0.00069 0.00037 0.00047
Br1 0.00315 -0.00067 -0.00002
Br2 0.01520 0.06375 0.00096
Br3 0.00105 0.00014 -0.00109
Br4 0.00133 -0.00029 -0.00096
Br5 0.00255 0.00087 -0.00009
Br6 0.00084 0.00046 -0.00021
Br7 0.00001 0.00005 0.00008
Br8 0.00151 -0.00291 -0.00137
Br9 -0.00018 0.00022 0.00094
Br10 -0.00157 0.00147 0.00111
Br11 -0.00260 -0.00604 -0.00170
Br12 0.00041 -0.00268 0.00168
Br13 -0.00095 0.00024 -0.00013
Br14 0.00033 -0.00056 0.00087
Br15 -0.00217 0.00142 -0.00118
Br16 -0.00035 -0.00029 0.00124
Br17 0.00104 -0.00454 0.00583
Br18 0.00000 0.00025 -0.00124
Br19 -0.00039 0.00062 0.00051
Br20 -0.00031 -0.00031 0.00055
Br21 -0.00137 0.00095 -0.00025
Br22 -0.00038 0.00063 0.00273
Br23 0.00230 -0.01018 -0.00818
Br24 0.00086 0.00001 -0.00108
Br25 -0.00027 -0.00090 -0.00097
Br26 0.00083 -0.00028 -0.00014
Br27 -0.00175 0.00032 -0.00090
Br28 0.00046 0.00020 -0.00086
Br29 -0.00008 -0.00051 0.00002
Br30 -0.00051 0.00012 0.00040
Br31 -0.00132 -0.00006 -0.00022
Br32 -0.00228 -0.00367 0.00457
Br33 0.00117 0.00106 -0.00086
Br34 -0.00012 0.00145 0.00076
Br35 -0.00097 -0.00002 -0.00027
Br36 0.00096 0.00086 0.00040
Br37 -0.00030 0.00010 0.00051
Br38 -0.00171 -0.00016 0.00023
Br39 0.00002 0.00081 -0.00033
Br40 -0.00259 0.00106 0.00012
Br41 0.00180 0.00128 -0.00057
Br42 -0.00031 0.00054 -0.00017
La1 0.00129 0.00167 0.00058
La2 -0.00073 -0.00030 0.00168
La3 0.00031 -0.00147 -0.00021
La4 -0.00137 0.00089 -0.00180
Ce1 -0.00191 -0.00237 0.00091
Ce2 -0.00106 -0.00818 -0.01659
Pb1 0.00119 -0.00044 -0.00059
Pb2 0.00227 -0.00125 -0.00080
Pb3 0.00008 0.00052 0.00220
Pb4 -0.00084 -0.00058 -0.00005
Pb5 0.00236 -0.00100 0.00084
Pb6 -0.01318 -0.02934 0.01385

Br2 moved by 0.00320 0.00565 0.01352; energy -247009.339007
Zn1 -0.00316 -0.00246 -0.00268
Zn2 0.00247 -0.00169 -0.00149
Zn3 -0.00063 -0.00157 0.00165
Zn4 0.00259 0.00046 0.00361
Zn5 -0.00173 -0.00136 -0.00229
Zn6 0.00075 0.00059 -0.00063
Br1 0.00235 -0.00109 0.00003
Br2 -0.01332 -0.02932 -0.06511
Br3 0.00596 -0.00066 0.00194
Br4 -0.00029 0.00012 -0.00215
Br5 0.00109 -0.00160 0.00652
Br6 0.00080 0.00097 0.00029
Br7 -0.00013 0.00044 -0.00015
Br8 -0.00432 0.00396 0.00124
Br9 -0.00013 0.00030 0.00124
Br10 -0.00374 0.00256 0.00208
Br11 0.00135 0.00204 -0.00180
Br12 -0.00017 -0.00421 0.00039
Br13 -0.00097 0.00070 0.00095
Br14 0.00033 -0.00035 0.00167
Br15 0.00453 0.00241 0.00117
Br16 -0.00039 -0.00052 0.00137
Br17 0.00071 -0.00501 0.00166
Br18 0.00198 -0.00199 0.00625
Br19 -0.00081 0.00004 -0.00025
Br20 -0.00031 0.00044 -0.00025
Br21 -0.00113 0.00096 -0.00013
Br22 -0.00056 0.00076 0.00263
Br23 0.00112 0.01301 0.00221
Br24 0.00082 0.00009 -0.00004
Br25 -0.00027 -0.00049 -0.00031
Br26 0.00089 -0.00077 0.00013
Br27 -0.00241 0.00090 -0.00087
Br28 0.00039 0.00082 -0.00192
Br29 -0.00007 -0.00052 0.00013
Br30 -0.00073 -0.00070 0.00146
Br31 -0.00141 -0.00009 -0.00007
Br32 -0.00104 -0.00176 0.00239
Br33 0.00114 0.00114 -0.00066
Br34 -0.00017 0.00169 0.00123
Br35 -0.00110 0.00009 0.00009
Br36 0.00099 0.00109 0.00134
Br37 -0.00002 0.00019 0.00082
Br38 -0.00146 -0.00017 -0.00022
Br39 0.00012 0.00122 0.00003
Br40 -0.00299 0.00001 0.00035
Br41 0.00096 0.00330 -0.00081
Br42 0.00037 0.00120 0.00078
La1 0.00128 -0.00112 0.00012
La2 -0.00146 0.00236 0.00240
La3 -0.00042 -0.00297 -0.00308
La4 -0.00125 0.00120 -0.00193
Ce1 0.00169 -0.00391 0.00080
Ce2 0.00589 0.01400 0.04228
Pb1 0.00146 -0.00112 -0.00234
Pb2 0.00088 0.00059 -0.00025
Pb3 0.00043 -0.00091 0.00133
Pb4 -0.00009 0.00090 -0.00180
Pb5 0.00026 -0.00328 0.00076
Pb6 0.00308 0.00910 -0.00211

Br2 moved by -0.00320 -0.00565 -0.01352; energy -247009.339028
Zn1 0.00022 0.00069 0.00169
Zn2 0.00202 -0.00037 -0.00023
Zn3 0.00021 -0.00213 -0.00374
Zn4 0.00157 -0.00135 0.00015
Zn5 -0.00253 -0.00110 -0.00114
Zn6 0.00078 0.00046 0.00201
Br1 -0.00107 0.00078 -0.00056
Br2 0.01187 0.02730 0.06267
Br3 -0.00263 -0.00036 -0.00328
Br4 0.00129 -0.00068 0.00083
Br5 0.00227 0.00056 -0.00685
Br6 0.00071 -0.00025 -0.00060
Br7 -0.00045 0.00134 0.00009
Br8 0.00068 -0.00202 0.00048
Br9 0.00014 0.00060 0.00065
Br10 0.00109 -0.00053 0.00004
Br11 -0.00124 -0.00265 0.00055
Br12 0.00389 0.00082 -0.00096
Br13 -0.00094 -0.00027 -0.00092
Br14 0.00047 0.00041 -0.00008
Br15 -0.00725 -0.00065 -0.00174
Br16 -0.00043 -0.00026 -0.00031
Br17 -0.00546 0.00458 -0.00089
Br18 -0.00161 0.00217 -0.00784
Br19 -0.00056 0.00088 0.00114
Br20 -0.00057 0.00049 0.00165
Br21 -0.00145 0.00065 -0.00009
Br22 -0.00015 0.00113 0.00243
Br23 0.00249 -0.00978 -0.00353
Br24 0.00044 0.00039 -0.00194
Br25 -0.00030 -0.00088 -0.00155
Br26 0.00052 -0.00015 -0.00063
Br27 -0.00166 0.00041 -0.00082
Br28 0.00083 0.00037 0.00024
Br29 0.00032 -0.00026 -0.00069
Br30 -0.00025 0.00072 -0.00087
Br31 -0.00090 -0.00033 -0.00087
Br32 0.00078 0.00211 -0.00346
Br33 0.00118 0.00095 -0.00146
Br34 -0.00001 0.00136 0.00032
Br35 -0.00080 -0.00010 -0.00065
Br36 0.00079 0.00054 -0.00045
Br37 -0.00051 0.00017 -0.00019
Br38 0.00077 0.00145 0.00153
Br39 -0.00019 0.00043 -0.00079
Br40 -0.00120 -0.00019 -0.00026
Br41 0.00188 0.00170 -0.00055
Br42 -0.00108 -0.00089 -0.00119
La1 0.00024 -0.00154 -0.00082
La2 0.00000 -0.00010 0.00037
La3 0.00118 -0.00016 0.00269
La4 -0.00013 -0.00014 0.00363
Ce1 -0.00201 -0.00162 -0.00048
Ce2 -0.00317 -0.01072 -0.03879
Pb1 0.00064 -0.00004 0.00146
Pb2 0.00237 -0.00143 -0.00054
Pb3 0.00083 -0.00154 0.00099
Pb4 -0.00161 -0.00197 0.00280
Pb5 0.00267 -0.00002 -0.00074
Pb6 -0.00495 -0.00903 0.00209

Br3 moved by 0.01500 -0.00001 0.00000; energy -247009.339016
Zn1 0.04088 -0.00904 -0.04410
Zn2 0.00005 -0.00262 -0.00127
Zn3 -0.00075 -0.00199 -0.00114
Zn4 0.00212 -0.00050 0.00155
Zn5 -0.00232 -0.00127 -0.00162
Zn6 -0.00001 -0.00019 0.00162
Br1 -0.00008 0.00233 0.00015
Br2 0.00306 -0.00008 0.00387
Br3 -0.07304 0.02159 0.05108
Br4 -0.00019 -0.00147 -0.00333
Br5 0.01052 0.00205 -0.00215
Br6 0.00367 -0.00579 -0.00364
Br7 0.00012 0.00091 0.00001
Br8 -0.00155 0.00124 0.00079
Br9 0.00010 -0.00092 0.00187
Br10 -0.00151 0.00109 0.00085
Br11 0.00030 -0.00108 0.00034
Br12 0.00176 -0.00159 -0.00024
Br13 -0.00024 0.00054 0.00108
Br14 0.00073 -0.00006 0.00099
Br15 -0.00106 0.00090 -0.00035
Br16 -0.00030 -0.00022 0.00013
Br17 -0.00220 -0.00031 0.00036
Br18 -0.00003 -0.00030 -0.00061
Br19 0.00001 0.00069 -0.00016
Br20 -0.00034 0.00050 0.00060
Br21 -0.00107 0.00071 -0.00029
Br22 -0.00036 0.00089 0.00247
Br23 0.00148 0.00163 -0.00057
Br24 0.00055 -0.00045 -0.00124
Br25 -0.00021 -0.00074 -0.00144
Br26 0.00066 -0.00006 -0.00033
Br27 -0.00064 0.00366 -0.00106
Br28 0.00006 -0.00016 -0.00079
Br29 0.00032 -0.00044 -0.00030
Br30 -0.00033 -0.00325 0.00498
Br31 -0.00095 -0.00021 -0.00056
Br32 0.00014 0.00048 -0.00038
Br33 0.00120 0.00115 -0.00086
Br34 -0.00012 0.00155 0.00060
Br35 -0.00148 -0.00023 -0.00026
Br36 0.00216 0.00027 -0.00258
Br37 0.00005 -0.00001 0.00006
Br38 0.00098 0.00024 0.00019
Br39 0.00029 0.00071 -0.00052
Br40 0.00926 -0.00305 -0.00193
Br41 0.00136 0.00237 -0.00060
Br42 -0.00036 0.00015 -0.00090
La1 -0.00052 -0.00111 -0.00065
La2 0.00463 -0.00363 -0.00089
La3 0.00071 -0.00025 0.00200
La4 -0.00127 0.00046 0.00120
Ce1 0.00039 -0.00205 0.00091
Ce2 0.00139 0.00122 -0.00044
Pb1 0.00101 -0.00082 -0.00050
Pb2 0.00127 -0.00070 0.00057
Pb3 0.00182 -0.00015 -0.00017
Pb4 0.00044 0.00055 -0.00070
Pb5 0.00112 -0.00152 0.00072
Pb6 -0.00367 -0.00159 -0.00240

Br3 moved by -0.01500 0.00001 0.00000; energy -247009.338972
Zn1 -0.04212 0.00660 0.04045
Zn2 0.00444 0.00058 -0.00045
Zn3 0.00034 -0.00169 -0.00097
Zn4 0.00204 -0.00041 0.00219
Zn5 -0.00194 -0.00120 -0.00180
Zn6 0.00155 0.00125 -0.00024
Br1 0.00130 -0.00261 -0.00069
Br2 -0.00417 -0.00143 -0.00336
Br3 0.07487 -0.02215 -0.04985
Br4 0.00120 0.00092 0.00202
Br5 -0.00704 -0.00309 0.00194
Br6 -0.00212 0.00642 0.00328
Br7 -0.00071 0.00088 -0.00007
Br8 -0.00213 0.00074 0.00094
Br9 -0.00009 0.00182 0.00001
Br10 -0.00110 0.00096 0.00127
Br11 -0.00019 0.00050 -0.00159
Br12 0.00199 -0.00172 -0.00033
Br13 -0.00170 -0.00012 -0.00108
Br14 0.00008 0.00013 0.00059
Br15 -0.00180 0.00086 -0.00024
Br16 -0.00051 -0.00057 0.00091
Br17 -0.00261 -0.00002 0.00042
Br18 0.00038 0.00052 -0.00110
Br19 -0.00140 0.00023 0.00109
Br20 -0.00055 0.00044 0.00082
Br21 -0.00151 0.00089 0.00007
Br22 -0.00034 0.00102 0.00261
Br23 0.00210 0.00138 -0.00080
Br24 0.00070 0.00093 -0.00075
Br25 -0.00036 -0.00063 -0.00042
Br26 0.00076 -0.00087 -0.00017
Br27 -0.00343 -0.00242 -0.00063
Br28 0.00116 0.00135 -0.00086
Br29 -0.00006 -0.00035 -0.00028
Br30 -0.00062 0.00329 -0.00442
Br31 -0.00135 -0.00021 -0.00037
Br32 -0.00036 -0.00006 -0.00078
Br33 0.00113 0.00095 -0.00127
Br34 -0.00005 0.00151 0.00099
Br35 -0.00041 0.00022 -0.00030
Br36 -0.00040 0.00136 0.00351
Br37 -0.00058 0.00037 0.00056
Br38 -0.00164 0.00106 0.00112
Br39 -0.00037 0.00095 -0.00024
Br40 -0.01383 0.00300 0.00211
Br41 0.00148 0.00264 -0.00074
Br42 -0.00034 0.00018 0.00052
La1 0.00202 -0.00158 -0.00008
La2 -0.00615 0.00605 0.00373
La3 0.00007 -0.00288 -0.00237
La4 -0.00010 0.00059 0.00056
Ce1 -0.00076 -0.00351 -0.00071
Ce2 0.00117 0.00141 0.00095
Pb1 0.00109 -0.00032 -0.00037
Pb2 0.00199 -0.00016 -0.00137
Pb3 -0.00056 -0.00231 0.00250
Pb4 -0.00216 -0.00163 0.00173
Pb5 0.00181 -0.00177 -0.00071
Pb6 0.00190 0.00171 0.00251

Br3 moved by 0.00007 0.01500 -0.00001; energy -247009.339154
Zn1 -0.00600 0.00204 0.00315
Zn2 0.00020 -0.00021 0.00011
Zn3 -0.00003 -0.00183 -0.00074
Zn4 0.00201 -0.00042 0.00283
Zn5 -0.00202 -0.00099 -0.00157
Zn6 0.00178 0.00162 0.00015
Br1 0.00427 0.00516 -0.00063
Br2 -0.00066 -0.00141 0.00029
Br3 0.02371 -0.05254 -0.00910
Br4 0.00061 0.00099 0.00422
Br5 0.00186 -0.00148 -0.00013
Br6 -0.00385 0.00895 0.00395
Br7 -0.00032 0.00133 -0.00013
Br8 -0.00184 0.00087 0.00064
Br9 -0.00031 0.00289 -0.00021
Br10 -0.00119 0.00094 0.00138
Br11 -0.00060 0.00207 -0.00232
Br12 0.00192 -0.00186 -0.00036
Br13 -0.00046 0.00043 0.00044
Br14 0.00011 0.00035 0.00075
Br15 -0.00158 0.00083 -0.00022
Br16 -0.00051 -0.00055 0.00075
Br17 -0.00240 -0.00023 0.00034
Br18 0.00042 0.00055 -0.00103
Br19 -0.00064 0.00050 0.00023
Br20 -0.00046 0.00071 0.00062
Br21 -0.00146 0.00091 0.00012
Br22 -0.00031 0.00103 0.00249
Br23 0.00201 0.00144 -0.00059
Br24 0.00072 0.00132 -0.00080
Br25 -0.00038 -0.00064 -0.00043
Br26 0.00074 -0.00082 -0.00025
Br27 0.00104 0.00573 -0.00128
Br28 0.00127 0.00165 -0.00056
Br29 -0.00013 -0.00013 -0.00034
Br30 -0.00236 0.00419 -0.00632
Br31 -0.00129 -0.00027 -0.00053
Br32 -0.00022 0.00040 -0.00077
Br33 0.00111 0.00091 -0.00137
Br34 -0.00006 0.00142 0.00104
Br35 -0.00056 0.00021 -0.00027
Br36 -0.00040 0.00017 0.00317
Br37 -0.00050 0.00044 0.00054
Br38 -0.00293 0.00194 0.00198
Br39 -0.00031 0.00074 -0.00021
Br40 -0.00467 -0.00187 0.00006
Br41 0.00138 0.00292 -0.00090
Br42 -0.00032 0.00010 0.00057
La1 0.00072 -0.00348 0.00011
La2 -0.00848 0.02612 0.00276
La3 0.00017 -0.00291 -0.00313
La4 -0.00026 0.00009 0.00086
Ce1 -0.00079 -0.00351 -0.00088
Ce2 0.00118 0.00155 0.00034
Pb1 0.00104 -0.00094 -0.00113
Pb2 0.00201 0.00023 -0.00105
Pb3 -0.00019 -0.00509 0.00199
Pb4 -0.00205 -0.00220 0.00216
Pb5 0.00177 -0.00199 -0.00090
Pb6 -0.00150 0.00160 0.00010

Br3 moved by -0.00007 -0.01500 0.00001; energy -247009.339177
Zn1 0.00294 -0.00368 -0.00404
Zn2 0.00426 -0.00184 -0.00180
Zn3 -0.00039 -0.00186 -0.00138
Zn4 0.00215 -0.00050 0.00090
Zn5 -0.00224 -0.00147 -0.00185
Zn6 -0.00023 -0.00055 0.00121
Br1 -0.00295 -0.00532 0.00008
Br2 -0.00061 -0.00012 0.00005
Br3 -0.01924 0.04997 0.00740
Br4 0.00039 -0.00152 -0.00541
Br5 0.00134 0.00035 0.00000
Br6 0.00543 -0.00831 -0.00432
Br7 -0.00026 0.00047 0.00006
Br8 -0.00184 0.00111 0.00109
Br9 0.00033 -0.00195 0.00207
Br10 -0.00138 0.00109 0.00072
Br11 0.00076 -0.00272 0.00114
Br12 0.00183 -0.00147 -0.00021
Br13 -0.00146 0.00001 -0.00042
Br14 0.00069 -0.00027 0.00083
Br15 -0.00127 0.00091 -0.00038
Br16 -0.00031 -0.00024 0.00030
Br17 -0.00241 -0.00011 0.00042
Br18 -0.00006 -0.00033 -0.00071
Br19 -0.00073 0.00043 0.00067
Br20 -0.00042 0.00023 0.00080
Br21 -0.00109 0.00069 -0.00033
Br22 -0.00040 0.00086 0.00258
Br23 0.00161 0.00156 -0.00080
Br24 0.00053 -0.00083 -0.00120
Br25 -0.00019 -0.00072 -0.00142
Br26 0.00067 -0.00012 -0.00025
Br27 -0.00521 -0.00456 -0.00040
Br28 -0.00005 -0.00044 -0.00109
Br29 0.00039 -0.00066 -0.00023
Br30 0.00135 -0.00413 0.00678
Br31 -0.00101 -0.00016 -0.00041
Br32 -0.00001 0.00001 -0.00040
Br33 0.00121 0.00118 -0.00076
Br34 -0.00012 0.00163 0.00053
Br35 -0.00134 -0.00021 -0.00030
Br36 0.00214 0.00147 -0.00221
Br37 -0.00004 -0.00009 0.00008
Br38 0.00220 -0.00062 -0.00062
Br39 0.00023 0.00092 -0.00055
Br40 0.00047 0.00164 0.00001
Br41 0.00148 0.00208 -0.00046
Br42 -0.00039 0.00021 -0.00096
La1 0.00080 0.00076 -0.00082
La2 0.00629 -0.02235 0.00024
La3 0.00062 -0.00024 0.00275
La4 -0.00111 0.00097 0.00091
Ce1 0.00036 -0.00204 0.00113
Ce2 0.00134 0.00116 0.00028
Pb1 0.00106 -0.00023 0.00026
Pb2 0.00127 -0.00107 0.00024
Pb3 0.00145 0.00260 0.00034
Pb4 0.00032 0.00111 -0.00111
Pb5 0.00116 -0.00130 0.00088
Pb6 -0.00031 -0.00141 0.00005

Br3 moved by 0.00320 0.00565 0.01352; energy -247009.339157
Zn1 -0.03480 0.00576 0.03297
Zn2 0.00207 0.00008 0.00080
Zn3 0.00003 -0.00161 -0.00085
Zn4 0.00213 -0.00038 0.00196
Zn5 -0.00224 -0.00118 -0.00201
Zn6 0.00278 0.00198 -0.00026
Br1 0.00247 0.00263 -0.00104
Br2 0.00261 -0.00046 0.00290
Br3 0.03885 -0.02287 -0.05706
Br4 0.00021 0.00325 0.00580
Br5 0.00037 -0.00078 -0.00019
Br6 -0.00255 0.00567 0.00185
Br7 -0.00031 0.00110 -0.00014
Br8 -0.00191 0.00081 0.00071
Br9 -0.00017 0.00216 -0.00017
Br10 -0.00127 0.00100 0.00147
Br11 0.00031 -0.00076 -0.00047
Br12 0.00187 -0.00181 -0.00032
Br13 -0.00034 0.00049 0.00028
Br14 0.00015 0.00027 0.00055
Br15 -0.00143 0.00096 -0.00008
Br16 -0.00054 -0.00065 0.00106
Br17 -0.00245 -0.00027 0.00048
Br18 0.00031 0.00017 -0.00036
Br19 -0.00121 0.00026 0.00098
Br20 -0.00047 0.00048 0.00075
Br21 -0.00160 0.00101 0.00023
Br22 -0.00034 0.00101 0.00274
Br23 0.00200 0.00155 -0.00055
Br24 0.00061 0.00086 -0.00106
Br25 -0.00048 -0.00061 -0.00008
Br26 0.00050 -0.00094 -0.00024
Br27 -0.00067 0.00304 -0.00128
Br28 0.00100 0.00121 -0.00089
Br29 0.00018 -0.00038 -0.00023
Br30 0.00092 -0.00381 0.00141
Br31 -0.00119 -0.00026 -0.00040
Br32 -0.00015 0.00034 -0.00101
Br33 0.00123 0.00100 -0.00106
Br34 -0.00001 0.00153 0.00122
Br35 -0.00060 0.00020 -0.00035
Br36 -0.00192 0.00146 0.00892
Br37 -0.00052 0.00042 0.00061
Br38 -0.00170 0.00145 0.00139
Br39 -0.00058 0.00103 -0.00027
Br40 -0.00456 -0.00078 -0.00070
Br41 0.00152 0.00264 -0.00066
Br42 -0.00033 0.00032 0.00092
La1 0.00095 -0.00231 0.00021
La2 -0.00229 0.00552 0.00467
La3 0.00067 -0.00366 -0.00206
La4 -0.00039 0.00048 0.00078
Ce1 -0.00085 -0.00389 -0.00122
Ce2 0.00111 0.00116 -0.00118
Pb1 0.00104 -0.00094 -0.00097
Pb2 0.00206 0.00024 -0.00160
Pb3 -0.00002 -0.00331 0.00228
Pb4 -0.00074 -0.00024 0.00073
Pb5 0.00179 -0.00204 -0.00105
Pb6 -0.00107 0.00039 0.00113

Br3 moved by -0.00320 -0.00565 -0.01352; energy -247009.339167
Zn1 0.03353 -0.00764 -0.03480
Zn2 0.00238 -0.00215 -0.00250
Zn3 -0.00044 -0.00208 -0.00126
Zn4 0.00203 -0.00053 0.00178
Zn5 -0.00202 -0.00129 -0.00140
Zn6 -0.00127 -0.00094 0.00164
Br1 -0.00122 -0.00292 0.00049
Br2 -0.00374 -0.00106 -0.00246
Br3 -0.03700 0.02186 0.05663
Br4 0.00075 -0.00366 -0.00690
Br5 0.00287 -0.00034 0.00006
Br6 0.00411 -0.00501 -0.00217
Br7 -0.00027 0.00069 0.00007
Br8 -0.00177 0.00117 0.00102
Br9 0.00018 -0.00124 0.00206
Br10 -0.00134 0.00104 0.00064
Br11 -0.00020 0.00019 -0.00079
Br12 0.00188 -0.00150 -0.00025
Br13 -0.00160 -0.00006 -0.00028
Br14 0.00065 -0.00020 0.00103
Br15 -0.00142 0.00080 -0.00052
Br16 -0.00027 -0.00014 -0.00001
Br17 -0.00237 -0.00006 0.00029
Br18 0.00004 0.00004 -0.00135
Br19 -0.00018 0.00066 -0.00007
Br20 -0.00041 0.00046 0.00067
Br21 -0.00098 0.00059 -0.00044
Br22 -0.00037 0.00089 0.00234
Br23 0.00158 0.00146 -0.00083
Br24 0.00065 -0.00038 -0.00094
Br25 -0.00008 -0.00075 -0.00179
Br26 0.00091 0.00002 -0.00025
Br27 -0.00341 -0.00175 -0.00040
Br28 0.00022 -0.00002 -0.00076
Br29 0.00008 -0.00041 -0.00034
Br30 -0.00191 0.00387 -0.00085
Br31 -0.00111 -0.00016 -0.00054
Br32 -0.00007 0.00007 -0.00015
Br33 0.00110 0.00109 -0.00107
Br34 -0.00016 0.00152 0.00037
Br35 -0.00130 -0.00021 -0.00021
Br36 0.00373 0.00016 -0.00822
Br37 -0.00001 -0.00006 0.00001
Br38 0.00103 -0.00015 -0.00007
Br39 0.00051 0.00062 -0.00049
Br40 0.00043 0.00056 0.00076
Br41 0.00132 0.00236 -0.00069
Br42 -0.00038 0.00000 -0.00130
La1 0.00055 -0.00038 -0.00093
La2 0.00076 -0.00320 -0.00189
La3 0.00010 0.00056 0.00168
La4 -0.00098 0.00057 0.00097
Ce1 0.00046 -0.00169 0.00142
Ce2 0.00145 0.00147 0.00171
Pb1 0.00107 -0.00021 0.00010
Pb2 0.00121 -0.00109 0.00080
Pb3 0.00129 0.00086 0.00005
Pb4 -0.00097 -0.00084 0.00029
Pb5 0.00114 -0.00125 0.00106
Pb6 -0.00075 -0.00023 -0.00100

Br4 moved by 0.01500 -0.00001 0.00000; energy -247009.339370
Zn1 -0.00117 -0.00100 -0.00072
Zn2 0.00225 -0.00168 -0.00127
Zn3 -0.00086 -0.00206 -0.00109
Zn4 0.00225 -0.00077 0.00217
Zn5 -0.00199 -0.00175 -0.00216
Zn6 0.00073 0.00044 0.00054
Br1 0.00010 0.00003 -0.00115
Br2 0.00181 -0.00162 -0.00091
Br3 0.00103 -0.00040 -0.00081
Br4 -0.02434 -0.00318 -0.00933
Br5 0.00159 -0.00063 -0.00020
Br6 0.00074 0.00049 -0.00016
Br7 0.00006 0.00090 -0.00014
Br8 -0.00168 0.00107 0.00079
Br9 0.00000 -0.00037 0.00120
Br10 -0.00027 0.00059 0.00711
Br11 0.00006 -0.00026 -0.00087
Br12 0.00174 -0.00215 -0.00006
Br13 -0.00094 0.00048 0.00051
Br14 0.00029 -0.00017 0.00110
Br15 0.00039 0.00097 -0.00073
Br16 0.00066 0.00181 -0.00168
Br17 -0.00216 -0.00027 0.00033
Br18 0.00032 -0.00004 -0.00054
Br19 0.00023 0.00152 0.00040
Br20 -0.00038 0.00076 0.00050
Br21 -0.00064 -0.00167 -0.00260
Br22 -0.00064 0.00161 0.00276
Br23 0.01107 0.00453 0.00058
Br24 0.00075 0.00019 -0.00109
Br25 -0.00025 -0.00044 -0.00058
Br26 0.00081 -0.00033 -0.00029
Br27 -0.00209 0.00067 -0.00084
Br28 -0.00079 0.00170 -0.00215
Br29 -0.00005 -0.00055 -0.00020
Br30 -0.00035 0.00015 0.00215
Br31 -0.00137 0.00004 -0.00037
Br32 0.00004 0.00030 -0.00064
Br33 0.00128 0.00122 -0.00074
Br34 -0.00012 0.00166 0.00191
Br35 -0.00086 -0.00006 -0.00016
Br36 0.00087 0.00087 0.00056
Br37 0.00007 -0.00010 -0.00029
Br38 0.00200 -0.00143 0.00164
Br39 0.00000 0.00081 -0.00041
Br40 -0.00099 0.00071 0.00069
Br41 0.00189 0.00321 -0.00085
Br42 -0.00012 0.00013 0.00000
La1 0.00046 -0.00053 -0.00057
La2 0.00455 -0.00110 0.01054
La3 -0.00002 -0.00141 -0.00040
La4 -0.00048 0.00070 0.00194
Ce1 0.00290 -0.00341 -0.00076
Ce2 -0.00147 0.00284 -0.00087
Pb1 0.00166 -0.00056 -0.00163
Pb2 0.00426 0.00130 -0.00305
Pb3 0.00049 -0.00143 0.00173
Pb4 -0.00064 -0.00018 -0.00007
Pb5 -0.00025 -0.00207 -0.00018
Pb6 -0.00245 -0.00012 0.00141

Br4 moved by -0.01500 0.00001 0.00000; energy -247009.339357
Zn1 -0.00176 -0.00076 -0.00027
Zn2 0.00222 -0.00037 -0.00044
Zn3 0.00044 -0.00163 -0.00103
Zn4 0.00191 -0.00014 0.00157
Zn5 -0.00227 -0.00072 -0.00125
Zn6 0.00080 0.00061 0.00083
Br1 0.00113 -0.00033 0.00059
Br2 -0.00296 0.00006 0.00127
Br3 0.00242 -0.00062 -0.00045
Br4 0.02501 0.00264 0.00784
Br5 0.00171 -0.00047 0.00006
Br6 0.00077 0.00022 -0.00016
Br7 -0.00065 0.00090 0.00007
Br8 -0.00199 0.00091 0.00093
Br9 0.00001 0.00127 0.00069
Br10 -0.00236 0.00147 -0.00494
Br11 0.00006 -0.00032 -0.00038
Br12 0.00201 -0.00118 -0.00051
Br13 -0.00097 -0.00005 -0.00048
Br14 0.00051 0.00024 0.00049
Br15 -0.00330 0.00078 0.00016
Br16 -0.00148 -0.00261 0.00273
Br17 -0.00265 -0.00006 0.00045
Br18 0.00003 0.00026 -0.00117
Br19 -0.00161 -0.00062 0.00050
Br20 -0.00051 0.00018 0.00091
Br21 -0.00191 0.00329 0.00242
Br22 -0.00007 0.00030 0.00232
Br23 -0.00721 -0.00139 -0.00191
Br24 0.00050 0.00029 -0.00090
Br25 -0.00032 -0.00092 -0.00128
Br26 0.00061 -0.00060 -0.00020
Br27 -0.00198 0.00064 -0.00084
Br28 0.00199 -0.00058 0.00053
Br29 0.00030 -0.00024 -0.00037
Br30 -0.00063 -0.00013 -0.00154
Br31 -0.00093 -0.00046 -0.00056
Br32 -0.00025 0.00012 -0.00052
Br33 0.00104 0.00088 -0.00138
Br34 -0.00005 0.00139 -0.00033
Br35 -0.00103 0.00005 -0.00040
Br36 0.00090 0.00075 0.00033
Br37 -0.00060 0.00046 0.00091
Br38 -0.00273 0.00278 -0.00036
Br39 -0.00008 0.00084 -0.00035
Br40 -0.00319 -0.00091 -0.00063
Br41 0.00094 0.00179 -0.00049
Br42 -0.00058 0.00019 -0.00038
La1 0.00103 -0.00216 -0.00014
La2 -0.00587 0.00334 -0.00780
La3 0.00079 -0.00170 0.00002
La4 -0.00088 0.00035 -0.00018
Ce1 -0.00325 -0.00212 0.00100
Ce2 0.00400 -0.00020 0.00138
Pb1 0.00045 -0.00060 0.00075
Pb2 -0.00100 -0.00223 0.00235
Pb3 0.00080 -0.00102 0.00058
Pb4 -0.00108 -0.00090 0.00109
Pb5 0.00315 -0.00123 0.00017
Pb6 0.00062 0.00025 -0.00128

Br4 moved by 0.00007 0.01500 -0.00001; energy -247009.339243
Zn1 -0.00036 -0.00119 -0.00116
Zn2 0.00227 -0.00151 -0.00122
Zn3 -0.00164 -0.00297 -0.00150
Zn4 0.00219 -0.00220 0.00135
Zn5 -0.00195 -0.00193 -0.00218
Zn6 0.00083 0.00041 0.00051
Br1 0.00148 -0.00020 -0.00080
Br2 -0.00207 -0.00074 0.00096
Br3 0.00054 0.00074 0.00291
Br4 -0.00262 -0.04065 0.00871
Br5 0.00155 -0.00069 -0.00015
Br6 0.00071 0.00111 -0.00045
Br7 0.00008 0.00092 -0.00010
Br8 -0.00181 0.00126 0.00111
Br9 -0.00009 0.00033 0.00067
Br10 -0.00147 -0.00094 0.00016
Br11 0.00031 0.00036 -0.00043
Br12 0.00124 -0.00021 -0.00057
Br13 -0.00098 0.00023 0.00015
Br14 0.00024 0.00004 0.00052
Br15 0.00002 0.00021 -0.00006
Br16 0.00120 0.00355 -0.00368
Br17 -0.00214 0.00002 0.00039
Br18 0.00027 0.00011 -0.00111
Br19 0.00187 0.00297 0.00066
Br20 -0.00037 0.00144 0.00076
Br21 -0.00455 0.00208 0.00326
Br22 -0.00051 0.00196 0.00287
Br23 0.00583 0.00116 -0.00035
Br24 0.00099 0.00021 -0.00152
Br25 -0.00029 -0.00031 -0.00051
Br26 0.00094 -0.00027 -0.00039
Br27 -0.00219 0.00113 -0.00083
Br28 0.00186 0.01424 -0.00712
Br29 -0.00027 -0.00041 -0.00044
Br30 -0.00039 -0.00010 -0.00183
Br31 -0.00156 0.00023 -0.00048
Br32 -0.00026 0.00022 -0.00102
Br33 0.00121 0.00126 -0.00118
Br34 -0.00012 0.00153 0.00271
Br35 -0.00093 0.00002 -0.00036
Br36 0.00079 0.00087 0.00083
Br37 0.00045 -0.00036 -0.00116
Br38 -0.00172 0.00150 0.00010
Br39 -0.00011 0.00070 -0.00028
Br40 -0.00175 -0.00030 0.00056
Br41 0.00249 0.00390 -0.00099
Br42 -0.00036 -0.00008 0.00007
La1 0.00096 -0.00222 0.00015
La2 -0.00355 0.00881 -0.00826
La3 -0.00007 -0.00120 0.00009
La4 -0.00038 0.00058 0.00355
Ce1 0.00160 0.00756 0.00220
Ce2 0.00166 0.00222 0.00082
Pb1 0.00135 0.00010 -0.00050
Pb2 0.00119 -0.00147 -0.00005
Pb3 -0.00106 -0.00272 0.00356
Pb4 -0.00100 -0.00107 0.00116
Pb5 0.00183 -0.00185 -0.00028
Pb6 -0.00138 0.00156 0.00013

Br4 moved by -0.00007 -0.01500 0.00001; energy -247009.339255
Zn1 -0.00258 -0.00058 0.00016
Zn2 0.00221 -0.00055 -0.00048
Zn3 0.00125 -0.00071 -0.00062
Zn4 0.00198 0.00130 0.00240
Zn5 -0.00231 -0.00054 -0.00125
Zn6 0.00070 0.00064 0.00087
Br1 -0.00028 -0.00011 0.00027
Br2 0.00086 -0.00077 -0.00059
Br3 0.00293 -0.00178 -0.00426
Br4 0.00346 0.03936 -0.01038
Br5 0.00175 -0.00040 0.00001
Br6 0.00080 -0.00039 0.00014
Br7 -0.00066 0.00087 0.00004
Br8 -0.00187 0.00072 0.00061
Br9 0.00011 0.00055 0.00123
Br10 -0.00115 0.00297 0.00191
Br11 -0.00018 -0.00094 -0.00083
Br12 0.00253 -0.00315 0.00001
Br13 -0.00094 0.00020 -0.00012
Br14 0.00056 0.00003 0.00107
Br15 -0.00287 0.00155 -0.00054
Br16 -0.00203 -0.00438 0.00477
Br17 -0.00268 -0.00035 0.00038
Br18 0.00008 0.00010 -0.00061
Br19 -0.00332 -0.00215 0.00025
Br20 -0.00052 -0.00052 0.00065
Br21 0.00195 -0.00048 -0.00344
Br22 -0.00020 -0.00007 0.00219
Br23 -0.00222 0.00183 -0.00103
Br24 0.00027 0.00027 -0.00047
Br25 -0.00027 -0.00106 -0.00135
Br26 0.00048 -0.00066 -0.00010
Br27 -0.00188 0.00017 -0.00086
Br28 -0.00062 -0.01262 0.00527
Br29 0.00053 -0.00038 -0.00013
Br30 -0.00059 0.00013 0.00246
Br31 -0.00074 -0.00066 -0.00045
Br32 0.00004 0.00020 -0.00014
Br33 0.00112 0.00083 -0.00094
Br34 -0.00006 0.00152 -0.00112
Br35 -0.00097 -0.00003 -0.00020
Br36 0.00099 0.00075 0.00005
Br37 -0.00100 0.00072 0.00180
Br38 0.00105 -0.00022 0.00121
Br39 0.00003 0.00095 -0.00048
Br40 -0.00241 0.00013 -0.00048
Br41 0.00037 0.00112 -0.00037
Br42 -0.00035 0.00040 -0.00047
La1 0.00053 -0.00045 -0.00087
La2 0.00207 -0.00665 0.01092
La3 0.00085 -0.00193 -0.00046
La4 -0.00099 0.00047 -0.00182
Ce1 -0.00167 -0.01248 -0.00144
Ce2 0.00087 0.00046 -0.00026
Pb1 0.00074 -0.00125 -0.00037
Pb2 0.00202 0.00059 -0.00064
Pb3 0.00231 0.00027 -0.00121
Pb4 -0.00071 -0.00001 -0.00015
Pb5 0.00110 -0.00143 0.00030
Pb6 -0.00044 -0.00144 -0.00001

Br4 moved by 0.00320 0.00565 0.01352; energy -247009.339100
Zn1 0.00086 -0.00171 -0.00271
Zn2 0.00179 -0.00270 -0.00189
Zn3 -0.00074 -0.00200 -0.00028
Zn4 0.00222 -0.00108 0.00321
Zn5 -0.00245 -0.00222 -0.00267
Zn6 0.00140 0.00053 -0.00038
Br1 -0.00270 -0.00150 0.00074
Br2 -0.00071 -0.00065 -0.00133
Br3 -0.00124 0.00427 0.00566
Br4 -0.01358 -0.00793 -0.05916
Br5 0.00135 -0.00053 0.00004
Br6 0.00047 0.00119 0.00039
Br7 -0.00015 0.00079 -0.00024
Br8 -0.00162 0.00135 0.00048
Br9 0.00030 -0.00270 0.00202
Br10 0.00310 -0.00034 0.01319
Br11 0.00004 -0.00048 -0.00170
Br12 0.00217 -0.00219 -0.00053
Br13 -0.00085 0.00099 0.00151
Br14 0.00033 -0.00037 0.00197
Br15 -0.00161 0.00108 -0.00081
Br16 -0.00164 -0.00318 0.00391
Br17 -0.00207 -0.00028 -0.00003
Br18 0.00020 -0.00031 -0.00002
Br19 0.00045 0.00134 -0.00072
Br20 -0.00029 0.00085 -0.00003
Br21 -0.00676 0.00444 0.00426
Br22 -0.00061 0.00215 0.00269
Br23 0.00749 0.00222 -0.00159
Br24 0.00040 0.00010 -0.00053
Br25 -0.00057 -0.00050 -0.00039
Br26 0.00035 -0.00050 0.00015
Br27 -0.00186 0.00068 -0.00093
Br28 -0.00023 0.00124 -0.00547
Br29 0.00058 -0.00069 0.00017
Br30 -0.00085 0.00023 0.00672
Br31 -0.00113 -0.00014 0.00004
Br32 0.00016 -0.00001 0.00013
Br33 0.00157 0.00153 -0.00014
Br34 -0.00012 0.00174 0.00304
Br35 -0.00068 -0.00020 0.00022
Br36 0.00047 0.00103 0.00171
Br37 -0.00065 0.00033 0.00132
Br38 0.00242 -0.00145 -0.00036
Br39 -0.00038 0.00093 -0.00001
Br40 0.00030 0.00215 0.00101
Br41 0.00287 0.00445 -0.00136
Br42 -0.00011 0.00015 0.00015
La1 -0.00031 -0.00015 -0.00034
La2 0.00706 -0.00361 0.02111
La3 0.00077 -0.00179 -0.00197
La4 -0.00081 0.00059 -0.00206
Ce1 0.00076 0.00070 0.00719
Ce2 -0.00099 0.00319 0.00128
Pb1 0.00158 -0.00095 -0.00372
Pb2 0.00260 0.00162 0.00333
Pb3 0.00068 -0.00046 0.00226
Pb4 -0.00021 0.00118 -0.00236
Pb5 0.00220 -0.00246 0.00189
Pb6 -0.00102 0.00000 0.00195

Br4 moved by -0.00320 -0.00565 -0.01352; energy -247009.339118
Zn1 -0.00383 -0.00005 0.00174
Zn2 0.00269 0.00067 0.00018
Zn3 0.00029 -0.00170 -0.00185
Zn4 0.00195 0.00015 0.00052
Zn5 -0.00181 -0.00024 -0.00075
Zn6 0.00012 0.00051 0.00177
Br1 0.00398 0.00121 -0.00128
Br2 -0.00054 -0.00087 0.00174
Br3 0.00477 -0.00544 -0.00715
Br4 0.01466 0.00624 0.05837
Br5 0.00195 -0.00056 -0.00017
Br6 0.00105 -0.00049 -0.00071
Br7 -0.00043 0.00100 0.00018
Br8 -0.00207 0.00062 0.00126
Br9 -0.00030 0.00367 -0.00015
Br10 -0.00556 0.00233 -0.01071
Br11 0.00007 -0.00009 0.00046
Br12 0.00157 -0.00112 -0.00004
Br13 -0.00106 -0.00056 -0.00149
Br14 0.00047 0.00044 -0.00039
Br15 -0.00120 0.00066 0.00021
Br16 0.00084 0.00243 -0.00290
Br17 -0.00274 -0.00006 0.00080
Br18 0.00015 0.00053 -0.00171
Br19 -0.00180 -0.00041 0.00163
Br20 -0.00059 0.00009 0.00145
Br21 0.00408 -0.00276 -0.00439
Br22 -0.00010 -0.00024 0.00237
Br23 -0.00386 0.00077 0.00020
Br24 0.00086 0.00038 -0.00148
Br25 0.00000 -0.00086 -0.00148
Br26 0.00107 -0.00042 -0.00065
Br27 -0.00221 0.00063 -0.00076
Br28 0.00144 -0.00013 0.00383
Br29 -0.00033 -0.00010 -0.00074
Br30 -0.00011 -0.00021 -0.00621
Br31 -0.00118 -0.00029 -0.00099
Br32 -0.00038 0.00043 -0.00129
Br33 0.00075 0.00057 -0.00199
Br34 -0.00006 0.00130 -0.00147
Br35 -0.00121 0.00019 -0.00079
Br36 0.00131 0.00060 -0.00084
Br37 0.00013 0.00002 -0.00072
Br38 -0.00311 0.00275 0.00171
Br39 0.00031 0.00072 -0.00075
Br40 -0.00452 -0.00237 -0.00095
Br41 0.00000 0.00059 -0.00002
Br42 -0.00061 0.00016 -0.00056
La1 0.00183 -0.00255 -0.00040
La2 -0.00895 0.00641 -0.01976
La3 -0.00001 -0.00131 0.00161
La4 -0.00055 0.00045 0.00386
Ce1 -0.00081 -0.00542 -0.00629
Ce2 0.00352 -0.00048 -0.00069
Pb1 0.00053 -0.00020 0.00286
Pb2 0.00055 -0.00263 -0.00396
Pb3 0.00058 -0.00200 0.00004
Pb4 -0.00151 -0.00229 0.00342
Pb5 0.00073 -0.00081 -0.00188
Pb6 -0.00080 0.00016 -0.00187

Br5 moved by 0.01500 -0.00001 0.00000; energy -247009.338884
Zn1 0.06392 0.02389 -0.00091
Zn2 0.00049 -0.00018 -0.00072
Zn3 -0.00048 -0.00192 -0.00143
Zn4 0.00217 -0.00050 0.00219
Zn5 -0.00266 -0.00092 -0.00151
Zn6 0.00260 0.00147 -0.00005
Br1 0.00113 -0.00297 -0.00206
Br2 -0.00121 -0.00167 0.00005
Br3 0.01042 -0.00031 -0.00415
Br4 0.00044 -0.00037 -0.00092
Br5 -0.08956 -0.03335 -0.00078
Br6 0.00290 0.00854 0.00017
Br7 -0.00090 0.00143 -0.00022
Br8 -0.00137 0.00056 0.00125
Br9 0.00042 0.00037 0.00085
Br10 -0.00143 0.00098 0.00123
Br11 0.00001 -0.00036 -0.00098
Br12 0.00181 -0.00181 -0.00028
Br13 0.00138 -0.00114 -0.00139
Br14 0.00033 0.00042 0.00044
Br15 -0.00129 0.00084 -0.00012
Br16 -0.00047 -0.00040 0.00052
Br17 -0.00238 -0.00021 0.00047
Br18 0.00029 0.00016 -0.00046
Br19 -0.00047 0.00045 0.00056
Br20 -0.00040 0.00041 0.00092
Br21 -0.00125 0.00075 0.00000
Br22 -0.00033 0.00095 0.00245
Br23 0.00042 0.00207 0.00200
Br24 0.00038 0.00096 -0.00073
Br25 -0.00038 -0.00060 -0.00042
Br26 0.00083 -0.00295 0.00199
Br27 -0.00158 0.00083 -0.00090
Br28 0.00090 0.00086 -0.00151
Br29 0.00030 -0.00035 -0.00028
Br30 -0.00046 -0.00028 0.00027
Br31 -0.00047 -0.00019 -0.00119
Br32 0.00083 0.00283 -0.00066
Br33 0.00137 0.00107 -0.00100
Br34 0.00009 0.00151 0.00102
Br35 -0.00040 0.00009 -0.00026
Br36 0.00414 0.00342 0.00536
Br37 -0.00053 0.00038 0.00043
Br38 0.00077 0.00113 0.00062
Br39 -0.00087 0.00083 -0.00034
Br40 0.00377 0.00041 0.00226
Br41 0.00133 0.00271 -0.00071
Br42 -0.00026 0.00016 0.00080
La1 0.00007 -0.00222 -0.00036
La2 -0.00336 0.00316 0.00234
La3 0.00084 -0.00306 -0.00213
La4 0.00037 0.00001 0.00194
Ce1 0.00076 -0.00318 -0.00019
Ce2 0.00108 0.00182 -0.00096
Pb1 0.00089 -0.00037 -0.00014
Pb2 0.00149 -0.00035 -0.00054
Pb3 0.00042 -0.00224 0.00273
Pb4 -0.00115 -0.00039 0.00040
Pb5 0.00131 -0.00196 -0.00090
Pb6 0.00301 -0.00124 -0.00407

Br5 moved by -0.01500 0.00001 0.00000; energy -247009.338812
Zn1 -0.07137 -0.02820 -0.00026
Zn2 0.00399 -0.00186 -0.00099
Zn3 0.00007 -0.00177 -0.00069
Zn4 0.00199 -0.00041 0.00155
Zn5 -0.00161 -0.00155 -0.00190
Zn6 -0.00106 -0.00043 0.00142
Br1 0.00008 0.00271 0.00154
Br2 -0.00001 0.00015 0.00032
Br3 -0.00713 -0.00075 0.00296
Br4 0.00056 -0.00017 -0.00037
Br5 0.09731 0.03499 0.00093
Br6 -0.00139 -0.00789 -0.00048
Br7 0.00031 0.00036 0.00016
Br8 -0.00231 0.00142 0.00048
Br9 -0.00040 0.00054 0.00104
Br10 -0.00117 0.00106 0.00088
Br11 0.00011 -0.00022 -0.00027
Br12 0.00194 -0.00150 -0.00029
Br13 -0.00320 0.00151 0.00137
Br14 0.00048 -0.00034 0.00115
Br15 -0.00158 0.00092 -0.00048
Br16 -0.00034 -0.00039 0.00052
Br17 -0.00244 -0.00011 0.00031
Br18 0.00006 0.00006 -0.00126
Br19 -0.00090 0.00047 0.00035
Br20 -0.00049 0.00052 0.00049
Br21 -0.00132 0.00085 -0.00022
Br22 -0.00038 0.00096 0.00263
Br23 0.00318 0.00094 -0.00340
Br24 0.00088 -0.00048 -0.00127
Br25 -0.00019 -0.00077 -0.00145
Br26 0.00060 0.00203 -0.00250
Br27 -0.00249 0.00048 -0.00079
Br28 0.00032 0.00033 -0.00013
Br29 -0.00005 -0.00043 -0.00029
Br30 -0.00051 0.00031 0.00030
Br31 -0.00181 -0.00023 0.00023
Br32 -0.00104 -0.00237 -0.00049
Br33 0.00095 0.00103 -0.00113
Br34 -0.00026 0.00155 0.00056
Br35 -0.00149 -0.00010 -0.00030
Br36 -0.00244 -0.00185 -0.00457
Br37 0.00000 -0.00002 0.00019
Br38 -0.00148 0.00015 0.00070
Br39 0.00079 0.00083 -0.00040
Br40 -0.00778 -0.00058 -0.00207
Br41 0.00152 0.00229 -0.00064
Br42 -0.00044 0.00017 -0.00119
La1 0.00143 -0.00047 -0.00037
La2 0.00189 -0.00093 0.00042
La3 -0.00007 -0.00004 0.00175
La4 -0.00173 0.00104 -0.00018
Ce1 -0.00115 -0.00238 0.00040
Ce2 0.00147 0.00081 0.00150
Pb1 0.00121 -0.00077 -0.00072
Pb2 0.00177 -0.00051 -0.00026
Pb3 0.00084 -0.00021 -0.00041
Pb4 -0.00057 -0.00070 0.00063
Pb5 0.00163 -0.00131 0.00092
Pb6 -0.00478 0.00128 0.00407

Br5 moved by 0.00007 0.01500 -0.00001; energy -247009.339138
Zn1 0.02452 0.00975 -0.00004
Zn2 0.00235 -0.00027 -0.00043
Zn3 -0.00009 -0.00184 -0.00055
Zn4 0.00226 -0.00054 0.00213
Zn5 -0.00217 -0.00108 -0.00191
Zn6 0.00117 0.00194 -0.00100
Br1 -0.00376 0.00380 0.00111
Br2 -0.00112 -0.00219 -0.00032
Br3 0.00437 -0.00144 -0.00114
Br4 0.00042 -0.00042 -0.00055
Br5 -0.03252 -0.05419 -0.02301
Br6 0.00590 0.01550 0.00015
Br7 -0.00082 0.00179 -0.00036
Br8 -0.00229 0.00160 0.00016
Br9 0.00007 0.00072 0.00075
Br10 -0.00149 0.00095 0.00143
Br11 -0.00002 -0.00022 -0.00080
Br12 0.00182 -0.00180 -0.00028
Br13 -0.00189 0.00040 0.00014
Br14 0.00027 0.00035 0.00042
Br15 -0.00125 0.00077 -0.00006
Br16 -0.00042 -0.00041 0.00065
Br17 -0.00231 -0.00030 0.00037
Br18 0.00034 0.00032 -0.00045
Br19 -0.00066 0.00041 0.00045
Br20 -0.00053 0.00084 0.00068
Br21 -0.00134 0.00072 0.00016
Br22 -0.00039 0.00100 0.00264
Br23 -0.00020 0.00225 0.00309
Br24 0.00034 0.00138 -0.00062
Br25 -0.00031 -0.00058 -0.00027
Br26 -0.00132 0.00204 -0.00390
Br27 -0.00192 0.00092 -0.00091
Br28 0.00106 0.00135 -0.00142
Br29 0.00013 -0.00030 -0.00031
Br30 -0.00052 -0.00016 -0.00011
Br31 -0.00094 -0.00019 -0.00074
Br32 0.00101 0.00283 -0.00096
Br33 0.00115 0.00099 -0.00102
Br34 0.00001 0.00151 0.00119
Br35 -0.00035 0.00015 -0.00018
Br36 0.00285 0.00155 0.00302
Br37 -0.00059 0.00061 0.00052
Br38 0.00183 0.00204 0.00066
Br39 -0.00033 0.00316 0.00361
Br40 -0.00063 -0.00092 0.00016
Br41 0.00132 0.00280 -0.00069
Br42 -0.00011 0.00004 0.00101
La1 0.00060 -0.00316 0.00012
La2 -0.00056 0.00304 0.00194
La3 -0.00007 -0.00321 -0.00319
La4 -0.00025 0.00008 0.00145
Ce1 0.00106 -0.00338 -0.00073
Ce2 0.00113 0.00219 -0.00100
Pb1 0.00104 -0.00078 -0.00068
Pb2 0.00157 -0.00019 -0.00079
Pb3 -0.00008 -0.00469 0.00369
Pb4 -0.00084 -0.00080 0.00071
Pb5 0.00111 -0.00223 -0.00127
Pb6 0.00240 0.01548 0.01730

Br5 moved by -0.00007 -0.01500 0.00001; energy -247009.339155
Zn1 -0.02836 -0.01153 -0.00099
Zn2 0.00213 -0.00178 -0.00126
Zn3 -0.00032 -0.00186 -0.00157
Zn4 0.00190 -0.00037 0.00160
Zn5 -0.00209 -0.00138 -0.00151
Zn6 0.00037 -0.00089 0.00235
Br1 0.00489 -0.00402 -0.00160
Br2 -0.00012 0.00065 0.00068
Br3 -0.00085 0.00041 -0.00018
Br4 0.00057 -0.00013 -0.00074
Br5 0.03666 0.05283 0.02227
Br6 -0.00452 -0.01511 -0.00047
Br7 0.00024 0.00002 0.00030
Br8 -0.00137 0.00036 0.00159
Br9 -0.00006 0.00019 0.00114
Br10 -0.00112 0.00109 0.00068
Br11 0.00014 -0.00036 -0.00045
Br12 0.00194 -0.00151 -0.00029
Br13 -0.00002 0.00004 -0.00011
Br14 0.00053 -0.00027 0.00116
Br15 -0.00160 0.00099 -0.00053
Br16 -0.00039 -0.00038 0.00040
Br17 -0.00251 -0.00003 0.00040
Br18 0.00001 -0.00011 -0.00126
Br19 -0.00070 0.00052 0.00045
Br20 -0.00035 0.00010 0.00074
Br21 -0.00123 0.00088 -0.00038
Br22 -0.00032 0.00091 0.00244
Br23 0.00377 0.00077 -0.00444
Br24 0.00092 -0.00091 -0.00139
Br25 -0.00026 -0.00078 -0.00159
Br26 0.00269 -0.00295 0.00332
Br27 -0.00215 0.00039 -0.00078
Br28 0.00016 -0.00016 -0.00022
Br29 0.00012 -0.00049 -0.00026
Br30 -0.00045 0.00017 0.00069
Br31 -0.00137 -0.00024 -0.00020
Br32 -0.00118 -0.00232 -0.00020
Br33 0.00117 0.00110 -0.00110
Br34 -0.00018 0.00155 0.00040
Br35 -0.00155 -0.00016 -0.00039
Br36 -0.00107 0.00010 -0.00212
Br37 0.00005 -0.00025 0.00011
Br38 -0.00250 -0.00074 0.00066
Br39 0.00025 -0.00153 -0.00445
Br40 -0.00352 0.00070 -0.00008
Br41 0.00153 0.00221 -0.00066
Br42 -0.00059 0.00028 -0.00139
La1 0.00090 0.00046 -0.00084
La2 -0.00091 -0.00074 0.00084
La3 0.00085 0.00009 0.00281
La4 -0.00111 0.00098 0.00031
Ce1 -0.00144 -0.00218 0.00092
Ce2 0.00142 0.00045 0.00153
Pb1 0.00106 -0.00038 -0.00019
Pb2 0.00170 -0.00065 -0.00001
Pb3 0.00136 0.00224 -0.00139
Pb4 -0.00088 -0.00028 0.00032
Pb5 0.00182 -0.00106 0.00127
Pb6 -0.00404 -0.01494 -0.01639

Br5 moved by 0.00320 0.00565 0.01352; energy -247009.338973
Zn1 0.01731 0.00593 0.00192
Zn2 0.00216 -0.00035 0.00035
Zn3 -0.00036 -0.00181 -0.00082
Zn4 0.00242 -0.00034 0.00195
Zn5 -0.00227 -0.00123 -0.00224
Zn6 0.00185 0.00186 -0.00265
Br1 -0.00277 0.00216 -0.00035
Br2 -0.00158 -0.00146 0.00688
Br3 0.00278 -0.00088 -0.00127
Br4 0.00033 -0.00042 -0.00051
Br5 -0.03177 -0.04908 -0.05759
Br6 0.00392 0.01053 -0.00152
Br7 -0.00095 0.00218 -0.00056
Br8 -0.00166 0.00076 0.00080
Br9 0.00018 0.00065 0.00045
Br10 -0.00174 0.00104 0.00176
Br11 -0.00005 -0.00029 -0.00091
Br12 0.00162 -0.00203 -0.00014
Br13 -0.00154 0.00038 -0.00030
Br14 0.00023 0.00043 0.00011
Br15 -0.00088 0.00083 0.00010
Br16 -0.00057 -0.00058 0.00108
Br17 -0.00217 -0.00050 0.00047
Br18 0.00055 0.00009 0.00030
Br19 -0.00057 0.00047 0.00057
Br20 -0.00048 0.00069 0.00086
Br21 -0.00139 0.00069 0.00037
Br22 -0.00042 0.00099 0.00291
Br23 -0.00107 0.00273 0.00485
Br24 0.00047 0.00101 -0.00097
Br25 -0.00034 -0.00035 0.00054
Br26 0.00221 -0.00511 0.00288
Br27 -0.00183 0.00095 -0.00099
Br28 0.00115 0.00132 -0.00152
Br29 0.00029 -0.00042 -0.00020
Br30 -0.00046 -0.00017 -0.00054
Br31 -0.00145 -0.00037 -0.00002
Br32 0.00046 0.00193 -0.00197
Br33 0.00130 0.00103 -0.00093
Br34 0.00011 0.00160 0.00153
Br35 -0.00034 0.00033 -0.00027
Br36 0.00550 0.00363 0.00687
Br37 -0.00068 0.00079 0.00066
Br38 0.00294 0.00262 0.00065
Br39 -0.00067 0.00600 0.00659
Br40 0.00145 -0.00041 0.00108
Br41 0.00127 0.00288 -0.00062
Br42 -0.00002 0.00015 0.00172
La1 0.00024 -0.00321 0.00097
La2 -0.00131 0.00267 0.00286
La3 -0.00019 -0.00471 -0.00287
La4 0.00084 0.00083 0.00174
Ce1 0.00175 -0.00380 -0.00144
Ce2 0.00061 0.00219 -0.00335
Pb1 0.00121 -0.00107 -0.00077
Pb2 0.00162 0.00005 -0.00141
Pb3 0.00029 -0.00414 0.00397
Pb4 -0.00191 -0.00020 0.00094
Pb5 0.00091 -0.00271 -0.00227
Pb6 0.00348 0.02328 0.03026

Br5 moved by -0.00320 -0.00565 -0.01352; energy -247009.338982
Zn1 -0.02095 -0.00794 -0.00265
Zn2 0.00233 -0.00170 -0.00204
Zn3 -0.00006 -0.00188 -0.00128
Zn4 0.00175 -0.00057 0.00180
Zn5 -0.00199 -0.00124 -0.00118
Zn6 -0.00033 -0.00081 0.00401
Br1 0.00397 -0.00246 -0.00019
Br2 0.00032 -0.00008 -0.00634
Br3 0.00079 -0.00017 -0.00007
Br4 0.00065 -0.00013 -0.00079
Br5 0.03541 0.04662 0.05544
Br6 -0.00240 -0.00981 0.00126
Br7 0.00036 -0.00036 0.00049
Br8 -0.00203 0.00122 0.00092
Br9 -0.00016 0.00026 0.00144
Br10 -0.00088 0.00100 0.00036
Br11 0.00016 -0.00029 -0.00035
Br12 0.00213 -0.00129 -0.00043
Br13 -0.00039 0.00007 0.00034
Br14 0.00057 -0.00036 0.00147
Br15 -0.00196 0.00093 -0.00069
Br16 -0.00024 -0.00021 -0.00003
Br17 -0.00263 0.00017 0.00030
Br18 -0.00020 0.00013 -0.00200
Br19 -0.00079 0.00045 0.00032
Br20 -0.00040 0.00026 0.00055
Br21 -0.00118 0.00091 -0.00058
Br22 -0.00029 0.00091 0.00217
Br23 0.00460 0.00030 -0.00615
Br24 0.00078 -0.00052 -0.00102
Br25 -0.00023 -0.00101 -0.00239
Br26 -0.00082 0.00426 -0.00340
Br27 -0.00224 0.00037 -0.00070
Br28 0.00007 -0.00013 -0.00014
Br29 -0.00004 -0.00036 -0.00037
Br30 -0.00050 0.00019 0.00113
Br31 -0.00085 -0.00005 -0.00092
Br32 -0.00067 -0.00148 0.00079
Br33 0.00102 0.00106 -0.00120
Br34 -0.00028 0.00146 0.00007
Br35 -0.00155 -0.00033 -0.00030
Br36 -0.00382 -0.00203 -0.00607
Br37 0.00015 -0.00044 -0.00003
Br38 -0.00357 -0.00130 0.00066
Br39 0.00063 -0.00457 -0.00764
Br40 -0.00551 0.00021 -0.00096
Br41 0.00157 0.00213 -0.00073
Br42 -0.00069 0.00017 -0.00210
La1 0.00125 0.00048 -0.00167
La2 -0.00018 -0.00035 -0.00007
La3 0.00097 0.00160 0.00244
La4 -0.00221 0.00023 0.00002
Ce1 -0.00211 -0.00177 0.00164
Ce2 0.00194 0.00047 0.00386
Pb1 0.00088 -0.00009 -0.00012
Pb2 0.00164 -0.00089 0.00061
Pb3 0.00098 0.00168 -0.00163
Pb4 0.00020 -0.00088 0.00008
Pb5 0.00201 -0.00059 0.00227
Pb6 -0.00501 -0.02144 -0.02820

Br6 moved by 0.01500 -0.00001 0.00000; energy -247009.339361
Zn1 0.00373 -0.01674 -0.00035
Zn2 0.00155 -0.00113 -0.00074
Zn3 -0.00038 -0.00178 -0.00168
Zn4 0.00206 -0.00037 0.00187
Zn5 -0.00229 -0.00115 -0.00164
Zn6 0.00229 0.00045 0.00062
Br1 0.00027 0.00012 -0.00022
Br2 -0.00066 -0.00084 0.00029
Br3 0.00462 -0.00516 -0.00306
Br4 0.00048 -0.00032 -0.00095
Br5 0.00378 0.00465 0.00076
Br6 -0.02588 0.01109 -0.00386
Br7 -0.00133 0.00079 -0.00002
Br8 0.00064 0.00126 0.00316
Br9 0.00007 0.00022 0.00105
Br10 -0.00131 0.00106 0.00106
Br11 0.00021 -0.00020 -0.00156
Br12 0.00188 -0.00166 -0.00027
Br13 -0.00095 0.00016 -0.00005
Br14 0.00425 -0.00206 0.00013
Br15 -0.00142 0.00089 -0.00029
Br16 -0.00038 -0.00036 0.00041
Br17 -0.00244 -0.00013 0.00047
Br18 0.00014 0.00009 -0.00087
Br19 -0.00049 0.00056 0.00059
Br20 -0.00039 0.00027 0.00082
Br21 -0.00114 0.00080 -0.00023
Br22 -0.00036 0.00091 0.00253
Br23 0.00164 0.00156 -0.00055
Br24 -0.00016 -0.00114 -0.00188
Br25 -0.00046 -0.00065 -0.00101
Br26 0.00052 -0.00076 -0.00036
Br27 -0.00142 0.00082 -0.00093
Br28 0.00113 0.00106 -0.00181
Br29 0.00042 -0.00024 -0.00040
Br30 -0.00048 -0.00012 0.00050
Br31 -0.00105 -0.00023 -0.00052
Br32 -0.00004 0.00028 -0.00047
Br33 0.00121 0.00096 -0.00108
Br34 -0.00003 0.00150 0.00079
Br35 0.00333 0.00093 0.00279
Br36 0.00114 -0.00273 0.00516
Br37 -0.00029 0.00035 0.00024
Br38 -0.00010 0.00061 0.00064
Br39 0.00043 0.00227 -0.00274
Br40 -0.00175 -0.00004 0.00003
Br41 0.00135 0.00250 -0.00071
Br42 -0.00026 0.00022 -0.00033
La1 0.00030 -0.00116 -0.00113
La2 -0.00126 0.00211 0.00122
La3 0.00332 -0.00050 0.00642
La4 -0.00103 0.00086 0.00144
Ce1 -0.00003 -0.00281 0.00043
Ce2 0.00134 0.00122 0.00012
Pb1 -0.00056 -0.00039 -0.00008
Pb2 0.00152 -0.00057 -0.00030
Pb3 0.00453 0.00504 -0.00306
Pb4 -0.00048 -0.00044 0.00050
Pb5 0.00149 -0.00159 0.00002
Pb6 -0.00077 -0.00036 -0.00092

Br6 moved by -0.01500 0.00001 0.00000; energy -247009.339341
Zn1 -0.00642 0.01504 -0.00063
Zn2 0.00293 -0.00093 -0.00096
Zn3 -0.00004 -0.00191 -0.00045
Zn4 0.00211 -0.00054 0.00186
Zn5 -0.00197 -0.00131 -0.00177
Zn6 -0.00075 0.00060 0.00076
Br1 0.00096 -0.00043 -0.00031
Br2 -0.00057 -0.00067 0.00010
Br3 -0.00117 0.00416 0.00180
Br4 0.00051 -0.00023 -0.00034
Br5 -0.00051 -0.00573 -0.00090
Br6 0.02690 -0.01041 0.00339
Br7 0.00075 0.00100 -0.00004
Br8 -0.00424 0.00073 -0.00134
Br9 -0.00005 0.00068 0.00084
Br10 -0.00130 0.00098 0.00105
Br11 -0.00008 -0.00038 0.00031
Br12 0.00188 -0.00165 -0.00030
Br13 -0.00097 0.00027 0.00007
Br14 -0.00332 0.00205 0.00142
Br15 -0.00144 0.00087 -0.00030
Br16 -0.00044 -0.00043 0.00064
Br17 -0.00237 -0.00020 0.00030
Br18 0.00022 0.00014 -0.00084
Br19 -0.00087 0.00037 0.00031
Br20 -0.00050 0.00067 0.00060
Br21 -0.00143 0.00080 0.00002
Br22 -0.00035 0.00099 0.00255
Br23 0.00194 0.00145 -0.00083
Br24 0.00140 0.00165 -0.00012
Br25 -0.00011 -0.00072 -0.00086
Br26 0.00089 -0.00017 -0.00014
Br27 -0.00268 0.00048 -0.00075
Br28 0.00010 0.00014 0.00016
Br29 -0.00016 -0.00055 -0.00017
Br30 -0.00049 0.00014 0.00008
Br31 -0.00125 -0.00019 -0.00042
Br32 -0.00018 0.00013 -0.00070
Br33 0.00112 0.00114 -0.00105
Br34 -0.00014 0.00155 0.00080
Br35 -0.00533 -0.00098 -0.00344
Br36 0.00066 0.00437 -0.00428
Br37 -0.00025 0.00000 0.00039
Br38 -0.00057 0.00069 0.00068
Br39 -0.00051 -0.00060 0.00194
Br40 -0.00241 -0.00015 0.00005
Br41 0.00149 0.00250 -0.00064
Br42 -0.00044 0.00010 -0.00003
La1 0.00119 -0.00153 0.00040
La2 -0.00020 0.00015 0.00155
La3 -0.00245 -0.00260 -0.00666
La4 -0.00033 0.00019 0.00033
Ce1 -0.00035 -0.00275 -0.00023
Ce2 0.00121 0.00141 0.00040
Pb1 0.00266 -0.00077 -0.00078
Pb2 0.00175 -0.00029 -0.00051
Pb3 -0.00316 -0.00754 0.00543
Pb4 -0.00124 -0.00064 0.00053
Pb5 0.00144 -0.00169 -0.00001
Pb6 -0.00106 0.00051 0.00104

Br6 moved by 0.00007 0.01500 -0.00001; energy -247009.338815
Zn1 -0.01520 0.04225 -0.00117
Zn2 0.00237 0.00024 -0.00109
Zn3 -0.00019 -0.00154 -0.00112
Zn4 0.00215 -0.00032 0.00250
Zn5 -0.00205 -0.00125 -0.00118
Zn6 -0.00166 -0.00138 0.00229
Br1 0.00015 0.00217 -0.00038
Br2 -0.00067 -0.00086 0.00093
Br3 -0.00440 0.00816 0.00312
Br4 0.00063 0.00048 -0.00006
Br5 0.00999 0.01492 0.00291
Br6 0.01210 -0.09889 0.00182
Br7 -0.00278 0.00143 -0.00026
Br8 -0.00151 0.00062 0.00123
Br9 0.00103 0.00147 0.00129
Br10 -0.00132 0.00113 0.00109
Br11 0.00002 -0.00102 -0.00136
Br12 0.00181 -0.00181 -0.00037
Br13 -0.00097 -0.00030 -0.00025
Br14 -0.00200 0.00085 0.00129
Br15 -0.00135 0.00087 -0.00021
Br16 -0.00039 -0.00032 0.00068
Br17 -0.00239 -0.00027 0.00043
Br18 0.00034 0.00016 -0.00061
Br19 -0.00071 0.00044 0.00054
Br20 -0.00047 0.00021 0.00052
Br21 -0.00108 0.00091 -0.00040
Br22 -0.00041 0.00091 0.00217
Br23 0.00132 0.00189 -0.00009
Br24 -0.00030 0.01301 0.00595
Br25 -0.00011 -0.00065 -0.00166
Br26 0.00090 0.00134 -0.00004
Br27 -0.00189 -0.00003 -0.00075
Br28 0.00329 0.00426 -0.00702
Br29 0.00001 -0.00032 -0.00017
Br30 -0.00041 0.00080 -0.00009
Br31 -0.00112 0.00002 -0.00056
Br32 0.00019 0.00120 -0.00064
Br33 0.00110 0.00142 -0.00097
Br34 -0.00028 0.00126 0.00032
Br35 0.00146 -0.00040 0.00096
Br36 -0.00278 0.00757 -0.01115
Br37 -0.00062 0.00020 0.00066
Br38 -0.00015 0.00130 0.00075
Br39 0.00119 0.00058 -0.00254
Br40 -0.00242 0.00002 0.00019
Br41 0.00127 0.00249 -0.00084
Br42 0.00001 -0.00076 0.00100
La1 0.00146 -0.00126 -0.00015
La2 -0.00053 -0.00358 0.00075
La3 0.00082 0.00645 0.00294
La4 0.00083 -0.00119 0.00012
Ce1 0.00064 -0.00383 0.00237
Ce2 0.00128 0.00130 -0.00065
Pb1 0.00050 0.00099 -0.00068
Pb2 0.00158 -0.00048 -0.00076
Pb3 0.00213 0.00394 0.00146
Pb4 -0.00160 -0.00230 0.00014
Pb5 0.00156 -0.00147 0.00039
Pb6 -0.00041 -0.00304 -0.00360

Br6 moved by -0.00007 -0.01500 0.00001; energy -247009.338822
Zn1 0.01098 -0.04003 0.00008
Zn2 0.00212 -0.00228 -0.00061
Zn3 -0.00022 -0.00215 -0.00099
Zn4 0.00202 -0.00060 0.00124
Zn5 -0.00221 -0.00122 -0.00224
Zn6 0.00317 0.00245 -0.00091
Br1 0.00108 -0.00250 -0.00015
Br2 -0.00056 -0.00066 -0.00053
Br3 0.00777 -0.00910 -0.00436
Br4 0.00035 -0.00103 -0.00122
Br5 -0.00648 -0.01567 -0.00301
Br6 -0.00911 0.09603 -0.00198
Br7 0.00223 0.00035 0.00020
Br8 -0.00219 0.00136 0.00048
Br9 -0.00104 -0.00056 0.00060
Br10 -0.00129 0.00091 0.00104
Br11 0.00011 0.00046 0.00007
Br12 0.00194 -0.00150 -0.00020
Br13 -0.00095 0.00073 0.00027
Br14 0.00282 -0.00076 0.00028
Br15 -0.00151 0.00089 -0.00038
Br16 -0.00043 -0.00047 0.00037
Br17 -0.00242 -0.00006 0.00034
Br18 0.00002 0.00009 -0.00109
Br19 -0.00066 0.00048 0.00036
Br20 -0.00042 0.00073 0.00089
Br21 -0.00150 0.00069 0.00019
Br22 -0.00030 0.00100 0.00291
Br23 0.00226 0.00111 -0.00128
Br24 0.00157 -0.01298 -0.00823
Br25 -0.00045 -0.00072 -0.00020
Br26 0.00052 -0.00229 -0.00046
Br27 -0.00218 0.00135 -0.00094
Br28 -0.00212 -0.00313 0.00549
Br29 0.00024 -0.00045 -0.00041
Br30 -0.00056 -0.00078 0.00066
Br31 -0.00118 -0.00045 -0.00038
Br32 -0.00041 -0.00077 -0.00053
Br33 0.00122 0.00068 -0.00116
Br34 0.00010 0.00179 0.00127
Br35 -0.00332 0.00041 -0.00152
Br36 0.00444 -0.00587 0.01186
Br37 0.00006 0.00017 -0.00003
Br38 -0.00053 0.00000 0.00057
Br39 -0.00126 0.00104 0.00177
Br40 -0.00175 -0.00022 -0.00010
Br41 0.00157 0.00252 -0.00051
Br42 -0.00071 0.00106 -0.00134
La1 0.00004 -0.00146 -0.00055
La2 -0.00092 0.00587 0.00203
La3 -0.00006 -0.00956 -0.00336
La4 -0.00222 0.00222 0.00165
Ce1 -0.00104 -0.00173 -0.00222
Ce2 0.00127 0.00133 0.00115
Pb1 0.00160 -0.00213 -0.00020
Pb2 0.00169 -0.00037 -0.00005
Pb3 -0.00107 -0.00683 0.00116
Pb4 -0.00011 0.00120 0.00090
Pb5 0.00138 -0.00181 -0.00040
Pb6 -0.00142 0.00319 0.00368

Br6 moved by 0.00320 0.00565 0.01352; energy -247009.339108
Zn1 -0.00460 0.00733 0.00331
Zn2 0.00215 -0.00106 0.00028
Zn3 -0.00030 -0.00170 -0.00226
Zn4 0.00161 -0.00007 -0.00067
Zn5 -0.00243 -0.00105 -0.00216
Zn6 0.00075 0.00158 0.00044
Br1 0.00062 -0.00024 -0.00036
Br2 -0.00057 -0.00077 0.00089
Br3 -0.00309 0.00550 0.00144
Br4 0.00054 -0.00027 0.00017
Br5 0.00550 0.00659 -0.00038
Br6 -0.00395 -0.03218 -0.05054
Br7 0.00036 0.00078 -0.00002
Br8 0.00082 0.00121 0.00333
Br9 -0.00039 0.00045 0.00038
Br10 -0.00120 0.00107 0.00149
Br11 -0.00111 -0.00175 0.00602
Br12 0.00194 -0.00090 0.00035
Br13 -0.00095 -0.00018 -0.00106
Br14 -0.00077 0.00077 -0.00027
Br15 -0.00149 0.00100 0.00001
Br16 -0.00051 -0.00033 0.00104
Br17 -0.00258 0.00004 0.00079
Br18 0.00123 0.00185 0.00058
Br19 -0.00044 0.00083 0.00105
Br20 -0.00044 -0.00010 0.00123
Br21 -0.00160 0.00073 0.00022
Br22 -0.00039 0.00074 0.00320
Br23 0.00184 0.00154 0.00008
Br24 -0.00016 0.00935 0.00110
Br25 -0.00027 -0.00075 -0.00032
Br26 0.00058 -0.00016 -0.00022
Br27 -0.00223 0.00048 -0.00097
Br28 0.00022 -0.00003 0.00055
Br29 0.00016 -0.00011 -0.00032
Br30 -0.00033 0.00041 -0.00085
Br31 -0.00122 -0.00021 -0.00042
Br32 -0.00017 0.00064 -0.00129
Br33 0.00134 0.00114 -0.00091
Br34 -0.00005 0.00126 0.00118
Br35 0.00539 0.00095 0.00150
Br36 0.00267 -0.00347 0.00246
Br37 -0.00225 0.00143 0.00116
Br38 -0.00051 0.00084 0.00096
Br39 -0.00168 -0.00170 0.00120
Br40 -0.00241 -0.00001 -0.00005
Br41 0.00177 0.00187 -0.00025
Br42 0.00068 -0.00216 0.00445
La1 0.00063 -0.00109 0.00064
La2 0.00020 -0.00080 0.00178
La3 0.00381 0.00516 0.02560
La4 0.00042 -0.00075 0.00131
Ce1 -0.00036 -0.00232 -0.00149
Ce2 0.00060 0.00061 -0.00226
Pb1 -0.00005 0.00045 -0.00027
Pb2 0.00211 -0.00082 -0.00201
Pb3 0.00114 0.00230 0.00107
Pb4 -0.00166 -0.00194 0.00144
Pb5 0.00218 -0.00096 -0.00188
Pb6 -0.00111 -0.00104 -0.00146

Br6 moved by -0.00320 -0.00565 -0.01352; energy -247009.339093
Zn1 0.00158 -0.00891 -0.00451
Zn2 0.00233 -0.00099 -0.00199
Zn3 -0.00012 -0.00198 0.00014
Zn4 0.00254 -0.00084 0.00440
Zn5 -0.00183 -0.00142 -0.00125
Zn6 0.00079 -0.00053 0.00094
Br1 0.00061 -0.00005 -0.00017
Br2 -0.00066 -0.00074 -0.00052
Br3 0.00652 -0.00653 -0.00272
Br4 0.00045 -0.00028 -0.00147
Br5 -0.00220 -0.00770 0.00019
Br6 0.00580 0.03331 0.05240
Br7 -0.00097 0.00102 -0.00005
Br8 -0.00440 0.00077 -0.00154
Br9 0.00041 0.00046 0.00152
Br10 -0.00142 0.00098 0.00062
Br11 0.00118 0.00113 -0.00710
Br12 0.00182 -0.00241 -0.00092
Br13 -0.00097 0.00062 0.00110
Br14 0.00157 -0.00070 0.00188
Br15 -0.00137 0.00076 -0.00061
Br16 -0.00030 -0.00046 0.00000
Br17 -0.00223 -0.00037 -0.00002
Br18 -0.00090 -0.00166 -0.00231
Br19 -0.00093 0.00009 -0.00016
Br20 -0.00044 0.00104 0.00018
Br21 -0.00097 0.00087 -0.00043
Br22 -0.00032 0.00116 0.00188
Br23 0.00174 0.00147 -0.00147
Br24 0.00143 -0.00910 -0.00315
Br25 -0.00030 -0.00061 -0.00154
Br26 0.00083 -0.00078 -0.00028
Br27 -0.00183 0.00082 -0.00072
Br28 0.00102 0.00125 -0.00225
Br29 0.00009 -0.00067 -0.00025
Br30 -0.00064 -0.00039 0.00144
Br31 -0.00108 -0.00022 -0.00052
Br32 -0.00005 -0.00022 0.00014
Br33 0.00098 0.00095 -0.00122
Br34 -0.00012 0.00180 0.00041
Br35 -0.00743 -0.00098 -0.00210
Br36 -0.00092 0.00513 -0.00153
Br37 0.00175 -0.00110 -0.00055
Br38 -0.00016 0.00046 0.00035
Br39 0.00163 0.00340 -0.00198
Br40 -0.00176 -0.00018 0.00013
Br41 0.00107 0.00313 -0.00109
Br42 -0.00141 0.00253 -0.00492
La1 0.00088 -0.00161 -0.00137
La2 -0.00167 0.00307 0.00099
La3 -0.00323 -0.00869 -0.02799
La4 -0.00180 0.00182 0.00044
Ce1 -0.00001 -0.00326 0.00173
Ce2 0.00196 0.00203 0.00282
Pb1 0.00216 -0.00161 -0.00061
Pb2 0.00115 -0.00004 0.00123
Pb3 0.00013 -0.00477 0.00127
Pb4 -0.00004 0.00087 -0.00043
Pb5 0.00074 -0.00234 0.00192
Pb6 -0.00071 0.00119 0.00160

Br7 moved by 0.01500 -0.00001 0.00000; energy -247009.338886
Zn1 -0.00162 0.00035 -0.00062
Zn2 0.00102 -0.00088 -0.00036
Zn3 -0.00005 -0.00406 -0.00188
Zn4 0.00180 -0.00064 0.00470
Zn5 -0.00231 -0.00121 -0.00143
Zn6 0.00094 0.00066 0.00020
Br1 0.00485 0.00545 0.00166
Br2 -0.00093 -0.00105 0.00057
Br3 0.00214 -0.00055 -0.00075
Br4 0.00085 0.00010 -0.00072
Br5 0.00105 -0.00107 -0.00042
Br6 -0.00028 -0.00214 0.00186
Br7 -0.08819 0.00153 0.00333
Br8 0.00019 0.00464 0.00045
Br9 0.01056 0.00053 -0.00062
Br10 -0.00116 0.00109 0.00080
Br11 0.00208 -0.00404 -0.00434
Br12 0.00189 -0.00231 -0.00078
Br13 -0.00080 0.00026 -0.00017
Br14 -0.00007 0.00155 -0.00354
Br15 -0.00158 0.00065 -0.00011
Br16 -0.00037 -0.00037 0.00034
Br17 -0.00294 0.00023 0.00074
Br18 0.00025 0.00013 -0.00060
Br19 -0.00014 0.00107 0.00074
Br20 0.00395 0.00291 0.00586
Br21 -0.00064 0.00083 -0.00019
Br22 -0.00021 0.00106 0.00212
Br23 0.00134 0.00247 -0.00141
Br24 -0.00037 0.00061 0.00063
Br25 -0.00032 -0.00059 -0.00039
Br26 0.00051 -0.00042 -0.00013
Br27 0.00394 0.00275 -0.00086
Br28 0.00262 0.00272 -0.00368
Br29 0.00053 -0.00049 -0.00043
Br30 -0.00024 0.00010 0.00037
Br31 -0.00093 -0.00040 -0.00078
Br32 0.00044 -0.00300 -0.00528
Br33 0.00119 0.00099 -0.00116
Br34 0.00007 0.00174 0.00032
Br35 -0.00031 -0.00011 -0.00014
Br36 0.00089 0.00057 0.00083
Br37 -0.00060 0.00031 0.00014
Br38 0.00617 -0.00514 0.00154
Br39 -0.00025 0.00068 -0.00018
Br40 -0.00176 0.00020 -0.00005
Br41 0.00151 0.00279 -0.00305
Br42 -0.00061 -0.00020 0.00051
La1 0.03235 0.00418 -0.00960
La2 -0.00500 0.00088 0.00285
La3 0.00053 -0.00141 -0.00198
La4 0.00086 0.00022 0.00256
Ce1 -0.00036 -0.00389 0.00219
Ce2 0.00190 0.00116 0.00018
Pb1 -0.00026 -0.00128 0.00072
Pb2 0.00109 -0.00057 -0.00049
Pb3 0.02135 -0.00968 0.01217
Pb4 -0.00125 -0.00062 0.00032
Pb5 0.00231 -0.00041 -0.00267
Pb6 0.00237 0.00111 0.00010

Br7 moved by -0.01500 0.00001 0.00000; energy -247009.338899
Zn1 -0.00133 -0.00212 -0.00036
Zn2 0.00351 -0.00121 -0.00135
Zn3 -0.00034 0.00037 -0.00023
Zn4 0.00234 -0.00025 -0.00098
Zn5 -0.00195 -0.00126 -0.00198
Zn6 0.00059 0.00039 0.00119
Br1 -0.00363 -0.00585 -0.00225
Br2 -0.00029 -0.00045 -0.00019
Br3 0.00132 -0.00048 -0.00054
Br4 0.00015 -0.00065 -0.00056
Br5 0.00227 -0.00001 0.00030
Br6 0.00181 0.00288 -0.00220
Br7 0.08682 -0.00079 -0.00153
Br8 -0.00392 -0.00263 0.00129
Br9 -0.01051 0.00031 0.00249
Br10 -0.00144 0.00095 0.00131
Br11 -0.00198 0.00353 0.00313
Br12 0.00187 -0.00100 0.00021
Br13 -0.00112 0.00018 0.00018
Br14 0.00085 -0.00147 0.00508
Br15 -0.00129 0.00111 -0.00048
Br16 -0.00045 -0.00042 0.00071
Br17 -0.00188 -0.00055 0.00004
Br18 0.00010 0.00009 -0.00112
Br19 -0.00123 -0.00014 0.00016
Br20 -0.00474 -0.00191 -0.00433
Br21 -0.00193 0.00077 -0.00003
Br22 -0.00049 0.00085 0.00296
Br23 0.00225 0.00057 -0.00001
Br24 0.00164 -0.00013 -0.00263
Br25 -0.00025 -0.00078 -0.00148
Br26 0.00091 -0.00051 -0.00037
Br27 -0.00800 -0.00135 -0.00083
Br28 -0.00146 -0.00155 0.00206
Br29 -0.00028 -0.00030 -0.00014
Br30 -0.00072 -0.00008 0.00020
Br31 -0.00137 -0.00002 -0.00016
Br32 -0.00070 0.00340 0.00411
Br33 0.00113 0.00110 -0.00098
Br34 -0.00024 0.00132 0.00126
Br35 -0.00159 0.00011 -0.00043
Br36 0.00089 0.00106 0.00005
Br37 0.00006 0.00005 0.00048
Br38 -0.00671 0.00630 -0.00018
Br39 0.00017 0.00098 -0.00058
Br40 -0.00242 -0.00039 0.00013
Br41 0.00138 0.00222 0.00168
Br42 -0.00010 0.00053 -0.00090
La1 -0.02825 -0.00636 0.00786
La2 0.00352 0.00142 -0.00008
La3 0.00023 -0.00170 0.00162
La4 -0.00223 0.00084 -0.00081
Ce1 -0.00008 -0.00168 -0.00200
Ce2 0.00066 0.00145 0.00037
Pb1 0.00237 0.00012 -0.00157
Pb2 0.00218 -0.00029 -0.00031
Pb3 -0.02211 0.00790 -0.01073
Pb4 -0.00047 -0.00046 0.00074
Pb5 0.00067 -0.00288 0.00271
Pb6 -0.00419 -0.00111 -0.00002

Br7 moved by 0.00007 0.01500 -0.00001; energy -247009.339384
Zn1 -0.00173 -0.00181 -0.00056
Zn2 0.00105 -0.00222 -0.00001
Zn3 -0.00058 -0.00180 -0.00234
Zn4 0.00187 -0.00007 0.00071
Zn5 -0.00201 -0.00129 -0.00186
Zn6 0.00070 0.00036 0.00069
Br1 0.00571 0.00381 0.00190
Br2 -0.00025 0.00007 -0.00073
Br3 0.00175 -0.00009 -0.00060
Br4 0.00050 -0.00024 -0.00078
Br5 0.00217 0.00032 0.00082
Br6 0.00064 0.00088 -0.00048
Br7 0.00056 -0.02280 0.00522
Br8 0.00223 0.00602 0.00008
Br9 -0.00026 -0.00135 0.00013
Br10 -0.00108 0.00107 0.00077
Br11 -0.00278 0.00227 0.00090
Br12 0.00200 -0.00139 -0.00016
Br13 -0.00089 0.00032 -0.00026
Br14 0.00066 0.00018 -0.00018
Br15 -0.00163 0.00095 -0.00034
Br16 -0.00041 -0.00038 0.00062
Br17 -0.00264 0.00005 0.00058
Br18 0.00012 0.00013 -0.00107
Br19 -0.00059 0.00062 0.00073
Br20 0.00055 0.00008 0.00175
Br21 -0.00140 0.00082 -0.00015
Br22 -0.00028 0.00088 0.00265
Br23 0.00273 0.00463 -0.00386
Br24 0.00081 0.00007 -0.00120
Br25 -0.00029 -0.00076 -0.00104
Br26 0.00076 -0.00048 -0.00023
Br27 -0.00247 0.00072 -0.00089
Br28 0.00070 -0.00017 0.00023
Br29 0.00007 -0.00054 -0.00029
Br30 -0.00036 -0.00014 0.00051
Br31 -0.00124 -0.00010 -0.00027
Br32 -0.00250 0.00140 0.00325
Br33 0.00111 0.00097 -0.00114
Br34 -0.00009 0.00164 0.00067
Br35 -0.00092 0.00001 -0.00039
Br36 0.00090 0.00100 0.00034
Br37 -0.00030 0.00009 0.00024
Br38 -0.00356 0.00190 0.00091
Br39 -0.00004 0.00099 -0.00038
Br40 -0.00209 0.00118 0.00019
Br41 0.00149 0.00191 0.00010
Br42 -0.00042 0.00023 -0.00046
La1 0.00927 0.00341 -0.00377
La2 -0.00176 0.00126 0.00117
La3 0.00038 -0.00161 0.00053
La4 -0.00097 0.00131 -0.00001
Ce1 -0.00091 -0.00222 0.00027
Ce2 0.00156 0.00048 0.00093
Pb1 0.00091 -0.00077 0.00022
Pb2 0.00167 -0.00078 -0.00049
Pb3 -0.00852 0.00416 -0.00445
Pb4 -0.00097 -0.00010 0.00077
Pb5 0.00206 -0.00135 0.00083
Pb6 -0.00099 -0.00375 -0.00033

Br7 moved by -0.00007 -0.01500 0.00001; energy -247009.339356
Zn1 -0.00120 0.00007 -0.00043
Zn2 0.00341 0.00019 -0.00168
Zn3 0.00016 -0.00187 0.00022
Zn4 0.00229 -0.00083 0.00304
Zn5 -0.00225 -0.00117 -0.00155
Zn6 0.00083 0.00069 0.00070
Br1 -0.00461 -0.00420 -0.00249
Br2 -0.00099 -0.00161 0.00115
Br3 0.00171 -0.00094 -0.00069
Br4 0.00049 -0.00030 -0.00051
Br5 0.00111 -0.00144 -0.00100
Br6 0.00086 -0.00018 0.00017
Br7 -0.00096 0.02490 -0.00528
Br8 -0.00579 -0.00388 0.00161
Br9 0.00027 0.00228 0.00177
Br10 -0.00153 0.00098 0.00136
Br11 0.00282 -0.00280 -0.00214
Br12 0.00175 -0.00193 -0.00041
Br13 -0.00102 0.00011 0.00028
Br14 0.00015 -0.00011 0.00178
Br15 -0.00122 0.00081 -0.00025
Br16 -0.00041 -0.00041 0.00043
Br17 -0.00217 -0.00038 0.00019
Br18 0.00023 0.00008 -0.00064
Br19 -0.00078 0.00030 0.00017
Br20 -0.00144 0.00085 -0.00035
Br21 -0.00118 0.00078 -0.00006
Br22 -0.00043 0.00102 0.00243
Br23 0.00082 -0.00172 0.00259
Br24 0.00044 0.00042 -0.00078
Br25 -0.00028 -0.00061 -0.00082
Br26 0.00065 -0.00045 -0.00027
Br27 -0.00160 0.00055 -0.00080
Br28 0.00051 0.00136 -0.00188
Br29 0.00019 -0.00024 -0.00028
Br30 -0.00061 0.00017 0.00006
Br31 -0.00106 -0.00032 -0.00067
Br32 0.00232 -0.00097 -0.00446
Br33 0.00121 0.00113 -0.00099
Br34 -0.00008 0.00142 0.00092
Br35 -0.00098 -0.00002 -0.00017
Br36 0.00087 0.00063 0.00054
Br37 -0.00023 0.00026 0.00038
Br38 0.00295 -0.00062 0.00041
Br39 -0.00004 0.00066 -0.00039
Br40 -0.00206 -0.00138 -0.00010
Br41 0.00136 0.00309 -0.00147
Br42 -0.00028 0.00010 0.00008
La1 -0.00788 -0.00625 0.00310
La2 0.00031 0.00099 0.00159
La3 0.00039 -0.00149 -0.00092
La4 -0.00039 -0.00027 0.00177
Ce1 0.00054 -0.00335 -0.00007
Ce2 0.00098 0.00216 -0.00042
Pb1 0.00119 -0.00038 -0.00110
Pb2 0.00160 -0.00007 -0.00031
Pb3 0.00975 -0.00676 0.00677
Pb4 -0.00075 -0.00100 0.00025
Pb5 0.00086 -0.00195 -0.00082
Pb6 -0.00082 0.00389 0.00045

Br7 moved by 0.00320 0.00565 0.01352; energy -247009.339342
Zn1 -0.00154 -0.00063 -0.00053
Zn2 0.00102 -0.00088 -0.00033
Zn3 -0.00034 -0.00303 -0.00131
Zn4 0.00246 -0.00112 0.00207
Zn5 -0.00201 -0.00135 -0.00222
Zn6 0.00076 0.00049 0.00019
Br1 0.00492 0.00430 0.00125
Br2 -0.00053 -0.00060 -0.00016
Br3 0.00186 -0.00045 -0.00073
Br4 0.00047 -0.00024 -0.00087
Br5 0.00155 -0.00062 -0.00016
Br6 0.00050 -0.00019 0.00025
Br7 -0.01605 -0.00313 -0.02580
Br8 0.00020 0.00312 -0.00029
Br9 0.00247 0.00097 0.00090
Br10 -0.00141 0.00100 0.00128
Br11 -0.00197 0.00057 -0.00164
Br12 0.00186 -0.00166 -0.00035
Br13 -0.00086 0.00015 -0.00007
Br14 -0.00020 -0.00016 0.00095
Br15 -0.00138 0.00081 -0.00023
Br16 -0.00041 -0.00040 0.00090
Br17 -0.00259 0.00001 0.00045
Br18 0.00028 0.00005 -0.00038
Br19 -0.00052 0.00074 0.00059
Br20 0.00373 0.00197 0.00286
Br21 -0.00106 0.00072 -0.00004
Br22 -0.00048 0.00099 0.00274
Br23 0.00130 -0.00001 0.00040
Br24 0.00084 0.00018 -0.00010
Br25 -0.00028 -0.00059 -0.00049
Br26 0.00073 -0.00025 -0.00012
Br27 -0.00067 -0.00017 -0.00076
Br28 0.00067 0.00134 -0.00227
Br29 0.00008 -0.00046 -0.00012
Br30 -0.00052 0.00011 0.00035
Br31 -0.00130 -0.00001 -0.00017
Br32 -0.00302 0.00287 0.00327
Br33 0.00125 0.00126 -0.00075
Br34 -0.00017 0.00135 0.00111
Br35 -0.00086 -0.00006 -0.00019
Br36 0.00090 0.00077 0.00060
Br37 -0.00035 0.00011 0.00052
Br38 0.00149 -0.00070 0.00006
Br39 -0.00004 0.00071 -0.00028
Br40 -0.00189 0.00033 -0.00001
Br41 -0.00101 0.00300 0.00442
Br42 -0.00040 -0.00006 0.00036
La1 -0.00640 -0.00191 0.00432
La2 -0.00217 0.00097 0.00279
La3 0.00030 -0.00110 -0.00115
La4 -0.00066 0.00054 -0.00067
Ce1 0.00066 -0.00240 0.00035
Ce2 0.00129 0.00159 -0.00004
Pb1 0.00112 -0.00018 -0.00095
Pb2 0.00159 -0.00045 -0.00080
Pb3 0.01717 -0.00701 0.01113
Pb4 -0.00090 -0.00076 -0.00013
Pb5 0.00104 -0.00080 -0.00165
Pb6 -0.00054 0.00038 0.00160

Br7 moved by -0.00320 -0.00565 -0.01352; energy -247009.339335
Zn1 -0.00140 -0.00113 -0.00046
Zn2 0.00345 -0.00116 -0.00138
Zn3 -0.00008 -0.00067 -0.00081
Zn4 0.00171 0.00020 0.00166
Zn5 -0.00225 -0.00112 -0.00120
Zn6 0.00076 0.00056 0.00118
Br1 -0.00381 -0.00473 -0.00183
Br2 -0.00069 -0.00091 0.00054
Br3 0.00160 -0.00059 -0.00056
Br4 0.00051 -0.00030 -0.00042
Br5 0.00175 -0.00047 0.00002
Br6 0.00101 0.00090 -0.00056
Br7 0.01602 0.00494 0.02544
Br8 -0.00387 -0.00114 0.00199
Br9 -0.00247 -0.00004 0.00100
Br10 -0.00121 0.00105 0.00084
Br11 0.00208 -0.00114 0.00039
Br12 0.00189 -0.00165 -0.00022
Br13 -0.00106 0.00028 0.00010
Br14 0.00101 0.00023 0.00064
Br15 -0.00148 0.00095 -0.00036
Br16 -0.00041 -0.00039 0.00015
Br17 -0.00223 -0.00034 0.00032
Br18 0.00007 0.00016 -0.00133
Br19 -0.00085 0.00018 0.00031
Br20 -0.00449 -0.00099 -0.00140
Br21 -0.00151 0.00088 -0.00017
Br22 -0.00023 0.00091 0.00234
Br23 0.00227 0.00301 -0.00179
Br24 0.00040 0.00030 -0.00193
Br25 -0.00029 -0.00078 -0.00137
Br26 0.00069 -0.00067 -0.00038
Br27 -0.00341 0.00145 -0.00093
Br28 0.00054 -0.00015 0.00063
Br29 0.00017 -0.00032 -0.00046
Br30 -0.00045 -0.00008 0.00022
Br31 -0.00100 -0.00041 -0.00076
Br32 0.00289 -0.00251 -0.00451
Br33 0.00107 0.00084 -0.00137
Br34 0.00000 0.00171 0.00048
Br35 -0.00103 0.00005 -0.00038
Br36 0.00088 0.00086 0.00029
Br37 -0.00018 0.00024 0.00011
Br38 -0.00218 0.00200 0.00124
Br39 -0.00003 0.00094 -0.00048
Br40 -0.00228 -0.00052 0.00009
Br41 0.00376 0.00202 -0.00558
Br42 -0.00030 0.00038 -0.00074
La1 0.00768 -0.00078 -0.00487
La2 0.00072 0.00129 -0.00002
La3 0.00047 -0.00201 0.00076
La4 -0.00071 0.00051 0.00241
Ce1 -0.00103 -0.00316 -0.00014
Ce2 0.00127 0.00105 0.00056
Pb1 0.00099 -0.00097 0.00007
Pb2 0.00168 -0.00040 0.00000
Pb3 -0.01619 0.00473 -0.00873
Pb4 -0.00081 -0.00033 0.00115
Pb5 0.00188 -0.00248 0.00164
Pb6 -0.00129 -0.00030 -0.00147

Br8 moved by 0.01500 -0.00001 0.00000; energy -247009.338885
Zn1 -0.00211 -0.00079 -0.00038
Zn2 0.03313 0.01579 -0.01924
Zn3 0.01323 -0.00026 0.02168
Zn4 0.00170 -0.00044 0.00180
Zn5 -0.00220 -0.00128 -0.00172
Zn6 0.00071 0.00052 0.00065
Br1 0.00110 -0.00011 -0.00025
Br2 0.00128 -0.00402 -0.00162
Br3 0.00202 -0.00052 -0.00079
Br4 0.00065 -0.00025 -0.00044
Br5 0.00212 -0.00100 0.00021
Br6 0.00315 0.00068 0.00197
Br7 0.00177 0.00486 0.00007
Br8 -0.08696 -0.00683 -0.00173
Br9 0.00013 0.00019 0.00091
Br10 -0.00108 0.00100 0.00100
Br11 0.00117 -0.00010 -0.00053
Br12 0.00230 -0.00157 -0.00021
Br13 -0.00038 0.00046 -0.00015
Br14 -0.00012 0.00058 0.00167
Br15 -0.00181 0.00077 -0.00028
Br16 -0.00047 -0.00047 0.00068
Br17 -0.00112 -0.00142 -0.00253
Br18 0.00016 0.00000 -0.00129
Br19 0.00265 0.00242 0.00404
Br20 -0.00022 -0.00312 0.00416
Br21 -0.00129 0.00081 -0.00010
Br22 -0.00029 0.00098 0.00252
Br23 0.00181 0.00128 -0.00088
Br24 0.00070 0.00023 -0.00112
Br25 -0.00027 -0.00065 -0.00087
Br26 0.00075 -0.00049 -0.00021
Br27 0.01814 -0.00870 -0.00474
Br28 0.00070 0.00060 -0.00067
Br29 0.00000 -0.00033 -0.00022
Br30 -0.00040 0.00004 0.00002
Br31 -0.00116 -0.00017 -0.00047
Br32 -0.00040 0.00005 -0.00074
Br33 0.00119 0.00102 -0.00113
Br34 -0.00009 0.00148 0.00079
Br35 -0.00081 0.00007 -0.00048
Br36 0.00095 0.00078 0.00047
Br37 -0.00039 0.00019 0.00055
Br38 -0.00052 0.00097 0.00098
Br39 -0.00004 0.00083 -0.00039
Br40 0.00029 0.00669 -0.00008
Br41 0.00158 0.00250 -0.00064
Br42 -0.00043 0.00002 -0.00003
La1 0.00982 -0.00949 -0.00211
La2 -0.00185 0.00087 0.00145
La3 0.00015 -0.00157 -0.00042
La4 -0.00078 0.00022 0.00069
Ce1 -0.00059 -0.00281 0.00000
Ce2 0.00104 0.00239 0.00120
Pb1 0.00156 -0.00008 -0.00046
Pb2 0.00180 -0.00112 -0.00144
Pb3 -0.00282 -0.00017 0.00050
Pb4 -0.00103 -0.00061 0.00098
Pb5 0.00196 -0.00137 -0.00036
Pb6 -0.00004 0.00046 -0.00032

Br8 moved by -0.01500 0.00001 0.00000; energy -247009.338949
Zn1 -0.00081 -0.00098 -0.00060
Zn2 -0.02714 -0.01664 0.01629
Zn3 -0.01377 -0.00340 -0.02327
Zn4 0.00247 -0.00047 0.00192
Zn5 -0.00206 -0.00119 -0.00170
Zn6 0.00082 0.00053 0.00074
Br1 0.00012 -0.00020 -0.00028
Br2 -0.00254 0.00259 0.00207
Br3 0.00143 -0.00052 -0.00049
Br4 0.00034 -0.00030 -0.00085
Br5 0.00117 -0.00008 -0.00036
Br6 -0.00172 0.00002 -0.00238
Br7 -0.00234 -0.00313 -0.00013
Br8 0.08153 0.00786 0.00433
Br9 -0.00013 0.00072 0.00099
Br10 -0.00154 0.00105 0.00112
Br11 -0.00111 -0.00049 -0.00069
Br12 0.00145 -0.00175 -0.00036
Br13 -0.00153 -0.00002 0.00023
Br14 0.00093 -0.00050 -0.00007
Br15 -0.00104 0.00099 -0.00032
Br16 -0.00034 -0.00032 0.00036
Br17 -0.00366 0.00109 0.00326
Br18 0.00019 0.00021 -0.00042
Br19 -0.00396 -0.00147 -0.00310
Br20 -0.00070 0.00409 -0.00275
Br21 -0.00128 0.00079 -0.00011
Br22 -0.00042 0.00092 0.00256
Br23 0.00177 0.00174 -0.00050
Br24 0.00056 0.00025 -0.00089
Br25 -0.00029 -0.00071 -0.00100
Br26 0.00067 -0.00043 -0.00029
Br27 -0.02166 0.00977 0.00291
Br28 0.00052 0.00058 -0.00097
Br29 0.00025 -0.00045 -0.00035
Br30 -0.00057 -0.00002 0.00056
Br31 -0.00114 -0.00025 -0.00047
Br32 0.00018 0.00038 -0.00042
Br33 0.00114 0.00108 -0.00100
Br34 -0.00008 0.00158 0.00081
Br35 -0.00109 -0.00007 -0.00009
Br36 0.00082 0.00085 0.00041
Br37 -0.00015 0.00016 0.00007
Br38 -0.00015 0.00034 0.00034
Br39 -0.00004 0.00082 -0.00038
Br40 -0.00446 -0.00684 0.00016
Br41 0.00127 0.00251 -0.00071
Br42 -0.00027 0.00031 -0.00036
La1 -0.00836 0.00662 0.00132
La2 0.00041 0.00141 0.00131
La3 0.00062 -0.00154 0.00006
La4 -0.00059 0.00083 0.00108
Ce1 0.00021 -0.00276 0.00019
Ce2 0.00150 0.00025 -0.00070
Pb1 0.00054 -0.00110 -0.00042
Pb2 0.00148 0.00028 0.00064
Pb3 0.00408 -0.00225 0.00182
Pb4 -0.00068 -0.00047 0.00005
Pb5 0.00096 -0.00193 0.00038
Pb6 -0.00180 -0.00033 0.00043

Br8 moved by 0.00007 0.01500 -0.00001; energy -247009.339227
Zn1 -0.00154 -0.00042 -0.00020
Zn2 0.01075 0.00602 -0.00726
Zn3 -0.00018 0.00264 -0.00319
Zn4 0.00208 -0.00005 0.00211
Zn5 -0.00207 -0.00127 -0.00148
Zn6 0.00074 0.00042 0.00102
Br1 0.00084 0.00034 -0.00044
Br2 -0.00377 0.00313 0.00266
Br3 0.00198 -0.00064 -0.00086
Br4 0.00058 0.00000 -0.00037
Br5 0.00122 0.00008 -0.00050
Br6 0.00104 -0.00001 0.00018
Br7 0.00331 0.00576 -0.00058
Br8 -0.00993 -0.04371 0.00883
Br9 -0.00180 0.00118 0.00164
Br10 -0.00127 0.00116 0.00109
Br11 0.00039 -0.00037 -0.00101
Br12 0.00200 -0.00180 -0.00025
Br13 0.00027 -0.00004 -0.00176
Br14 0.00046 0.00051 0.00446
Br15 -0.00153 0.00113 -0.00029
Br16 -0.00044 -0.00045 0.00086
Br17 -0.00294 -0.00084 0.00148
Br18 0.00024 0.00017 -0.00066
Br19 0.00198 0.00118 0.00267
Br20 -0.00398 0.00716 -0.00600
Br21 -0.00153 0.00099 -0.00018
Br22 -0.00039 0.00091 0.00244
Br23 0.00189 0.00191 -0.00059
Br24 0.00070 0.00024 -0.00088
Br25 -0.00027 -0.00067 -0.00121
Br26 0.00073 -0.00040 -0.00030
Br27 -0.00437 -0.00237 0.00008
Br28 0.00060 0.00082 -0.00089
Br29 0.00000 -0.00039 -0.00015
Br30 -0.00034 0.00034 -0.00009
Br31 -0.00121 -0.00013 -0.00042
Br32 0.00055 0.00127 0.00018
Br33 0.00115 0.00109 -0.00104
Br34 -0.00013 0.00148 0.00060
Br35 -0.00085 -0.00007 -0.00024
Br36 0.00092 0.00077 0.00031
Br37 -0.00037 0.00016 0.00065
Br38 -0.00083 0.00305 0.00001
Br39 -0.00007 0.00080 -0.00041
Br40 0.00493 0.01330 -0.00007
Br41 0.00147 0.00251 -0.00071
Br42 -0.00015 0.00045 -0.00056
La1 -0.00148 0.00489 -0.00065
La2 -0.00284 -0.00133 0.00180
La3 0.00031 -0.00148 -0.00030
La4 -0.00089 0.00018 0.00003
Ce1 -0.00006 -0.00324 0.00027
Ce2 0.00127 0.00085 -0.00059
Pb1 0.00154 0.00073 -0.00031
Pb2 0.00170 -0.00109 -0.00150
Pb3 -0.00021 -0.00085 0.00082
Pb4 -0.00088 -0.00098 0.00032
Pb5 0.00064 -0.00317 0.00112
Pb6 0.00006 -0.00188 0.00029

Br8 moved by -0.00007 -0.01500 0.00001; energy -247009.339194
Zn1 -0.00141 -0.00135 -0.00078
Zn2 -0.00574 -0.00807 0.00523
Zn3 -0.00029 -0.00637 0.00094
Zn4 0.00208 -0.00086 0.00162
Zn5 -0.00220 -0.00119 -0.00193
Zn6 0.00079 0.00063 0.00037
Br1 0.00040 -0.00065 -0.00010
Br2 0.00243 -0.00457 -0.00220
Br3 0.00148 -0.00040 -0.00043
Br4 0.00041 -0.00055 -0.00091
Br5 0.00207 -0.00116 0.00034
Br6 0.00048 0.00072 -0.00049
Br7 -0.00400 -0.00414 0.00054
Br8 0.00552 0.04633 -0.00653
Br9 0.00185 -0.00028 0.00023
Br10 -0.00134 0.00088 0.00103
Br11 -0.00028 -0.00021 -0.00024
Br12 0.00176 -0.00152 -0.00032
Br13 -0.00218 0.00047 0.00178
Br14 0.00034 -0.00044 -0.00293
Br15 -0.00132 0.00062 -0.00030
Br16 -0.00037 -0.00034 0.00018
Br17 -0.00186 0.00049 -0.00077
Br18 0.00012 0.00005 -0.00106
Br19 -0.00337 -0.00028 -0.00181
Br20 0.00315 -0.00625 0.00751
Br21 -0.00105 0.00061 -0.00004
Br22 -0.00032 0.00100 0.00264
Br23 0.00169 0.00109 -0.00078
Br24 0.00056 0.00025 -0.00112
Br25 -0.00030 -0.00070 -0.00065
Br26 0.00068 -0.00053 -0.00020
Br27 0.00020 0.00377 -0.00176
Br28 0.00062 0.00037 -0.00075
Br29 0.00025 -0.00040 -0.00043
Br30 -0.00063 -0.00031 0.00066
Br31 -0.00109 -0.00030 -0.00052
Br32 -0.00079 -0.00087 -0.00136
Br33 0.00117 0.00100 -0.00110
Br34 -0.00004 0.00158 0.00099
Br35 -0.00105 0.00006 -0.00033
Br36 0.00086 0.00086 0.00057
Br37 -0.00016 0.00019 -0.00003
Br38 0.00015 -0.00177 0.00133
Br39 -0.00001 0.00085 -0.00035
Br40 -0.00894 -0.01322 0.00014
Br41 0.00137 0.00250 -0.00063
Br42 -0.00055 -0.00012 0.00018
La1 0.00332 -0.00840 -0.00023
La2 0.00136 0.00360 0.00096
La3 0.00046 -0.00163 -0.00007
La4 -0.00047 0.00087 0.00176
Ce1 -0.00032 -0.00232 -0.00008
Ce2 0.00127 0.00181 0.00112
Pb1 0.00056 -0.00189 -0.00055
Pb2 0.00157 0.00026 0.00072
Pb3 0.00151 -0.00162 0.00151
Pb4 -0.00083 -0.00011 0.00072
Pb5 0.00229 -0.00011 -0.00112
Pb6 -0.00188 0.00205 -0.00018

Br8 moved by 0.00320 0.00565 0.01352; energy -247009.339047
Zn1 -0.00184 -0.00053 -0.00048
Zn2 0.00534 0.00115 0.00275
Zn3 0.01532 0.00320 0.03286
Zn4 0.00226 0.00015 0.00248
Zn5 -0.00208 -0.00092 -0.00227
Zn6 0.00073 0.00083 -0.00010
Br1 0.00068 -0.00001 -0.00043
Br2 -0.00260 0.00200 0.00056
Br3 0.00181 -0.00076 -0.00081
Br4 0.00049 0.00006 -0.00097
Br5 0.00194 -0.00106 -0.00004
Br6 0.00335 0.00061 0.00222
Br7 0.00114 0.00292 -0.00098
Br8 -0.02595 -0.01045 -0.06509
Br9 -0.00107 0.00101 0.00135
Br10 -0.00143 0.00137 0.00153
Br11 -0.00008 -0.00060 -0.00146
Br12 0.00201 -0.00162 -0.00020
Br13 -0.00268 -0.00054 0.00369
Br14 0.00015 0.00356 0.00735
Br15 -0.00164 0.00125 -0.00039
Br16 -0.00038 -0.00039 0.00156
Br17 -0.00509 0.00171 0.00844
Br18 0.00030 0.00048 0.00024
Br19 0.00560 0.00348 0.00655
Br20 0.00255 -0.00821 0.00425
Br21 -0.00103 0.00079 -0.00003
Br22 -0.00032 0.00083 0.00277
Br23 0.00171 0.00176 -0.00095
Br24 0.00075 0.00030 -0.00081
Br25 -0.00029 -0.00070 -0.00048
Br26 0.00074 -0.00039 -0.00006
Br27 -0.00586 0.00116 -0.00239
Br28 0.00075 0.00079 -0.00139
Br29 -0.00010 -0.00004 0.00007
Br30 -0.00056 -0.00003 0.00030
Br31 -0.00124 -0.00021 -0.00022
Br32 0.00029 0.00089 -0.00034
Br33 0.00108 0.00115 -0.00071
Br34 -0.00011 0.00117 0.00151
Br35 -0.00126 0.00009 -0.00006
Br36 0.00090 0.00070 0.00067
Br37 -0.00028 0.00035 0.00125
Br38 -0.00046 0.00154 -0.00051
Br39 0.00015 0.00062 -0.00024
Br40 -0.00039 0.00349 -0.00090
Br41 0.00132 0.00236 -0.00070
Br42 -0.00043 -0.00004 0.00064
La1 0.00123 -0.00247 0.00466
La2 -0.00101 0.00058 0.00232
La3 0.00026 -0.00181 -0.00180
La4 -0.00139 -0.00056 -0.00108
Ce1 -0.00035 -0.00288 -0.00004
Ce2 0.00237 -0.00135 -0.00008
Pb1 0.00166 -0.00089 -0.00294
Pb2 0.00171 -0.00249 -0.00299
Pb3 0.00065 -0.00150 0.00188
Pb4 -0.00056 -0.00076 -0.00040
Pb5 0.00226 -0.00057 -0.00080
Pb6 -0.00103 -0.00056 0.00122

Br8 moved by -0.00320 -0.00565 -0.01352; energy -247009.339039
Zn1 -0.00111 -0.00124 -0.00051
Zn2 -0.00093 -0.00326 -0.00436
Zn3 -0.01437 -0.00698 -0.03198
Zn4 0.00190 -0.00105 0.00126
Zn5 -0.00218 -0.00154 -0.00114
Zn6 0.00079 0.00022 0.00148
Br1 0.00055 -0.00030 -0.00010
Br2 0.00133 -0.00348 -0.00016
Br3 0.00164 -0.00027 -0.00048
Br4 0.00049 -0.00061 -0.00032
Br5 0.00137 -0.00004 -0.00010
Br6 -0.00195 0.00009 -0.00260
Br7 -0.00173 -0.00112 0.00092
Br8 0.02107 0.01279 0.06373
Br9 0.00109 -0.00010 0.00054
Br10 -0.00118 0.00068 0.00058
Br11 0.00019 0.00003 0.00021
Br12 0.00175 -0.00169 -0.00037
Br13 0.00077 0.00099 -0.00369
Br14 0.00068 -0.00363 -0.00597
Br15 -0.00122 0.00051 -0.00021
Br16 -0.00044 -0.00040 -0.00052
Br17 0.00023 -0.00203 -0.00749
Br18 0.00006 -0.00026 -0.00195
Br19 -0.00684 -0.00252 -0.00556
Br20 -0.00341 0.00909 -0.00281
Br21 -0.00154 0.00081 -0.00018
Br22 -0.00039 0.00108 0.00231
Br23 0.00187 0.00125 -0.00043
Br24 0.00050 0.00018 -0.00118
Br25 -0.00027 -0.00066 -0.00139
Br26 0.00068 -0.00054 -0.00044
Br27 0.00167 0.00021 0.00074
Br28 0.00046 0.00040 -0.00026
Br29 0.00036 -0.00075 -0.00065
Br30 -0.00041 0.00005 0.00028
Br31 -0.00106 -0.00022 -0.00072
Br32 -0.00051 -0.00047 -0.00082
Br33 0.00124 0.00094 -0.00142
Br34 -0.00006 0.00189 0.00007
Br35 -0.00064 -0.00010 -0.00051
Br36 0.00088 0.00092 0.00022
Br37 -0.00026 0.00001 -0.00062
Br38 -0.00021 -0.00025 0.00183
Br39 -0.00023 0.00104 -0.00052
Br40 -0.00379 -0.00373 0.00096
Br41 0.00153 0.00264 -0.00064
Br42 -0.00027 0.00037 -0.00102
La1 0.00029 -0.00033 -0.00543
La2 -0.00044 0.00170 0.00044
La3 0.00051 -0.00130 0.00142
La4 0.00003 0.00163 0.00285
Ce1 -0.00003 -0.00269 0.00024
Ce2 0.00018 0.00397 0.00060
Pb1 0.00043 -0.00028 0.00207
Pb2 0.00156 0.00163 0.00219
Pb3 0.00064 -0.00096 0.00044
Pb4 -0.00115 -0.00032 0.00142
Pb5 0.00067 -0.00272 0.00082
Pb6 -0.00081 0.00070 -0.00111

Br9 moved by 0.01500 -0.00001 0.00000; energy -247009.339181
Zn1 -0.00150 -0.00110 -0.00048
Zn2 0.00197 0.00019 -0.00131
Zn3 -0.00024 -0.00106 -0.00033
Zn4 0.00204 -0.00016 0.00101
Zn5 -0.00109 -0.00078 -0.00192
Zn6 0.00062 0.00069 0.00098
Br1 0.00820 -0.00444 0.00238
Br2 -0.00043 -0.00057 -0.00008
Br3 0.00181 -0.00082 -0.00072
Br4 0.00048 -0.00037 -0.00029
Br5 0.00206 -0.00049 -0.00001
Br6 0.00082 0.00140 -0.00106
Br7 0.01026 0.00057 0.00035
Br8 -0.00171 -0.00082 0.00040
Br9 -0.04891 0.01081 0.00936
Br10 -0.00140 0.00097 0.00125
Br11 -0.00021 0.00181 0.00244
Br12 0.00184 -0.00121 0.00001
Br13 -0.00099 -0.00001 0.00036
Br14 0.00166 -0.00132 0.00380
Br15 -0.00129 0.00110 -0.00051
Br16 -0.00040 -0.00037 0.00077
Br17 -0.00210 -0.00039 0.00013
Br18 0.00049 0.00080 -0.00164
Br19 -0.00095 0.00014 0.00018
Br20 -0.00046 0.00012 -0.00134
Br21 -0.00161 0.00077 -0.00011
Br22 -0.00047 0.00085 0.00261
Br23 0.00197 0.00148 -0.00076
Br24 0.00156 0.00021 -0.00152
Br25 -0.00026 -0.00085 -0.00134
Br26 0.00143 -0.00060 -0.00026
Br27 -0.00343 -0.00222 -0.00108
Br28 0.00121 0.00048 0.00325
Br29 -0.00046 -0.00012 0.00032
Br30 -0.00220 -0.00045 0.00016
Br31 -0.00147 -0.00002 -0.00024
Br32 0.00877 0.00411 0.00186
Br33 -0.00021 -0.00091 -0.00303
Br34 -0.00024 0.00107 0.00108
Br35 -0.00142 0.00102 -0.00119
Br36 0.00091 0.00092 0.00030
Br37 -0.00008 0.00009 0.00049
Br38 0.00178 0.00360 -0.00347
Br39 0.00012 0.00077 -0.00045
Br40 -0.00234 -0.00077 -0.00003
Br41 0.00158 0.00220 -0.00074
Br42 -0.00019 0.00044 -0.00060
La1 0.01691 -0.01045 -0.00935
La2 0.00405 -0.00069 0.00035
La3 0.00003 -0.00180 0.00019
La4 -0.00176 0.00055 -0.00152
Ce1 -0.00017 -0.00223 -0.00043
Ce2 0.00095 0.00118 0.00070
Pb1 0.00210 0.00011 -0.00164
Pb2 0.00205 -0.00029 -0.00037
Pb3 0.00272 -0.00049 0.00006
Pb4 0.00084 -0.00040 0.00126
Pb5 0.00086 -0.00176 0.00134
Pb6 -0.00411 -0.00047 0.00039

Br9 moved by -0.01500 0.00001 0.00000; energy -247009.339176
Zn1 -0.00142 -0.00067 -0.00051
Zn2 0.00249 -0.00225 -0.00039
Zn3 -0.00018 -0.00264 -0.00180
Zn4 0.00212 -0.00074 0.00270
Zn5 -0.00318 -0.00169 -0.00150
Zn6 0.00091 0.00036 0.00040
Br1 -0.00680 0.00398 -0.00284
Br2 -0.00080 -0.00094 0.00047
Br3 0.00163 -0.00018 -0.00055
Br4 0.00050 -0.00017 -0.00104
Br5 0.00124 -0.00062 -0.00013
Br6 0.00069 -0.00067 0.00073
Br7 -0.01082 0.00118 -0.00040
Br8 -0.00196 0.00284 0.00133
Br9 0.04985 -0.01064 -0.00844
Br10 -0.00121 0.00107 0.00086
Br11 0.00032 -0.00234 -0.00363
Br12 0.00191 -0.00209 -0.00057
Br13 -0.00092 0.00045 -0.00034
Br14 -0.00088 0.00142 -0.00227
Br15 -0.00156 0.00066 -0.00008
Br16 -0.00041 -0.00042 0.00027
Br17 -0.00272 0.00007 0.00065
Br18 -0.00015 -0.00059 -0.00006
Br19 -0.00042 0.00079 0.00072
Br20 -0.00042 0.00082 0.00279
Br21 -0.00095 0.00083 -0.00011
Br22 -0.00024 0.00105 0.00247
Br23 0.00160 0.00153 -0.00061
Br24 -0.00028 0.00028 -0.00049
Br25 -0.00031 -0.00051 -0.00052
Br26 -0.00002 -0.00033 -0.00023
Br27 -0.00058 0.00348 -0.00062
Br28 -0.00003 0.00071 -0.00492
Br29 0.00073 -0.00066 -0.00089
Br30 0.00120 0.00058 0.00049
Br31 -0.00083 -0.00041 -0.00070
Br32 -0.00926 -0.00381 -0.00309
Br33 0.00253 0.00301 0.00090
Br34 0.00007 0.00199 0.00051
Br35 -0.00049 -0.00104 0.00063
Br36 0.00086 0.00071 0.00059
Br37 -0.00046 0.00027 0.00013
Br38 -0.00244 -0.00235 0.00483
Br39 -0.00020 0.00089 -0.00032
Br40 -0.00180 0.00059 0.00012
Br41 0.00126 0.00280 -0.00060
Br42 -0.00051 -0.00011 0.00022
La1 -0.01662 0.00844 0.00941
La2 -0.00548 0.00294 0.00246
La3 0.00076 -0.00131 -0.00056
La4 0.00038 0.00050 0.00330
Ce1 -0.00020 -0.00334 0.00065
Ce2 0.00160 0.00144 -0.00019
Pb1 -0.00002 -0.00127 0.00078
Pb2 0.00122 -0.00057 -0.00043
Pb3 -0.00109 -0.00177 0.00239
Pb4 -0.00250 -0.00068 -0.00034
Pb5 0.00207 -0.00151 -0.00134
Pb6 0.00226 0.00063 -0.00029

Br9 moved by 0.00007 0.01500 -0.00001; energy -247009.339083
Zn1 -0.00068 -0.00186 -0.00109
Zn2 0.00430 -0.00426 0.00031
Zn3 -0.00020 -0.00235 -0.00179
Zn4 0.00212 -0.00029 0.00094
Zn5 -0.00258 -0.00162 -0.00213
Zn6 0.00095 0.00022 0.00045
Br1 -0.00538 0.00110 -0.00149
Br2 -0.00058 -0.00053 -0.00007
Br3 0.00037 0.00190 0.00054
Br4 -0.00031 -0.00038 -0.00390
Br5 0.00157 -0.00028 0.00006
Br6 0.00053 0.00137 -0.00053
Br7 -0.00014 -0.00092 0.00126
Br8 -0.00211 0.00170 0.00123
Br9 0.01042 -0.06248 -0.00319
Br10 -0.00130 0.00105 0.00067
Br11 -0.00013 0.00072 0.00096
Br12 0.00190 -0.00138 -0.00007
Br13 -0.00105 0.00079 -0.00039
Br14 -0.00067 0.00088 -0.00107
Br15 -0.00144 0.00091 -0.00035
Br16 -0.00036 -0.00031 0.00049
Br17 -0.00260 0.00010 0.00058
Br18 -0.00009 -0.00041 -0.00041
Br19 -0.00048 0.00090 0.00091
Br20 -0.00027 0.00049 0.00204
Br21 -0.00115 0.00071 -0.00018
Br22 -0.00034 0.00093 0.00273
Br23 0.00171 0.00136 -0.00077
Br24 0.00055 -0.00001 -0.00122
Br25 -0.00032 -0.00070 -0.00081
Br26 0.00040 -0.00036 -0.00015
Br27 -0.00576 0.01561 0.00223
Br28 0.00056 -0.00108 -0.00050
Br29 0.00053 -0.00070 -0.00035
Br30 -0.00130 0.01131 0.00792
Br31 -0.00102 -0.00027 -0.00042
Br32 0.00290 -0.00016 -0.00032
Br33 0.00170 0.00175 -0.00019
Br34 -0.00003 0.00191 0.00066
Br35 0.00003 0.00331 -0.00367
Br36 0.00066 0.00122 0.00061
Br37 -0.00029 0.00003 0.00008
Br38 0.00243 -0.00109 -0.00124
Br39 -0.00017 0.00111 -0.00041
Br40 -0.00093 0.00215 0.00026
Br41 0.00135 0.00235 -0.00048
Br42 -0.00038 0.00017 -0.00028
La1 -0.00659 0.00678 0.00304
La2 -0.00212 0.01994 -0.00693
La3 -0.00015 -0.00180 0.00053
La4 -0.00049 0.00158 0.00096
Ce1 0.00013 -0.00198 0.00036
Ce2 0.00129 0.00110 0.00036
Pb1 0.00122 -0.00127 0.00066
Pb2 0.00131 -0.00118 -0.00015
Pb3 0.00243 0.00089 0.00143
Pb4 -0.00156 0.00248 0.00156
Pb5 0.00142 -0.00100 -0.00007
Pb6 0.00021 -0.00015 0.00074

Br9 moved by -0.00007 -0.01500 0.00001; energy -247009.339064
Zn1 -0.00228 0.00011 0.00012
Zn2 0.00021 0.00222 -0.00198
Zn3 -0.00022 -0.00133 -0.00033
Zn4 0.00204 -0.00062 0.00280
Zn5 -0.00169 -0.00085 -0.00128
Zn6 0.00058 0.00082 0.00093
Br1 0.00670 -0.00141 0.00096
Br2 -0.00066 -0.00098 0.00045
Br3 0.00311 -0.00295 -0.00186
Br4 0.00133 -0.00017 0.00267
Br5 0.00173 -0.00082 -0.00020
Br6 0.00099 -0.00067 0.00022
Br7 -0.00044 0.00271 -0.00133
Br8 -0.00157 0.00026 0.00049
Br9 -0.01051 0.06449 0.00431
Br10 -0.00127 0.00098 0.00143
Br11 0.00025 -0.00130 -0.00223
Br12 0.00186 -0.00195 -0.00050
Br13 -0.00087 -0.00036 0.00039
Br14 0.00147 -0.00080 0.00265
Br15 -0.00141 0.00084 -0.00025
Br16 -0.00046 -0.00048 0.00057
Br17 -0.00222 -0.00044 0.00018
Br18 0.00044 0.00061 -0.00131
Br19 -0.00089 0.00003 0.00000
Br20 -0.00062 0.00044 -0.00063
Br21 -0.00140 0.00089 -0.00003
Br22 -0.00037 0.00096 0.00235
Br23 0.00190 0.00165 -0.00061
Br24 0.00070 0.00050 -0.00077
Br25 -0.00025 -0.00066 -0.00105
Br26 0.00101 -0.00056 -0.00035
Br27 0.00157 -0.01383 -0.00376
Br28 0.00063 0.00228 -0.00120
Br29 -0.00026 -0.00008 -0.00021
Br30 0.00035 -0.01168 -0.00759
Br31 -0.00128 -0.00015 -0.00052
Br32 -0.00313 0.00060 -0.00086
Br33 0.00064 0.00037 -0.00192
Br34 -0.00014 0.00115 0.00091
Br35 -0.00191 -0.00324 0.00301
Br36 0.00112 0.00040 0.00027
Br37 -0.00024 0.00032 0.00055
Br38 -0.00312 0.00242 0.00256
Br39 0.00009 0.00054 -0.00035
Br40 -0.00326 -0.00235 -0.00018
Br41 0.00149 0.00267 -0.00088
Br42 -0.00033 0.00014 -0.00012
La1 0.00789 -0.00945 -0.00362
La2 0.00083 -0.01897 0.01049
La3 0.00093 -0.00130 -0.00091
La4 -0.00089 -0.00053 0.00079
Ce1 -0.00055 -0.00359 -0.00009
Ce2 0.00123 0.00160 0.00023
Pb1 0.00088 0.00014 -0.00153
Pb2 0.00197 0.00034 -0.00068
Pb3 -0.00105 -0.00332 0.00096
Pb4 -0.00012 -0.00361 -0.00061
Pb5 0.00150 -0.00229 0.00006
Pb6 -0.00205 0.00028 -0.00062

Br9 moved by 0.00320 0.00565 0.01352; energy -247009.339198
Zn1 -0.00121 -0.00139 0.00013
Zn2 0.00331 -0.00224 0.00038
Zn3 -0.00008 -0.00239 -0.00161
Zn4 0.00205 -0.00061 0.00056
Zn5 -0.00374 -0.00219 -0.00243
Zn6 0.00087 -0.00012 0.00010
Br1 0.00075 -0.00050 -0.00091
Br2 -0.00055 -0.00063 0.00032
Br3 0.00207 -0.00069 -0.00109
Br4 0.00041 -0.00059 -0.00068
Br5 0.00163 -0.00060 -0.00040
Br6 0.00078 0.00127 -0.00121
Br7 0.00061 -0.00059 0.00112
Br8 -0.00194 0.00150 0.00105
Br9 0.00136 -0.02461 -0.04307
Br10 -0.00125 0.00063 0.00146
Br11 -0.00012 0.00072 0.00092
Br12 0.00192 -0.00146 0.00007
Br13 -0.00099 0.00040 -0.00078
Br14 0.00064 0.00007 -0.00065
Br15 -0.00148 0.00069 -0.00004
Br16 -0.00042 -0.00053 0.00114
Br17 -0.00263 0.00009 0.00066
Br18 -0.00036 -0.00120 0.00080
Br19 -0.00056 0.00074 0.00080
Br20 -0.00045 0.00071 0.00150
Br21 -0.00146 0.00070 0.00013
Br22 -0.00017 0.00122 0.00337
Br23 0.00196 0.00124 -0.00056
Br24 0.00046 -0.00011 -0.00130
Br25 -0.00030 -0.00038 -0.00025
Br26 -0.00042 0.00039 0.00001
Br27 -0.00433 0.00935 -0.00007
Br28 0.00592 -0.00076 0.01122
Br29 0.00148 -0.00078 0.00091
Br30 -0.00144 0.01084 0.00306
Br31 -0.00106 -0.00010 -0.00033
Br32 0.00400 0.00119 -0.00125
Br33 0.00351 0.00429 0.00234
Br34 0.00003 0.00211 0.00133
Br35 -0.00134 -0.00157 0.00083
Br36 0.00063 0.00108 0.00022
Br37 -0.00031 0.00003 0.00044
Br38 -0.00215 -0.00130 0.00275
Br39 -0.00012 0.00090 -0.00040
Br40 -0.00221 0.00016 -0.00016
Br41 0.00162 0.00278 -0.00016
Br42 -0.00046 -0.00019 0.00043
La1 -0.00966 0.00459 0.00793
La2 -0.00085 -0.00145 0.00916
La3 0.00104 -0.00098 0.00015
La4 -0.00128 0.00097 0.00062
Ce1 -0.00060 -0.00179 -0.00251
Ce2 0.00110 0.00159 -0.00109
Pb1 0.00051 -0.00007 -0.00029
Pb2 0.00166 -0.00018 -0.00139
Pb3 0.00506 0.00090 0.00489
Pb4 -0.00261 0.00015 0.00214
Pb5 0.00177 -0.00160 -0.00147
Pb6 -0.00058 0.00029 0.00115

Br9 moved by -0.00320 -0.00565 -0.01352; energy -247009.339166
Zn1 -0.00173 -0.00037 -0.00113
Zn2 0.00117 0.00019 -0.00210
Zn3 -0.00034 -0.00129 -0.00050
Zn4 0.00211 -0.00031 0.00319
Zn5 -0.00049 -0.00026 -0.00099
Zn6 0.00066 0.00119 0.00129
Br1 0.00043 0.00021 0.00037
Br2 -0.00067 -0.00089 0.00006
Br3 0.00138 -0.00032 -0.00019
Br4 0.00057 0.00004 -0.00064
Br5 0.00168 -0.00049 0.00027
Br6 0.00074 -0.00055 0.00090
Br7 -0.00115 0.00237 -0.00118
Br8 -0.00173 0.00047 0.00067
Br9 -0.00166 0.02560 0.04519
Br10 -0.00137 0.00141 0.00065
Br11 0.00024 -0.00129 -0.00218
Br12 0.00183 -0.00185 -0.00065
Br13 -0.00093 0.00004 0.00081
Br14 0.00016 0.00000 0.00225
Br15 -0.00137 0.00107 -0.00056
Br16 -0.00039 -0.00025 -0.00010
Br17 -0.00218 -0.00042 0.00011
Br18 0.00072 0.00144 -0.00254
Br19 -0.00081 0.00018 0.00009
Br20 -0.00043 0.00022 -0.00010
Br21 -0.00112 0.00090 -0.00035
Br22 -0.00055 0.00068 0.00170
Br23 0.00162 0.00177 -0.00082
Br24 0.00080 0.00060 -0.00070
Br25 -0.00026 -0.00099 -0.00163
Br26 0.00186 -0.00133 -0.00051
Br27 0.00021 -0.00791 -0.00161
Br28 -0.00455 0.00191 -0.01249
Br29 -0.00126 0.00000 -0.00154
Br30 0.00050 -0.01109 -0.00252
Br31 -0.00124 -0.00033 -0.00061
Br32 -0.00425 -0.00078 0.00013
Br33 -0.00124 -0.00227 -0.00454
Br34 -0.00020 0.00094 0.00026
Br35 -0.00055 0.00157 -0.00139
Br36 0.00115 0.00055 0.00067
Br37 -0.00023 0.00032 0.00018
Br38 0.00148 0.00258 -0.00145
Br39 0.00005 0.00075 -0.00036
Br40 -0.00195 -0.00034 0.00025
Br41 0.00122 0.00222 -0.00119
Br42 -0.00024 0.00052 -0.00082
La1 0.01088 -0.00719 -0.00870
La2 -0.00059 0.00369 -0.00648
La3 -0.00027 -0.00214 -0.00054
La4 -0.00009 0.00007 0.00112
Ce1 0.00023 -0.00376 0.00272
Ce2 0.00145 0.00103 0.00164
Pb1 0.00160 -0.00108 -0.00059
Pb2 0.00161 -0.00068 0.00061
Pb3 -0.00351 -0.00320 -0.00251
Pb4 0.00109 -0.00131 -0.00144
Pb5 0.00115 -0.00168 0.00150
Pb6 -0.00124 -0.00017 -0.00103

Br10 moved by 0.01500 -0.00001 0.00000; energy -247009.339201
Zn1 -0.00124 -0.00082 -0.00048
Zn2 0.00205 -0.00114 -0.00009
Zn3 -0.00194 -0.00198 -0.00018
Zn4 0.00232 0.00060 0.00213
Zn5 -0.00215 -0.00073 -0.00185
Zn6 0.00057 0.00042 0.00054
Br1 0.00024 -0.00014 -0.00031
Br2 -0.00075 -0.00045 -0.00263
Br3 0.00152 -0.00043 -0.00059
Br4 0.00157 -0.00044 0.00397
Br5 0.00151 -0.00074 -0.00045
Br6 0.00075 0.00034 -0.00003
Br7 -0.00015 0.00112 -0.00027
Br8 -0.00161 0.00102 0.00064
Br9 -0.00009 0.00045 0.00103
Br10 -0.04547 0.01025 0.00781
Br11 -0.00001 -0.00050 -0.00091
Br12 0.00032 -0.00325 -0.00054
Br13 -0.00115 -0.00124 -0.00197
Br14 0.00106 0.00107 -0.00080
Br15 0.00478 0.00096 -0.00004
Br16 -0.00002 0.00099 -0.00137
Br17 -0.00113 -0.00276 -0.00035
Br18 0.00264 -0.00133 0.00217
Br19 0.00044 0.00261 0.00288
Br20 -0.00021 0.00065 0.00038
Br21 0.00514 -0.00244 0.00171
Br22 -0.00053 0.00044 0.00266
Br23 0.00438 0.00440 -0.00491
Br24 0.00084 0.00011 -0.00081
Br25 -0.00004 -0.00050 -0.00090
Br26 0.00082 -0.00041 -0.00028
Br27 -0.00206 0.00091 -0.00080
Br28 0.00074 0.00052 -0.00031
Br29 -0.00023 0.00060 -0.00122
Br30 -0.00065 -0.00021 0.00064
Br31 -0.00123 -0.00012 -0.00051
Br32 0.00001 0.00057 -0.00102
Br33 0.00091 0.00075 -0.00106
Br34 -0.00091 0.00048 0.00047
Br35 -0.00196 0.00018 0.00012
Br36 0.00096 0.00088 0.00053
Br37 0.00060 0.00011 -0.00004
Br38 -0.00012 0.00070 0.00045
Br39 0.00049 0.00079 -0.00022
Br40 -0.00184 -0.00042 -0.00021
Br41 0.00076 0.00210 -0.00074
Br42 0.00903 0.00440 0.00154
La1 0.00064 -0.00174 0.00043
La2 -0.00067 0.00132 0.00078
La3 -0.00058 -0.00133 -0.00237
La4 -0.00114 0.00037 0.00156
Ce1 0.00454 -0.00560 -0.00010
Ce2 0.01566 -0.00522 -0.00775
Pb1 0.00228 -0.00056 0.00093
Pb2 0.00279 -0.00131 -0.00065
Pb3 0.00098 -0.00109 0.00116
Pb4 -0.00002 0.00006 -0.00019
Pb5 -0.00179 -0.00285 0.00068
Pb6 -0.00163 -0.00039 0.00171

Br10 moved by -0.01500 0.00001 0.00000; energy -247009.339243
Zn1 -0.00170 -0.00094 -0.00049
Zn2 0.00242 -0.00091 -0.00159
Zn3 0.00151 -0.00169 -0.00191
Zn4 0.00183 -0.00148 0.00160
Zn5 -0.00213 -0.00167 -0.00159
Zn6 0.00096 0.00064 0.00083
Br1 0.00099 -0.00017 -0.00023
Br2 -0.00048 -0.00102 0.00295
Br3 0.00194 -0.00060 -0.00070
Br4 -0.00054 -0.00012 -0.00527
Br5 0.00179 -0.00036 0.00030
Br6 0.00076 0.00037 -0.00029
Br7 -0.00043 0.00067 0.00021
Br8 -0.00207 0.00096 0.00107
Br9 0.00010 0.00045 0.00085
Br10 0.04201 -0.00771 -0.00496
Br11 0.00013 -0.00009 -0.00034
Br12 0.00339 -0.00009 -0.00002
Br13 -0.00076 0.00167 0.00197
Br14 -0.00025 -0.00099 0.00236
Br15 -0.00758 0.00077 -0.00057
Br16 -0.00079 -0.00181 0.00247
Br17 -0.00364 0.00232 0.00109
Br18 -0.00226 0.00150 -0.00387
Br19 -0.00182 -0.00173 -0.00204
Br20 -0.00067 0.00027 0.00103
Br21 -0.00783 0.00415 -0.00197
Br22 -0.00018 0.00143 0.00240
Br23 -0.00069 -0.00140 0.00351
Br24 0.00042 0.00038 -0.00119
Br25 -0.00053 -0.00086 -0.00096
Br26 0.00060 -0.00051 -0.00021
Br27 -0.00200 0.00040 -0.00089
Br28 0.00049 0.00066 -0.00134
Br29 0.00050 -0.00136 0.00064
Br30 -0.00032 0.00024 -0.00006
Br31 -0.00106 -0.00032 -0.00043
Br32 -0.00023 -0.00014 -0.00015
Br33 0.00140 0.00133 -0.00108
Br34 0.00075 0.00245 0.00102
Br35 0.00006 -0.00019 -0.00069
Br36 0.00082 0.00074 0.00035
Br37 -0.00117 0.00025 0.00069
Br38 -0.00055 0.00060 0.00086
Br39 -0.00056 0.00086 -0.00054
Br40 -0.00232 0.00023 0.00028
Br41 0.00207 0.00290 -0.00064
Br42 -0.00948 -0.00399 -0.00193
La1 0.00086 -0.00096 -0.00112
La2 -0.00079 0.00095 0.00198
La3 0.00138 -0.00178 0.00200
La4 -0.00024 0.00069 0.00018
Ce1 -0.00487 0.00009 0.00043
Ce2 -0.01234 0.00765 0.00780
Pb1 -0.00024 -0.00060 -0.00170
Pb2 0.00022 0.00033 -0.00025
Pb3 0.00029 -0.00137 0.00117
Pb4 -0.00169 -0.00115 0.00123
Pb5 0.00474 -0.00045 -0.00068
Pb6 -0.00020 0.00050 -0.00158

Br10 moved by 0.00007 0.01500 -0.00001; energy -247009.339094
Zn1 -0.00150 -0.00092 -0.00079
Zn2 0.00230 -0.00094 -0.00150
Zn3 -0.00034 -0.00279 -0.00167
Zn4 0.00195 -0.00521 0.00068
Zn5 -0.00140 -0.00456 -0.00115
Zn6 0.00081 0.00021 0.00046
Br1 0.00081 -0.00023 -0.00037
Br2 -0.00052 -0.00121 0.00207
Br3 0.00180 -0.00059 -0.00065
Br4 0.00006 -0.00224 -0.00117
Br5 0.00161 -0.00062 -0.00001
Br6 0.00080 0.00047 -0.00016
Br7 -0.00022 0.00094 -0.00010
Br8 -0.00186 0.00113 0.00119
Br9 -0.00004 0.00048 0.00051
Br10 0.00754 -0.06185 0.00275
Br11 0.00009 0.00066 0.00053
Br12 0.00140 0.01290 0.00498
Br13 -0.00090 0.00058 0.00069
Br14 0.00003 -0.00052 0.00148
Br15 -0.00184 -0.00125 0.00045
Br16 -0.00044 0.00043 -0.00072
Br17 -0.00279 0.00103 0.00081
Br18 -0.00200 0.00099 -0.00306
Br19 -0.00018 0.00186 0.00194
Br20 -0.00048 0.00111 0.00067
Br21 -0.00690 0.00211 -0.00079
Br22 -0.00001 0.00330 0.00243
Br23 0.00493 -0.00007 -0.00313
Br24 0.00067 0.00011 -0.00132
Br25 -0.00037 -0.00051 -0.00074
Br26 0.00067 -0.00011 -0.00022
Br27 -0.00201 0.00081 -0.00069
Br28 -0.00026 0.00133 -0.00532
Br29 0.00101 0.00265 -0.00370
Br30 -0.00039 0.00025 -0.00001
Br31 -0.00185 0.00089 -0.00007
Br32 -0.00016 0.00018 -0.00072
Br33 0.00190 0.00221 -0.00088
Br34 -0.00157 0.01533 0.00618
Br35 -0.00058 -0.00018 -0.00036
Br36 0.00088 0.00081 0.00051
Br37 -0.00032 -0.00008 0.00003
Br38 -0.00048 0.00052 0.00059
Br39 -0.00015 0.00075 -0.00026
Br40 -0.00214 -0.00016 0.00017
Br41 0.00260 0.00466 -0.00077
Br42 0.00348 0.00050 0.00059
La1 0.00077 -0.00156 -0.00038
La2 -0.00046 0.00174 0.00199
La3 0.00061 -0.00011 -0.00010
La4 -0.00112 0.00001 0.00199
Ce1 -0.00283 0.01902 -0.00867
Ce2 -0.00382 0.00803 0.00205
Pb1 0.00031 0.00166 0.00038
Pb2 0.00182 0.00039 -0.00041
Pb3 -0.00005 -0.00240 0.00177
Pb4 -0.00062 -0.00165 0.00111
Pb5 0.00261 -0.00143 0.00088
Pb6 -0.00085 0.00114 -0.00004

Br10 moved by -0.00007 -0.01500 0.00001; energy -247009.339072
Zn1 -0.00144 -0.00084 -0.00019
Zn2 0.00218 -0.00112 -0.00017
Zn3 -0.00010 -0.00090 -0.00043
Zn4 0.00221 0.00435 0.00309
Zn5 -0.00286 0.00208 -0.00228
Zn6 0.00071 0.00085 0.00091
Br1 0.00043 -0.00008 -0.00017
Br2 -0.00071 -0.00029 -0.00167
Br3 0.00167 -0.00045 -0.00064
Br4 0.00096 0.00165 -0.00008
Br5 0.00169 -0.00048 -0.00013
Br6 0.00072 0.00025 -0.00016
Br7 -0.00036 0.00085 0.00003
Br8 -0.00182 0.00085 0.00052
Br9 0.00005 0.00042 0.00137
Br10 -0.00997 0.06268 0.00025
Br11 0.00003 -0.00126 -0.00182
Br12 0.00236 -0.01677 -0.00574
Br13 -0.00102 -0.00017 -0.00071
Br14 0.00079 0.00061 0.00007
Br15 -0.00094 0.00294 -0.00106
Br16 -0.00037 -0.00121 0.00177
Br17 -0.00200 -0.00142 -0.00005
Br18 0.00236 -0.00077 0.00134
Br19 -0.00119 -0.00093 -0.00103
Br20 -0.00041 -0.00018 0.00074
Br21 0.00425 -0.00050 0.00055
Br22 -0.00071 -0.00142 0.00264
Br23 -0.00121 0.00297 0.00179
Br24 0.00058 0.00038 -0.00069
Br25 -0.00020 -0.00086 -0.00111
Br26 0.00074 -0.00082 -0.00028
Br27 -0.00206 0.00051 -0.00100
Br28 0.00148 -0.00013 0.00355
Br29 -0.00078 -0.00350 0.00321
Br30 -0.00058 -0.00022 0.00059
Br31 -0.00046 -0.00130 -0.00086
Br32 -0.00006 0.00024 -0.00045
Br33 0.00044 -0.00010 -0.00124
Br34 0.00134 -0.01184 -0.00446
Br35 -0.00134 0.00018 -0.00021
Br36 0.00089 0.00081 0.00037
Br37 -0.00021 0.00044 0.00059
Br38 -0.00020 0.00078 0.00073
Br39 0.00007 0.00090 -0.00050
Br40 -0.00202 -0.00004 -0.00009
Br41 0.00026 0.00033 -0.00058
Br42 -0.00420 -0.00026 -0.00102
La1 0.00074 -0.00114 -0.00031
La2 -0.00100 0.00054 0.00078
La3 0.00018 -0.00301 -0.00025
La4 -0.00025 0.00101 -0.00023
Ce1 0.00227 -0.02319 0.00816
Ce2 0.00640 -0.00503 -0.00160
Pb1 0.00175 -0.00279 -0.00115
Pb2 0.00132 -0.00129 -0.00046
Pb3 0.00130 -0.00006 0.00059
Pb4 -0.00109 0.00055 -0.00008
Pb5 0.00035 -0.00185 -0.00090
Pb6 -0.00097 -0.00099 0.00015

Br10 moved by 0.00320 0.00565 0.01352; energy -247009.339221
Zn1 -0.00144 -0.00114 -0.00113
Zn2 0.00232 -0.00088 -0.00290
Zn3 -0.00044 -0.00240 -0.00176
Zn4 0.00177 -0.00216 0.00095
Zn5 -0.00123 -0.00382 -0.00035
Zn6 0.00094 0.00000 0.00109
Br1 0.00049 -0.00028 -0.00003
Br2 -0.00074 -0.00092 0.00140
Br3 0.00152 -0.00022 -0.00030
Br4 0.00591 -0.00182 0.01095
Br5 0.00177 -0.00027 0.00040
Br6 0.00078 0.00042 0.00029
Br7 -0.00047 0.00070 0.00028
Br8 -0.00186 0.00108 0.00142
Br9 0.00014 0.00012 0.00131
Br10 -0.00143 -0.01950 -0.04108
Br11 0.00009 0.00007 0.00009
Br12 0.00150 0.00752 0.00243
Br13 -0.00052 0.00270 0.00372
Br14 -0.00076 -0.00195 0.00389
Br15 -0.00177 -0.00058 0.00018
Br16 -0.00014 0.00061 -0.00145
Br17 -0.00267 0.00090 0.00072
Br18 0.00083 -0.00040 -0.00196
Br19 -0.00028 0.00146 0.00154
Br20 -0.00043 0.00083 0.00089
Br21 -0.00133 0.00083 -0.00083
Br22 0.00001 0.00117 0.00152
Br23 -0.00070 -0.00043 0.00168
Br24 0.00051 0.00009 -0.00084
Br25 -0.00028 -0.00072 -0.00151
Br26 0.00073 -0.00048 -0.00034
Br27 -0.00189 0.00050 -0.00045
Br28 0.00058 0.00046 -0.00063
Br29 -0.00040 -0.00216 0.00105
Br30 -0.00042 0.00012 0.00115
Br31 -0.00166 0.00041 -0.00041
Br32 -0.00018 -0.00019 -0.00004
Br33 0.00163 0.00178 -0.00117
Br34 -0.00164 0.01316 0.00250
Br35 0.00045 -0.00022 0.00043
Br36 0.00079 0.00093 0.00065
Br37 -0.00054 -0.00014 0.00000
Br38 -0.00016 0.00031 0.00083
Br39 -0.00043 0.00130 -0.00041
Br40 -0.00200 0.00057 0.00063
Br41 0.00121 0.00262 -0.00079
Br42 0.00430 0.00185 -0.00089
La1 0.00044 -0.00070 -0.00221
La2 -0.00125 0.00151 -0.00141
La3 -0.00025 -0.00133 -0.00031
La4 0.00018 0.00118 0.00173
Ce1 -0.00020 -0.00604 0.00831
Ce2 -0.00632 0.00574 0.00812
Pb1 0.00009 -0.00023 -0.00039
Pb2 0.00415 0.00029 0.00300
Pb3 0.00065 -0.00117 0.00016
Pb4 -0.00131 -0.00016 0.00016
Pb5 0.00180 -0.00122 0.00163
Pb6 -0.00042 0.00029 -0.00153

Br10 moved by -0.00320 -0.00565 -0.01352; energy -247009.339191
Zn1 -0.00151 -0.00063 0.00014
Zn2 0.00216 -0.00116 0.00117
Zn3 0.00002 -0.00129 -0.00037
Zn4 0.00239 0.00126 0.00279
Zn5 -0.00302 0.00134 -0.00305
Zn6 0.00059 0.00105 0.00030
Br1 0.00075 -0.00002 -0.00050
Br2 -0.00048 -0.00059 -0.00098
Br3 0.00194 -0.00081 -0.00099
Br4 -0.00508 0.00132 -0.01259
Br5 0.00153 -0.00082 -0.00053
Br6 0.00074 0.00030 -0.00061
Br7 -0.00012 0.00109 -0.00034
Br8 -0.00182 0.00090 0.00031
Br9 -0.00013 0.00079 0.00058
Br10 -0.00103 0.02150 0.04311
Br11 0.00003 -0.00065 -0.00133
Br12 0.00227 -0.01104 -0.00303
Br13 -0.00138 -0.00221 -0.00363
Br14 0.00154 0.00198 -0.00225
Br15 -0.00107 0.00232 -0.00077
Br16 -0.00067 -0.00140 0.00250
Br17 -0.00215 -0.00125 0.00005
Br18 -0.00049 0.00062 0.00023
Br19 -0.00108 -0.00054 -0.00064
Br20 -0.00046 0.00010 0.00053
Br21 -0.00118 0.00075 0.00062
Br22 -0.00072 0.00071 0.00352
Br23 0.00434 0.00343 -0.00302
Br24 0.00074 0.00039 -0.00116
Br25 -0.00028 -0.00065 -0.00036
Br26 0.00069 -0.00045 -0.00016
Br27 -0.00218 0.00080 -0.00124
Br28 0.00065 0.00071 -0.00100
Br29 0.00065 0.00136 -0.00162
Br30 -0.00054 -0.00009 -0.00058
Br31 -0.00065 -0.00083 -0.00053
Br32 -0.00004 0.00061 -0.00112
Br33 0.00070 0.00032 -0.00096
Br34 0.00142 -0.00983 -0.00092
Br35 -0.00232 0.00021 -0.00096
Br36 0.00098 0.00069 0.00023
Br37 0.00000 0.00049 0.00061
Br38 -0.00052 0.00098 0.00050
Br39 0.00035 0.00036 -0.00036
Br40 -0.00217 -0.00076 -0.00054
Br41 0.00163 0.00237 -0.00057
Br42 -0.00497 -0.00152 0.00044
La1 0.00105 -0.00199 0.00146
La2 -0.00021 0.00076 0.00416
La3 0.00102 -0.00179 -0.00003
La4 -0.00154 -0.00012 0.00004
Ce1 -0.00019 0.00057 -0.00792
Ce2 0.00910 -0.00309 -0.00758
Pb1 0.00188 -0.00089 -0.00025
Pb2 -0.00110 -0.00126 -0.00383
Pb3 0.00062 -0.00129 0.00215
Pb4 -0.00041 -0.00093 0.00088
Pb5 0.00112 -0.00205 -0.00164
Pb6 -0.00139 -0.00015 0.00162

Br11 moved by 0.01500 -0.00001 0.00000; energy -247009.339445
Zn1 -0.00153 -0.00088 -0.00045
Zn2 0.00168 -0.00060 -0.00059
Zn3 -0.00107 -0.00213 -0.00102
Zn4 0.00258 0.00077 0.00146
Zn5 -0.00155 -0.00121 -0.00103
Zn6 0.00073 0.00049 0.00062
Br1 0.00046 0.00013 -0.00028
Br2 0.00056 0.00185 0.00028
Br3 0.00197 -0.00119 -0.00014
Br4 0.00049 -0.00003 -0.00076
Br5 0.00160 -0.00063 -0.00014
Br6 0.00090 0.00031 -0.00146
Br7 0.00176 -0.00194 -0.00160
Br8 -0.00067 0.00133 0.00030
Br9 -0.00025 0.00027 0.00089
Br10 -0.00137 0.00105 0.00109
Br11 -0.01391 -0.00215 -0.00357
Br12 0.00058 -0.00170 -0.00044
Br13 -0.00089 0.00012 0.00018
Br14 0.00046 0.00012 0.00078
Br15 -0.00127 0.00081 -0.00032
Br16 -0.00037 -0.00040 0.00050
Br17 -0.00165 0.00034 0.00071
Br18 0.00019 0.00009 -0.00073
Br19 0.00164 -0.00049 -0.00034
Br20 -0.00044 0.00046 0.00072
Br21 -0.00113 0.00087 -0.00006
Br22 0.00023 0.00218 -0.00003
Br23 0.00176 0.00141 -0.00068
Br24 0.00043 0.00030 -0.00048
Br25 -0.00022 -0.00064 -0.00085
Br26 0.00072 -0.00043 -0.00024
Br27 0.00287 0.00055 0.00187
Br28 0.00106 0.00320 -0.00078
Br29 0.00011 -0.00040 -0.00028
Br30 -0.00048 0.00000 0.00031
Br31 -0.00107 -0.00031 -0.00067
Br32 -0.00007 0.00020 -0.00090
Br33 0.00107 0.00102 -0.00110
Br34 -0.00026 0.00170 0.00079
Br35 -0.00098 -0.00001 -0.00027
Br36 0.00090 0.00083 0.00042
Br37 -0.00025 0.00014 0.00030
Br38 -0.00009 0.00056 0.00064
Br39 0.00000 0.00082 -0.00038
Br40 -0.00200 -0.00005 0.00006
Br41 0.00215 -0.00181 0.00216
Br42 -0.00030 0.00010 -0.00010
La1 -0.00063 -0.00207 -0.00001
La2 -0.00096 0.00084 0.00104
La3 0.00035 -0.00135 -0.00027
La4 -0.00056 0.00051 0.00102
Ce1 0.00120 -0.00274 0.00058
Ce2 0.00147 0.00119 0.00004
Pb1 0.00102 -0.00062 -0.00049
Pb2 0.00177 -0.00024 -0.00006
Pb3 0.00224 0.00112 0.00290
Pb4 -0.00091 -0.00056 0.00050
Pb5 0.00082 -0.00148 -0.00005
Pb6 -0.00086 0.00036 0.00040

Br11 moved by -0.01500 0.00001 0.00000; energy -247009.339443
Zn1 -0.00141 -0.00089 -0.00053
Zn2 0.00279 -0.00146 -0.00112
Zn3 0.00065 -0.00156 -0.00110
Zn4 0.00163 -0.00150 0.00169
Zn5 -0.00271 -0.00126 -0.00238
Zn6 0.00080 0.00055 0.00076
Br1 0.00077 -0.00043 -0.00025
Br2 -0.00178 -0.00332 0.00012
Br3 0.00149 0.00017 -0.00116
Br4 0.00050 -0.00052 -0.00052
Br5 0.00170 -0.00047 0.00000
Br6 0.00061 0.00040 0.00112
Br7 -0.00231 0.00368 0.00151
Br8 -0.00295 0.00067 0.00141
Br9 0.00028 0.00065 0.00101
Br10 -0.00124 0.00099 0.00102
Br11 0.01409 0.00117 0.00288
Br12 0.00317 -0.00164 -0.00016
Br13 -0.00102 0.00031 -0.00016
Br14 0.00034 -0.00005 0.00080
Br15 -0.00158 0.00095 -0.00027
Br16 -0.00044 -0.00039 0.00054
Br17 -0.00315 -0.00066 0.00008
Br18 0.00016 0.00012 -0.00098
Br19 -0.00309 0.00146 0.00127
Br20 -0.00045 0.00048 0.00070
Br21 -0.00144 0.00074 -0.00015
Br22 -0.00094 -0.00028 0.00511
Br23 0.00182 0.00160 -0.00069
Br24 0.00082 0.00018 -0.00150
Br25 -0.00035 -0.00072 -0.00101
Br26 0.00070 -0.00050 -0.00026
Br27 -0.00707 0.00075 -0.00366
Br28 0.00016 -0.00204 -0.00086
Br29 0.00014 -0.00038 -0.00029
Br30 -0.00049 0.00003 0.00026
Br31 -0.00123 -0.00012 -0.00027
Br32 -0.00015 0.00022 -0.00027
Br33 0.00126 0.00107 -0.00103
Br34 0.00009 0.00136 0.00080
Br35 -0.00092 0.00000 -0.00030
Br36 0.00088 0.00080 0.00046
Br37 -0.00029 0.00021 0.00032
Br38 -0.00058 0.00074 0.00068
Br39 -0.00007 0.00084 -0.00038
Br40 -0.00216 -0.00015 0.00003
Br41 0.00068 0.00682 -0.00351
Br42 -0.00040 0.00023 -0.00028
La1 0.00212 -0.00062 -0.00071
La2 -0.00050 0.00141 0.00173
La3 0.00042 -0.00175 -0.00010
La4 -0.00081 0.00054 0.00074
Ce1 -0.00158 -0.00283 -0.00038
Ce2 0.00109 0.00143 0.00047
Pb1 0.00108 -0.00052 -0.00037
Pb2 0.00149 -0.00061 -0.00074
Pb3 -0.00092 -0.00336 -0.00043
Pb4 -0.00081 -0.00054 0.00053
Pb5 0.00211 -0.00180 0.00006
Pb6 -0.00096 -0.00023 -0.00028

Br11 moved by 0.00007 0.01500 -0.00001; energy -247009.339101
Zn1 -0.00168 -0.00096 -0.00025
Zn2 0.00196 -0.00125 -0.00049
Zn3 -0.00020 -0.00080 -0.00064
Zn4 0.00361 0.00673 -0.02503
Zn5 -0.00202 -0.00104 -0.00182
Zn6 0.00075 0.00036 0.00062
Br1 0.00023 0.00168 -0.00058
Br2 0.00258 0.00499 -0.00029
Br3 0.00093 0.00192 -0.00201
Br4 0.00053 0.00038 -0.00114
Br5 0.00158 -0.00048 -0.00008
Br6 0.00086 -0.00038 -0.00150
Br7 -0.00403 0.00341 0.00072
Br8 -0.00165 0.00091 0.00050
Br9 0.00208 0.00145 0.00115
Br10 -0.00151 0.00198 0.00110
Br11 -0.00170 -0.05930 0.00210
Br12 0.00165 0.00464 0.00683
Br13 -0.00092 0.00022 -0.00005
Br14 0.00034 -0.00013 0.00097
Br15 -0.00151 0.00129 -0.00036
Br16 -0.00044 -0.00041 0.00108
Br17 -0.00207 0.00005 0.00053
Br18 0.00044 0.00013 -0.00007
Br19 -0.00205 0.00065 0.00086
Br20 -0.00050 -0.00005 0.00049
Br21 -0.00125 0.00090 -0.00023
Br22 -0.00010 0.00071 0.00170
Br23 0.00155 0.00209 -0.00066
Br24 -0.00081 0.00059 0.00196
Br25 -0.00037 -0.00067 -0.00095
Br26 0.00070 -0.00031 -0.00016
Br27 -0.00163 -0.00020 -0.00055
Br28 0.00226 0.00540 -0.00109
Br29 0.00008 -0.00049 0.00004
Br30 -0.00052 0.00022 0.00043
Br31 -0.00120 -0.00018 -0.00040
Br32 0.00013 0.00058 -0.00060
Br33 0.00124 0.00114 -0.00076
Br34 -0.00005 0.00156 0.00069
Br35 -0.00086 -0.00008 -0.00017
Br36 0.00092 0.00083 0.00041
Br37 -0.00044 0.00016 0.00070
Br38 -0.00017 0.00082 0.00051
Br39 -0.00004 0.00086 -0.00040
Br40 -0.00198 0.00027 0.00001
Br41 -0.00111 0.00609 -0.00450
Br42 -0.00032 0.00033 -0.00013
La1 0.00131 0.00018 -0.00029
La2 -0.00130 -0.00085 0.00136
La3 0.00037 -0.00077 -0.00061
La4 0.00018 0.00020 -0.00014
Ce1 -0.00020 -0.00392 0.00169
Ce2 -0.00002 -0.00052 -0.00021
Pb1 0.00103 -0.00058 -0.00074
Pb2 0.00265 -0.00157 -0.00090
Pb3 0.00275 0.02578 0.02023
Pb4 -0.00118 -0.00082 -0.00053
Pb5 0.00178 -0.00199 0.00015
Pb6 -0.00066 -0.00173 0.00146

Br11 moved by -0.00007 -0.01500 0.00001; energy -247009.339107
Zn1 -0.00126 -0.00082 -0.00074
Zn2 0.00252 -0.00079 -0.00122
Zn3 -0.00021 -0.00288 -0.00149
Zn4 0.00056 -0.00723 0.02875
Zn5 -0.00223 -0.00143 -0.00158
Zn6 0.00078 0.00069 0.00077
Br1 0.00100 -0.00198 0.00004
Br2 -0.00368 -0.00631 0.00069
Br3 0.00250 -0.00288 0.00067
Br4 0.00047 -0.00093 -0.00015
Br5 0.00172 -0.00062 -0.00006
Br6 0.00066 0.00110 0.00115
Br7 0.00352 -0.00167 -0.00082
Br8 -0.00204 0.00107 0.00123
Br9 -0.00207 -0.00055 0.00074
Br10 -0.00110 0.00006 0.00101
Br11 0.00180 0.05926 -0.00212
Br12 0.00211 -0.00798 -0.00735
Br13 -0.00100 0.00021 0.00007
Br14 0.00047 0.00021 0.00061
Br15 -0.00135 0.00047 -0.00023
Br16 -0.00037 -0.00038 -0.00004
Br17 -0.00275 -0.00038 0.00024
Br18 -0.00009 0.00009 -0.00165
Br19 0.00067 0.00027 0.00005
Br20 -0.00039 0.00099 0.00093
Br21 -0.00132 0.00070 0.00002
Br22 -0.00062 0.00120 0.00335
Br23 0.00202 0.00093 -0.00071
Br24 0.00208 -0.00011 -0.00397
Br25 -0.00019 -0.00069 -0.00092
Br26 0.00072 -0.00062 -0.00034
Br27 -0.00243 0.00151 -0.00112
Br28 -0.00112 -0.00436 -0.00054
Br29 0.00017 -0.00029 -0.00061
Br30 -0.00045 -0.00020 0.00014
Br31 -0.00110 -0.00025 -0.00055
Br32 -0.00035 -0.00016 -0.00057
Br33 0.00107 0.00095 -0.00138
Br34 -0.00012 0.00150 0.00089
Br35 -0.00104 0.00007 -0.00040
Br36 0.00086 0.00080 0.00047
Br37 -0.00009 0.00019 -0.00008
Br38 -0.00051 0.00048 0.00081
Br39 -0.00004 0.00080 -0.00036
Br40 -0.00218 -0.00046 0.00007
Br41 0.00397 -0.00106 0.00318
Br42 -0.00039 0.00000 -0.00026
La1 0.00020 -0.00288 -0.00044
La2 -0.00016 0.00311 0.00141
La3 0.00041 -0.00234 0.00026
La4 -0.00155 0.00085 0.00191
Ce1 -0.00020 -0.00168 -0.00150
Ce2 0.00259 0.00316 0.00073
Pb1 0.00107 -0.00058 -0.00012
Pb2 0.00061 0.00073 0.00010
Pb3 -0.00157 -0.02919 -0.01909
Pb4 -0.00053 -0.00026 0.00156
Pb5 0.00116 -0.00130 -0.00015
Pb6 -0.00117 0.00186 -0.00133

Br11 moved by 0.00320 0.00565 0.01352; energy -247009.338702
Zn1 -0.00180 0.00032 -0.00092
Zn2 0.00150 0.00015 -0.00084
Zn3 -0.00035 -0.00072 0.00083
Zn4 0.00028 -0.01561 0.06148
Zn5 -0.00260 -0.00126 -0.00384
Zn6 0.00090 0.00068 -0.00044
Br1 0.00007 0.00379 -0.00105
Br2 0.00141 0.00288 -0.00170
Br3 0.00236 -0.00133 -0.00043
Br4 0.00029 0.00021 -0.00196
Br5 0.00129 -0.00070 -0.00022
Br6 0.00001 -0.00055 0.00599
Br7 -0.00463 0.00264 -0.00085
Br8 -0.00146 0.00068 -0.00009
Br9 0.00344 0.00221 0.00132
Br10 -0.00165 0.00245 0.00141
Br11 -0.00635 -0.01972 -0.11510
Br12 0.00142 0.01141 0.01355
Br13 -0.00086 0.00019 0.00068
Br14 0.00025 -0.00021 0.00168
Br15 -0.00161 0.00135 -0.00055
Br16 -0.00050 -0.00027 0.00163
Br17 -0.00112 0.00041 0.00041
Br18 0.00073 0.00024 0.00078
Br19 -0.00195 0.00044 0.00035
Br20 -0.00052 0.00003 -0.00034
Br21 -0.00140 0.00061 -0.00010
Br22 -0.00034 -0.00051 0.00613
Br23 0.00201 0.00133 -0.00139
Br24 -0.00171 0.00098 0.00406
Br25 -0.00016 -0.00072 -0.00028
Br26 0.00066 -0.00011 0.00009
Br27 0.00312 -0.00007 0.00145
Br28 0.00123 0.00317 -0.00376
Br29 0.00000 -0.00048 0.00043
Br30 -0.00052 0.00012 0.00097
Br31 -0.00161 0.00023 0.00029
Br32 0.00030 0.00072 -0.00033
Br33 0.00164 0.00167 0.00015
Br34 -0.00018 0.00092 0.00166
Br35 -0.00043 -0.00013 0.00013
Br36 0.00096 0.00057 0.00097
Br37 -0.00070 0.00028 0.00119
Br38 -0.00020 0.00088 -0.00005
Br39 -0.00016 0.00045 -0.00002
Br40 -0.00200 0.00014 -0.00002
Br41 0.00440 -0.00647 0.00490
Br42 0.00001 -0.00008 0.00075
La1 0.00075 -0.00088 0.00054
La2 -0.00216 -0.00057 0.00295
La3 -0.00011 -0.00068 -0.00357
La4 0.00102 -0.00065 -0.00161
Ce1 0.00223 -0.00079 0.00264
Ce2 -0.00156 -0.00158 0.00049
Pb1 0.00121 -0.00021 -0.00234
Pb2 0.00401 -0.00196 -0.00062
Pb3 0.00259 0.01860 0.02152
Pb4 -0.00148 -0.00140 -0.00229
Pb5 0.00014 -0.00121 0.00078
Pb6 -0.00010 -0.00189 0.00251

Br11 moved by -0.00320 -0.00565 -0.01352; energy -247009.338729
Zn1 -0.00113 -0.00209 -0.00008
Zn2 0.00299 -0.00220 -0.00087
Zn3 -0.00007 -0.00298 -0.00295
Zn4 0.00368 0.01330 -0.05356
Zn5 -0.00165 -0.00120 0.00045
Zn6 0.00062 0.00037 0.00183
Br1 0.00117 -0.00417 0.00053
Br2 -0.00262 -0.00438 0.00207
Br3 0.00110 0.00028 -0.00084
Br4 0.00070 -0.00075 0.00068
Br5 0.00201 -0.00040 0.00009
Br6 0.00156 0.00130 -0.00652
Br7 0.00409 -0.00085 0.00082
Br8 -0.00224 0.00130 0.00183
Br9 -0.00348 -0.00132 0.00058
Br10 -0.00096 -0.00040 0.00070
Br11 0.00676 0.02195 0.11094
Br12 0.00229 -0.01444 -0.01378
Br13 -0.00106 0.00025 -0.00066
Br14 0.00056 0.00028 -0.00010
Br15 -0.00125 0.00040 -0.00004
Br16 -0.00032 -0.00052 -0.00059
Br17 -0.00367 -0.00073 0.00038
Br18 -0.00038 -0.00002 -0.00251
Br19 0.00060 0.00047 0.00054
Br20 -0.00036 0.00091 0.00176
Br21 -0.00117 0.00099 -0.00012
Br22 -0.00037 0.00242 -0.00105
Br23 0.00157 0.00168 0.00001
Br24 0.00300 -0.00051 -0.00612
Br25 -0.00041 -0.00064 -0.00160
Br26 0.00076 -0.00082 -0.00059
Br27 -0.00733 0.00139 -0.00319
Br28 -0.00001 -0.00197 0.00216
Br29 0.00025 -0.00030 -0.00101
Br30 -0.00045 -0.00010 -0.00039
Br31 -0.00068 -0.00066 -0.00124
Br32 -0.00053 -0.00031 -0.00083
Br33 0.00068 0.00041 -0.00230
Br34 0.00001 0.00214 -0.00008
Br35 -0.00147 0.00013 -0.00070
Br36 0.00081 0.00106 -0.00009
Br37 0.00017 0.00008 -0.00057
Br38 -0.00048 0.00042 0.00138
Br39 0.00009 0.00121 -0.00074
Br40 -0.00217 -0.00034 0.00010
Br41 -0.00156 0.01146 -0.00625
Br42 -0.00072 0.00041 -0.00114
La1 0.00076 -0.00183 -0.00128
La2 0.00072 0.00286 -0.00021
La3 0.00089 -0.00245 0.00322
La4 -0.00241 0.00171 0.00339
Ce1 -0.00262 -0.00482 -0.00244
Ce2 0.00411 0.00422 0.00006
Pb1 0.00089 -0.00095 0.00148
Pb2 -0.00073 0.00111 -0.00015
Pb3 -0.00136 -0.02268 -0.02056
Pb4 -0.00023 0.00033 0.00334
Pb5 0.00279 -0.00209 -0.00077
Pb6 -0.00175 0.00205 -0.00242

Br12 moved by 0.01500 -0.00001 0.00000; energy -247009.339230
Zn1 -0.00132 -0.00080 -0.00043
Zn2 0.00206 -0.00106 -0.00098
Zn3 -0.00333 -0.00221 0.00194
Zn4 0.00773 -0.00586 -0.00036
Zn5 -0.00101 -0.00148 -0.00033
Zn6 0.00059 0.00045 0.00068
Br1 0.00035 -0.00010 -0.00027
Br2 0.00061 0.00070 -0.00297
Br3 0.00162 -0.00047 -0.00065
Br4 0.00036 -0.00092 -0.00002
Br5 0.00158 -0.00061 -0.00031
Br6 0.00076 0.00029 -0.00006
Br7 -0.00029 0.00103 -0.00011
Br8 -0.00142 0.00111 0.00086
Br9 -0.00002 0.00047 0.00100
Br10 -0.00284 0.00053 0.00119
Br11 -0.00123 -0.00047 -0.00064
Br12 -0.04449 -0.00574 0.00507
Br13 -0.00095 0.00021 -0.00005
Br14 0.00036 0.00002 0.00052
Br15 0.00744 -0.00043 0.00057
Br16 0.00099 0.00010 -0.00101
Br17 0.00975 -0.00291 -0.00427
Br18 0.00139 0.00053 0.00144
Br19 0.00486 0.00184 0.00222
Br20 -0.00010 0.00009 0.00039
Br21 -0.00096 0.00080 0.00003
Br22 0.00200 0.00776 0.00099
Br23 0.00153 0.00255 -0.00120
Br24 0.00085 0.00018 -0.00094
Br25 -0.00021 -0.00058 -0.00089
Br26 0.00086 -0.00035 -0.00033
Br27 -0.00203 0.00072 -0.00083
Br28 0.00054 0.00051 -0.00060
Br29 0.00002 -0.00052 -0.00132
Br30 -0.00057 -0.00011 0.00056
Br31 -0.00120 -0.00018 -0.00070
Br32 -0.00001 0.00044 -0.00110
Br33 0.00129 -0.00100 0.00145
Br34 -0.00027 0.00172 0.00062
Br35 -0.00114 0.00005 -0.00024
Br36 0.00093 0.00084 0.00046
Br37 0.00046 -0.00013 -0.00101
Br38 -0.00022 0.00061 0.00067
Br39 0.00011 0.00077 -0.00039
Br40 -0.00193 -0.00023 0.00010
Br41 0.00113 0.00093 -0.00060
Br42 -0.00002 0.00069 0.00019
La1 0.00063 -0.00137 -0.00011
La2 -0.00074 0.00114 0.00080
La3 -0.00040 -0.00188 -0.00065
La4 -0.00098 0.00052 0.00236
Ce1 0.00171 -0.00351 -0.00042
Ce2 0.01328 0.01011 -0.00065
Pb1 0.00129 -0.00045 -0.00032
Pb2 0.00118 -0.00022 -0.00133
Pb3 0.00066 -0.00128 0.00104
Pb4 -0.00031 -0.00046 -0.00001
Pb5 0.00059 -0.00148 -0.00004
Pb6 -0.00152 -0.00095 0.00097

Br12 moved by -0.01500 0.00001 0.00000; energy -247009.339175
Zn1 -0.00162 -0.00096 -0.00056
Zn2 0.00241 -0.00099 -0.00072
Zn3 0.00293 -0.00146 -0.00403
Zn4 -0.00372 0.00498 0.00408
Zn5 -0.00326 -0.00100 -0.00305
Zn6 0.00094 0.00060 0.00070
Br1 0.00088 -0.00020 -0.00026
Br2 -0.00184 -0.00221 0.00333
Br3 0.00184 -0.00057 -0.00064
Br4 0.00063 0.00038 -0.00128
Br5 0.00171 -0.00049 0.00017
Br6 0.00076 0.00042 -0.00025
Br7 -0.00031 0.00077 0.00004
Br8 -0.00227 0.00087 0.00086
Br9 0.00005 0.00044 0.00090
Br10 0.00021 0.00154 0.00093
Br11 0.00135 -0.00001 -0.00045
Br12 0.04787 0.00143 -0.00555
Br13 -0.00097 0.00022 0.00008
Br14 0.00045 0.00005 0.00106
Br15 -0.01038 0.00221 -0.00119
Br16 -0.00186 -0.00090 0.00211
Br17 -0.01420 0.00248 0.00493
Br18 -0.00102 -0.00031 -0.00312
Br19 -0.00634 -0.00094 -0.00140
Br20 -0.00078 0.00083 0.00101
Br21 -0.00161 0.00082 -0.00025
Br22 -0.00266 -0.00586 0.00407
Br23 0.00204 0.00049 -0.00019
Br24 0.00039 0.00030 -0.00104
Br25 -0.00036 -0.00078 -0.00097
Br26 0.00055 -0.00058 -0.00017
Br27 -0.00204 0.00058 -0.00086
Br28 0.00068 0.00069 -0.00105
Br29 0.00024 -0.00027 0.00074
Br30 -0.00039 0.00013 0.00002
Br31 -0.00110 -0.00025 -0.00025
Br32 -0.00021 -0.00002 -0.00007
Br33 0.00101 0.00308 -0.00361
Br34 0.00009 0.00135 0.00097
Br35 -0.00076 -0.00006 -0.00032
Br36 0.00085 0.00079 0.00043
Br37 -0.00101 0.00049 0.00166
Br38 -0.00045 0.00069 0.00065
Br39 -0.00019 0.00088 -0.00037
Br40 -0.00224 0.00004 -0.00002
Br41 0.00172 0.00411 -0.00074
Br42 -0.00069 -0.00035 -0.00056
La1 0.00087 -0.00132 -0.00060
La2 -0.00073 0.00111 0.00198
La3 0.00118 -0.00124 0.00025
La4 -0.00040 0.00053 -0.00063
Ce1 -0.00209 -0.00211 0.00063
Ce2 -0.01004 -0.00674 0.00109
Pb1 0.00081 -0.00071 -0.00056
Pb2 0.00179 -0.00042 0.00056
Pb3 0.00061 -0.00124 0.00124
Pb4 -0.00140 -0.00060 0.00105
Pb5 0.00234 -0.00184 0.00005
Pb6 -0.00031 0.00108 -0.00085

Br12 moved by 0.00007 0.01500 -0.00001; energy -247009.338827
Zn1 -0.00140 -0.00041 -0.00044
Zn2 0.00217 -0.00042 -0.00101
Zn3 -0.00015 -0.00170 -0.00139
Zn4 -0.00450 0.04104 0.01843
Zn5 -0.00169 -0.00235 0.00152
Zn6 0.00089 0.00027 0.00094
Br1 0.00034 0.00047 -0.00043
Br2 0.00058 0.00027 -0.00333
Br3 0.00179 -0.00070 -0.00075
Br4 0.00000 0.00120 -0.00175
Br5 0.00150 -0.00069 -0.00038
Br6 0.00075 0.00020 0.00074
Br7 -0.00095 0.00117 0.00001
Br8 -0.00175 0.00085 0.00094
Br9 0.00045 0.00073 0.00094
Br10 -0.00286 0.01608 0.00561
Br11 0.00003 0.00602 0.01102
Br12 -0.00235 -0.09417 -0.02671
Br13 -0.00092 0.00037 0.00034
Br14 0.00039 -0.00008 0.00127
Br15 -0.00062 0.00235 -0.00204
Br16 -0.00004 -0.00156 0.00101
Br17 -0.00555 -0.00184 0.00113
Br18 0.00104 -0.00006 0.00149
Br19 -0.00019 -0.00035 0.00033
Br20 -0.00039 0.00060 0.00073
Br21 -0.00099 0.00207 -0.00024
Br22 0.00607 0.01369 -0.00044
Br23 0.00113 0.00362 -0.00113
Br24 0.00031 0.00018 -0.00017
Br25 -0.00024 -0.00032 -0.00083
Br26 0.00057 -0.00063 -0.00030
Br27 -0.00172 0.00046 -0.00078
Br28 0.00075 0.00141 -0.00103
Br29 0.00004 -0.00073 0.00065
Br30 -0.00054 -0.00017 0.00003
Br31 -0.00075 -0.00055 -0.00094
Br32 0.00002 0.00041 -0.00073
Br33 -0.00133 0.00358 -0.00671
Br34 -0.00038 0.00337 0.00048
Br35 -0.00089 -0.00002 -0.00006
Br36 0.00086 0.00088 0.00050
Br37 -0.00041 0.00028 0.00127
Br38 -0.00029 0.00101 0.00048
Br39 -0.00006 0.00106 -0.00037
Br40 -0.00197 -0.00027 -0.00003
Br41 0.00137 0.00582 -0.00010
Br42 0.00003 0.00088 0.00026
La1 0.00085 -0.00161 -0.00079
La2 -0.00083 0.00055 0.00258
La3 0.00020 -0.00222 -0.00177
La4 -0.00051 0.00137 0.00042
Ce1 0.00046 -0.00902 0.00097
Ce2 0.00787 0.01351 0.00103
Pb1 0.00121 -0.00131 -0.00181
Pb2 0.00232 0.00389 0.00015
Pb3 0.00048 -0.00456 -0.00110
Pb4 -0.00071 0.00126 0.00077
Pb5 0.00153 -0.00393 0.00003
Pb6 -0.00104 -0.00125 0.00149

Br12 moved by -0.00007 -0.01500 0.00001; energy -247009.338864
Zn1 -0.00154 -0.00135 -0.00055
Zn2 0.00231 -0.00163 -0.00069
Zn3 -0.00029 -0.00200 -0.00072
Zn4 0.00912 -0.04559 -0.01657
Zn5 -0.00258 -0.00013 -0.00496
Zn6 0.00063 0.00078 0.00043
Br1 0.00089 -0.00078 -0.00011
Br2 -0.00180 -0.00179 0.00370
Br3 0.00167 -0.00033 -0.00054
Br4 0.00098 -0.00174 0.00043
Br5 0.00181 -0.00040 0.00024
Br6 0.00076 0.00051 -0.00106
Br7 0.00036 0.00062 -0.00007
Br8 -0.00193 0.00113 0.00079
Br9 -0.00043 0.00018 0.00094
Br10 0.00027 -0.01358 -0.00331
Br11 0.00009 -0.00662 -0.01236
Br12 0.00532 0.09373 0.02784
Br13 -0.00099 0.00006 -0.00032
Br14 0.00041 0.00015 0.00031
Br15 -0.00212 -0.00063 0.00142
Br16 -0.00077 0.00077 0.00003
Br17 0.00074 0.00147 -0.00036
Br18 -0.00070 0.00027 -0.00321
Br19 -0.00115 0.00128 0.00058
Br20 -0.00049 0.00034 0.00068
Br21 -0.00158 -0.00048 0.00002
Br22 -0.00698 -0.01210 0.00556
Br23 0.00254 -0.00067 -0.00023
Br24 0.00095 0.00030 -0.00183
Br25 -0.00033 -0.00104 -0.00103
Br26 0.00085 -0.00029 -0.00020
Br27 -0.00235 0.00085 -0.00091
Br28 0.00048 -0.00022 -0.00066
Br29 0.00022 -0.00006 -0.00125
Br30 -0.00043 0.00020 0.00054
Br31 -0.00155 0.00013 0.00001
Br32 -0.00024 0.00001 -0.00043
Br33 0.00371 -0.00152 0.00468
Br34 0.00019 -0.00032 0.00108
Br35 -0.00101 0.00001 -0.00051
Br36 0.00092 0.00074 0.00038
Br37 -0.00013 0.00007 -0.00065
Br38 -0.00038 0.00029 0.00084
Br39 -0.00002 0.00059 -0.00039
Br40 -0.00220 0.00008 0.00011
Br41 0.00148 -0.00088 -0.00128
Br42 -0.00076 -0.00061 -0.00069
La1 0.00065 -0.00109 0.00008
La2 -0.00062 0.00172 0.00020
La3 0.00057 -0.00089 0.00141
La4 -0.00087 -0.00032 0.00135
Ce1 -0.00081 0.00350 -0.00064
Ce2 -0.00485 -0.01008 -0.00044
Pb1 0.00089 0.00017 0.00094
Pb2 0.00072 -0.00461 -0.00096
Pb3 0.00078 0.00210 0.00343
Pb4 -0.00100 -0.00237 0.00027
Pb5 0.00140 0.00064 -0.00003
Pb6 -0.00079 0.00139 -0.00137

Br12 moved by 0.00320 0.00565 0.01352; energy -247009.339090
Zn1 -0.00153 -0.00051 -0.00080
Zn2 0.00218 -0.00060 -0.00125
Zn3 -0.00097 -0.00214 -0.00044
Zn4 -0.00213 0.03495 0.01671
Zn5 -0.00117 -0.00143 -0.00002
Zn6 0.00074 0.00055 0.00072
Br1 0.00059 0.00041 -0.00035
Br2 -0.00172 -0.00181 0.00004
Br3 0.00177 -0.00065 -0.00070
Br4 0.00049 -0.00013 -0.00110
Br5 0.00159 -0.00061 -0.00009
Br6 0.00077 0.00021 0.00086
Br7 -0.00098 0.00114 -0.00004
Br8 -0.00165 0.00099 0.00095
Br9 0.00042 0.00075 0.00118
Br10 -0.00246 0.01147 0.00354
Br11 -0.00033 0.00835 0.01460
Br12 -0.00474 -0.06144 -0.04033
Br13 -0.00093 0.00036 0.00043
Br14 0.00034 -0.00003 0.00134
Br15 -0.00011 0.00151 -0.00104
Br16 -0.00050 -0.00079 0.00083
Br17 -0.00299 -0.00131 -0.00061
Br18 0.00145 0.00065 0.00123
Br19 0.00249 0.00053 0.00124
Br20 -0.00036 0.00057 0.00051
Br21 -0.00119 0.00141 -0.00021
Br22 0.00245 0.00713 0.00029
Br23 0.00141 0.00271 -0.00122
Br24 0.00034 0.00032 -0.00009
Br25 -0.00023 -0.00055 -0.00094
Br26 0.00075 -0.00057 -0.00022
Br27 -0.00176 0.00053 -0.00078
Br28 0.00068 0.00115 -0.00126
Br29 -0.00070 -0.00010 0.00269
Br30 -0.00059 -0.00018 0.00069
Br31 -0.00108 -0.00033 -0.00067
Br32 -0.00008 0.00020 -0.00028
Br33 0.00229 -0.00173 0.00135
Br34 -0.00033 0.00247 0.00061
Br35 -0.00086 0.00002 -0.00009
Br36 0.00092 0.00080 0.00067
Br37 -0.00017 0.00024 0.00061
Br38 -0.00033 0.00081 0.00050
Br39 -0.00003 0.00091 -0.00032
Br40 -0.00208 -0.00023 0.00009
Br41 0.00188 0.00322 -0.00041
Br42 -0.00009 0.00056 -0.00002
La1 0.00090 -0.00153 -0.00075
La2 -0.00099 0.00084 0.00160
La3 0.00004 -0.00219 -0.00164
La4 -0.00018 0.00089 0.00017
Ce1 0.00051 -0.00592 0.00139
Ce2 0.00289 0.00620 0.00270
Pb1 0.00127 -0.00111 -0.00157
Pb2 0.00413 0.00073 0.00062
Pb3 0.00037 -0.00493 -0.00116
Pb4 -0.00092 0.00003 -0.00056
Pb5 0.00134 -0.00275 0.00034
Pb6 -0.00083 -0.00001 0.00045

Br12 moved by -0.00320 -0.00565 -0.01352; energy -247009.339100
Zn1 -0.00141 -0.00125 -0.00018
Zn2 0.00230 -0.00145 -0.00045
Zn3 0.00055 -0.00155 -0.00169
Zn4 0.00663 -0.03796 -0.01335
Zn5 -0.00310 -0.00104 -0.00340
Zn6 0.00079 0.00050 0.00066
Br1 0.00064 -0.00072 -0.00018
Br2 0.00050 0.00031 0.00034
Br3 0.00169 -0.00039 -0.00059
Br4 0.00051 -0.00044 -0.00018
Br5 0.00172 -0.00048 -0.00005
Br6 0.00074 0.00050 -0.00119
Br7 0.00040 0.00065 -0.00003
Br8 -0.00203 0.00099 0.00077
Br9 -0.00042 0.00015 0.00072
Br10 -0.00016 -0.00918 -0.00140
Br11 0.00048 -0.00912 -0.01622
Br12 0.00816 0.06012 0.04029
Br13 -0.00098 0.00007 -0.00041
Br14 0.00047 0.00011 0.00024
Br15 -0.00268 0.00021 0.00047
Br16 -0.00031 0.00001 0.00021
Br17 -0.00185 0.00096 0.00139
Br18 -0.00107 -0.00042 -0.00293
Br19 -0.00394 0.00039 -0.00038
Br20 -0.00053 0.00037 0.00090
Br21 -0.00139 0.00019 -0.00001
Br22 -0.00319 -0.00527 0.00481
Br23 0.00222 0.00029 -0.00015
Br24 0.00092 0.00017 -0.00192
Br25 -0.00033 -0.00081 -0.00092
Br26 0.00067 -0.00036 -0.00028
Br27 -0.00231 0.00078 -0.00091
Br28 0.00054 0.00003 -0.00040
Br29 0.00092 -0.00067 -0.00315
Br30 -0.00038 0.00020 -0.00011
Br31 -0.00122 -0.00009 -0.00027
Br32 -0.00014 0.00022 -0.00089
Br33 0.00005 0.00378 -0.00346
Br34 0.00015 0.00060 0.00095
Br35 -0.00104 -0.00003 -0.00048
Br36 0.00086 0.00083 0.00021
Br37 -0.00036 0.00011 0.00000
Br38 -0.00034 0.00049 0.00082
Br39 -0.00004 0.00074 -0.00044
Br40 -0.00208 0.00004 -0.00001
Br41 0.00096 0.00180 -0.00095
Br42 -0.00063 -0.00025 -0.00039
La1 0.00060 -0.00116 0.00003
La2 -0.00046 0.00143 0.00116
La3 0.00073 -0.00092 0.00128
La4 -0.00118 0.00016 0.00160
Ce1 -0.00086 0.00037 -0.00111
Ce2 -0.00038 -0.00340 -0.00211
Pb1 0.00083 -0.00005 0.00071
Pb2 -0.00087 -0.00158 -0.00140
Pb3 0.00091 0.00250 0.00349
Pb4 -0.00079 -0.00111 0.00161
Pb5 0.00160 -0.00054 -0.00034
Pb6 -0.00100 0.00016 -0.00034

Br13 moved by 0.01500 -0.00001 0.00000; energy -247009.339429
Zn1 -0.00233 -0.00116 -0.00047
Zn2 0.00276 0.00031 -0.00158
Zn3 0.00037 -0.00182 -0.00038
Zn4 0.00205 -0.00049 0.00180
Zn5 -0.00219 -0.00124 -0.00165
Zn6 0.00020 0.00095 0.00096
Br1 0.00077 -0.00022 -0.00029
Br2 -0.00058 -0.00076 0.00017
Br3 0.00247 -0.00001 -0.00032
Br4 0.00051 -0.00029 -0.00052
Br5 0.00390 -0.00147 -0.00084
Br6 0.00077 0.00034 -0.00014
Br7 -0.00014 0.00096 0.00001
Br8 -0.00127 0.00221 -0.00170
Br9 -0.00003 0.00037 0.00096
Br10 -0.00150 0.00109 0.00156
Br11 0.00013 -0.00025 -0.00055
Br12 0.00189 -0.00162 -0.00028
Br13 -0.01505 -0.00174 -0.00263
Br14 0.00086 0.00268 0.00085
Br15 -0.00144 0.00087 -0.00029
Br16 -0.00040 -0.00040 0.00054
Br17 -0.00233 -0.00026 0.00018
Br18 0.00021 0.00010 -0.00117
Br19 -0.00078 0.00044 0.00042
Br20 -0.00062 0.00064 0.00070
Br21 -0.00132 0.00079 -0.00009
Br22 -0.00034 0.00097 0.00252
Br23 0.00181 0.00147 -0.00070
Br24 0.00088 0.00015 -0.00102
Br25 -0.00022 -0.00078 -0.00077
Br26 0.00079 -0.00041 -0.00023
Br27 -0.00132 -0.00365 0.00200
Br28 0.00066 0.00054 -0.00074
Br29 -0.00003 -0.00011 -0.00030
Br30 0.00068 0.00260 0.00037
Br31 -0.00091 -0.00089 0.00005
Br32 -0.00012 0.00045 -0.00069
Br33 0.00111 0.00097 -0.00113
Br34 0.00006 0.00147 -0.00047
Br35 0.00116 -0.00289 -0.00185
Br36 0.00209 0.00115 -0.00013
Br37 -0.00052 -0.00001 0.00026
Br38 -0.00040 0.00067 0.00070
Br39 0.00494 0.00073 0.00236
Br40 -0.00336 -0.00018 -0.00016
Br41 0.00146 0.00249 -0.00068
Br42 -0.00029 0.00025 -0.00021
La1 0.00215 -0.00131 0.00010
La2 -0.00052 0.00103 0.00116
La3 -0.00101 -0.00229 0.00017
La4 -0.00091 0.00022 0.00053
Ce1 -0.00022 -0.00259 0.00003
Ce2 0.00140 0.00130 0.00041
Pb1 0.00266 0.00180 0.00128
Pb2 0.00159 -0.00044 -0.00041
Pb3 0.00000 -0.00106 0.00110
Pb4 -0.00080 -0.00026 0.00085
Pb5 0.00143 -0.00169 -0.00005
Pb6 -0.00079 0.00025 0.00039

Br13 moved by -0.01500 0.00001 0.00000; energy -247009.339457
Zn1 -0.00061 -0.00060 -0.00052
Zn2 0.00177 -0.00218 -0.00070
Zn3 -0.00079 -0.00187 -0.00174
Zn4 0.00212 -0.00042 0.00193
Zn5 -0.00207 -0.00123 -0.00176
Zn6 0.00132 0.00009 0.00042
Br1 0.00046 -0.00008 -0.00024
Br2 -0.00065 -0.00076 0.00022
Br3 0.00101 -0.00101 -0.00095
Br4 0.00048 -0.00025 -0.00076
Br5 -0.00068 0.00042 0.00073
Br6 0.00075 0.00037 -0.00017
Br7 -0.00045 0.00084 -0.00008
Br8 -0.00242 -0.00023 0.00343
Br9 0.00004 0.00054 0.00094
Br10 -0.00112 0.00096 0.00057
Br11 -0.00001 -0.00033 -0.00071
Br12 0.00187 -0.00170 -0.00029
Br13 0.01318 0.00177 0.00323
Br14 -0.00006 -0.00264 0.00074
Br15 -0.00141 0.00089 -0.00030
Br16 -0.00041 -0.00038 0.00050
Br17 -0.00249 -0.00007 0.00059
Br18 0.00014 0.00012 -0.00054
Br19 -0.00059 0.00049 0.00048
Br20 -0.00027 0.00030 0.00072
Br21 -0.00125 0.00081 -0.00012
Br22 -0.00037 0.00094 0.00256
Br23 0.00177 0.00154 -0.00068
Br24 0.00038 0.00033 -0.00098
Br25 -0.00035 -0.00059 -0.00110
Br26 0.00063 -0.00051 -0.00027
Br27 -0.00278 0.00496 -0.00369
Br28 0.00056 0.00065 -0.00091
Br29 0.00028 -0.00067 -0.00027
Br30 -0.00164 -0.00252 0.00021
Br31 -0.00139 0.00048 -0.00099
Br32 -0.00010 -0.00003 -0.00047
Br33 0.00121 0.00112 -0.00099
Br34 -0.00023 0.00158 0.00203
Br35 -0.00302 0.00282 0.00126
Br36 -0.00026 0.00048 0.00100
Br37 0.00000 0.00037 0.00037
Br38 -0.00027 0.00063 0.00062
Br39 -0.00515 0.00092 -0.00323
Br40 -0.00081 -0.00004 0.00022
Br41 0.00139 0.00251 -0.00067
Br42 -0.00042 0.00008 -0.00017
La1 -0.00066 -0.00140 -0.00082
La2 -0.00093 0.00124 0.00159
La3 0.00177 -0.00082 -0.00055
La4 -0.00046 0.00082 0.00124
Ce1 -0.00016 -0.00297 0.00018
Ce2 0.00115 0.00133 0.00011
Pb1 -0.00051 -0.00275 -0.00202
Pb2 0.00168 -0.00042 -0.00039
Pb3 0.00127 -0.00139 0.00122
Pb4 -0.00091 -0.00084 0.00018
Pb5 0.00149 -0.00160 0.00006
Pb6 -0.00105 -0.00012 -0.00028

Br13 moved by 0.00007 0.01500 -0.00001; energy -247009.339112
Zn1 -0.00147 0.00015 -0.00008
Zn2 0.00392 0.00615 -0.02768
Zn3 -0.00010 -0.00165 -0.00117
Zn4 0.00206 -0.00062 0.00180
Zn5 -0.00234 -0.00130 -0.00146
Zn6 0.00049 0.00029 0.00106
Br1 0.00053 0.00026 -0.00034
Br2 -0.00064 -0.00078 0.00074
Br3 0.00206 -0.00031 -0.00050
Br4 0.00076 -0.00026 0.00015
Br5 0.00033 -0.00037 0.00033
Br6 0.00070 -0.00016 -0.00037
Br7 -0.00025 0.00100 -0.00015
Br8 -0.00160 0.00075 0.00004
Br9 -0.00023 0.00104 0.00096
Br10 -0.00276 0.00140 0.00396
Br11 -0.00003 -0.00028 -0.00064
Br12 0.00187 -0.00150 -0.00020
Br13 -0.00282 -0.05836 0.00306
Br14 0.00207 0.00489 0.00054
Br15 -0.00147 0.00078 0.00002
Br16 -0.00044 -0.00018 0.00066
Br17 -0.00246 -0.00013 0.00046
Br18 0.00041 0.00047 -0.00087
Br19 -0.00060 0.00055 0.00075
Br20 -0.00041 0.00050 0.00061
Br21 -0.00120 0.00073 0.00001
Br22 -0.00033 0.00097 0.00251
Br23 0.00161 0.00148 -0.00030
Br24 0.00080 0.00041 -0.00114
Br25 -0.00024 -0.00067 -0.00099
Br26 0.00081 -0.00010 -0.00028
Br27 -0.00453 0.00421 -0.00467
Br28 0.00065 0.00077 -0.00075
Br29 -0.00026 0.00146 -0.00060
Br30 0.00266 0.00569 -0.00022
Br31 -0.00196 0.00226 -0.00186
Br32 -0.00008 0.00085 -0.00107
Br33 0.00109 0.00112 -0.00108
Br34 -0.00001 0.00079 -0.00050
Br35 -0.00472 0.00254 0.00050
Br36 0.00109 0.00074 0.00009
Br37 0.00177 0.00116 0.00052
Br38 -0.00054 0.00159 0.00071
Br39 0.00037 -0.00003 -0.00009
Br40 -0.00232 0.00620 0.00711
Br41 0.00143 0.00254 -0.00069
Br42 -0.00041 -0.00001 -0.00002
La1 0.00073 -0.00246 0.00120
La2 -0.00202 -0.00071 0.00093
La3 0.00095 -0.00003 -0.00012
La4 -0.00125 -0.00146 0.00085
Ce1 -0.00020 -0.00203 -0.00031
Ce2 0.00214 0.00098 -0.00073
Pb1 0.00319 0.02600 0.01827
Pb2 0.00132 -0.00070 -0.00144
Pb3 0.00095 -0.00158 0.00131
Pb4 -0.00059 -0.00234 0.00191
Pb5 0.00145 -0.00164 -0.00030
Pb6 0.00010 -0.00107 -0.00044

Br13 moved by -0.00007 -0.01500 0.00001; energy -247009.339103
Zn1 -0.00147 -0.00190 -0.00091
Zn2 0.00058 -0.00779 0.02595
Zn3 -0.00031 -0.00203 -0.00093
Zn4 0.00210 -0.00029 0.00194
Zn5 -0.00192 -0.00118 -0.00195
Zn6 0.00105 0.00076 0.00033
Br1 0.00071 -0.00057 -0.00020
Br2 -0.00058 -0.00074 -0.00036
Br3 0.00139 -0.00073 -0.00079
Br4 0.00023 -0.00029 -0.00144
Br5 0.00296 -0.00073 -0.00047
Br6 0.00081 0.00087 0.00006
Br7 -0.00033 0.00080 0.00009
Br8 -0.00209 0.00124 0.00166
Br9 0.00024 -0.00012 0.00094
Br10 0.00015 0.00064 -0.00185
Br11 0.00015 -0.00030 -0.00062
Br12 0.00188 -0.00181 -0.00038
Br13 0.00088 0.05932 -0.00183
Br14 -0.00134 -0.00498 0.00106
Br15 -0.00138 0.00098 -0.00061
Br16 -0.00037 -0.00060 0.00038
Br17 -0.00235 -0.00020 0.00031
Br18 -0.00006 -0.00025 -0.00085
Br19 -0.00077 0.00036 0.00014
Br20 -0.00048 0.00044 0.00080
Br21 -0.00138 0.00087 -0.00022
Br22 -0.00038 0.00094 0.00257
Br23 0.00197 0.00152 -0.00108
Br24 0.00045 0.00007 -0.00085
Br25 -0.00032 -0.00069 -0.00088
Br26 0.00061 -0.00083 -0.00022
Br27 0.00049 -0.00288 0.00300
Br28 0.00057 0.00042 -0.00090
Br29 0.00051 -0.00224 0.00002
Br30 -0.00350 -0.00547 0.00081
Br31 -0.00037 -0.00261 0.00087
Br32 -0.00013 -0.00044 -0.00008
Br33 0.00123 0.00098 -0.00105
Br34 -0.00016 0.00227 0.00206
Br35 0.00289 -0.00261 -0.00109
Br36 0.00069 0.00089 0.00080
Br37 -0.00231 -0.00081 0.00011
Br38 -0.00013 -0.00029 0.00061
Br39 -0.00043 0.00169 -0.00066
Br40 -0.00185 -0.00642 -0.00697
Br41 0.00142 0.00247 -0.00066
Br42 -0.00029 0.00033 -0.00037
La1 0.00075 -0.00027 -0.00193
La2 0.00058 0.00299 0.00183
La3 -0.00017 -0.00309 -0.00026
La4 -0.00011 0.00250 0.00092
Ce1 -0.00018 -0.00354 0.00054
Ce2 0.00041 0.00165 0.00126
Pb1 -0.00119 -0.02809 -0.02030
Pb2 0.00195 -0.00014 0.00065
Pb3 0.00033 -0.00089 0.00101
Pb4 -0.00112 0.00124 -0.00087
Pb5 0.00147 -0.00165 0.00031
Pb6 -0.00194 0.00121 0.00055

Br13 moved by 0.00320 0.00565 0.01352; energy -247009.338715
Zn1 -0.00161 0.00024 0.00140
Zn2 0.00011 -0.01612 0.05886
Zn3 -0.00068 -0.00187 -0.00319
Zn4 0.00222 -0.00030 0.00074
Zn5 -0.00245 -0.00005 -0.00214
Zn6 0.00002 0.00170 0.00070
Br1 0.00041 0.00033 -0.00053
Br2 -0.00070 -0.00064 0.00129
Br3 0.00300 0.00006 -0.00063
Br4 0.00104 -0.00015 0.00102
Br5 0.00040 -0.00057 -0.00016
Br6 0.00068 -0.00008 -0.00120
Br7 -0.00040 0.00070 -0.00001
Br8 -0.00180 -0.00043 0.00441
Br9 0.00022 0.00030 0.00023
Br10 -0.00366 0.00181 0.00606
Br11 0.00019 -0.00033 0.00004
Br12 0.00182 -0.00129 0.00005
Br13 -0.00715 -0.01878 -0.11390
Br14 0.00105 0.00262 -0.00215
Br15 -0.00155 0.00079 0.00041
Br16 -0.00045 -0.00029 0.00120
Br17 -0.00286 0.00028 0.00114
Br18 0.00058 0.00061 -0.00060
Br19 -0.00020 0.00108 0.00167
Br20 -0.00054 -0.00013 0.00157
Br21 -0.00079 0.00067 0.00030
Br22 -0.00028 0.00071 0.00307
Br23 0.00135 0.00159 0.00019
Br24 0.00077 0.00047 -0.00171
Br25 -0.00018 -0.00071 -0.00027
Br26 0.00079 -0.00023 -0.00031
Br27 0.00096 -0.00840 0.00480
Br28 0.00097 0.00036 0.00011
Br29 -0.00042 0.00361 -0.00107
Br30 0.00149 0.00360 -0.00162
Br31 -0.00052 -0.00104 -0.00026
Br32 -0.00033 0.00068 -0.00190
Br33 0.00081 0.00090 -0.00121
Br34 -0.00076 0.00069 0.00672
Br35 -0.00528 0.00176 -0.00108
Br36 0.00127 0.00051 -0.00051
Br37 0.00314 0.00192 0.00068
Br38 -0.00068 0.00204 0.00104
Br39 0.00516 0.00011 0.00192
Br40 -0.00253 0.01295 0.01381
Br41 0.00130 0.00213 -0.00031
Br42 -0.00050 -0.00008 0.00070
La1 0.00320 0.00073 0.00216
La2 -0.00359 -0.00180 0.00164
La3 0.00039 -0.00110 0.00071
La4 -0.00213 -0.00116 0.00244
Ce1 -0.00070 -0.00195 -0.00325
Ce2 0.00298 0.00014 -0.00218
Pb1 0.00300 0.01874 0.01952
Pb2 0.00103 -0.00128 -0.00322
Pb3 -0.00068 -0.00078 0.00192
Pb4 -0.00002 -0.00250 0.00295
Pb5 0.00164 -0.00128 -0.00189
Pb6 0.00147 -0.00146 -0.00018

Br13 moved by -0.00320 -0.00565 -0.01352; energy -247009.338726
Zn1 -0.00134 -0.00201 -0.00239
Zn2 0.00415 0.01267 -0.05638
Zn3 0.00027 -0.00181 0.00110
Zn4 0.00194 -0.00061 0.00301
Zn5 -0.00180 -0.00243 -0.00129
Zn6 0.00151 -0.00065 0.00067
Br1 0.00082 -0.00064 0.00000
Br2 -0.00053 -0.00088 -0.00091
Br3 0.00049 -0.00108 -0.00065
Br4 -0.00006 -0.00040 -0.00231
Br5 0.00291 -0.00054 0.00001
Br6 0.00083 0.00079 0.00089
Br7 -0.00018 0.00109 -0.00005
Br8 -0.00188 0.00242 -0.00269
Br9 -0.00021 0.00061 0.00166
Br10 0.00107 0.00022 -0.00400
Br11 -0.00007 -0.00025 -0.00130
Br12 0.00194 -0.00202 -0.00063
Br13 0.00555 0.02200 0.11099
Br14 -0.00024 -0.00253 0.00378
Br15 -0.00130 0.00097 -0.00100
Br16 -0.00037 -0.00051 -0.00016
Br17 -0.00194 -0.00061 -0.00038
Br18 -0.00023 -0.00040 -0.00111
Br19 -0.00117 -0.00017 -0.00078
Br20 -0.00035 0.00108 -0.00017
Br21 -0.00179 0.00093 -0.00052
Br22 -0.00043 0.00120 0.00201
Br23 0.00224 0.00141 -0.00158
Br24 0.00049 0.00001 -0.00028
Br25 -0.00038 -0.00065 -0.00160
Br26 0.00062 -0.00071 -0.00019
Br27 -0.00503 0.00969 -0.00650
Br28 0.00025 0.00084 -0.00177
Br29 0.00068 -0.00446 0.00051
Br30 -0.00245 -0.00355 0.00217
Br31 -0.00178 0.00060 -0.00067
Br32 0.00011 -0.00026 0.00073
Br33 0.00152 0.00120 -0.00091
Br34 0.00064 0.00240 -0.00534
Br35 0.00343 -0.00177 0.00055
Br36 0.00049 0.00112 0.00141
Br37 -0.00371 -0.00158 -0.00005
Br38 0.00001 -0.00073 0.00028
Br39 -0.00538 0.00156 -0.00273
Br40 -0.00169 -0.01287 -0.01339
Br41 0.00155 0.00289 -0.00104
Br42 -0.00020 0.00042 -0.00108
La1 -0.00171 -0.00346 -0.00287
La2 0.00213 0.00407 0.00116
La3 0.00039 -0.00203 -0.00110
La4 0.00078 0.00224 -0.00070
Ce1 0.00033 -0.00363 0.00348
Ce2 -0.00045 0.00250 0.00272
Pb1 -0.00094 -0.02149 -0.02175
Pb2 0.00225 0.00045 0.00244
Pb3 0.00196 -0.00169 0.00040
Pb4 -0.00171 0.00144 -0.00195
Pb5 0.00129 -0.00202 0.00191
Pb6 -0.00328 0.00161 0.00032

Br14 moved by 0.01500 -0.00001 0.00000; energy -247009.339310
Zn1 -0.00162 0.00011 -0.00057
Zn2 0.00287 -0.00160 -0.00133
Zn3 -0.00009 -0.00225 -0.00099
Zn4 0.00204 -0.00057 0.00200
Zn5 -0.00161 -0.00231 -0.00203
Zn6 0.00048 0.00046 0.00046
Br1 0.00085 -0.00014 -0.00035
Br2 -0.00057 -0.00068 0.00008
Br3 0.00205 -0.00081 -0.00087
Br4 0.00039 -0.00043 -0.00063
Br5 0.00158 -0.00068 -0.00019
Br6 0.00447 -0.00203 -0.00131
Br7 -0.00075 0.00115 -0.00069
Br8 -0.00237 0.00105 0.00065
Br9 0.00128 -0.00063 0.00138
Br10 -0.00065 0.00064 -0.00021
Br11 0.00012 -0.00035 -0.00078
Br12 0.00183 -0.00167 -0.00034
Br13 -0.00050 0.00193 -0.00010
Br14 -0.03211 -0.00346 -0.00141
Br15 -0.00133 0.00083 -0.00018
Br16 -0.00051 -0.00044 0.00141
Br17 -0.00242 -0.00012 0.00040
Br18 0.00041 0.00010 -0.00063
Br19 -0.00059 0.00070 0.00071
Br20 -0.00036 0.00083 0.00169
Br21 -0.00154 0.00073 -0.00007
Br22 -0.00044 0.00115 0.00239
Br23 0.00195 0.00148 -0.00083
Br24 0.00983 0.00403 0.00031
Br25 -0.00023 -0.00064 -0.00055
Br26 0.00107 -0.00006 -0.00020
Br27 -0.00059 0.00151 0.00073
Br28 0.00076 0.00072 -0.00106
Br29 0.00109 -0.00305 -0.00294
Br30 -0.00043 0.00016 -0.00003
Br31 -0.00171 0.00046 -0.00018
Br32 -0.00148 0.00142 -0.00172
Br33 0.00146 0.00150 -0.00072
Br34 0.00045 0.00429 -0.00094
Br35 0.00116 0.00008 -0.00073
Br36 0.00098 0.00080 0.00059
Br37 0.00035 0.00017 0.00614
Br38 -0.00021 -0.00022 0.00097
Br39 0.00015 0.00028 -0.00019
Br40 -0.00216 0.00005 0.00008
Br41 0.00153 0.00263 -0.00082
Br42 -0.00020 0.00004 0.00011
La1 0.00797 -0.00577 0.01391
La2 -0.00101 0.00177 0.00147
La3 -0.00289 -0.00038 -0.00165
La4 0.00094 -0.00319 -0.00204
Ce1 0.00001 -0.00279 0.00111
Ce2 0.00072 0.00155 0.00028
Pb1 0.00967 0.00620 -0.01089
Pb2 0.00228 -0.00047 -0.00146
Pb3 -0.00071 -0.00144 0.00223
Pb4 -0.00233 -0.00103 0.00025
Pb5 0.00162 -0.00156 -0.00030
Pb6 -0.00096 -0.00009 0.00057

Br14 moved by -0.01500 0.00001 0.00000; energy -247009.339296
Zn1 -0.00133 -0.00189 -0.00041
Zn2 0.00162 -0.00044 -0.00037
Zn3 -0.00033 -0.00143 -0.00113
Zn4 0.00212 -0.00035 0.00173
Zn5 -0.00265 -0.00016 -0.00139
Zn6 0.00104 0.00059 0.00093
Br1 0.00038 -0.00017 -0.00018
Br2 -0.00065 -0.00083 0.00031
Br3 0.00140 -0.00022 -0.00041
Br4 0.00060 -0.00011 -0.00066
Br5 0.00173 -0.00042 0.00005
Br6 -0.00309 0.00283 0.00104
Br7 0.00018 0.00064 0.00065
Br8 -0.00131 0.00092 0.00105
Br9 -0.00125 0.00152 0.00054
Br10 -0.00196 0.00141 0.00232
Br11 0.00000 -0.00022 -0.00047
Br12 0.00192 -0.00165 -0.00023
Br13 -0.00142 -0.00147 0.00012
Br14 0.03330 0.00333 0.00333
Br15 -0.00153 0.00092 -0.00041
Br16 -0.00030 -0.00035 -0.00037
Br17 -0.00240 -0.00021 0.00037
Br18 -0.00006 0.00011 -0.00109
Br19 -0.00078 0.00022 0.00019
Br20 -0.00053 0.00010 -0.00030
Br21 -0.00103 0.00087 -0.00014
Br22 -0.00027 0.00075 0.00269
Br23 0.00163 0.00153 -0.00055
Br24 -0.00888 -0.00371 -0.00236
Br25 -0.00033 -0.00072 -0.00132
Br26 0.00035 -0.00087 -0.00030
Br27 -0.00345 -0.00019 -0.00237
Br28 0.00046 0.00047 -0.00059
Br29 -0.00084 0.00225 0.00233
Br30 -0.00054 -0.00014 0.00061
Br31 -0.00059 -0.00088 -0.00076
Br32 0.00128 -0.00094 0.00054
Br33 0.00086 0.00059 -0.00142
Br34 -0.00062 -0.00123 0.00252
Br35 -0.00301 -0.00007 0.00013
Br36 0.00079 0.00083 0.00030
Br37 -0.00086 0.00017 -0.00555
Br38 -0.00047 0.00154 0.00034
Br39 -0.00024 0.00139 -0.00057
Br40 -0.00201 -0.00024 0.00000
Br41 0.00131 0.00238 -0.00053
Br42 -0.00051 0.00029 -0.00050
La1 -0.00665 0.00306 -0.01454
La2 -0.00044 0.00049 0.00129
La3 0.00370 -0.00275 0.00130
La4 -0.00235 0.00423 0.00378
Ce1 -0.00039 -0.00278 -0.00091
Ce2 0.00183 0.00108 0.00024
Pb1 -0.00748 -0.00711 0.00966
Pb2 0.00099 -0.00038 0.00067
Pb3 0.00198 -0.00100 0.00009
Pb4 0.00064 -0.00005 0.00079
Pb5 0.00131 -0.00172 0.00032
Pb6 -0.00089 0.00021 -0.00045

Br14 moved by 0.00007 0.01500 -0.00001; energy -247009.339278
Zn1 -0.00183 -0.00141 -0.00077
Zn2 0.00167 -0.00166 -0.00328
Zn3 -0.00083 -0.00105 -0.00193
Zn4 0.00203 -0.00054 0.00206
Zn5 -0.00142 -0.00299 -0.00204
Zn6 0.00108 -0.00071 0.00069
Br1 0.00075 -0.00006 -0.00032
Br2 -0.00040 -0.00016 -0.00054
Br3 0.00164 -0.00021 -0.00050
Br4 0.00029 -0.00027 -0.00106
Br5 0.00203 -0.00024 0.00014
Br6 -0.00129 0.00116 0.00081
Br7 0.00123 0.00104 -0.00067
Br8 -0.00131 0.00147 0.00454
Br9 -0.00136 0.00130 0.00096
Br10 -0.00025 0.00044 -0.00115
Br11 0.00014 -0.00046 -0.00085
Br12 0.00186 -0.00179 -0.00032
Br13 0.00176 0.00524 0.00017
Br14 -0.00324 -0.03612 0.02272
Br15 -0.00138 0.00093 -0.00042
Br16 -0.00043 -0.00078 0.00195
Br17 -0.00242 -0.00023 0.00057
Br18 0.00014 -0.00014 -0.00077
Br19 -0.00068 0.00034 0.00049
Br20 -0.00038 -0.00043 -0.00147
Br21 -0.00163 0.00086 -0.00029
Br22 -0.00050 0.00123 0.00223
Br23 0.00209 0.00151 -0.00115
Br24 0.00486 0.00055 -0.00029
Br25 -0.00035 -0.00051 -0.00125
Br26 0.00129 0.00032 -0.00023
Br27 -0.00160 -0.00047 0.00039
Br28 0.00049 0.00069 -0.00129
Br29 -0.00290 0.00089 0.00311
Br30 -0.00045 0.00042 0.00036
Br31 -0.00191 0.00085 -0.00004
Br32 0.00095 0.01290 -0.00551
Br33 0.00143 0.00181 -0.00063
Br34 0.00038 0.00522 -0.00157
Br35 0.00121 -0.00078 0.00038
Br36 0.00089 0.00104 0.00057
Br37 -0.00032 -0.00155 -0.00026
Br38 -0.00043 0.00147 0.00019
Br39 -0.00079 0.00187 -0.00065
Br40 -0.00217 0.00073 0.00034
Br41 0.00158 0.00269 -0.00092
Br42 -0.00023 0.00024 -0.00056
La1 -0.00306 0.00767 -0.01211
La2 -0.00036 -0.00003 0.00179
La3 0.00057 -0.00082 0.00027
La4 -0.00178 0.00119 -0.00297
Ce1 -0.00003 -0.00307 0.00214
Ce2 0.00069 0.00181 0.00099
Pb1 0.00399 0.00328 -0.00545
Pb2 0.00193 0.00028 -0.00031
Pb3 -0.00006 -0.00007 0.00116
Pb4 -0.00059 -0.00104 -0.00006
Pb5 0.00138 -0.00204 0.00093
Pb6 -0.00202 -0.00180 0.00166

Br14 moved by -0.00007 -0.01500 0.00001; energy -247009.339275
Zn1 -0.00111 -0.00034 -0.00021
Zn2 0.00281 -0.00036 0.00155
Zn3 0.00041 -0.00263 -0.00018
Zn4 0.00214 -0.00036 0.00168
Zn5 -0.00284 0.00053 -0.00137
Zn6 0.00045 0.00176 0.00069
Br1 0.00048 -0.00025 -0.00021
Br2 -0.00085 -0.00135 0.00091
Br3 0.00182 -0.00083 -0.00079
Br4 0.00070 -0.00028 -0.00024
Br5 0.00127 -0.00086 -0.00029
Br6 0.00278 -0.00045 -0.00111
Br7 -0.00180 0.00076 0.00060
Br8 -0.00238 0.00052 -0.00277
Br9 0.00137 -0.00039 0.00094
Br10 -0.00232 0.00158 0.00323
Br11 -0.00002 -0.00012 -0.00041
Br12 0.00189 -0.00155 -0.00026
Br13 -0.00357 -0.00463 -0.00017
Br14 0.00387 0.03656 -0.02110
Br15 -0.00146 0.00081 -0.00018
Br16 -0.00038 0.00000 -0.00092
Br17 -0.00239 -0.00012 0.00018
Br18 0.00021 0.00036 -0.00097
Br19 -0.00069 0.00058 0.00041
Br20 -0.00050 0.00136 0.00288
Br21 -0.00092 0.00073 0.00008
Br22 -0.00021 0.00066 0.00284
Br23 0.00153 0.00150 -0.00023
Br24 -0.00364 -0.00005 -0.00171
Br25 -0.00022 -0.00086 -0.00062
Br26 0.00012 -0.00125 -0.00027
Br27 -0.00248 0.00176 -0.00207
Br28 0.00073 0.00050 -0.00037
Br29 0.00318 -0.00167 -0.00371
Br30 -0.00052 -0.00038 0.00022
Br31 -0.00038 -0.00128 -0.00090
Br32 -0.00119 -0.01289 0.00452
Br33 0.00089 0.00029 -0.00149
Br34 -0.00056 -0.00216 0.00312
Br35 -0.00310 0.00077 -0.00093
Br36 0.00088 0.00058 0.00032
Br37 -0.00020 0.00190 0.00094
Br38 -0.00025 -0.00013 0.00111
Br39 0.00070 -0.00019 -0.00012
Br40 -0.00199 -0.00092 -0.00026
Br41 0.00127 0.00232 -0.00045
Br42 -0.00049 0.00006 0.00015
La1 0.00462 -0.01035 0.01159
La2 -0.00109 0.00229 0.00097
La3 0.00021 -0.00229 -0.00064
La4 0.00031 -0.00042 0.00456
Ce1 -0.00039 -0.00246 -0.00183
Ce2 0.00181 0.00092 -0.00035
Pb1 -0.00176 -0.00439 0.00436
Pb2 0.00134 -0.00114 -0.00050
Pb3 0.00132 -0.00239 0.00117
Pb4 -0.00112 -0.00006 0.00109
Pb5 0.00153 -0.00124 -0.00093
Pb6 0.00020 0.00194 -0.00155

Br14 moved by 0.00320 0.00565 0.01352; energy -247009.339167
Zn1 -0.00142 -0.00085 0.00032
Zn2 0.00182 -0.00389 0.00052
Zn3 -0.00125 -0.00265 -0.00364
Zn4 0.00237 -0.00052 0.00073
Zn5 -0.00260 -0.00024 -0.00222
Zn6 0.00023 0.00059 0.00022
Br1 0.00064 -0.00031 -0.00040
Br2 -0.00074 -0.00058 0.00083
Br3 0.00195 -0.00050 -0.00091
Br4 0.00068 -0.00056 0.00042
Br5 0.00145 -0.00080 -0.00048
Br6 0.00022 0.00059 -0.00118
Br7 -0.00373 0.00013 0.00103
Br8 -0.00096 0.00457 0.00738
Br9 0.00250 -0.00115 -0.00037
Br10 -0.00218 0.00136 0.00310
Br11 0.00009 -0.00021 0.00008
Br12 0.00162 -0.00129 0.00011
Br13 0.00018 0.00218 -0.00284
Br14 -0.01023 0.00570 -0.05746
Br15 -0.00120 0.00066 0.00025
Br16 -0.00045 -0.00057 0.00233
Br17 -0.00304 0.00050 0.00141
Br18 0.00038 0.00024 -0.00056
Br19 0.00023 0.00154 0.00177
Br20 -0.00053 0.00128 0.00435
Br21 -0.00084 0.00057 0.00032
Br22 -0.00028 0.00077 0.00331
Br23 0.00159 0.00142 -0.00016
Br24 0.00572 0.00186 -0.00183
Br25 -0.00022 -0.00054 -0.00007
Br26 0.00138 0.00036 -0.00030
Br27 0.00102 0.00296 0.00066
Br28 0.00086 0.00034 -0.00009
Br29 -0.00465 0.00351 0.00366
Br30 -0.00026 0.00022 -0.00092
Br31 -0.00153 0.00057 -0.00041
Br32 -0.00120 -0.00008 -0.00483
Br33 0.00070 0.00089 -0.00115
Br34 -0.00070 -0.00213 0.00348
Br35 -0.00230 0.00067 -0.00138
Br36 0.00104 0.00083 -0.00006
Br37 0.00354 -0.00013 0.01224
Br38 0.00012 -0.00330 0.00238
Br39 0.00056 0.00002 -0.00023
Br40 -0.00194 0.00010 -0.00024
Br41 0.00118 0.00225 -0.00023
Br42 -0.00049 -0.00027 0.00070
La1 0.01037 -0.00744 0.02379
La2 -0.00182 0.00230 0.00171
La3 -0.00170 -0.00024 0.00035
La4 -0.00225 -0.00410 0.00180
Ce1 -0.00032 -0.00234 -0.00267
Ce2 0.00196 0.00068 -0.00142
Pb1 0.00021 -0.00088 0.00742
Pb2 0.00198 -0.00114 -0.00376
Pb3 0.00107 -0.00141 0.00243
Pb4 -0.00026 -0.00160 0.00281
Pb5 0.00179 -0.00071 -0.00240
Pb6 -0.00037 0.00072 0.00026

Br14 moved by -0.00320 -0.00565 -0.01352; energy -247009.339144
Zn1 -0.00153 -0.00090 -0.00130
Zn2 0.00267 0.00183 -0.00216
Zn3 0.00082 -0.00104 0.00151
Zn4 0.00179 -0.00039 0.00300
Zn5 -0.00167 -0.00221 -0.00120
Zn6 0.00129 0.00048 0.00115
Br1 0.00059 0.00000 -0.00014
Br2 -0.00050 -0.00092 -0.00046
Br3 0.00152 -0.00054 -0.00039
Br4 0.00032 0.00001 -0.00171
Br5 0.00184 -0.00030 0.00033
Br6 0.00132 0.00010 0.00085
Br7 0.00310 0.00166 -0.00109
Br8 -0.00272 -0.00248 -0.00545
Br9 -0.00247 0.00205 0.00224
Br10 -0.00041 0.00068 -0.00097
Br11 0.00003 -0.00037 -0.00133
Br12 0.00214 -0.00204 -0.00068
Br13 -0.00212 -0.00178 0.00284
Br14 0.01057 -0.00493 0.05847
Br15 -0.00165 0.00109 -0.00085
Br16 -0.00036 -0.00021 -0.00129
Br17 -0.00178 -0.00083 -0.00064
Br18 -0.00003 -0.00002 -0.00116
Br19 -0.00160 -0.00062 -0.00087
Br20 -0.00035 -0.00034 -0.00291
Br21 -0.00170 0.00103 -0.00053
Br22 -0.00043 0.00113 0.00177
Br23 0.00202 0.00158 -0.00122
Br24 -0.00449 -0.00138 -0.00015
Br25 -0.00035 -0.00082 -0.00178
Br26 0.00003 -0.00130 -0.00020
Br27 -0.00502 -0.00161 -0.00232
Br28 0.00036 0.00085 -0.00156
Br29 0.00501 -0.00436 -0.00431
Br30 -0.00072 -0.00020 0.00149
Br31 -0.00076 -0.00102 -0.00053
Br32 0.00098 0.00059 0.00361
Br33 0.00162 0.00120 -0.00098
Br34 0.00053 0.00516 -0.00190
Br35 0.00038 -0.00069 0.00083
Br36 0.00073 0.00079 0.00094
Br37 -0.00421 0.00050 -0.01201
Br38 -0.00079 0.00454 -0.00103
Br39 -0.00062 0.00162 -0.00053
Br40 -0.00223 -0.00029 0.00032
Br41 0.00167 0.00275 -0.00113
Br42 -0.00022 0.00057 -0.00109
La1 -0.00844 0.00412 -0.02327
La2 0.00035 -0.00003 0.00107
La3 0.00247 -0.00287 -0.00075
La4 0.00078 0.00483 -0.00029
Ce1 -0.00009 -0.00320 0.00292
Ce2 0.00058 0.00202 0.00200
Pb1 0.00208 -0.00009 -0.00855
Pb2 0.00127 0.00028 0.00297
Pb3 0.00020 -0.00106 -0.00008
Pb4 -0.00146 0.00051 -0.00178
Pb5 0.00114 -0.00257 0.00237
Pb6 -0.00146 -0.00058 -0.00011

Br15 moved by 0.01500 -0.00001 0.00000; energy -247009.338926
Zn1 -0.00175 -0.00102 -0.00055
Zn2 0.00245 -0.00090 -0.00051
Zn3 0.00284 -0.00084 -0.00159
Zn4 0.00186 0.00039 0.00227
Zn5 -0.00257 -0.00105 -0.00179
Zn6 0.00108 0.00080 0.00072
Br1 0.00115 -0.00022 -0.00024
Br2 0.00244 -0.00004 0.00564
Br3 0.00210 -0.00068 -0.00068
Br4 0.00237 0.00117 -0.00192
Br5 0.00180 -0.00037 0.00042
Br6 0.00077 0.00044 -0.00027
Br7 -0.00043 0.00070 0.00014
Br8 -0.00223 0.00088 0.00076
Br9 0.00014 0.00044 0.00086
Br10 0.00486 0.00056 -0.00059
Br11 0.00021 -0.00038 -0.00084
Br12 0.01077 -0.00102 -0.00128
Br13 -0.00097 0.00017 -0.00011
Br14 0.00051 0.00007 0.00099
Br15 -0.08157 -0.00057 0.00332
Br16 -0.00283 -0.00291 0.00404
Br17 -0.00298 0.00343 0.00105
Br18 -0.00024 0.00100 -0.00478
Br19 -0.00017 -0.00382 -0.00160
Br20 -0.00078 0.00000 0.00099
Br21 0.00294 0.00583 0.00152
Br22 0.00013 0.00118 0.00238
Br23 0.00947 -0.00457 0.00017
Br24 0.00027 0.00044 -0.00112
Br25 -0.00043 -0.00107 -0.00135
Br26 0.00044 -0.00074 -0.00011
Br27 -0.00211 0.00048 -0.00103
Br28 0.00085 0.00073 -0.00092
Br29 0.00066 -0.00041 -0.00011
Br30 -0.00032 0.00023 -0.00005
Br31 -0.00096 -0.00048 -0.00036
Br32 -0.00028 -0.00018 0.00012
Br33 0.00133 0.00105 -0.00093
Br34 0.00019 0.00142 0.00078
Br35 -0.00055 -0.00007 -0.00040
Br36 0.00075 0.00068 0.00026
Br37 -0.00085 0.00057 0.00184
Br38 -0.00069 0.00155 -0.00022
Br39 -0.00036 0.00090 -0.00035
Br40 -0.00220 -0.00018 -0.00075
Br41 0.00188 0.00205 -0.00075
Br42 0.00057 -0.00294 -0.00457
La1 0.00112 -0.00133 -0.00041
La2 -0.00112 0.00091 0.00279
La3 0.00213 -0.00189 0.00121
La4 -0.00062 0.00050 -0.00184
Ce1 -0.00434 -0.00263 0.00163
Ce2 0.03463 0.00721 -0.00646
Pb1 0.00041 -0.00084 -0.00049
Pb2 0.01398 -0.00299 0.00564
Pb3 0.00032 -0.00110 0.00122
Pb4 -0.00169 -0.00119 0.00106
Pb5 0.00541 -0.00115 0.00014
Pb6 0.00021 0.00182 -0.00304

Br15 moved by -0.01500 0.00001 0.00000; energy -247009.338958
Zn1 -0.00119 -0.00074 -0.00042
Zn2 0.00203 -0.00117 -0.00119
Zn3 -0.00327 -0.00285 -0.00052
Zn4 0.00230 -0.00123 0.00149
Zn5 -0.00170 -0.00140 -0.00164
Zn6 0.00045 0.00025 0.00068
Br1 0.00009 -0.00009 -0.00029
Br2 -0.00371 -0.00148 -0.00536
Br3 0.00136 -0.00035 -0.00062
Br4 -0.00132 -0.00170 0.00059
Br5 0.00151 -0.00072 -0.00056
Br6 0.00075 0.00027 -0.00005
Br7 -0.00014 0.00110 -0.00021
Br8 -0.00145 0.00109 0.00095
Br9 -0.00013 0.00046 0.00104
Br10 -0.00747 0.00149 0.00271
Br11 -0.00009 -0.00022 -0.00043
Br12 -0.00703 -0.00245 0.00068
Br13 -0.00094 0.00026 0.00014
Br14 0.00030 0.00000 0.00059
Br15 0.08042 0.00346 -0.00518
Br16 0.00197 0.00208 -0.00294
Br17 -0.00178 -0.00381 -0.00031
Br18 0.00061 -0.00077 0.00309
Br19 -0.00120 0.00467 0.00246
Br20 -0.00011 0.00090 0.00044
Br21 -0.00550 -0.00414 -0.00169
Br22 -0.00085 0.00070 0.00268
Br23 -0.00599 0.00770 -0.00158
Br24 0.00099 0.00005 -0.00088
Br25 -0.00014 -0.00033 -0.00058
Br26 0.00097 -0.00019 -0.00039
Br27 -0.00196 0.00083 -0.00066
Br28 0.00036 0.00046 -0.00076
Br29 -0.00040 -0.00037 -0.00045
Br30 -0.00065 -0.00020 0.00063
Br31 -0.00134 0.00005 -0.00058
Br32 0.00006 0.00060 -0.00128
Br33 0.00099 0.00104 -0.00119
Br34 -0.00038 0.00163 0.00078
Br35 -0.00134 0.00006 -0.00017
Br36 0.00102 0.00094 0.00062
Br37 0.00030 -0.00021 -0.00121
Br38 0.00000 -0.00029 0.00158
Br39 0.00028 0.00075 -0.00041
Br40 -0.00199 0.00000 0.00085
Br41 0.00098 0.00293 -0.00061
Br42 -0.00126 0.00326 0.00416
La1 0.00037 -0.00135 -0.00033
La2 -0.00030 0.00136 -0.00001
La3 -0.00135 -0.00124 -0.00156
La4 -0.00074 0.00055 0.00357
Ce1 0.00399 -0.00293 -0.00135
Ce2 -0.03491 -0.00514 0.00783
Pb1 0.00170 -0.00032 -0.00039
Pb2 -0.00948 0.00159 -0.00593
Pb3 0.00095 -0.00135 0.00112
Pb4 -0.00003 0.00011 -0.00004
Pb5 -0.00248 -0.00192 -0.00008
Pb6 -0.00209 -0.00170 0.00313

Br15 moved by 0.00007 0.01500 -0.00001; energy -247009.339327
Zn1 -0.00149 -0.00088 -0.00090
Zn2 0.00234 -0.00084 -0.00110
Zn3 0.00027 -0.00442 -0.00282
Zn4 0.00170 -0.00227 0.00167
Zn5 -0.00222 -0.00165 -0.00178
Zn6 0.00073 0.00068 -0.00064
Br1 0.00060 -0.00014 -0.00030
Br2 0.00032 -0.00131 0.00195
Br3 0.00175 -0.00055 -0.00054
Br4 0.00060 -0.00095 -0.00016
Br5 0.00161 -0.00065 -0.00007
Br6 0.00077 0.00035 -0.00002
Br7 -0.00053 0.00097 -0.00009
Br8 -0.00195 0.00125 0.00119
Br9 0.00023 0.00049 0.00067
Br10 -0.00116 -0.00112 0.00029
Br11 -0.00001 0.00013 -0.00026
Br12 0.00060 -0.00016 0.00012
Br13 -0.00097 0.00012 -0.00005
Br14 0.00036 0.00010 0.00054
Br15 -0.00387 -0.03045 0.00360
Br16 -0.00044 0.00009 -0.00067
Br17 0.00014 0.00529 0.00070
Br18 0.00040 0.00009 -0.00250
Br19 -0.00344 0.00421 0.00198
Br20 -0.00017 0.00280 -0.00044
Br21 0.00424 0.00462 0.00178
Br22 -0.00031 0.00145 0.00249
Br23 -0.00250 0.00283 -0.00060
Br24 0.00064 0.00016 -0.00111
Br25 0.00000 0.00115 0.00265
Br26 0.00076 0.00016 0.00011
Br27 -0.00194 0.00094 -0.00082
Br28 0.00063 0.00069 -0.00103
Br29 0.00007 -0.00038 -0.00044
Br30 -0.00044 0.00014 0.00006
Br31 -0.00119 0.00004 -0.00055
Br32 -0.00026 0.00019 -0.00085
Br33 0.00120 0.00114 -0.00114
Br34 0.00008 0.00158 0.00103
Br35 -0.00105 -0.00015 -0.00028
Br36 0.00095 0.00082 0.00083
Br37 -0.00001 -0.00013 -0.00004
Br38 0.00073 0.00378 -0.00288
Br39 0.00005 0.00055 -0.00020
Br40 -0.00220 -0.00042 0.00049
Br41 0.00102 0.00353 -0.00078
Br42 -0.00300 0.00152 0.00436
La1 0.00106 -0.00230 0.00051
La2 -0.00133 0.00183 0.00173
La3 0.00004 -0.00001 -0.00120
La4 -0.00080 0.00036 0.00218
Ce1 -0.00111 -0.00240 0.00002
Ce2 0.01172 0.00945 -0.00304
Pb1 0.00096 -0.00005 -0.00014
Pb2 -0.00426 0.00511 -0.00427
Pb3 0.00067 -0.00172 0.00113
Pb4 -0.00085 -0.00103 0.00113
Pb5 0.00047 -0.00568 -0.00222
Pb6 -0.00018 0.00105 0.00070

Br15 moved by -0.00007 -0.01500 0.00001; energy -247009.339305
Zn1 -0.00145 -0.00088 -0.00009
Zn2 0.00214 -0.00122 -0.00060
Zn3 -0.00070 0.00069 0.00070
Zn4 0.00246 0.00134 0.00207
Zn5 -0.00205 -0.00081 -0.00164
Zn6 0.00080 0.00039 0.00198
Br1 0.00064 -0.00017 -0.00023
Br2 -0.00153 -0.00019 -0.00153
Br3 0.00171 -0.00048 -0.00074
Br4 0.00040 0.00038 -0.00113
Br5 0.00169 -0.00044 -0.00007
Br6 0.00075 0.00037 -0.00030
Br7 -0.00006 0.00082 0.00003
Br8 -0.00173 0.00074 0.00053
Br9 -0.00021 0.00042 0.00122
Br10 -0.00143 0.00309 0.00181
Br11 0.00013 -0.00070 -0.00100
Br12 0.00315 -0.00315 -0.00069
Br13 -0.00095 0.00032 0.00006
Br14 0.00045 -0.00002 0.00104
Br15 0.00090 0.03177 -0.00433
Br16 -0.00035 -0.00087 0.00172
Br17 -0.00504 -0.00581 0.00008
Br18 -0.00006 0.00013 0.00075
Br19 0.00216 -0.00335 -0.00112
Br20 -0.00070 -0.00181 0.00181
Br21 -0.00668 -0.00294 -0.00194
Br22 -0.00040 0.00045 0.00258
Br23 0.00607 0.00016 -0.00077
Br24 0.00061 0.00032 -0.00090
Br25 -0.00056 -0.00246 -0.00440
Br26 0.00066 -0.00108 -0.00060
Br27 -0.00213 0.00038 -0.00087
Br28 0.00060 0.00049 -0.00064
Br29 0.00019 -0.00040 -0.00013
Br30 -0.00053 -0.00011 0.00051
Br31 -0.00111 -0.00047 -0.00038
Br32 0.00004 0.00022 -0.00032
Br33 0.00112 0.00095 -0.00099
Br34 -0.00026 0.00147 0.00053
Br35 -0.00085 0.00014 -0.00029
Br36 0.00082 0.00080 0.00006
Br37 -0.00053 0.00049 0.00065
Br38 -0.00137 -0.00240 0.00411
Br39 -0.00012 0.00110 -0.00056
Br40 -0.00197 0.00023 -0.00040
Br41 0.00180 0.00148 -0.00058
Br42 0.00223 -0.00123 -0.00471
La1 0.00045 -0.00040 -0.00120
La2 -0.00013 0.00045 0.00104
La3 0.00073 -0.00308 0.00084
La4 -0.00057 0.00067 -0.00041
Ce1 0.00076 -0.00311 0.00027
Ce2 -0.00933 -0.00648 0.00364
Pb1 0.00113 -0.00109 -0.00071
Pb2 0.00773 -0.00596 0.00356
Pb3 0.00060 -0.00074 0.00120
Pb4 -0.00087 -0.00008 -0.00009
Pb5 0.00240 0.00258 0.00217
Pb6 -0.00164 -0.00089 -0.00060

Br15 moved by 0.00320 0.00565 0.01352; energy -247009.339365
Zn1 -0.00166 -0.00110 -0.00110
Zn2 0.00231 -0.00161 -0.00129
Zn3 0.00045 -0.00303 -0.00152
Zn4 0.00188 -0.00024 0.00245
Zn5 -0.00219 -0.00135 -0.00174
Zn6 0.00080 0.00048 0.00034
Br1 0.00088 -0.00031 -0.00016
Br2 0.00295 -0.00005 0.00251
Br3 0.00176 -0.00049 -0.00041
Br4 0.00052 0.00000 -0.00123
Br5 0.00182 -0.00034 0.00030
Br6 0.00077 0.00044 0.00014
Br7 -0.00024 0.00084 0.00003
Br8 -0.00195 0.00107 0.00087
Br9 -0.00008 0.00042 0.00115
Br10 0.00031 0.00079 0.00055
Br11 0.00004 -0.00021 -0.00075
Br12 0.00407 -0.00250 -0.00062
Br13 -0.00096 0.00045 0.00055
Br14 0.00051 -0.00004 0.00131
Br15 -0.01579 -0.00781 -0.01993
Br16 -0.00097 -0.00095 0.00117
Br17 -0.00121 0.00234 -0.00007
Br18 -0.00070 -0.00025 -0.00074
Br19 -0.00322 0.00218 0.00041
Br20 -0.00037 0.00114 0.00028
Br21 0.00339 0.00515 0.00119
Br22 -0.00022 0.00104 0.00239
Br23 0.00414 -0.00041 -0.00122
Br24 0.00052 0.00016 -0.00079
Br25 -0.00022 -0.00035 -0.00034
Br26 0.00067 -0.00043 -0.00011
Br27 -0.00207 0.00071 -0.00083
Br28 0.00059 0.00061 -0.00100
Br29 0.00023 -0.00042 -0.00020
Br30 -0.00058 -0.00018 0.00071
Br31 -0.00114 -0.00022 -0.00041
Br32 -0.00013 -0.00002 -0.00005
Br33 0.00121 0.00106 -0.00098
Br34 -0.00007 0.00163 0.00082
Br35 -0.00104 -0.00007 -0.00011
Br36 0.00095 0.00092 0.00085
Br37 0.00029 0.00007 0.00169
Br38 -0.00092 -0.00108 0.00198
Br39 -0.00003 0.00093 -0.00030
Br40 -0.00304 0.00056 0.00263
Br41 0.00146 0.00261 -0.00077
Br42 -0.00354 0.00321 0.00398
La1 0.00070 -0.00104 -0.00070
La2 -0.00024 0.00144 0.00129
La3 0.00048 -0.00129 -0.00177
La4 -0.00085 0.00091 -0.00018
Ce1 -0.00188 -0.00250 0.00158
Ce2 0.00014 0.00193 0.00333
Pb1 0.00083 -0.00085 -0.00092
Pb2 0.01044 -0.00316 0.00522
Pb3 0.00060 -0.00119 0.00089
Pb4 -0.00076 -0.00021 -0.00002
Pb5 0.00163 -0.00084 0.00166
Pb6 -0.00132 0.00141 -0.00207

Br15 moved by -0.00320 -0.00565 -0.01352; energy -247009.339372
Zn1 -0.00128 -0.00066 0.00012
Zn2 0.00217 -0.00043 -0.00042
Zn3 -0.00087 -0.00066 -0.00060
Zn4 0.00228 -0.00068 0.00127
Zn5 -0.00207 -0.00111 -0.00167
Zn6 0.00073 0.00057 0.00104
Br1 0.00035 0.00000 -0.00038
Br2 -0.00428 -0.00150 -0.00215
Br3 0.00170 -0.00054 -0.00088
Br4 0.00047 -0.00054 -0.00006
Br5 0.00147 -0.00076 -0.00045
Br6 0.00074 0.00027 -0.00046
Br7 -0.00034 0.00095 -0.00009
Br8 -0.00174 0.00091 0.00086
Br9 0.00009 0.00049 0.00074
Br10 -0.00292 0.00123 0.00155
Br11 0.00008 -0.00037 -0.00050
Br12 -0.00031 -0.00079 0.00005
Br13 -0.00095 -0.00002 -0.00053
Br14 0.00029 0.00011 0.00027
Br15 0.01260 0.00940 0.01947
Br16 0.00015 0.00016 -0.00013
Br17 -0.00362 -0.00268 0.00087
Br18 0.00105 0.00046 -0.00097
Br19 0.00188 -0.00129 0.00048
Br20 -0.00052 -0.00021 0.00114
Br21 -0.00585 -0.00343 -0.00138
Br22 -0.00049 0.00087 0.00269
Br23 -0.00056 0.00341 -0.00014
Br24 0.00073 0.00032 -0.00122
Br25 -0.00035 -0.00102 -0.00153
Br26 0.00075 -0.00050 -0.00039
Br27 -0.00200 0.00059 -0.00086
Br28 0.00062 0.00058 -0.00065
Br29 0.00002 -0.00036 -0.00038
Br30 -0.00038 0.00021 -0.00013
Br31 -0.00117 -0.00020 -0.00053
Br32 -0.00009 0.00044 -0.00112
Br33 0.00111 0.00104 -0.00116
Br34 -0.00011 0.00142 0.00076
Br35 -0.00086 0.00006 -0.00046
Br36 0.00083 0.00071 0.00003
Br37 -0.00080 0.00028 -0.00100
Br38 0.00025 0.00240 -0.00067
Br39 -0.00005 0.00072 -0.00046
Br40 -0.00109 -0.00077 -0.00266
Br41 0.00139 0.00240 -0.00058
Br42 0.00274 -0.00283 -0.00429
La1 0.00080 -0.00165 -0.00001
La2 -0.00122 0.00082 0.00148
La3 0.00029 -0.00182 0.00141
La4 -0.00052 0.00015 0.00195
Ce1 0.00149 -0.00306 -0.00138
Ce2 0.00263 0.00077 -0.00289
Pb1 0.00126 -0.00030 0.00006
Pb2 -0.00707 0.00222 -0.00610
Pb3 0.00067 -0.00127 0.00143
Pb4 -0.00096 -0.00089 0.00106
Pb5 0.00130 -0.00236 -0.00168
Pb6 -0.00050 -0.00127 0.00220

Br16 moved by 0.01500 -0.00001 0.00000; energy -247009.339378
Zn1 -0.00156 -0.00091 -0.00024
Zn2 0.00232 -0.00094 -0.00077
Zn3 0.00031 -0.00182 -0.00168
Zn4 0.00179 -0.00010 0.00209
Zn5 -0.00218 -0.00101 -0.00196
Zn6 0.00076 -0.00016 0.00082
Br1 0.00078 -0.00011 -0.00043
Br2 -0.00057 -0.00081 0.00022
Br3 0.00184 -0.00062 -0.00078
Br4 0.00156 0.00133 -0.00294
Br5 0.00159 -0.00056 -0.00023
Br6 0.00079 0.00038 -0.00029
Br7 -0.00025 0.00090 -0.00005
Br8 -0.00191 0.00096 0.00093
Br9 0.00001 0.00050 0.00091
Br10 -0.00093 0.00098 0.00128
Br11 0.00010 -0.00032 -0.00072
Br12 0.00333 -0.00129 -0.00088
Br13 -0.00095 0.00018 -0.00002
Br14 0.00029 0.00001 0.00077
Br15 -0.00383 0.00085 -0.00034
Br16 -0.02236 -0.01621 -0.00057
Br17 0.00118 -0.00022 0.00299
Br18 0.00242 -0.00130 -0.00088
Br19 -0.00131 -0.00003 -0.00030
Br20 -0.00049 0.00042 0.00079
Br21 -0.00160 0.00117 -0.00009
Br22 0.00159 -0.00226 0.00120
Br23 0.00197 0.00154 -0.00068
Br24 0.00053 0.00032 -0.00116
Br25 0.00091 0.00242 -0.00031
Br26 0.00183 0.00059 -0.00210
Br27 -0.00207 0.00064 -0.00087
Br28 0.00065 0.00082 -0.00106
Br29 0.00303 0.00049 0.00256
Br30 -0.00044 0.00004 0.00000
Br31 -0.00100 -0.00209 0.00188
Br32 0.00002 0.00031 -0.00107
Br33 0.00119 0.00101 -0.00103
Br34 -0.00008 0.00160 0.00093
Br35 -0.00071 0.00013 -0.00043
Br36 0.00098 0.00096 0.00028
Br37 -0.00197 -0.00071 -0.00005
Br38 -0.00051 0.00074 0.00073
Br39 -0.00007 0.00083 -0.00040
Br40 -0.00218 -0.00015 -0.00003
Br41 0.00160 0.00259 -0.00069
Br42 -0.00030 0.00020 0.00003
La1 0.00086 -0.00138 -0.00038
La2 -0.00040 0.00100 0.00252
La3 0.00031 -0.00097 0.00036
La4 0.00291 0.00285 0.00902
Ce1 -0.00065 -0.00319 -0.00029
Ce2 0.00049 0.00212 -0.00091
Pb1 0.00147 -0.00090 -0.00051
Pb2 0.01015 0.01290 -0.00715
Pb3 0.00045 -0.00130 0.00145
Pb4 -0.00248 -0.00016 0.00084
Pb5 0.00179 -0.00231 -0.00065
Pb6 -0.00094 0.00006 0.00033

Br16 moved by -0.01500 0.00001 0.00000; energy -247009.339388
Zn1 -0.00139 -0.00085 -0.00075
Zn2 0.00216 -0.00111 -0.00093
Zn3 -0.00074 -0.00187 -0.00044
Zn4 0.00238 -0.00081 0.00164
Zn5 -0.00206 -0.00147 -0.00147
Zn6 0.00076 0.00122 0.00056
Br1 0.00045 -0.00020 -0.00010
Br2 -0.00066 -0.00070 0.00016
Br3 0.00162 -0.00041 -0.00051
Br4 -0.00057 -0.00189 0.00166
Br5 0.00172 -0.00054 0.00009
Br6 0.00073 0.00033 -0.00002
Br7 -0.00033 0.00090 -0.00002
Br8 -0.00177 0.00103 0.00080
Br9 0.00000 0.00040 0.00098
Br10 -0.00170 0.00105 0.00084
Br11 0.00002 -0.00026 -0.00053
Br12 0.00048 -0.00200 0.00029
Br13 -0.00096 0.00025 0.00004
Br14 0.00051 0.00006 0.00080
Br15 0.00096 0.00092 -0.00026
Br16 0.02187 0.01548 0.00203
Br17 -0.00611 -0.00012 -0.00232
Br18 -0.00214 0.00157 -0.00081
Br19 -0.00006 0.00095 0.00121
Br20 -0.00040 0.00052 0.00062
Br21 -0.00097 0.00043 -0.00012
Br22 -0.00227 0.00409 0.00385
Br23 0.00161 0.00147 -0.00070
Br24 0.00073 0.00015 -0.00084
Br25 -0.00148 -0.00385 -0.00156
Br26 -0.00042 -0.00153 0.00164
Br27 -0.00200 0.00067 -0.00082
Br28 0.00057 0.00037 -0.00059
Br29 -0.00272 -0.00124 -0.00306
Br30 -0.00053 -0.00002 0.00057
Br31 -0.00132 0.00166 -0.00280
Br32 -0.00025 0.00012 -0.00012
Br33 0.00113 0.00108 -0.00110
Br34 -0.00009 0.00145 0.00066
Br35 -0.00119 -0.00013 -0.00013
Br36 0.00080 0.00067 0.00060
Br37 0.00144 0.00100 0.00064
Br38 -0.00016 0.00055 0.00058
Br39 0.00000 0.00081 -0.00036
Br40 -0.00199 -0.00004 0.00011
Br41 0.00124 0.00242 -0.00066
Br42 -0.00040 0.00012 -0.00042
La1 0.00065 -0.00130 -0.00033
La2 -0.00105 0.00127 0.00025
La3 0.00044 -0.00214 -0.00074
La4 -0.00437 -0.00188 -0.00745
Ce1 0.00027 -0.00237 0.00049
Ce2 0.00208 0.00050 0.00144
Pb1 0.00065 -0.00025 -0.00036
Pb2 -0.00697 -0.01359 0.00622
Pb3 0.00082 -0.00115 0.00088
Pb4 0.00076 -0.00091 0.00018
Pb5 0.00114 -0.00097 0.00067
Pb6 -0.00090 0.00007 -0.00021

Br16 moved by 0.00007 0.01500 -0.00001; energy -247009.339055
Zn1 -0.00165 -0.00104 -0.00016
Zn2 0.00231 -0.00087 -0.00063
Zn3 0.00027 -0.00169 -0.00198
Zn4 0.00274 0.00039 0.00150
Zn5 -0.00016 -0.00258 -0.00225
Zn6 0.00075 -0.00104 0.00121
Br1 0.00083 -0.00003 -0.00058
Br2 -0.00059 -0.00086 0.00009
Br3 0.00191 -0.00067 -0.00090
Br4 0.00272 0.00371 -0.00597
Br5 0.00164 -0.00056 -0.00027
Br6 0.00079 0.00043 -0.00013
Br7 -0.00026 0.00091 -0.00005
Br8 -0.00192 0.00094 0.00091
Br9 0.00003 0.00054 0.00075
Br10 0.00011 0.00183 0.00150
Br11 0.00006 -0.00031 -0.00048
Br12 0.00238 -0.00283 -0.00036
Br13 -0.00097 0.00042 0.00005
Br14 0.00036 -0.00036 0.00076
Br15 -0.00394 0.00138 -0.00053
Br16 -0.01677 -0.06559 0.00069
Br17 -0.00172 -0.00081 0.00083
Br18 -0.00060 0.00010 -0.00055
Br19 -0.00158 -0.00097 0.00045
Br20 -0.00053 0.00036 0.00076
Br21 -0.00158 0.00165 -0.00020
Br22 -0.00364 0.00487 0.00471
Br23 0.00198 0.00173 -0.00069
Br24 0.00089 -0.00021 -0.00106
Br25 0.00228 0.00488 0.00009
Br26 0.00206 0.00050 -0.00207
Br27 -0.00209 0.00067 -0.00090
Br28 0.00069 0.00121 -0.00090
Br29 0.00079 -0.00096 0.00056
Br30 -0.00054 -0.00009 -0.00045
Br31 -0.00441 0.00394 -0.00564
Br32 0.00002 0.00010 -0.00034
Br33 0.00087 0.00089 -0.00112
Br34 -0.00022 0.00231 0.00095
Br35 -0.00086 -0.00016 -0.00014
Br36 0.00092 0.00114 0.00025
Br37 -0.00079 0.01192 0.00788
Br38 -0.00058 0.00089 0.00074
Br39 -0.00040 0.00203 -0.00049
Br40 -0.00221 -0.00029 -0.00007
Br41 0.00113 0.00284 -0.00061
Br42 -0.00021 0.00056 -0.00016
La1 0.00083 -0.00142 -0.00033
La2 -0.00001 0.00076 0.00413
La3 0.00210 -0.00199 -0.00102
La4 0.00155 0.00972 0.01790
Ce1 -0.00074 -0.00581 -0.00085
Ce2 0.00130 0.00277 -0.00004
Pb1 0.00015 -0.00118 -0.00128
Pb2 0.01442 0.03036 -0.01532
Pb3 0.00049 -0.00137 0.00132
Pb4 -0.00146 0.00024 0.00093
Pb5 0.00201 -0.00339 -0.00103
Pb6 -0.00095 0.00008 0.00063

Br16 moved by -0.00007 -0.01500 0.00001; energy -247009.339072
Zn1 -0.00130 -0.00072 -0.00082
Zn2 0.00217 -0.00118 -0.00107
Zn3 -0.00068 -0.00199 -0.00013
Zn4 0.00142 -0.00131 0.00224
Zn5 -0.00411 0.00012 -0.00117
Zn6 0.00078 0.00208 0.00015
Br1 0.00040 -0.00028 0.00004
Br2 -0.00065 -0.00065 0.00028
Br3 0.00156 -0.00036 -0.00039
Br4 -0.00171 -0.00422 0.00462
Br5 0.00166 -0.00053 0.00013
Br6 0.00072 0.00028 -0.00019
Br7 -0.00032 0.00089 -0.00002
Br8 -0.00177 0.00104 0.00081
Br9 -0.00002 0.00037 0.00114
Br10 -0.00268 0.00019 0.00061
Br11 0.00006 -0.00027 -0.00077
Br12 0.00137 -0.00051 -0.00021
Br13 -0.00094 0.00001 -0.00003
Br14 0.00044 0.00042 0.00081
Br15 0.00109 0.00038 -0.00007
Br16 0.01519 0.06368 0.00116
Br17 -0.00308 0.00048 -0.00005
Br18 0.00095 0.00010 -0.00117
Br19 0.00020 0.00188 0.00047
Br20 -0.00036 0.00057 0.00065
Br21 -0.00097 -0.00005 0.00000
Br22 0.00303 -0.00307 0.00030
Br23 0.00163 0.00127 -0.00070
Br24 0.00039 0.00068 -0.00095
Br25 -0.00296 -0.00644 -0.00197
Br26 -0.00065 -0.00141 0.00159
Br27 -0.00198 0.00064 -0.00079
Br28 0.00053 -0.00001 -0.00077
Br29 -0.00057 0.00016 -0.00113
Br30 -0.00043 0.00012 0.00101
Br31 0.00218 -0.00441 0.00483
Br32 -0.00026 0.00034 -0.00088
Br33 0.00146 0.00121 -0.00100
Br34 0.00004 0.00075 0.00063
Br35 -0.00104 0.00015 -0.00043
Br36 0.00086 0.00049 0.00064
Br37 0.00024 -0.01116 -0.00700
Br38 -0.00010 0.00041 0.00058
Br39 0.00032 -0.00037 -0.00028
Br40 -0.00196 0.00009 0.00015
Br41 0.00173 0.00218 -0.00075
Br42 -0.00051 -0.00027 -0.00023
La1 0.00067 -0.00127 -0.00036
La2 -0.00144 0.00150 -0.00132
La3 -0.00131 -0.00109 0.00064
La4 -0.00291 -0.00888 -0.01611
Ce1 0.00031 0.00026 0.00111
Ce2 0.00122 -0.00005 0.00061
Pb1 0.00195 0.00005 0.00041
Pb2 -0.01043 -0.03001 0.01345
Pb3 0.00077 -0.00109 0.00102
Pb4 -0.00025 -0.00136 0.00011
Pb5 0.00090 0.00011 0.00105
Pb6 -0.00089 0.00004 -0.00050

Br16 moved by 0.00320 0.00565 0.01352; energy -247009.339023
Zn1 -0.00107 -0.00102 -0.00107
Zn2 0.00222 -0.00097 -0.00219
Zn3 -0.00193 -0.00342 -0.00329
Zn4 0.00231 -0.00114 0.00123
Zn5 -0.00256 -0.00096 0.00104
Zn6 0.00127 0.00147 0.00246
Br1 0.00042 -0.00030 0.00016
Br2 -0.00085 -0.00146 0.00134
Br3 0.00147 -0.00039 -0.00023
Br4 -0.00045 -0.00227 0.00239
Br5 0.00163 -0.00045 0.00034
Br6 0.00067 0.00053 0.00031
Br7 -0.00044 0.00099 0.00034
Br8 -0.00174 0.00127 0.00178
Br9 0.00025 0.00046 0.00145
Br10 -0.00243 0.00020 0.00017
Br11 0.00005 0.00020 0.00032
Br12 0.00095 -0.00156 0.00002
Br13 -0.00094 0.00042 0.00064
Br14 0.00117 0.00119 0.00186
Br15 0.00029 -0.00003 -0.00003
Br16 -0.01240 -0.02861 -0.06369
Br17 0.00178 -0.00031 0.00291
Br18 -0.00057 0.00048 -0.00235
Br19 -0.00124 -0.00064 0.00715
Br20 -0.00039 0.00109 0.00116
Br21 -0.00112 0.00035 -0.00023
Br22 -0.00286 0.00401 0.00291
Br23 0.00165 0.00136 -0.00041
Br24 -0.00199 0.00191 0.00013
Br25 0.00101 0.00164 -0.00213
Br26 -0.00135 -0.00302 0.00030
Br27 -0.00187 0.00105 -0.00043
Br28 0.00054 0.00020 0.00006
Br29 0.00600 0.00115 0.00104
Br30 -0.00047 -0.00012 0.00115
Br31 0.00192 -0.00502 0.00066
Br32 0.00166 -0.00175 0.00634
Br33 0.00104 0.00062 -0.00177
Br34 0.00005 0.00151 -0.00017
Br35 -0.00078 0.00017 -0.00030
Br36 0.00068 0.00062 0.00055
Br37 -0.00097 0.01146 0.00292
Br38 -0.00015 0.00049 0.00160
Br39 -0.00049 0.00159 -0.00051
Br40 -0.00190 -0.00040 0.00043
Br41 0.00104 0.00274 -0.00070
Br42 -0.00057 0.00040 -0.00130
La1 -0.00006 -0.00273 -0.00329
La2 -0.00130 0.00181 -0.00146
La3 0.00223 -0.00279 0.00050
La4 0.00363 0.01274 0.04246
Ce1 0.00035 -0.00258 0.00058
Ce2 0.00054 0.00254 0.00129
Pb1 -0.00016 -0.00224 0.00034
Pb2 0.00565 0.00866 -0.00261
Pb3 0.00106 -0.00177 -0.00079
Pb4 -0.00158 0.00049 0.00064
Pb5 0.00127 -0.00133 0.00018
Pb6 -0.00017 0.00147 -0.00223

Br16 moved by -0.00320 -0.00565 -0.01352; energy -247009.339029
Zn1 -0.00187 -0.00074 0.00009
Zn2 0.00226 -0.00109 0.00049
Zn3 0.00151 -0.00027 0.00116
Zn4 0.00186 0.00022 0.00249
Zn5 -0.00170 -0.00152 -0.00443
Zn6 0.00026 -0.00040 -0.00105
Br1 0.00080 -0.00001 -0.00069
Br2 -0.00039 -0.00005 -0.00096
Br3 0.00199 -0.00064 -0.00105
Br4 0.00141 0.00165 -0.00359
Br5 0.00167 -0.00065 -0.00047
Br6 0.00084 0.00018 -0.00062
Br7 -0.00015 0.00081 -0.00040
Br8 -0.00194 0.00071 -0.00005
Br9 -0.00023 0.00045 0.00044
Br10 -0.00016 0.00181 0.00193
Br11 0.00007 -0.00078 -0.00156
Br12 0.00277 -0.00175 -0.00058
Br13 -0.00097 0.00002 -0.00062
Br14 -0.00036 -0.00109 -0.00028
Br15 -0.00308 0.00178 -0.00057
Br16 0.01138 0.02732 0.06198
Br17 -0.00672 -0.00001 -0.00220
Br18 0.00093 -0.00027 0.00060
Br19 -0.00007 0.00162 -0.00644
Br20 -0.00049 -0.00015 0.00026
Br21 -0.00144 0.00124 0.00002
Br22 0.00219 -0.00215 0.00215
Br23 0.00195 0.00164 -0.00098
Br24 0.00320 -0.00139 -0.00212
Br25 -0.00159 -0.00303 0.00027
Br26 0.00273 0.00205 -0.00079
Br27 -0.00219 0.00025 -0.00126
Br28 0.00068 0.00098 -0.00170
Br29 -0.00564 -0.00190 -0.00160
Br30 -0.00050 0.00015 -0.00057
Br31 -0.00417 0.00452 -0.00159
Br32 -0.00185 0.00213 -0.00738
Br33 0.00128 0.00148 -0.00037
Br34 -0.00022 0.00154 0.00174
Br35 -0.00112 -0.00017 -0.00027
Br36 0.00110 0.00100 0.00034
Br37 0.00041 -0.01087 -0.00227
Br38 -0.00052 0.00080 -0.00027
Br39 0.00041 0.00006 -0.00025
Br40 -0.00227 0.00022 -0.00034
Br41 0.00181 0.00226 -0.00066
Br42 -0.00014 -0.00009 0.00089
La1 0.00155 0.00002 0.00254
La2 -0.00018 0.00046 0.00417
La3 -0.00144 -0.00033 -0.00084
La4 -0.00479 -0.01122 -0.03785
Ce1 -0.00076 -0.00294 -0.00030
Ce2 0.00198 0.00015 -0.00070
Pb1 0.00225 0.00108 -0.00118
Pb2 -0.00242 -0.00959 0.00166
Pb3 0.00022 -0.00068 0.00309
Pb4 -0.00014 -0.00158 0.00040
Pb5 0.00165 -0.00194 -0.00019
Pb6 -0.00164 -0.00132 0.00231

Br17 moved by 0.01500 -0.00001 0.00000; energy -247009.338955
Zn1 -0.00166 -0.00092 -0.00040
Zn2 0.00147 -0.00174 0.00007
Zn3 0.04178 -0.00984 -0.04436
Zn4 -0.00015 -0.00207 0.00147
Zn5 -0.00267 -0.00138 -0.00179
Zn6 0.00081 0.00048 0.00038
Br1 0.00081 -0.00020 -0.00027
Br2 -0.00042 -0.00416 0.00500
Br3 0.00194 -0.00052 -0.00074
Br4 0.00074 0.00000 -0.00045
Br5 0.00168 -0.00045 0.00014
Br6 0.00072 0.00037 -0.00035
Br7 -0.00082 0.00067 -0.00001
Br8 -0.00058 0.00044 -0.00214
Br9 0.00032 0.00026 0.00070
Br10 -0.00005 0.00062 0.00063
Br11 0.00080 0.00004 0.00046
Br12 0.01364 -0.00478 -0.00237
Br13 -0.00088 0.00016 -0.00049
Br14 0.00039 0.00002 0.00010
Br15 -0.00204 0.00348 0.00009
Br16 0.00329 0.00028 0.00416
Br17 -0.07702 0.02178 0.05180
Br18 -0.00053 -0.00115 -0.00357
Br19 0.00808 0.00302 -0.00161
Br20 0.00246 -0.00563 -0.00277
Br21 -0.00087 0.00082 -0.00007
Br22 -0.00008 0.00119 0.00246
Br23 0.00192 0.00014 0.00027
Br24 0.00042 0.00031 -0.00120
Br25 -0.00004 -0.00146 0.00003
Br26 0.00059 -0.00040 -0.00020
Br27 -0.00171 0.00054 -0.00098
Br28 0.00093 0.00050 -0.00063
Br29 0.00049 -0.00037 -0.00035
Br30 -0.00038 0.00018 -0.00009
Br31 -0.00095 -0.00035 -0.00050
Br32 -0.00033 -0.00020 -0.00034
Br33 0.00185 0.00127 -0.00168
Br34 0.00001 0.00156 0.00068
Br35 -0.00073 -0.00009 -0.00046
Br36 0.00088 0.00075 0.00037
Br37 -0.00058 0.00030 0.00043
Br38 -0.00041 -0.00004 0.00042
Br39 -0.00010 0.00069 -0.00031
Br40 -0.00213 0.00031 -0.00004
Br41 0.00275 0.00535 -0.00088
Br42 -0.00090 -0.00057 -0.00015
La1 0.00108 -0.00003 0.00182
La2 -0.00131 0.00107 0.00170
La3 0.00096 -0.00083 0.00061
La4 -0.00056 0.00042 0.00019
Ce1 -0.00146 -0.00253 -0.00015
Ce2 0.00656 -0.00312 -0.00209
Pb1 0.00072 -0.00045 0.00027
Pb2 -0.00117 -0.00204 -0.00286
Pb3 0.00060 -0.00148 0.00109
Pb4 -0.00122 -0.00081 0.00148
Pb5 0.00265 -0.00059 -0.00133
Pb6 0.00041 0.00116 -0.00117

Br17 moved by -0.01500 0.00001 0.00000; energy -247009.339035
Zn1 -0.00128 -0.00084 -0.00058
Zn2 0.00303 -0.00030 -0.00178
Zn3 -0.04051 0.00549 0.03960
Zn4 0.00432 0.00117 0.00226
Zn5 -0.00159 -0.00108 -0.00162
Zn6 0.00072 0.00057 0.00101
Br1 0.00042 -0.00011 -0.00026
Br2 -0.00078 0.00266 -0.00462
Br3 0.00153 -0.00052 -0.00055
Br4 0.00025 -0.00054 -0.00084
Br5 0.00162 -0.00065 -0.00027
Br6 0.00079 0.00034 0.00003
Br7 0.00024 0.00113 -0.00006
Br8 -0.00312 0.00154 0.00391
Br9 -0.00031 0.00064 0.00119
Br10 -0.00255 0.00140 0.00147
Br11 -0.00070 -0.00063 -0.00174
Br12 -0.01030 0.00161 0.00189
Br13 -0.00104 0.00027 0.00052
Br14 0.00041 0.00005 0.00149
Br15 -0.00083 -0.00171 -0.00070
Br16 -0.00400 -0.00106 -0.00299
Br17 0.07061 -0.02164 -0.04853
Br18 0.00090 0.00136 0.00183
Br19 -0.00927 -0.00204 0.00245
Br20 -0.00331 0.00649 0.00414
Br21 -0.00170 0.00078 -0.00014
Br22 -0.00063 0.00071 0.00261
Br23 0.00167 0.00287 -0.00166
Br24 0.00084 0.00018 -0.00080
Br25 -0.00053 0.00009 -0.00189
Br26 0.00082 -0.00053 -0.00030
Br27 -0.00237 0.00077 -0.00071
Br28 0.00029 0.00068 -0.00102
Br29 -0.00024 -0.00041 -0.00022
Br30 -0.00059 -0.00016 0.00067
Br31 -0.00135 -0.00007 -0.00044
Br32 0.00011 0.00062 -0.00082
Br33 0.00046 0.00081 -0.00043
Br34 -0.00019 0.00149 0.00090
Br35 -0.00116 0.00008 -0.00011
Br36 0.00090 0.00087 0.00051
Br37 0.00005 0.00005 0.00020
Br38 -0.00026 0.00134 0.00090
Br39 0.00002 0.00097 -0.00045
Br40 -0.00204 -0.00050 0.00012
Br41 0.00008 -0.00041 -0.00047
Br42 0.00019 0.00089 -0.00024
La1 0.00043 -0.00268 -0.00254
La2 -0.00014 0.00120 0.00107
La3 -0.00018 -0.00228 -0.00099
La4 -0.00081 0.00063 0.00156
Ce1 0.00109 -0.00302 0.00037
Ce2 -0.00409 0.00594 0.00269
Pb1 0.00138 -0.00070 -0.00113
Pb2 0.00449 0.00117 0.00205
Pb3 0.00067 -0.00097 0.00124
Pb4 -0.00051 -0.00028 -0.00045
Pb5 0.00027 -0.00270 0.00134
Pb6 -0.00223 -0.00102 0.00128

Br17 moved by 0.00007 0.01500 -0.00001; energy -247009.339155
Zn1 -0.00136 -0.00064 -0.00036
Zn2 0.00324 0.00005 -0.00138
Zn3 -0.00469 0.00127 0.00246
Zn4 0.00003 0.00034 0.00283
Zn5 -0.00195 -0.00122 -0.00139
Zn6 0.00069 0.00056 0.00164
Br1 0.00035 0.00011 -0.00033
Br2 -0.00259 0.00361 -0.00652
Br3 0.00159 -0.00057 -0.00071
Br4 0.00039 -0.00009 -0.00083
Br5 0.00160 -0.00068 -0.00037
Br6 0.00079 0.00025 0.00011
Br7 0.00010 0.00111 -0.00002
Br8 -0.00310 0.00034 0.00353
Br9 -0.00022 0.00072 0.00117
Br10 -0.00385 0.00223 0.00234
Br11 0.00057 -0.00007 -0.00019
Br12 -0.00078 -0.00336 -0.00024
Br13 -0.00105 0.00026 0.00051
Br14 0.00044 -0.00002 0.00155
Br15 0.00226 0.00648 -0.00069
Br16 -0.00046 -0.00105 0.00063
Br17 0.01943 -0.05272 -0.00772
Br18 0.00024 0.00150 0.00412
Br19 -0.00041 -0.00045 0.00038
Br20 -0.00505 0.00908 0.00485
Br21 -0.00132 0.00122 -0.00020
Br22 -0.00035 0.00084 0.00232
Br23 0.00146 0.00386 -0.00184
Br24 0.00071 0.00018 -0.00067
Br25 -0.00094 0.00166 -0.00261
Br26 0.00076 -0.00065 -0.00032
Br27 -0.00231 0.00056 -0.00068
Br28 0.00032 0.00091 -0.00088
Br29 -0.00003 -0.00043 -0.00020
Br30 -0.00059 -0.00014 0.00051
Br31 -0.00115 -0.00026 -0.00051
Br32 0.00014 0.00065 -0.00073
Br33 0.00120 0.00108 -0.00128
Br34 -0.00010 0.00176 0.00071
Br35 -0.00114 0.00011 -0.00006
Br36 0.00093 0.00090 0.00040
Br37 -0.00008 0.00011 0.00042
Br38 -0.00024 0.00174 0.00085
Br39 -0.00009 0.00124 -0.00059
Br40 -0.00205 -0.00045 0.00004
Br41 0.00435 0.00733 -0.00109
Br42 0.00029 0.00116 0.00004
La1 0.00052 -0.00270 -0.00331
La2 -0.00030 0.00070 0.00136
La3 -0.00018 -0.00231 -0.00121
La4 -0.00076 0.00070 0.00088
Ce1 -0.00022 -0.00486 0.00056
Ce2 -0.00611 0.02644 0.00150
Pb1 0.00135 -0.00092 -0.00131
Pb2 0.00107 0.00107 -0.00036
Pb3 0.00062 -0.00159 0.00048
Pb4 -0.00049 0.00010 -0.00012
Pb5 0.00064 -0.00548 0.00082
Pb6 -0.00212 -0.00158 0.00170

Br17 moved by -0.00007 -0.01500 0.00001; energy -247009.339171
Zn1 -0.00158 -0.00112 -0.00063
Zn2 0.00126 -0.00208 -0.00033
Zn3 0.00415 -0.00483 -0.00447
Zn4 0.00410 -0.00122 0.00092
Zn5 -0.00232 -0.00123 -0.00204
Zn6 0.00084 0.00049 -0.00027
Br1 0.00088 -0.00042 -0.00021
Br2 0.00133 -0.00507 0.00680
Br3 0.00187 -0.00046 -0.00058
Br4 0.00060 -0.00047 -0.00048
Br5 0.00170 -0.00041 0.00023
Br6 0.00073 0.00046 -0.00042
Br7 -0.00068 0.00069 -0.00004
Br8 -0.00061 0.00166 -0.00173
Br9 0.00023 0.00019 0.00072
Br10 0.00121 -0.00025 -0.00021
Br11 -0.00045 -0.00050 -0.00107
Br12 0.00447 -0.00007 -0.00035
Br13 -0.00086 0.00017 -0.00048
Br14 0.00036 0.00009 0.00003
Br15 -0.00496 -0.00462 0.00007
Br16 -0.00039 0.00025 0.00039
Br17 -0.02321 0.05073 0.00808
Br18 0.00010 -0.00125 -0.00575
Br19 -0.00106 0.00134 0.00053
Br20 0.00424 -0.00822 -0.00349
Br21 -0.00125 0.00039 -0.00002
Br22 -0.00037 0.00104 0.00275
Br23 0.00223 -0.00089 0.00047
Br24 0.00055 0.00031 -0.00133
Br25 0.00041 -0.00310 0.00082
Br26 0.00066 -0.00028 -0.00017
Br27 -0.00177 0.00075 -0.00101
Br28 0.00091 0.00028 -0.00081
Br29 0.00028 -0.00035 -0.00037
Br30 -0.00039 0.00016 0.00007
Br31 -0.00115 -0.00016 -0.00043
Br32 -0.00036 -0.00023 -0.00043
Br33 0.00112 0.00101 -0.00084
Br34 -0.00009 0.00128 0.00083
Br35 -0.00076 -0.00011 -0.00051
Br36 0.00085 0.00072 0.00048
Br37 -0.00046 0.00024 0.00021
Br38 -0.00043 -0.00044 0.00046
Br39 0.00001 0.00040 -0.00017
Br40 -0.00212 0.00024 0.00004
Br41 -0.00161 -0.00247 -0.00026
Br42 -0.00101 -0.00088 -0.00047
La1 0.00099 -0.00003 0.00259
La2 -0.00115 0.00157 0.00142
La3 0.00095 -0.00081 0.00083
La4 -0.00061 0.00035 0.00089
Ce1 -0.00009 -0.00066 -0.00023
Ce2 0.00777 -0.02189 -0.00068
Pb1 0.00074 -0.00023 0.00045
Pb2 0.00220 -0.00187 -0.00043
Pb3 0.00064 -0.00088 0.00185
Pb4 -0.00121 -0.00118 0.00115
Pb5 0.00229 0.00217 -0.00082
Pb6 0.00029 0.00172 -0.00157

Br17 moved by 0.00320 0.00565 0.01352; energy -247009.339158
Zn1 -0.00158 -0.00083 -0.00080
Zn2 0.00424 0.00042 -0.00180
Zn3 -0.03336 0.00471 0.03221
Zn4 0.00191 0.00065 0.00352
Zn5 -0.00189 -0.00100 -0.00151
Zn6 0.00081 0.00060 0.00079
Br1 0.00066 -0.00015 -0.00022
Br2 0.00086 -0.00468 0.00147
Br3 0.00169 -0.00057 -0.00057
Br4 0.00046 -0.00015 -0.00108
Br5 0.00171 -0.00059 -0.00007
Br6 0.00084 0.00036 0.00027
Br7 0.00006 0.00111 -0.00011
Br8 -0.00463 0.00166 0.00927
Br9 -0.00025 0.00069 0.00124
Br10 -0.00261 0.00177 0.00177
Br11 0.00068 -0.00001 -0.00034
Br12 -0.00071 -0.00229 -0.00104
Br13 -0.00116 0.00029 0.00086
Br14 0.00043 0.00019 0.00188
Br15 0.00044 0.00379 -0.00110
Br16 0.00279 -0.00011 0.00318
Br17 0.03442 -0.02244 -0.05623
Br18 -0.00017 0.00385 0.00586
Br19 -0.00193 0.00024 0.00033
Br20 -0.00371 0.00574 0.00272
Br21 -0.00130 0.00100 -0.00021
Br22 -0.00042 0.00077 0.00239
Br23 0.00162 0.00321 -0.00183
Br24 0.00066 0.00022 -0.00059
Br25 -0.00003 -0.00113 -0.00079
Br26 0.00070 -0.00062 -0.00028
Br27 -0.00258 0.00085 -0.00074
Br28 0.00037 0.00083 -0.00107
Br29 0.00011 -0.00032 -0.00007
Br30 -0.00062 -0.00024 0.00082
Br31 -0.00120 -0.00032 -0.00037
Br32 0.00002 0.00028 -0.00009
Br33 0.00065 0.00084 -0.00053
Br34 -0.00011 0.00154 0.00083
Br35 -0.00126 0.00021 0.00005
Br36 0.00090 0.00087 0.00064
Br37 -0.00006 0.00022 0.00045
Br38 -0.00035 0.00127 0.00059
Br39 0.00006 0.00097 -0.00037
Br40 -0.00228 -0.00057 0.00005
Br41 0.00271 0.00477 -0.00107
Br42 0.00002 0.00075 -0.00027
La1 0.00103 -0.00344 -0.00221
La2 -0.00043 0.00110 0.00129
La3 -0.00027 -0.00268 -0.00152
La4 -0.00085 0.00038 -0.00056
Ce1 0.00002 -0.00373 0.00065
Ce2 -0.00016 0.00562 0.00369
Pb1 0.00137 -0.00097 -0.00147
Pb2 0.00150 -0.00013 0.00068
Pb3 0.00062 -0.00160 0.00064
Pb4 -0.00045 0.00012 -0.00067
Pb5 0.00080 -0.00373 0.00109
Pb6 -0.00079 0.00038 0.00029

Br17 moved by -0.00320 -0.00565 -0.01352; energy -247009.339163
Zn1 -0.00136 -0.00094 -0.00019
Zn2 0.00022 -0.00247 0.00009
Zn3 0.03460 -0.00852 -0.03517
Zn4 0.00222 -0.00157 0.00022
Zn5 -0.00237 -0.00146 -0.00191
Zn6 0.00071 0.00045 0.00060
Br1 0.00057 -0.00016 -0.00032
Br2 -0.00210 0.00321 -0.00111
Br3 0.00177 -0.00046 -0.00072
Br4 0.00054 -0.00041 -0.00021
Br5 0.00159 -0.00050 -0.00007
Br6 0.00068 0.00035 -0.00059
Br7 -0.00064 0.00069 0.00004
Br8 0.00099 0.00032 -0.00773
Br9 0.00026 0.00022 0.00065
Br10 0.00002 0.00025 0.00034
Br11 -0.00059 -0.00058 -0.00093
Br12 0.00449 -0.00106 0.00044
Br13 -0.00075 0.00014 -0.00084
Br14 0.00037 -0.00012 -0.00030
Br15 -0.00327 -0.00203 0.00048
Br16 -0.00351 -0.00067 -0.00208
Br17 -0.04082 0.02210 0.05782
Br18 0.00049 -0.00350 -0.00739
Br19 0.00050 0.00066 0.00057
Br20 0.00288 -0.00486 -0.00132
Br21 -0.00127 0.00060 0.00000
Br22 -0.00029 0.00113 0.00269
Br23 0.00198 -0.00020 0.00045
Br24 0.00059 0.00026 -0.00141
Br25 -0.00053 -0.00024 -0.00108
Br26 0.00071 -0.00031 -0.00022
Br27 -0.00149 0.00045 -0.00095
Br28 0.00085 0.00036 -0.00059
Br29 0.00014 -0.00047 -0.00050
Br30 -0.00035 0.00026 -0.00024
Br31 -0.00111 -0.00011 -0.00056
Br32 -0.00024 0.00014 -0.00107
Br33 0.00166 0.00124 -0.00159
Br34 -0.00006 0.00151 0.00074
Br35 -0.00064 -0.00021 -0.00062
Br36 0.00088 0.00075 0.00024
Br37 -0.00048 0.00013 0.00017
Br38 -0.00032 0.00003 0.00072
Br39 -0.00014 0.00068 -0.00039
Br40 -0.00188 0.00038 0.00004
Br41 0.00012 0.00023 -0.00027
Br42 -0.00074 -0.00045 -0.00014
La1 0.00047 0.00076 0.00149
La2 -0.00102 0.00118 0.00147
La3 0.00104 -0.00045 0.00115
La4 -0.00051 0.00068 0.00232
Ce1 -0.00038 -0.00182 -0.00042
Ce2 0.00259 -0.00283 -0.00309
Pb1 0.00073 -0.00018 0.00061
Pb2 0.00176 -0.00071 -0.00146
Pb3 0.00065 -0.00086 0.00168
Pb4 -0.00127 -0.00121 0.00170
Pb5 0.00213 0.00044 -0.00109
Pb6 -0.00104 -0.00024 -0.00018

Br18 moved by 0.01500 -0.00001 0.00000; energy -247009.339367
Zn1 -0.00133 -0.00138 -0.00094
Zn2 0.00221 -0.00110 -0.00100
Zn3 0.00008 -0.00197 -0.00128
Zn4 0.00210 -0.00113 0.00146
Zn5 -0.00277 -0.00144 -0.00173
Zn6 0.00095 0.00022 0.00099
Br1 0.00045 -0.00030 -0.00018
Br2 -0.00045 -0.00059 0.00209
Br3 0.00152 -0.00028 -0.00055
Br4 0.00064 -0.00018 -0.00070
Br5 0.00177 -0.00038 0.00025
Br6 0.00072 0.00052 0.00097
Br7 -0.00022 0.00084 0.00008
Br8 -0.00185 0.00105 0.00098
Br9 0.00033 0.00019 0.00038
Br10 0.00111 -0.00115 0.00210
Br11 0.00007 -0.00002 -0.00013
Br12 0.00307 -0.00080 0.00045
Br13 -0.00092 0.00046 0.00036
Br14 0.00064 0.00000 0.00098
Br15 -0.00185 0.00111 -0.00127
Br16 0.00191 -0.00120 -0.00054
Br17 -0.00313 -0.00009 0.00017
Br18 -0.02448 -0.00304 -0.00944
Br19 -0.00074 0.00038 0.00032
Br20 -0.00046 0.00061 0.00071
Br21 -0.00093 0.00080 -0.00021
Br22 -0.00020 0.00104 0.00247
Br23 0.00180 0.00071 -0.00046
Br24 0.00154 -0.00018 0.00466
Br25 -0.00029 -0.00065 -0.00117
Br26 0.00058 -0.00094 -0.00003
Br27 -0.00199 0.00064 -0.00087
Br28 0.00051 0.00040 -0.00052
Br29 0.00202 -0.00029 -0.00078
Br30 0.00055 0.00214 -0.00183
Br31 -0.00090 -0.00032 -0.00053
Br32 0.00003 0.00006 -0.00026
Br33 0.00207 0.00210 -0.00112
Br34 -0.00002 0.00182 0.00058
Br35 -0.00040 -0.00237 -0.00266
Br36 0.00060 0.00147 0.00067
Br37 0.00883 0.00317 0.00154
Br38 -0.00022 0.00060 0.00057
Br39 0.00043 0.00157 -0.00058
Br40 -0.00199 0.00003 0.00000
Br41 0.00137 0.00252 -0.00068
Br42 -0.00172 0.00122 -0.00150
La1 0.00037 -0.00120 -0.00057
La2 -0.00055 0.00131 0.00240
La3 0.00350 -0.00212 -0.00084
La4 -0.00357 0.00208 -0.00037
Ce1 -0.00048 -0.00197 -0.00012
Ce2 0.00665 -0.00091 0.00931
Pb1 -0.00066 -0.00098 -0.00060
Pb2 0.00008 -0.00059 0.00095
Pb3 0.00121 -0.00122 0.00000
Pb4 0.00176 0.00113 -0.00201
Pb5 0.00133 -0.00184 0.00056
Pb6 -0.00068 0.00045 -0.00053

Br18 moved by -0.01500 0.00001 0.00000; energy -247009.339363
Zn1 -0.00161 -0.00038 -0.00005
Zn2 0.00227 -0.00094 -0.00071
Zn3 -0.00049 -0.00172 -0.00084
Zn4 0.00205 0.00022 0.00228
Zn5 -0.00149 -0.00102 -0.00169
Zn6 0.00058 0.00083 0.00039
Br1 0.00078 -0.00001 -0.00035
Br2 -0.00078 -0.00092 -0.00167
Br3 0.00194 -0.00076 -0.00074
Br4 0.00035 -0.00037 -0.00059
Br5 0.00153 -0.00071 -0.00039
Br6 0.00080 0.00020 -0.00128
Br7 -0.00037 0.00095 -0.00015
Br8 -0.00183 0.00093 0.00075
Br9 -0.00031 0.00072 0.00151
Br10 -0.00378 0.00324 -0.00003
Br11 0.00005 -0.00056 -0.00113
Br12 0.00066 -0.00252 -0.00105
Br13 -0.00099 -0.00002 -0.00033
Br14 0.00017 0.00007 0.00060
Br15 -0.00101 0.00065 0.00067
Br16 -0.00265 0.00038 0.00155
Br17 -0.00170 -0.00023 0.00063
Br18 0.02453 0.00326 0.00753
Br19 -0.00063 0.00054 0.00058
Br20 -0.00043 0.00033 0.00071
Br21 -0.00165 0.00080 -0.00001
Br22 -0.00051 0.00086 0.00261
Br23 0.00179 0.00228 -0.00092
Br24 -0.00030 0.00067 -0.00660
Br25 -0.00028 -0.00072 -0.00069
Br26 0.00084 0.00000 -0.00047
Br27 -0.00208 0.00067 -0.00082
Br28 0.00071 0.00079 -0.00113
Br29 -0.00182 -0.00050 0.00023
Br30 -0.00152 -0.00211 0.00241
Br31 -0.00140 -0.00011 -0.00041
Br32 -0.00025 0.00036 -0.00090
Br33 0.00025 -0.00003 -0.00100
Br34 -0.00015 0.00124 0.00099
Br35 -0.00148 0.00237 0.00212
Br36 0.00117 0.00016 0.00021
Br37 -0.00908 -0.00268 -0.00086
Br38 -0.00046 0.00070 0.00076
Br39 -0.00051 0.00008 -0.00018
Br40 -0.00218 -0.00022 0.00008
Br41 0.00148 0.00248 -0.00067
Br42 0.00099 -0.00096 0.00113
La1 0.00113 -0.00149 -0.00015
La2 -0.00091 0.00097 0.00037
La3 -0.00269 -0.00097 0.00050
La4 0.00219 -0.00101 0.00211
Ce1 0.00010 -0.00359 0.00035
Ce2 -0.00398 0.00355 -0.00881
Pb1 0.00273 -0.00019 -0.00028
Pb2 0.00319 -0.00026 -0.00174
Pb3 0.00006 -0.00124 0.00232
Pb4 -0.00348 -0.00230 0.00314
Pb5 0.00162 -0.00144 -0.00056
Pb6 -0.00115 -0.00030 0.00064

Br18 moved by 0.00007 0.01500 -0.00001; energy -247009.339250
Zn1 -0.00129 -0.00157 -0.00095
Zn2 0.00231 -0.00113 -0.00104
Zn3 0.00092 -0.00214 -0.00174
Zn4 0.00210 -0.00096 0.00149
Zn5 -0.00355 -0.00236 -0.00214
Zn6 0.00087 -0.00122 0.00018
Br1 0.00023 -0.00016 -0.00042
Br2 -0.00052 -0.00088 -0.00206
Br3 0.00132 -0.00008 -0.00066
Br4 0.00034 -0.00027 -0.00107
Br5 0.00170 -0.00033 -0.00019
Br6 0.00073 0.00039 0.00180
Br7 -0.00027 0.00092 -0.00011
Br8 -0.00194 0.00105 0.00127
Br9 0.00070 -0.00006 -0.00046
Br10 -0.00271 0.00190 0.00046
Br11 0.00004 -0.00026 -0.00048
Br12 0.00231 -0.00181 0.00028
Br13 -0.00097 0.00058 0.00042
Br14 0.00040 -0.00021 0.00104
Br15 -0.00055 0.00086 -0.00089
Br16 -0.00182 -0.00039 0.00126
Br17 -0.00365 0.00122 0.00414
Br18 -0.00316 -0.04004 0.00811
Br19 -0.00078 0.00031 0.00037
Br20 -0.00050 0.00122 0.00043
Br21 -0.00092 0.00083 -0.00018
Br22 -0.00032 0.00123 0.00278
Br23 0.00169 0.00134 -0.00099
Br24 0.00046 -0.00168 -0.00189
Br25 -0.00003 -0.00002 -0.00075
Br26 0.00008 0.00096 -0.00052
Br27 -0.00210 0.00053 -0.00074
Br28 0.00046 0.00061 -0.00109
Br29 0.00158 -0.00108 -0.00007
Br30 0.00111 0.00390 -0.00387
Br31 -0.00088 -0.00003 -0.00047
Br32 -0.00002 0.00022 -0.00085
Br33 0.00368 0.00352 -0.00086
Br34 -0.00001 0.00248 0.00085
Br35 -0.00410 0.00117 0.00294
Br36 0.00073 0.00185 0.00078
Br37 0.00369 -0.00021 0.00063
Br38 0.00002 0.00062 0.00014
Br39 0.00105 0.00227 -0.00069
Br40 -0.00186 0.00009 -0.00010
Br41 0.00127 0.00297 -0.00065
Br42 0.00095 0.01357 -0.00622
La1 0.00032 -0.00099 -0.00010
La2 -0.00043 0.00118 0.00401
La3 0.00222 0.00862 0.00187
La4 -0.00018 0.00143 0.00151
Ce1 -0.00001 -0.00363 0.00060
Ce2 -0.00153 0.00918 -0.00930
Pb1 0.00141 -0.00076 -0.00071
Pb2 0.00117 0.00108 -0.00032
Pb3 0.00092 -0.00056 0.00111
Pb4 -0.00136 -0.00167 0.00094
Pb5 -0.00020 -0.00313 0.00243
Pb6 -0.00107 -0.00049 0.00071

Br18 moved by -0.00007 -0.01500 0.00001; energy -247009.339250
Zn1 -0.00165 -0.00020 -0.00004
Zn2 0.00217 -0.00092 -0.00067
Zn3 -0.00134 -0.00155 -0.00039
Zn4 0.00206 0.00003 0.00224
Zn5 -0.00069 -0.00010 -0.00127
Zn6 0.00066 0.00227 0.00121
Br1 0.00101 -0.00015 -0.00011
Br2 -0.00071 -0.00063 0.00250
Br3 0.00214 -0.00096 -0.00063
Br4 0.00065 -0.00028 -0.00021
Br5 0.00160 -0.00076 0.00006
Br6 0.00078 0.00032 -0.00209
Br7 -0.00031 0.00087 0.00004
Br8 -0.00174 0.00093 0.00046
Br9 -0.00069 0.00097 0.00238
Br10 0.00010 0.00013 0.00165
Br11 0.00008 -0.00031 -0.00077
Br12 0.00146 -0.00148 -0.00085
Br13 -0.00095 -0.00015 -0.00040
Br14 0.00041 0.00028 0.00054
Br15 -0.00233 0.00089 0.00031
Br16 0.00103 -0.00040 -0.00024
Br17 -0.00115 -0.00155 -0.00343
Br18 0.00338 0.03955 -0.01018
Br19 -0.00058 0.00061 0.00053
Br20 -0.00039 -0.00028 0.00099
Br21 -0.00164 0.00077 -0.00003
Br22 -0.00039 0.00068 0.00229
Br23 0.00189 0.00164 -0.00038
Br24 0.00078 0.00217 -0.00014
Br25 -0.00053 -0.00134 -0.00113
Br26 0.00135 -0.00192 0.00004
Br27 -0.00197 0.00078 -0.00095
Br28 0.00076 0.00058 -0.00055
Br29 -0.00133 0.00030 -0.00051
Br30 -0.00209 -0.00391 0.00449
Br31 -0.00143 -0.00040 -0.00047
Br32 -0.00020 0.00020 -0.00031
Br33 -0.00144 -0.00153 -0.00127
Br34 -0.00016 0.00056 0.00074
Br35 0.00216 -0.00118 -0.00347
Br36 0.00105 -0.00022 0.00010
Br37 -0.00421 0.00054 -0.00001
Br38 -0.00069 0.00068 0.00118
Br39 -0.00111 -0.00060 -0.00008
Br40 -0.00231 -0.00029 0.00019
Br41 0.00157 0.00203 -0.00070
Br42 -0.00163 -0.01282 0.00566
La1 0.00119 -0.00170 -0.00063
La2 -0.00103 0.00108 -0.00127
La3 -0.00117 -0.01114 -0.00177
La4 -0.00119 -0.00039 0.00026
Ce1 -0.00038 -0.00191 -0.00040
Ce2 0.00405 -0.00666 0.00969
Pb1 0.00068 -0.00038 -0.00015
Pb2 0.00211 -0.00194 -0.00047
Pb3 0.00035 -0.00189 0.00121
Pb4 -0.00041 0.00056 0.00020
Pb5 0.00312 -0.00015 -0.00239
Pb6 -0.00075 0.00064 -0.00062

Br18 moved by 0.00320 0.00565 0.01352; energy -247009.339100
Zn1 -0.00179 -0.00188 -0.00145
Zn2 0.00288 -0.00101 -0.00193
Zn3 0.00216 -0.00265 -0.00328
Zn4 0.00163 -0.00213 0.00087
Zn5 -0.00263 -0.00138 -0.00093
Zn6 0.00091 -0.00008 0.00204
Br1 0.00108 -0.00044 0.00018
Br2 -0.00098 -0.00045 0.00670
Br3 0.00175 -0.00044 -0.00013
Br4 0.00075 -0.00048 0.00005
Br5 0.00206 -0.00007 0.00086
Br6 0.00072 0.00062 0.00218
Br7 -0.00003 0.00070 0.00046
Br8 -0.00227 0.00121 0.00214
Br9 -0.00037 0.00060 0.00195
Br10 0.00143 -0.00111 0.00015
Br11 0.00017 0.00049 0.00086
Br12 0.00432 0.00055 0.00078
Br13 -0.00124 0.00040 0.00056
Br14 0.00066 0.00002 0.00115
Br15 -0.00470 -0.00053 0.00083
Br16 -0.00051 -0.00028 -0.00099
Br17 -0.00543 0.00476 0.00700
Br18 -0.01386 -0.00787 -0.05900
Br19 -0.00098 0.00047 0.00055
Br20 -0.00074 0.00132 0.00126
Br21 -0.00113 0.00070 -0.00031
Br22 -0.00014 0.00131 0.00215
Br23 0.00210 -0.00154 0.00030
Br24 0.00464 -0.00105 0.01040
Br25 -0.00030 -0.00088 -0.00200
Br26 0.00099 -0.00100 -0.00049
Br27 -0.00238 0.00076 -0.00048
Br28 0.00055 0.00019 0.00033
Br29 -0.00004 -0.00019 -0.00081
Br30 -0.00171 -0.00274 0.00365
Br31 -0.00082 -0.00033 -0.00088
Br32 -0.00010 -0.00021 0.00027
Br33 0.00224 0.00187 -0.00222
Br34 0.00006 0.00190 0.00006
Br35 -0.00626 0.00344 0.00389
Br36 0.00062 0.00204 0.00060
Br37 0.00538 0.00089 -0.00063
Br38 -0.00057 0.00051 0.00113
Br39 0.00141 0.00283 -0.00105
Br40 -0.00244 -0.00013 0.00044
Br41 0.00160 0.00252 -0.00077
Br42 -0.00120 0.00077 -0.00486
La1 0.00114 -0.00159 -0.00214
La2 -0.00086 0.00121 -0.00154
La3 0.00156 0.00182 0.00699
La4 -0.00307 0.00244 0.00181
Ce1 -0.00126 -0.00160 0.00014
Ce2 0.00905 -0.00333 0.01990
Pb1 0.00178 -0.00140 0.00143
Pb2 0.00153 -0.00048 0.00150
Pb3 0.00113 -0.00159 -0.00208
Pb4 0.00021 0.00157 0.00412
Pb5 0.00151 -0.00089 0.00111
Pb6 -0.00025 0.00183 -0.00283

Br18 moved by -0.00320 -0.00565 -0.01352; energy -247009.339122
Zn1 -0.00115 0.00011 0.00048
Zn2 0.00159 -0.00104 0.00024
Zn3 -0.00262 -0.00103 0.00117
Zn4 0.00253 0.00125 0.00287
Zn5 -0.00166 -0.00109 -0.00250
Zn6 0.00062 0.00111 -0.00066
Br1 0.00014 0.00013 -0.00072
Br2 -0.00025 -0.00103 -0.00643
Br3 0.00170 -0.00059 -0.00117
Br4 0.00024 -0.00008 -0.00134
Br5 0.00124 -0.00103 -0.00101
Br6 0.00079 0.00009 -0.00249
Br7 -0.00055 0.00110 -0.00053
Br8 -0.00140 0.00077 -0.00043
Br9 0.00039 0.00030 -0.00009
Br10 -0.00402 0.00312 0.00198
Br11 -0.00005 -0.00107 -0.00211
Br12 -0.00062 -0.00393 -0.00141
Br13 -0.00068 0.00003 -0.00055
Br14 0.00015 0.00005 0.00042
Br15 0.00193 0.00227 -0.00142
Br16 -0.00034 -0.00051 0.00207
Br17 0.00068 -0.00525 -0.00646
Br18 0.01429 0.00696 0.05781
Br19 -0.00039 0.00046 0.00036
Br20 -0.00014 -0.00040 0.00016
Br21 -0.00145 0.00091 0.00010
Br22 -0.00058 0.00058 0.00292
Br23 0.00151 0.00461 -0.00169
Br24 -0.00324 0.00150 -0.01205
Br25 -0.00027 -0.00048 0.00015
Br26 0.00041 0.00009 -0.00001
Br27 -0.00169 0.00055 -0.00121
Br28 0.00067 0.00099 -0.00201
Br29 0.00033 -0.00059 0.00023
Br30 0.00075 0.00281 -0.00313
Br31 -0.00148 -0.00009 -0.00005
Br32 -0.00011 0.00063 -0.00145
Br33 0.00010 0.00023 0.00009
Br34 -0.00024 0.00115 0.00149
Br35 0.00425 -0.00338 -0.00438
Br36 0.00115 -0.00039 0.00028
Br37 -0.00589 -0.00054 0.00123
Br38 -0.00010 0.00079 0.00019
Br39 -0.00146 -0.00115 0.00028
Br40 -0.00172 -0.00006 -0.00037
Br41 0.00123 0.00249 -0.00059
Br42 0.00046 -0.00056 0.00446
La1 0.00035 -0.00110 0.00144
La2 -0.00059 0.00106 0.00435
La3 -0.00047 -0.00414 -0.00676
La4 0.00172 -0.00139 -0.00001
Ce1 0.00097 -0.00394 0.00013
Ce2 -0.00703 0.00665 -0.02058
Pb1 0.00032 0.00026 -0.00228
Pb2 0.00174 -0.00035 -0.00235
Pb3 0.00015 -0.00087 0.00441
Pb4 -0.00205 -0.00282 -0.00290
Pb5 0.00143 -0.00241 -0.00116
Pb6 -0.00159 -0.00173 0.00299

Br19 moved by 0.01500 -0.00001 0.00000; energy -247009.338850
Zn1 -0.00201 -0.00056 -0.00029
Zn2 0.00409 -0.00007 -0.00160
Zn3 0.06523 0.02278 -0.00173
Zn4 0.00033 0.00038 0.00200
Zn5 -0.00240 -0.00131 -0.00207
Zn6 0.00085 0.00048 0.00102
Br1 0.00079 -0.00011 -0.00026
Br2 -0.00059 -0.00105 0.00018
Br3 0.00244 -0.00047 -0.00141
Br4 0.00142 0.00234 -0.00070
Br5 0.00187 -0.00053 -0.00001
Br6 0.00094 0.00033 0.00008
Br7 0.00026 0.00099 -0.00001
Br8 0.00143 0.00362 0.00582
Br9 -0.00026 0.00066 0.00106
Br10 -0.00020 0.00151 0.00102
Br11 0.00247 -0.00169 -0.00205
Br12 0.00755 -0.00119 0.00181
Br13 -0.00105 0.00030 0.00053
Br14 0.00050 0.00004 0.00178
Br15 -0.00092 -0.00190 -0.00207
Br16 -0.00103 -0.00129 0.00038
Br17 0.00618 0.00011 -0.00309
Br18 0.00012 0.00001 -0.00113
Br19 -0.09174 -0.03231 0.00003
Br20 0.00172 0.00870 0.00103
Br21 -0.00188 0.00133 -0.00028
Br22 0.00011 0.00054 0.00290
Br23 0.00220 0.00142 -0.00078
Br24 0.00050 0.00021 -0.00083
Br25 -0.00033 -0.00075 -0.00128
Br26 0.00064 -0.00062 -0.00024
Br27 -0.00288 0.00067 -0.00080
Br28 0.00054 0.00099 -0.00119
Br29 0.00027 -0.00043 -0.00011
Br30 -0.00055 0.00001 0.00029
Br31 -0.00112 -0.00026 -0.00039
Br32 0.00001 0.00026 -0.00017
Br33 0.00137 0.00104 -0.00096
Br34 -0.00004 0.00147 0.00101
Br35 -0.00091 -0.00005 -0.00017
Br36 0.00091 0.00081 0.00035
Br37 -0.00166 0.00073 0.00309
Br38 -0.00059 0.00138 0.00093
Br39 -0.00013 0.00103 -0.00041
Br40 -0.00194 -0.00262 0.00231
Br41 0.00187 0.00267 -0.00073
Br42 -0.00006 0.00043 -0.00090
La1 0.00120 -0.00288 -0.00231
La2 0.00034 0.00061 0.00245
La3 0.00134 -0.00196 -0.00050
La4 -0.00087 0.00104 -0.00037
Ce1 -0.00088 -0.00365 0.00009
Ce2 -0.00133 0.00333 0.00123
Pb1 0.00088 -0.00090 -0.00134
Pb2 0.00551 -0.00169 -0.00456
Pb3 0.00048 -0.00101 0.00147
Pb4 -0.00100 -0.00046 0.00037
Pb5 0.00124 -0.00266 0.00158
Pb6 -0.00122 0.00022 -0.00005

Br19 moved by -0.01500 0.00001 0.00000; energy -247009.338848
Zn1 -0.00093 -0.00120 -0.00069
Zn2 0.00040 -0.00198 -0.00011
Zn3 -0.07016 -0.02901 -0.00056
Zn4 0.00383 -0.00127 0.00174
Zn5 -0.00185 -0.00116 -0.00135
Zn6 0.00067 0.00057 0.00037
Br1 0.00044 -0.00019 -0.00027
Br2 -0.00064 -0.00047 0.00021
Br3 0.00103 -0.00055 0.00010
Br4 -0.00042 -0.00284 -0.00059
Br5 0.00144 -0.00057 -0.00013
Br6 0.00057 0.00038 -0.00040
Br7 -0.00084 0.00080 -0.00005
Br8 -0.00519 -0.00169 -0.00419
Br9 0.00027 0.00025 0.00083
Br10 -0.00245 0.00052 0.00109
Br11 -0.00226 0.00105 0.00075
Br12 -0.00365 -0.00210 -0.00229
Br13 -0.00086 0.00013 -0.00051
Br14 0.00031 0.00003 -0.00020
Br15 -0.00195 0.00371 0.00148
Br16 0.00022 0.00049 0.00064
Br17 -0.01116 -0.00047 0.00395
Br18 0.00023 0.00021 -0.00058
Br19 0.09483 0.03597 0.00115
Br20 -0.00261 -0.00782 0.00039
Br21 -0.00069 0.00027 0.00007
Br22 -0.00081 0.00135 0.00219
Br23 0.00138 0.00159 -0.00060
Br24 0.00076 0.00028 -0.00118
Br25 -0.00023 -0.00061 -0.00058
Br26 0.00078 -0.00031 -0.00026
Br27 -0.00119 0.00065 -0.00087
Br28 0.00068 0.00021 -0.00046
Br29 -0.00003 -0.00035 -0.00046
Br30 -0.00042 0.00002 0.00029
Br31 -0.00119 -0.00016 -0.00055
Br32 -0.00023 0.00016 -0.00100
Br33 0.00095 0.00106 -0.00117
Br34 -0.00013 0.00158 0.00058
Br35 -0.00098 0.00005 -0.00040
Br36 0.00086 0.00082 0.00053
Br37 0.00114 -0.00038 -0.00250
Br38 -0.00008 -0.00008 0.00039
Br39 0.00006 0.00062 -0.00035
Br40 -0.00220 0.00244 -0.00224
Br41 0.00097 0.00233 -0.00062
Br42 -0.00065 -0.00011 0.00052
La1 0.00030 0.00019 0.00158
La2 -0.00178 0.00165 0.00032
La3 -0.00058 -0.00115 0.00014
La4 -0.00049 0.00000 0.00215
Ce1 0.00050 -0.00190 0.00010
Ce2 0.00387 -0.00073 -0.00071
Pb1 0.00123 -0.00024 0.00048
Pb2 -0.00219 0.00075 0.00365
Pb3 0.00079 -0.00143 0.00087
Pb4 -0.00072 -0.00063 0.00066
Pb5 0.00169 -0.00063 -0.00158
Pb6 -0.00062 -0.00008 0.00017

Br19 moved by 0.00007 0.01500 -0.00001; energy -247009.339153
Zn1 -0.00152 -0.00073 -0.00069
Zn2 0.00264 0.00039 -0.00255
Zn3 0.02569 0.00869 -0.00073
Zn4 0.00219 0.00029 0.00229
Zn5 -0.00202 -0.00123 -0.00121
Zn6 0.00094 0.00044 0.00096
Br1 0.00062 -0.00006 -0.00029
Br2 -0.00065 -0.00092 -0.00020
Br3 0.00197 -0.00048 -0.00094
Br4 0.00160 0.00234 -0.00099
Br5 0.00164 -0.00060 -0.00003
Br6 0.00086 0.00033 0.00025
Br7 0.00031 0.00106 0.00007
Br8 0.00012 0.00174 0.00345
Br9 -0.00031 0.00089 0.00115
Br10 0.00087 0.00241 0.00107
Br11 -0.00090 -0.00010 -0.00050
Br12 0.00330 -0.00249 -0.00019
Br13 -0.00099 0.00031 0.00068
Br14 0.00065 -0.00008 0.00199
Br15 -0.00572 0.00471 0.00106
Br16 -0.00090 -0.00183 -0.00004
Br17 0.00019 -0.00106 -0.00010
Br18 0.00010 -0.00004 -0.00077
Br19 -0.03483 -0.05308 -0.02245
Br20 0.00473 0.01563 0.00102
Br21 -0.00181 0.00167 -0.00043
Br22 -0.00077 0.00151 0.00188
Br23 0.00186 0.00176 -0.00089
Br24 0.00045 0.00018 -0.00063
Br25 -0.00036 -0.00061 -0.00112
Br26 0.00065 -0.00061 -0.00025
Br27 -0.00233 0.00304 0.00322
Br28 0.00048 0.00091 -0.00121
Br29 0.00030 -0.00050 -0.00006
Br30 -0.00050 0.00000 0.00041
Br31 -0.00106 -0.00034 -0.00048
Br32 0.00006 0.00043 -0.00017
Br33 0.00119 0.00100 -0.00106
Br34 -0.00017 0.00190 0.00077
Br35 -0.00100 -0.00008 -0.00001
Br36 0.00086 0.00086 0.00054
Br37 -0.00228 0.00090 0.00420
Br38 -0.00063 0.00179 0.00104
Br39 -0.00014 0.00112 -0.00040
Br40 -0.00414 0.00243 -0.00365
Br41 0.00154 0.00276 -0.00074
Br42 0.00010 0.00093 -0.00081
La1 0.00029 -0.00302 -0.00336
La2 -0.00030 0.00069 0.00196
La3 0.00164 -0.00215 -0.00105
La4 -0.00083 0.00142 -0.00040
Ce1 -0.00034 -0.00457 0.00056
Ce2 0.00146 0.00321 0.00080
Pb1 0.00068 -0.00116 -0.00171
Pb2 0.00500 0.01501 0.01685
Pb3 0.00063 -0.00142 0.00093
Pb4 -0.00093 -0.00031 0.00012
Pb5 0.00073 -0.00507 0.00254
Pb6 -0.00090 -0.00019 0.00026

Br19 moved by -0.00007 -0.01500 0.00001; energy -247009.339141
Zn1 -0.00143 -0.00103 -0.00030
Zn2 0.00184 -0.00245 0.00081
Zn3 -0.02701 -0.01238 -0.00143
Zn4 0.00198 -0.00120 0.00145
Zn5 -0.00224 -0.00123 -0.00220
Zn6 0.00058 0.00061 0.00042
Br1 0.00061 -0.00025 -0.00024
Br2 -0.00058 -0.00060 0.00059
Br3 0.00150 -0.00055 -0.00035
Br4 -0.00056 -0.00279 -0.00030
Br5 0.00166 -0.00049 -0.00011
Br6 0.00066 0.00038 -0.00056
Br7 -0.00090 0.00074 -0.00013
Br8 -0.00380 0.00027 -0.00171
Br9 0.00033 0.00002 0.00075
Br10 -0.00347 -0.00036 0.00104
Br11 0.00103 -0.00047 -0.00075
Br12 0.00047 -0.00084 -0.00039
Br13 -0.00093 0.00012 -0.00065
Br14 0.00016 0.00015 -0.00040
Br15 0.00276 -0.00287 -0.00161
Br16 0.00008 0.00103 0.00105
Br17 -0.00495 0.00074 0.00084
Br18 0.00025 0.00026 -0.00095
Br19 0.03429 0.05374 0.02275
Br20 -0.00575 -0.01501 0.00039
Br21 -0.00075 -0.00007 0.00021
Br22 0.00008 0.00037 0.00321
Br23 0.00172 0.00124 -0.00050
Br24 0.00080 0.00031 -0.00136
Br25 -0.00021 -0.00075 -0.00075
Br26 0.00077 -0.00032 -0.00025
Br27 -0.00175 -0.00176 -0.00499
Br28 0.00073 0.00028 -0.00044
Br29 -0.00005 -0.00028 -0.00052
Br30 -0.00047 0.00003 0.00017
Br31 -0.00125 -0.00008 -0.00045
Br32 -0.00028 -0.00001 -0.00099
Br33 0.00114 0.00110 -0.00107
Br34 0.00000 0.00116 0.00082
Br35 -0.00090 0.00008 -0.00056
Br36 0.00092 0.00077 0.00034
Br37 0.00173 -0.00054 -0.00355
Br38 -0.00004 -0.00050 0.00028
Br39 0.00007 0.00054 -0.00036
Br40 -0.00007 -0.00261 0.00366
Br41 0.00130 0.00225 -0.00061
Br42 -0.00081 -0.00061 0.00043
La1 0.00122 0.00031 0.00264
La2 -0.00115 0.00159 0.00081
La3 -0.00086 -0.00096 0.00066
La4 -0.00054 -0.00036 0.00215
Ce1 -0.00004 -0.00101 -0.00036
Ce2 0.00108 -0.00054 -0.00027
Pb1 0.00142 0.00001 0.00084
Pb2 -0.00154 -0.01546 -0.01686
Pb3 0.00064 -0.00104 0.00139
Pb4 -0.00079 -0.00077 0.00091
Pb5 0.00221 0.00179 -0.00255
Pb6 -0.00094 0.00033 -0.00014

Br19 moved by 0.00320 0.00565 0.01352; energy -247009.338977
Zn1 -0.00161 -0.00088 -0.00103
Zn2 0.00333 0.00030 -0.00420
Zn3 0.01835 0.00480 0.00128
Zn4 0.00199 0.00022 0.00306
Zn5 -0.00228 -0.00120 -0.00147
Zn6 0.00110 0.00064 0.00077
Br1 0.00078 -0.00018 -0.00018
Br2 -0.00060 -0.00093 -0.00063
Br3 0.00140 -0.00069 -0.00017
Br4 0.00105 0.00144 -0.00204
Br5 0.00179 -0.00056 0.00006
Br6 0.00096 0.00043 0.00059
Br7 0.00032 0.00123 -0.00002
Br8 0.00277 0.00383 0.00730
Br9 -0.00041 0.00107 0.00129
Br10 0.00199 0.00299 0.00107
Br11 -0.00053 -0.00013 -0.00095
Br12 0.00528 -0.00200 0.00068
Br13 -0.00102 0.00055 0.00149
Br14 0.00075 0.00003 0.00271
Br15 -0.00476 0.00313 -0.00037
Br16 -0.00142 -0.00114 0.00733
Br17 -0.00138 -0.00051 -0.00022
Br18 0.00002 -0.00004 -0.00073
Br19 -0.03380 -0.04799 -0.05743
Br20 0.00272 0.01061 -0.00066
Br21 -0.00193 0.00206 -0.00062
Br22 -0.00018 0.00074 0.00246
Br23 0.00196 0.00170 -0.00119
Br24 0.00020 0.00027 -0.00030
Br25 -0.00038 -0.00068 -0.00122
Br26 0.00045 -0.00084 -0.00011
Br27 -0.00267 0.00594 0.00624
Br28 0.00044 0.00099 -0.00151
Br29 0.00068 -0.00044 0.00011
Br30 -0.00065 -0.00018 0.00085
Br31 -0.00092 -0.00055 -0.00038
Br32 0.00027 0.00020 0.00056
Br33 0.00127 0.00106 -0.00094
Br34 -0.00013 0.00175 0.00094
Br35 -0.00104 -0.00011 0.00020
Br36 0.00082 0.00086 0.00082
Br37 -0.00317 0.00139 0.00601
Br38 -0.00049 0.00142 0.00068
Br39 -0.00019 0.00120 -0.00033
Br40 -0.00057 -0.00479 0.00319
Br41 0.00162 0.00279 -0.00082
Br42 0.00019 0.00090 -0.00090
La1 0.00017 -0.00452 -0.00303
La2 0.00081 0.00145 0.00226
La3 0.00232 -0.00258 -0.00178
La4 -0.00132 0.00142 -0.00273
Ce1 -0.00070 -0.00462 0.00141
Ce2 0.00071 0.00284 0.00173
Pb1 0.00046 -0.00165 -0.00271
Pb2 0.00611 0.02289 0.02990
Pb3 0.00080 -0.00172 0.00085
Pb4 -0.00088 -0.00007 -0.00050
Pb5 0.00110 -0.00453 0.00281
Pb6 -0.00198 0.00041 0.00051

Br19 moved by -0.00320 -0.00565 -0.01352; energy -247009.338975
Zn1 -0.00133 -0.00089 0.00004
Zn2 0.00115 -0.00235 0.00248
Zn3 -0.01945 -0.00873 -0.00315
Zn4 0.00218 -0.00113 0.00068
Zn5 -0.00198 -0.00127 -0.00193
Zn6 0.00043 0.00041 0.00062
Br1 0.00045 -0.00012 -0.00035
Br2 -0.00063 -0.00059 0.00103
Br3 0.00206 -0.00034 -0.00111
Br4 -0.00006 -0.00196 0.00073
Br5 0.00151 -0.00053 -0.00020
Br6 0.00055 0.00028 -0.00090
Br7 -0.00090 0.00057 -0.00004
Br8 -0.00655 -0.00188 -0.00567
Br9 0.00043 -0.00017 0.00061
Br10 -0.00456 -0.00093 0.00105
Br11 0.00064 -0.00043 -0.00029
Br12 -0.00142 -0.00133 -0.00121
Br13 -0.00090 -0.00011 -0.00146
Br14 0.00006 0.00004 -0.00111
Br15 0.00188 -0.00136 -0.00024
Br16 0.00057 0.00033 -0.00613
Br17 -0.00332 0.00017 0.00094
Br18 0.00033 0.00026 -0.00099
Br19 0.03275 0.04755 0.05631
Br20 -0.00360 -0.00966 0.00213
Br21 -0.00065 -0.00044 0.00040
Br22 -0.00053 0.00117 0.00260
Br23 0.00162 0.00131 -0.00019
Br24 0.00105 0.00021 -0.00169
Br25 -0.00018 -0.00068 -0.00066
Br26 0.00096 -0.00009 -0.00039
Br27 -0.00136 -0.00486 -0.00823
Br28 0.00077 0.00020 -0.00014
Br29 -0.00042 -0.00034 -0.00068
Br30 -0.00032 0.00020 -0.00027
Br31 -0.00138 0.00012 -0.00056
Br32 -0.00049 0.00023 -0.00172
Br33 0.00105 0.00103 -0.00119
Br34 -0.00005 0.00131 0.00064
Br35 -0.00086 0.00010 -0.00077
Br36 0.00096 0.00077 0.00007
Br37 0.00259 -0.00101 -0.00531
Br38 -0.00018 -0.00011 0.00065
Br39 0.00011 0.00046 -0.00043
Br40 -0.00363 0.00468 -0.00312
Br41 0.00123 0.00223 -0.00053
Br42 -0.00090 -0.00057 0.00051
La1 0.00134 0.00182 0.00226
La2 -0.00226 0.00083 0.00051
La3 -0.00153 -0.00055 0.00140
La4 -0.00005 -0.00035 0.00448
Ce1 0.00030 -0.00098 -0.00120
Ce2 0.00181 -0.00015 -0.00118
Pb1 0.00163 0.00048 0.00183
Pb2 -0.00254 -0.02205 -0.02875
Pb3 0.00047 -0.00074 0.00145
Pb4 -0.00084 -0.00101 0.00153
Pb5 0.00184 0.00123 -0.00278
Pb6 0.00015 -0.00026 -0.00041

Br20 moved by 0.01500 -0.00001 0.00000; energy -247009.339343
Zn1 -0.00163 -0.00080 -0.00043
Zn2 0.00377 -0.00110 -0.00093
Zn3 0.00500 -0.01767 -0.00092
Zn4 0.00139 -0.00056 0.00198
Zn5 -0.00230 -0.00117 -0.00232
Zn6 0.00074 0.00061 0.00070
Br1 0.00091 0.00001 -0.00038
Br2 -0.00061 -0.00089 0.00040
Br3 0.00183 -0.00054 -0.00069
Br4 0.00056 -0.00020 -0.00053
Br5 0.00169 -0.00064 -0.00009
Br6 0.00081 0.00033 -0.00016
Br7 0.00400 0.00186 0.00305
Br8 -0.00159 -0.00257 0.00560
Br9 -0.00002 0.00063 0.00087
Br10 -0.00108 0.00099 0.00104
Br11 0.00007 -0.00034 -0.00069
Br12 0.00222 -0.00161 -0.00030
Br13 -0.00113 0.00025 -0.00007
Br14 0.00049 0.00009 0.00065
Br15 -0.00176 0.00115 -0.00025
Br16 -0.00045 -0.00048 0.00062
Br17 0.00047 -0.00481 -0.00199
Br18 0.00016 0.00006 -0.00116
Br19 0.00146 0.00569 0.00126
Br20 -0.02701 0.01113 -0.00307
Br21 -0.00230 0.00069 -0.00008
Br22 0.00208 0.00122 0.00480
Br23 0.00186 0.00127 -0.00058
Br24 0.00062 0.00028 -0.00099
Br25 -0.00013 -0.00058 -0.00187
Br26 0.00071 -0.00047 -0.00023
Br27 -0.00156 0.00212 -0.00323
Br28 0.00438 -0.00147 -0.00145
Br29 0.00014 -0.00038 -0.00028
Br30 -0.00046 0.00005 0.00018
Br31 -0.00119 -0.00018 -0.00039
Br32 -0.00015 0.00019 -0.00059
Br33 0.00135 0.00115 -0.00092
Br34 -0.00003 0.00133 0.00091
Br35 -0.00080 -0.00001 -0.00041
Br36 0.00088 0.00077 0.00043
Br37 -0.00042 0.00023 0.00046
Br38 -0.00112 -0.00076 -0.00022
Br39 -0.00011 0.00082 -0.00042
Br40 -0.00227 -0.00040 -0.00007
Br41 0.00202 0.00268 -0.00075
Br42 0.00017 0.00063 -0.00120
La1 0.00373 -0.00027 0.00628
La2 -0.00108 0.00146 0.00195
La3 0.00054 -0.00159 0.00014
La4 -0.00062 0.00043 0.00073
Ce1 -0.00064 -0.00260 -0.00067
Ce2 0.00075 0.00232 0.00009
Pb1 0.00108 -0.00053 -0.00042
Pb2 0.00177 -0.00086 -0.00138
Pb3 -0.00098 -0.00103 0.00151
Pb4 -0.00097 -0.00068 0.00062
Pb5 0.00531 0.00458 -0.00418
Pb6 -0.00053 0.00016 0.00004

Br20 moved by -0.01500 0.00001 0.00000; energy -247009.339359
Zn1 -0.00131 -0.00096 -0.00056
Zn2 0.00072 -0.00094 -0.00079
Zn3 -0.00516 0.01405 -0.00120
Zn4 0.00276 -0.00036 0.00176
Zn5 -0.00196 -0.00129 -0.00111
Zn6 0.00079 0.00044 0.00068
Br1 0.00032 -0.00032 -0.00016
Br2 -0.00061 -0.00063 -0.00001
Br3 0.00163 -0.00050 -0.00059
Br4 0.00043 -0.00035 -0.00076
Br5 0.00161 -0.00046 -0.00005
Br6 0.00070 0.00038 -0.00015
Br7 -0.00468 -0.00010 -0.00320
Br8 -0.00207 0.00456 -0.00389
Br9 0.00002 0.00028 0.00103
Br10 -0.00153 0.00106 0.00108
Br11 0.00005 -0.00023 -0.00056
Br12 0.00154 -0.00171 -0.00028
Br13 -0.00078 0.00018 0.00009
Br14 0.00032 -0.00003 0.00095
Br15 -0.00109 0.00061 -0.00034
Br16 -0.00036 -0.00031 0.00042
Br17 -0.00530 0.00452 0.00279
Br18 0.00019 0.00016 -0.00055
Br19 -0.00286 -0.00475 -0.00036
Br20 0.02562 -0.01023 0.00433
Br21 -0.00027 0.00090 -0.00013
Br22 -0.00271 0.00070 0.00037
Br23 0.00173 0.00173 -0.00080
Br24 0.00064 0.00020 -0.00101
Br25 -0.00043 -0.00078 0.00001
Br26 0.00071 -0.00046 -0.00026
Br27 -0.00251 -0.00079 0.00151
Br28 -0.00304 0.00258 -0.00023
Br29 0.00011 -0.00040 -0.00029
Br30 -0.00051 -0.00002 0.00040
Br31 -0.00112 -0.00024 -0.00055
Br32 -0.00007 0.00024 -0.00057
Br33 0.00098 0.00095 -0.00120
Br34 -0.00014 0.00172 0.00068
Br35 -0.00110 0.00000 -0.00016
Br36 0.00089 0.00085 0.00046
Br37 -0.00011 0.00012 0.00017
Br38 0.00043 0.00208 0.00154
Br39 0.00003 0.00083 -0.00034
Br40 -0.00190 0.00020 0.00015
Br41 0.00080 0.00233 -0.00059
Br42 -0.00088 -0.00030 0.00081
La1 -0.00213 -0.00241 -0.00687
La2 -0.00037 0.00081 0.00083
La3 0.00023 -0.00153 -0.00052
La4 -0.00075 0.00062 0.00102
Ce1 0.00026 -0.00296 0.00087
Ce2 0.00180 0.00032 0.00044
Pb1 0.00103 -0.00062 -0.00045
Pb2 0.00150 0.00001 0.00059
Pb3 0.00225 -0.00144 0.00082
Pb4 -0.00075 -0.00041 0.00041
Pb5 -0.00228 -0.00791 0.00424
Pb6 -0.00130 -0.00002 0.00007

Br20 moved by 0.00007 0.01500 -0.00001; energy -247009.338816
Zn1 -0.00140 -0.00090 0.00004
Zn2 -0.00018 -0.00292 0.00074
Zn3 -0.01395 0.04131 -0.00171
Zn4 0.00222 0.00081 0.00164
Zn5 -0.00212 -0.00092 -0.00176
Zn6 0.00083 0.00067 0.00132
Br1 0.00050 -0.00008 -0.00015
Br2 -0.00053 0.00002 -0.00018
Br3 0.00176 -0.00028 -0.00074
Br4 0.00079 0.00071 -0.00070
Br5 0.00159 -0.00018 0.00003
Br6 0.00056 0.00009 -0.00063
Br7 0.00215 0.00051 0.00122
Br8 -0.00550 0.00772 -0.01075
Br9 -0.00035 0.00048 0.00129
Br10 -0.00111 0.00166 0.00115
Br11 0.00005 -0.00081 -0.00089
Br12 0.00151 -0.00154 -0.00014
Br13 -0.00078 0.00025 -0.00071
Br14 0.00077 -0.00087 0.00200
Br15 -0.00187 0.00318 -0.00041
Br16 -0.00046 -0.00050 0.00127
Br17 -0.00849 0.00854 0.00408
Br18 0.00032 0.00085 -0.00025
Br19 0.00770 0.01595 0.00337
Br20 0.01082 -0.09885 0.00281
Br21 -0.00374 0.00131 -0.00032
Br22 -0.00003 0.00059 0.00289
Br23 0.00280 0.00251 -0.00037
Br24 0.00061 0.00036 -0.00097
Br25 -0.00031 -0.00139 -0.00166
Br26 0.00065 -0.00062 -0.00033
Br27 -0.00080 0.00039 -0.00301
Br28 -0.00176 0.00142 -0.00036
Br29 0.00020 -0.00040 -0.00020
Br30 -0.00046 0.00009 0.00045
Br31 -0.00113 -0.00032 -0.00042
Br32 0.00006 0.00027 -0.00033
Br33 0.00114 0.00102 -0.00097
Br34 -0.00012 0.00126 0.00061
Br35 -0.00074 0.00010 -0.00057
Br36 0.00084 0.00076 0.00007
Br37 -0.00074 0.00056 0.00093
Br38 -0.00126 0.01348 0.00756
Br39 -0.00019 0.00081 -0.00054
Br40 -0.00189 0.00171 0.00025
Br41 0.00156 0.00182 -0.00058
Br42 0.00238 0.00383 -0.00648
La1 0.00119 0.00665 0.00274
La2 0.00079 -0.00059 0.00063
La3 0.00120 -0.00260 0.00210
La4 -0.00068 0.00051 -0.00004
Ce1 0.00053 -0.00271 0.00031
Ce2 0.00148 -0.00338 -0.00032
Pb1 0.00114 -0.00041 -0.00005
Pb2 0.00212 -0.00353 -0.00408
Pb3 0.00007 0.00035 0.00092
Pb4 -0.00091 -0.00060 0.00015
Pb5 0.00284 0.00354 0.00041
Pb6 -0.00166 -0.00169 -0.00031

Br20 moved by -0.00007 -0.01500 0.00001; energy -247009.338820
Zn1 -0.00155 -0.00086 -0.00103
Zn2 0.00465 0.00089 -0.00245
Zn3 0.01225 -0.04101 -0.00051
Zn4 0.00195 -0.00172 0.00211
Zn5 -0.00214 -0.00155 -0.00165
Zn6 0.00070 0.00038 0.00007
Br1 0.00073 -0.00022 -0.00039
Br2 -0.00069 -0.00154 0.00056
Br3 0.00170 -0.00075 -0.00055
Br4 0.00020 -0.00125 -0.00059
Br5 0.00171 -0.00092 -0.00016
Br6 0.00096 0.00061 0.00032
Br7 -0.00270 0.00130 -0.00128
Br8 0.00171 -0.00567 0.01231
Br9 0.00035 0.00044 0.00061
Br10 -0.00150 0.00039 0.00097
Br11 0.00007 0.00023 -0.00037
Br12 0.00225 -0.00178 -0.00043
Br13 -0.00113 0.00018 0.00074
Br14 0.00004 0.00093 -0.00038
Br15 -0.00098 -0.00144 -0.00019
Br16 -0.00035 -0.00029 -0.00022
Br17 0.00359 -0.00876 -0.00326
Br18 0.00003 -0.00065 -0.00145
Br19 -0.00886 -0.01467 -0.00244
Br20 -0.01024 0.09622 -0.00125
Br21 0.00120 0.00028 0.00011
Br22 -0.00069 0.00131 0.00217
Br23 0.00076 0.00049 -0.00102
Br24 0.00065 0.00012 -0.00102
Br25 -0.00024 0.00004 -0.00024
Br26 0.00077 -0.00031 -0.00017
Br27 -0.00326 0.00088 0.00131
Br28 0.00300 -0.00021 -0.00130
Br29 0.00005 -0.00038 -0.00037
Br30 -0.00051 -0.00006 0.00013
Br31 -0.00117 -0.00011 -0.00052
Br32 -0.00027 0.00017 -0.00081
Br33 0.00119 0.00107 -0.00115
Br34 -0.00005 0.00179 0.00098
Br35 -0.00117 -0.00011 0.00001
Br36 0.00094 0.00086 0.00082
Br37 0.00021 -0.00021 -0.00030
Br38 0.00061 -0.01264 -0.00651
Br39 0.00012 0.00085 -0.00021
Br40 -0.00227 -0.00191 -0.00017
Br41 0.00128 0.00319 -0.00077
Br42 -0.00314 -0.00356 0.00621
La1 0.00030 -0.00935 -0.00351
La2 -0.00227 0.00284 0.00216
La3 -0.00044 -0.00050 -0.00252
La4 -0.00069 0.00054 0.00178
Ce1 -0.00091 -0.00289 -0.00009
Ce2 0.00108 0.00603 0.00086
Pb1 0.00096 -0.00073 -0.00083
Pb2 0.00115 0.00268 0.00325
Pb3 0.00119 -0.00279 0.00139
Pb4 -0.00080 -0.00049 0.00087
Pb5 -0.00011 -0.00725 -0.00010
Pb6 -0.00016 0.00182 0.00044

Br20 moved by 0.00320 0.00565 0.01352; energy -247009.339117
Zn1 -0.00177 -0.00069 -0.00095
Zn2 0.00223 0.00003 -0.00111
Zn3 -0.00332 0.00630 0.00278
Zn4 0.00200 -0.00048 0.00299
Zn5 -0.00222 -0.00109 -0.00289
Zn6 0.00030 0.00092 -0.00185
Br1 0.00065 0.00013 -0.00030
Br2 -0.00046 -0.00035 -0.00094
Br3 0.00166 -0.00051 -0.00059
Br4 0.00043 0.00016 -0.00136
Br5 0.00183 -0.00046 0.00008
Br6 0.00080 0.00009 0.00023
Br7 0.00607 0.00187 0.00174
Br8 -0.00004 -0.00332 0.00289
Br9 -0.00197 0.00170 0.00178
Br10 -0.00148 0.00122 0.00135
Br11 0.00007 -0.00069 -0.00170
Br12 0.00153 -0.00157 -0.00038
Br13 -0.00094 0.00015 0.00063
Br14 0.00144 -0.00223 0.00541
Br15 -0.00142 0.00079 -0.00039
Br16 -0.00036 -0.00040 0.00123
Br17 -0.00720 0.00588 0.00244
Br18 0.00022 0.00013 -0.00005
Br19 0.00318 0.00761 0.00011
Br20 -0.00522 -0.03199 -0.04958
Br21 -0.00065 0.00069 -0.00010
Br22 0.00225 0.00116 0.00497
Br23 0.00140 0.00151 -0.00126
Br24 0.00074 0.00029 -0.00057
Br25 -0.00146 -0.00217 0.00571
Br26 0.00078 0.00030 0.00039
Br27 -0.00370 -0.00190 0.00076
Br28 -0.00053 0.00133 -0.00189
Br29 0.00006 -0.00027 0.00001
Br30 -0.00059 0.00008 0.00081
Br31 -0.00133 -0.00001 -0.00007
Br32 0.00096 0.00199 0.00086
Br33 0.00140 0.00142 -0.00047
Br34 -0.00009 0.00096 0.00131
Br35 -0.00125 -0.00007 0.00004
Br36 0.00086 0.00061 0.00110
Br37 -0.00022 0.00021 0.00109
Br38 -0.00112 0.00977 0.00271
Br39 0.00031 0.00019 0.00004
Br40 -0.00221 0.00021 0.00007
Br41 0.00123 0.00233 -0.00080
Br42 -0.00075 -0.00047 0.00120
La1 0.00420 0.00533 0.02541
La2 0.00038 -0.00016 0.00182
La3 0.00021 -0.00107 -0.00181
La4 -0.00137 -0.00020 -0.00167
Ce1 -0.00031 -0.00254 0.00110
Ce2 0.00221 -0.00066 0.00067
Pb1 0.00175 0.00010 -0.00230
Pb2 0.00143 -0.00155 -0.00192
Pb3 -0.00046 -0.00019 0.00134
Pb4 -0.00039 -0.00093 -0.00108
Pb5 0.00198 0.00189 -0.00008
Pb6 -0.00173 -0.00133 0.00100

Br20 moved by -0.00320 -0.00565 -0.01352; energy -247009.339085
Zn1 -0.00117 -0.00107 -0.00004
Zn2 0.00227 -0.00208 -0.00060
Zn3 0.00281 -0.00981 -0.00512
Zn4 0.00216 -0.00042 0.00074
Zn5 -0.00204 -0.00137 -0.00052
Zn6 0.00122 0.00014 0.00323
Br1 0.00058 -0.00044 -0.00023
Br2 -0.00077 -0.00117 0.00134
Br3 0.00180 -0.00052 -0.00069
Br4 0.00056 -0.00071 0.00008
Br5 0.00147 -0.00064 -0.00022
Br6 0.00072 0.00062 -0.00054
Br7 -0.00679 -0.00010 -0.00184
Br8 -0.00366 0.00535 -0.00111
Br9 0.00203 -0.00082 0.00010
Br10 -0.00113 0.00083 0.00076
Br11 0.00005 0.00012 0.00046
Br12 0.00223 -0.00174 -0.00019
Br13 -0.00098 0.00029 -0.00061
Br14 -0.00066 0.00235 -0.00391
Br15 -0.00143 0.00098 -0.00021
Br16 -0.00046 -0.00039 -0.00020
Br17 0.00236 -0.00621 -0.00167
Br18 0.00012 0.00009 -0.00168
Br19 -0.00455 -0.00670 0.00074
Br20 0.00468 0.03335 0.05317
Br21 -0.00196 0.00091 -0.00012
Br22 -0.00286 0.00075 0.00017
Br23 0.00219 0.00150 -0.00012
Br24 0.00051 0.00020 -0.00143
Br25 0.00085 0.00076 -0.00740
Br26 0.00064 -0.00122 -0.00089
Br27 -0.00035 0.00325 -0.00247
Br28 0.00175 -0.00013 0.00027
Br29 0.00020 -0.00051 -0.00059
Br30 -0.00037 -0.00005 -0.00024
Br31 -0.00097 -0.00042 -0.00088
Br32 -0.00120 -0.00160 -0.00204
Br33 0.00092 0.00067 -0.00167
Br34 -0.00008 0.00209 0.00027
Br35 -0.00064 0.00007 -0.00061
Br36 0.00092 0.00101 -0.00022
Br37 -0.00032 0.00014 -0.00048
Br38 0.00046 -0.00870 -0.00144
Br39 -0.00039 0.00146 -0.00081
Br40 -0.00196 -0.00041 0.00002
Br41 0.00162 0.00268 -0.00055
Br42 0.00007 0.00082 -0.00164
La1 -0.00289 -0.00844 -0.02814
La2 -0.00184 0.00243 0.00093
La3 0.00057 -0.00205 0.00147
La4 0.00001 0.00125 0.00347
Ce1 -0.00006 -0.00302 -0.00090
Ce2 0.00032 0.00329 -0.00015
Pb1 0.00033 -0.00126 0.00146
Pb2 0.00184 0.00071 0.00115
Pb3 0.00174 -0.00228 0.00097
Pb4 -0.00133 -0.00015 0.00213
Pb5 0.00095 -0.00519 0.00012
Pb6 -0.00009 0.00149 -0.00091

Br21 moved by 0.01500 -0.00001 0.00000; energy -247009.338873
Zn1 -0.00165 -0.00086 -0.00021
Zn2 0.00241 -0.00089 -0.00133
Zn3 -0.00036 -0.00062 -0.00118
Zn4 0.00086 -0.00029 0.00237
Zn5 -0.00198 -0.00344 -0.00256
Zn6 0.00047 0.00036 0.00350
Br1 0.00100 -0.00025 -0.00042
Br2 -0.00037 -0.00066 0.00027
Br3 0.00195 -0.00071 -0.00096
Br4 0.00113 -0.00356 -0.00547
Br5 0.00168 -0.00061 -0.00017
Br6 0.00090 0.00057 -0.00063
Br7 0.00035 0.00079 0.00011
Br8 -0.00184 0.00075 0.00124
Br9 -0.00032 0.00058 0.00078
Br10 0.00524 -0.00468 0.00178
Br11 0.00021 -0.00025 -0.00081
Br12 0.00219 -0.00140 -0.00038
Br13 -0.00099 0.00030 0.00053
Br14 0.00015 -0.00031 0.00146
Br15 0.00282 0.00625 0.00153
Br16 -0.00072 -0.00069 0.00091
Br17 -0.00198 -0.00022 0.00028
Br18 0.00053 0.00047 -0.00092
Br19 -0.00127 -0.00005 0.00011
Br20 -0.00145 -0.00198 0.00269
Br21 -0.08916 0.00123 0.00398
Br22 0.00181 0.00471 0.00209
Br23 0.01230 0.00135 -0.00228
Br24 0.00077 0.00032 -0.00127
Br25 0.00173 -0.00438 -0.00461
Br26 0.00072 -0.00112 -0.00074
Br27 -0.00224 0.00050 -0.00065
Br28 0.00024 0.00213 -0.00511
Br29 -0.00001 -0.00062 -0.00011
Br30 -0.00044 0.00004 0.00010
Br31 -0.00168 0.00018 -0.00012
Br32 -0.00003 0.00024 -0.00033
Br33 0.00171 0.00165 -0.00077
Br34 0.00458 0.00402 0.00601
Br35 -0.00031 0.00003 -0.00036
Br36 0.00103 0.00091 0.00002
Br37 -0.00073 0.00117 -0.00042
Br38 -0.00133 0.00101 0.00231
Br39 0.00005 0.00111 -0.00266
Br40 -0.00227 -0.00005 0.00015
Br41 0.00733 0.00451 -0.00067
Br42 0.00162 0.00229 -0.00310
La1 0.00089 -0.00120 -0.00213
La2 0.00083 0.00080 0.00306
La3 0.00021 -0.00266 0.00191
La4 -0.00007 0.00037 0.00079
Ce1 0.03179 0.00273 -0.00922
Ce2 -0.00294 0.00127 0.00171
Pb1 0.00187 0.00067 -0.00305
Pb2 0.00485 0.00062 -0.00040
Pb3 -0.00067 -0.00194 0.00232
Pb4 -0.00139 -0.00069 0.00042
Pb5 0.02134 -0.00979 0.01067
Pb6 -0.00133 -0.00001 -0.00008

Br21 moved by -0.01500 0.00001 0.00000; energy -247009.338916
Zn1 -0.00129 -0.00090 -0.00077
Zn2 0.00207 -0.00116 -0.00037
Zn3 -0.00008 -0.00308 -0.00093
Zn4 0.00333 -0.00063 0.00137
Zn5 -0.00227 0.00098 -0.00087
Zn6 0.00104 0.00072 -0.00214
Br1 0.00023 -0.00006 -0.00012
Br2 -0.00085 -0.00083 0.00011
Br3 0.00151 -0.00032 -0.00033
Br4 -0.00018 0.00297 0.00417
Br5 0.00162 -0.00049 0.00002
Br6 0.00061 0.00015 0.00030
Br7 -0.00093 0.00101 -0.00018
Br8 -0.00184 0.00123 0.00048
Br9 0.00033 0.00032 0.00110
Br10 -0.00771 0.00653 0.00036
Br11 -0.00009 -0.00033 -0.00045
Br12 0.00154 -0.00197 -0.00020
Br13 -0.00092 0.00012 -0.00052
Br14 0.00065 0.00039 0.00011
Br15 -0.00564 -0.00463 -0.00217
Br16 -0.00009 -0.00008 0.00013
Br17 -0.00281 -0.00015 0.00048
Br18 -0.00019 -0.00025 -0.00080
Br19 -0.00008 0.00100 0.00081
Br20 0.00058 0.00294 -0.00130
Br21 0.08569 -0.00066 -0.00234
Br22 -0.00256 -0.00280 0.00298
Br23 -0.00860 0.00156 0.00090
Br24 0.00049 0.00017 -0.00074
Br25 -0.00231 0.00309 0.00280
Br26 0.00070 0.00019 0.00025
Br27 -0.00183 0.00081 -0.00104
Br28 0.00096 -0.00094 0.00337
Br29 0.00026 -0.00016 -0.00047
Br30 -0.00052 -0.00001 0.00047
Br31 -0.00063 -0.00060 -0.00082
Br32 -0.00020 0.00018 -0.00084
Br33 0.00061 0.00045 -0.00136
Br34 -0.00467 -0.00092 -0.00436
Br35 -0.00160 -0.00003 -0.00021
Br36 0.00075 0.00071 0.00086
Br37 0.00021 -0.00078 0.00101
Br38 0.00066 0.00028 -0.00099
Br39 -0.00008 0.00054 0.00189
Br40 -0.00189 -0.00014 -0.00007
Br41 -0.00449 0.00058 -0.00070
Br42 -0.00241 -0.00202 0.00271
La1 0.00061 -0.00150 0.00143
La2 -0.00228 0.00148 -0.00030
La3 0.00052 -0.00045 -0.00228
La4 -0.00129 0.00066 0.00099
Ce1 -0.02939 -0.00772 0.00851
Ce2 0.00535 0.00167 -0.00108
Pb1 0.00027 -0.00182 0.00223
Pb2 -0.00159 -0.00161 -0.00044
Pb3 0.00193 -0.00053 0.00004
Pb4 -0.00033 -0.00041 0.00061
Pb5 -0.02038 0.00715 -0.01153
Pb6 -0.00050 0.00015 0.00022

Br21 moved by 0.00007 0.01500 -0.00001; energy -247009.339380
Zn1 -0.00135 -0.00094 -0.00065
Zn2 0.00218 -0.00118 -0.00086
Zn3 -0.00047 -0.00276 -0.00113
Zn4 0.00084 -0.00163 0.00272
Zn5 -0.00251 -0.00118 -0.00299
Zn6 0.00055 0.00090 -0.00044
Br1 0.00055 -0.00030 -0.00027
Br2 -0.00049 -0.00091 0.00040
Br3 0.00164 -0.00040 -0.00044
Br4 -0.00196 0.00101 0.00335
Br5 0.00160 -0.00063 -0.00015
Br6 0.00076 0.00047 -0.00028
Br7 -0.00026 0.00092 -0.00014
Br8 -0.00183 0.00117 0.00077
Br9 -0.00003 0.00036 0.00088
Br10 -0.00452 0.00231 0.00132
Br11 0.00013 -0.00019 -0.00090
Br12 0.00188 -0.00038 -0.00015
Br13 -0.00096 0.00014 -0.00010
Br14 0.00033 0.00010 0.00053
Br15 0.00352 0.00463 0.00169
Br16 -0.00004 0.00044 -0.00040
Br17 -0.00239 0.00025 0.00043
Br18 0.00018 0.00014 -0.00098
Br19 -0.00016 0.00131 0.00134
Br20 -0.00056 0.00098 0.00040
Br21 -0.00064 -0.02322 0.00522
Br22 0.00391 0.00630 0.00173
Br23 0.00166 -0.00031 -0.00154
Br24 0.00084 0.00028 -0.00128
Br25 -0.00308 0.00181 0.00057
Br26 0.00084 -0.00019 -0.00013
Br27 -0.00204 0.00082 -0.00084
Br28 0.00091 0.00077 -0.00186
Br29 -0.00007 -0.00032 -0.00033
Br30 -0.00048 0.00003 0.00039
Br31 -0.00138 0.00000 -0.00027
Br32 -0.00016 0.00023 -0.00079
Br33 0.00126 0.00120 -0.00079
Br34 0.00093 0.00113 0.00184
Br35 -0.00106 0.00001 -0.00033
Br36 0.00096 0.00075 0.00056
Br37 0.00075 0.00335 -0.00293
Br38 -0.00016 0.00047 0.00046
Br39 0.00002 0.00025 0.00036
Br40 -0.00203 -0.00011 0.00006
Br41 0.00100 0.00251 -0.00073
Br42 -0.00027 -0.00060 0.00087
La1 0.00074 -0.00140 0.00034
La2 -0.00103 0.00192 0.00047
La3 -0.00033 -0.00099 -0.00001
La4 -0.00042 -0.00030 0.00153
Ce1 0.00805 0.00217 -0.00323
Ce2 0.00026 0.00148 0.00005
Pb1 0.00165 -0.00029 0.00037
Pb2 0.00153 -0.00422 -0.00078
Pb3 0.00049 -0.00143 0.00182
Pb4 -0.00082 -0.00090 0.00043
Pb5 -0.00744 0.00364 -0.00554
Pb6 -0.00102 0.00051 0.00033

Br21 moved by -0.00007 -0.01500 0.00001; energy -247009.339355
Zn1 -0.00160 -0.00082 -0.00033
Zn2 0.00230 -0.00086 -0.00084
Zn3 0.00006 -0.00092 -0.00099
Zn4 0.00330 0.00074 0.00103
Zn5 -0.00175 -0.00127 -0.00042
Zn6 0.00097 0.00016 0.00183
Br1 0.00068 -0.00001 -0.00027
Br2 -0.00074 -0.00060 -0.00002
Br3 0.00182 -0.00063 -0.00085
Br4 0.00298 -0.00155 -0.00469
Br5 0.00170 -0.00047 0.00001
Br6 0.00076 0.00024 -0.00003
Br7 -0.00033 0.00088 0.00007
Br8 -0.00185 0.00081 0.00096
Br9 0.00004 0.00054 0.00101
Br10 0.00197 -0.00028 0.00079
Br11 -0.00001 -0.00039 -0.00035
Br12 0.00189 -0.00293 -0.00043
Br13 -0.00095 0.00029 0.00012
Br14 0.00047 -0.00003 0.00106
Br15 -0.00649 -0.00295 -0.00234
Br16 -0.00079 -0.00126 0.00148
Br17 -0.00243 -0.00058 0.00034
Br18 0.00017 0.00007 -0.00073
Br19 -0.00122 -0.00042 -0.00047
Br20 -0.00033 -0.00004 0.00101
Br21 -0.00177 0.02512 -0.00543
Br22 -0.00449 -0.00422 0.00331
Br23 0.00191 0.00334 0.00016
Br24 0.00041 0.00020 -0.00071
Br25 0.00244 -0.00312 -0.00242
Br26 0.00058 -0.00074 -0.00037
Br27 -0.00203 0.00049 -0.00085
Br28 0.00031 0.00041 0.00023
Br29 0.00033 -0.00047 -0.00024
Br30 -0.00049 0.00000 0.00019
Br31 -0.00092 -0.00043 -0.00067
Br32 -0.00006 0.00018 -0.00037
Br33 0.00106 0.00089 -0.00135
Br34 -0.00112 0.00192 -0.00027
Br35 -0.00084 -0.00002 -0.00024
Br36 0.00082 0.00088 0.00033
Br37 -0.00132 -0.00309 0.00367
Br38 -0.00052 0.00083 0.00086
Br39 -0.00010 0.00140 -0.00114
Br40 -0.00214 -0.00008 0.00002
Br41 0.00184 0.00247 -0.00061
Br42 -0.00044 0.00093 -0.00126
La1 0.00076 -0.00129 -0.00107
La2 -0.00043 0.00033 0.00229
La3 0.00112 -0.00214 -0.00038
La4 -0.00096 0.00136 0.00021
Ce1 -0.00853 -0.00788 0.00348
Ce2 0.00230 0.00114 0.00047
Pb1 0.00044 -0.00087 -0.00124
Pb2 0.00176 0.00337 -0.00001
Pb3 0.00078 -0.00102 0.00050
Pb4 -0.00090 -0.00019 0.00060
Pb5 0.01033 -0.00706 0.00555
Pb6 -0.00080 -0.00038 -0.00022

Br21 moved by 0.00320 0.00565 0.01352; energy -247009.339339
Zn1 -0.00135 -0.00099 -0.00100
Zn2 0.00224 -0.00106 -0.00134
Zn3 -0.00028 -0.00160 -0.00109
Zn4 0.00085 -0.00032 0.00241
Zn5 -0.00226 -0.00242 -0.00197
Zn6 0.00114 -0.00011 0.00088
Br1 0.00056 -0.00022 -0.00010
Br2 -0.00066 -0.00066 0.00025
Br3 0.00158 -0.00031 -0.00034
Br4 -0.00252 0.00252 0.00340
Br5 0.00174 -0.00035 0.00023
Br6 0.00067 0.00017 0.00016
Br7 -0.00021 0.00084 0.00006
Br8 -0.00183 0.00094 0.00101
Br9 -0.00008 0.00038 0.00115
Br10 0.00047 -0.00029 0.00045
Br11 0.00016 -0.00036 -0.00072
Br12 0.00207 -0.00123 -0.00034
Br13 -0.00095 0.00031 0.00044
Br14 0.00035 -0.00019 0.00133
Br15 0.00274 0.00507 0.00108
Br16 -0.00032 -0.00022 0.00016
Br17 -0.00228 -0.00010 0.00030
Br18 0.00016 0.00013 -0.00108
Br19 -0.00077 0.00039 0.00036
Br20 -0.00068 -0.00005 0.00110
Br21 -0.01647 -0.00333 -0.02574
Br22 0.00176 0.00321 0.00136
Br23 0.00421 0.00194 -0.00076
Br24 0.00053 0.00022 -0.00078
Br25 -0.00227 0.00015 -0.00191
Br26 0.00069 -0.00046 -0.00031
Br27 -0.00204 0.00054 -0.00074
Br28 -0.00005 0.00035 -0.00053
Br29 0.00018 -0.00047 -0.00022
Br30 -0.00049 0.00001 0.00067
Br31 -0.00133 -0.00004 -0.00040
Br32 0.00000 0.00016 -0.00010
Br33 0.00133 0.00133 -0.00092
Br34 0.00423 0.00307 0.00305
Br35 -0.00072 -0.00009 -0.00021
Br36 0.00077 0.00085 0.00065
Br37 -0.00079 -0.00136 0.00143
Br38 -0.00010 0.00058 0.00159
Br39 -0.00239 0.00127 0.00446
Br40 -0.00206 0.00011 0.00017
Br41 0.00277 0.00165 -0.00057
Br42 -0.00028 0.00091 -0.00165
La1 0.00066 -0.00089 -0.00130
La2 -0.00072 0.00115 -0.00019
La3 0.00123 -0.00118 0.00004
La4 -0.00067 0.00079 0.00058
Ce1 -0.00729 -0.00327 0.00487
Ce2 -0.00011 0.00119 0.00163
Pb1 0.00062 0.00027 -0.00206
Pb2 0.00198 -0.00017 0.00112
Pb3 0.00072 -0.00081 0.00064
Pb4 -0.00090 -0.00057 0.00011
Pb5 0.01745 -0.00727 0.00973
Pb6 -0.00097 -0.00015 -0.00055

Br21 moved by -0.00320 -0.00565 -0.01352; energy -247009.339341
Zn1 -0.00159 -0.00077 0.00001
Zn2 0.00224 -0.00099 -0.00037
Zn3 -0.00014 -0.00209 -0.00103
Zn4 0.00330 -0.00059 0.00132
Zn5 -0.00200 -0.00005 -0.00144
Zn6 0.00040 0.00116 0.00050
Br1 0.00067 -0.00008 -0.00044
Br2 -0.00058 -0.00085 0.00014
Br3 0.00188 -0.00072 -0.00094
Br4 0.00360 -0.00313 -0.00477
Br5 0.00156 -0.00075 -0.00037
Br6 0.00084 0.00053 -0.00047
Br7 -0.00037 0.00095 -0.00012
Br8 -0.00185 0.00103 0.00072
Br9 0.00009 0.00052 0.00074
Br10 -0.00309 0.00234 0.00165
Br11 -0.00004 -0.00022 -0.00053
Br12 0.00168 -0.00208 -0.00024
Br13 -0.00096 0.00012 -0.00042
Br14 0.00045 0.00025 0.00026
Br15 -0.00571 -0.00343 -0.00171
Br16 -0.00049 -0.00056 0.00088
Br17 -0.00254 -0.00023 0.00047
Br18 0.00019 0.00009 -0.00064
Br19 -0.00059 0.00054 0.00054
Br20 -0.00021 0.00099 0.00032
Br21 0.01442 0.00494 0.02523
Br22 -0.00246 -0.00130 0.00369
Br23 -0.00064 0.00109 -0.00061
Br24 0.00072 0.00027 -0.00122
Br25 0.00170 -0.00151 0.00005
Br26 0.00073 -0.00046 -0.00019
Br27 -0.00203 0.00076 -0.00094
Br28 0.00127 0.00084 -0.00112
Br29 0.00007 -0.00032 -0.00035
Br30 -0.00048 0.00002 -0.00009
Br31 -0.00097 -0.00039 -0.00054
Br32 -0.00022 0.00026 -0.00106
Br33 0.00099 0.00077 -0.00121
Br34 -0.00429 0.00002 -0.00143
Br35 -0.00117 0.00008 -0.00035
Br36 0.00100 0.00077 0.00024
Br37 0.00025 0.00171 -0.00080
Br38 -0.00058 0.00071 -0.00031
Br39 0.00222 0.00040 -0.00504
Br40 -0.00210 -0.00030 -0.00009
Br41 0.00006 0.00334 -0.00077
Br42 -0.00044 -0.00059 0.00126
La1 0.00084 -0.00181 0.00057
La2 -0.00074 0.00112 0.00294
La3 -0.00045 -0.00193 -0.00042
La4 -0.00070 0.00027 0.00118
Ce1 0.00670 -0.00230 -0.00449
Ce2 0.00267 0.00144 -0.00110
Pb1 0.00147 -0.00142 0.00118
Pb2 0.00129 -0.00073 -0.00190
Pb3 0.00055 -0.00164 0.00167
Pb4 -0.00081 -0.00052 0.00092
Pb5 -0.01479 0.00415 -0.00964
Pb6 -0.00086 0.00028 0.00066

Br22 moved by 0.01500 -0.00001 0.00000; energy -247009.338904
Zn1 -0.00154 -0.00093 -0.00051
Zn2 0.00219 -0.00103 -0.00090
Zn3 -0.00084 -0.00176 -0.00095
Zn4 0.03290 0.01662 -0.01629
Zn5 0.01132 0.00034 0.02117
Zn6 0.00038 0.00054 0.00062
Br1 0.00048 -0.00009 -0.00020
Br2 -0.00053 -0.00073 -0.00006
Br3 0.00172 -0.00048 -0.00065
Br4 0.00021 -0.00043 -0.00080
Br5 0.00167 -0.00058 -0.00014
Br6 0.00075 0.00030 -0.00017
Br7 -0.00016 0.00097 -0.00024
Br8 -0.00177 0.00096 0.00089
Br9 -0.00011 0.00046 0.00118
Br10 -0.00148 0.00137 0.00136
Br11 0.00065 -0.00003 -0.00083
Br12 0.00420 0.00487 -0.00043
Br13 -0.00095 0.00025 0.00008
Br14 0.00032 -0.00011 0.00095
Br15 -0.00094 0.00092 -0.00028
Br16 0.00150 -0.00370 -0.00130
Br17 -0.00213 -0.00016 0.00024
Br18 0.00033 0.00014 -0.00066
Br19 -0.00023 0.00004 0.00071
Br20 0.00191 0.00079 0.00279
Br21 0.00091 0.00496 -0.00003
Br22 -0.08596 -0.00723 -0.00031
Br23 0.00188 0.00122 -0.00070
Br24 0.00086 0.00022 -0.00106
Br25 0.00082 -0.00050 -0.00083
Br26 0.00114 -0.00037 -0.00017
Br27 -0.00203 0.00066 -0.00085
Br28 0.00007 0.00114 0.00007
Br29 -0.00027 -0.00050 -0.00027
Br30 -0.00055 -0.00006 0.00045
Br31 0.00014 -0.00150 -0.00338
Br32 -0.00012 0.00011 -0.00101
Br33 0.00450 0.00302 0.00254
Br34 0.00018 -0.00217 0.00432
Br35 -0.00095 0.00001 -0.00028
Br36 0.00095 0.00084 0.00043
Br37 -0.00024 -0.00005 0.00012
Br38 -0.00026 0.00064 0.00054
Br39 0.00012 0.00082 -0.00035
Br40 -0.00204 -0.00012 0.00008
Br41 0.02225 -0.00708 -0.00474
Br42 -0.00027 0.00016 -0.00004
La1 0.00051 -0.00136 -0.00058
La2 -0.00083 0.00083 0.00119
La3 -0.00002 -0.00158 -0.00028
La4 -0.00094 0.00161 0.00183
Ce1 0.00874 -0.01046 -0.00152
Ce2 0.00016 0.00106 0.00033
Pb1 0.00155 -0.00029 -0.00080
Pb2 0.00249 -0.00005 -0.00078
Pb3 0.00115 -0.00073 0.00114
Pb4 -0.00069 -0.00125 -0.00052
Pb5 -0.00204 -0.00055 -0.00066
Pb6 -0.00108 0.00001 0.00052

Br22 moved by -0.01500 0.00001 0.00000; energy -247009.338923
Zn1 -0.00140 -0.00084 -0.00048
Zn2 0.00230 -0.00102 -0.00080
Zn3 0.00044 -0.00194 -0.00117
Zn4 -0.02724 -0.01632 0.01880
Zn5 -0.01570 -0.00278 -0.02405
Zn6 0.00115 0.00051 0.00074
Br1 0.00075 -0.00021 -0.00034
Br2 -0.00070 -0.00079 0.00045
Br3 0.00174 -0.00056 -0.00064
Br4 0.00078 -0.00011 -0.00049
Br5 0.00163 -0.00052 0.00000
Br6 0.00076 0.00041 -0.00014
Br7 -0.00043 0.00083 0.00017
Br8 -0.00191 0.00103 0.00083
Br9 0.00013 0.00044 0.00071
Br10 -0.00113 0.00068 0.00076
Br11 -0.00052 -0.00054 -0.00037
Br12 -0.00046 -0.00814 -0.00015
Br13 -0.00097 0.00019 -0.00006
Br14 0.00049 0.00018 0.00063
Br15 -0.00192 0.00084 -0.00031
Br16 -0.00235 0.00300 0.00241
Br17 -0.00269 -0.00017 0.00053
Br18 0.00002 0.00008 -0.00105
Br19 -0.00115 0.00090 0.00018
Br20 -0.00288 0.00014 -0.00147
Br21 -0.00347 -0.00342 -0.00017
Br22 0.08348 0.00819 0.00626
Br23 0.00169 0.00178 -0.00068
Br24 0.00039 0.00027 -0.00093
Br25 -0.00145 -0.00088 -0.00100
Br26 0.00028 -0.00056 -0.00033
Br27 -0.00203 0.00065 -0.00084
Br28 0.00116 0.00007 -0.00170
Br29 0.00052 -0.00028 -0.00031
Br30 -0.00042 0.00009 0.00013
Br31 -0.00241 0.00106 0.00240
Br32 -0.00010 0.00031 -0.00016
Br33 -0.00212 -0.00090 -0.00463
Br34 -0.00039 0.00526 -0.00274
Br35 -0.00095 -0.00002 -0.00029
Br36 0.00082 0.00078 0.00046
Br37 -0.00029 0.00041 0.00051
Br38 -0.00041 0.00066 0.00078
Br39 -0.00019 0.00083 -0.00041
Br40 -0.00212 -0.00007 0.00001
Br41 -0.01883 0.01184 0.00325
Br42 -0.00044 0.00016 -0.00034
La1 0.00099 -0.00133 -0.00012
La2 -0.00063 0.00144 0.00159
La3 0.00080 -0.00154 -0.00010
La4 -0.00044 -0.00055 -0.00010
Ce1 -0.00916 0.00472 0.00166
Ce2 0.00241 0.00159 0.00019
Pb1 0.00054 -0.00088 -0.00006
Pb2 0.00075 -0.00081 -0.00002
Pb3 0.00012 -0.00175 0.00117
Pb4 -0.00102 0.00017 0.00155
Pb5 0.00497 -0.00270 0.00066
Pb6 -0.00074 0.00014 -0.00040

Br22 moved by 0.00007 0.01500 -0.00001; energy -247009.339230
Zn1 -0.00141 -0.00093 -0.00027
Zn2 0.00222 -0.00113 -0.00053
Zn3 -0.00028 -0.00138 -0.00077
Zn4 0.01070 0.00681 -0.00453
Zn5 -0.00205 0.00321 -0.00377
Zn6 0.00075 0.00092 0.00095
Br1 0.00049 -0.00015 -0.00013
Br2 -0.00047 -0.00043 -0.00019
Br3 0.00167 -0.00043 -0.00060
Br4 0.00114 0.00073 0.00009
Br5 0.00164 -0.00051 -0.00004
Br6 0.00072 0.00031 -0.00036
Br7 -0.00019 0.00083 0.00002
Br8 -0.00181 0.00095 0.00074
Br9 -0.00009 0.00043 0.00127
Br10 -0.00179 0.00337 0.00045
Br11 0.00130 -0.00054 -0.00244
Br12 0.00878 0.01136 -0.00040
Br13 -0.00094 0.00023 -0.00026
Br14 0.00060 0.00032 0.00043
Br15 -0.00118 0.00137 -0.00047
Br16 -0.00363 0.00362 0.00305
Br17 -0.00216 -0.00028 0.00017
Br18 0.00026 0.00038 -0.00059
Br19 -0.00109 0.00104 0.00006
Br20 -0.00017 0.00011 0.00104
Br21 0.00245 0.00597 -0.00068
Br22 -0.00880 -0.04324 0.01052
Br23 0.00003 0.00216 -0.00003
Br24 0.00066 0.00038 -0.00097
Br25 0.00006 -0.00076 -0.00133
Br26 0.00083 -0.00061 -0.00022
Br27 -0.00207 0.00063 -0.00087
Br28 0.00066 0.00114 0.00298
Br29 0.00003 -0.00013 -0.00028
Br30 -0.00052 -0.00004 0.00062
Br31 -0.00167 -0.00089 0.00059
Br32 -0.00005 0.00027 -0.00039
Br33 0.00379 0.00176 0.00113
Br34 -0.00370 0.00840 -0.00596
Br35 -0.00119 0.00018 -0.00036
Br36 0.00085 0.00077 0.00034
Br37 -0.00016 0.00059 0.00041
Br38 -0.00027 0.00064 0.00078
Br39 0.00001 0.00084 -0.00042
Br40 -0.00206 -0.00003 -0.00001
Br41 -0.00109 -0.00049 0.00030
Br42 -0.00036 0.00038 -0.00026
La1 0.00068 -0.00126 -0.00047
La2 -0.00093 0.00078 0.00054
La3 0.00052 -0.00202 -0.00001
La4 -0.00070 0.00006 0.00001
Ce1 -0.00195 0.00268 -0.00038
Ce2 -0.00087 -0.00111 0.00069
Pb1 0.00022 -0.00212 0.00068
Pb2 0.00259 -0.00239 -0.00016
Pb3 0.00112 0.00009 0.00130
Pb4 -0.00080 -0.00120 -0.00057
Pb5 0.00061 -0.00129 -0.00034
Pb6 -0.00094 -0.00036 -0.00012

Br22 moved by -0.00007 -0.01500 0.00001; energy -247009.339199
Zn1 -0.00154 -0.00084 -0.00072
Zn2 0.00226 -0.00092 -0.00117
Zn3 -0.00014 -0.00232 -0.00135
Zn4 -0.00600 -0.00771 0.00794
Zn5 -0.00228 -0.00572 0.00021
Zn6 0.00077 0.00013 0.00043
Br1 0.00074 -0.00016 -0.00041
Br2 -0.00076 -0.00108 0.00057
Br3 0.00179 -0.00060 -0.00069
Br4 -0.00017 -0.00129 -0.00140
Br5 0.00166 -0.00059 -0.00010
Br6 0.00080 0.00040 0.00004
Br7 -0.00040 0.00097 -0.00008
Br8 -0.00187 0.00103 0.00099
Br9 0.00011 0.00047 0.00061
Br10 -0.00082 -0.00134 0.00169
Br11 -0.00118 -0.00004 0.00119
Br12 -0.00487 -0.01442 -0.00018
Br13 -0.00097 0.00020 0.00029
Br14 0.00020 -0.00025 0.00115
Br15 -0.00167 0.00038 -0.00013
Br16 0.00270 -0.00432 -0.00193
Br17 -0.00265 -0.00006 0.00060
Br18 0.00009 -0.00017 -0.00112
Br19 -0.00029 -0.00010 0.00082
Br20 -0.00071 0.00083 0.00038
Br21 -0.00513 -0.00456 0.00049
Br22 0.00738 0.04579 -0.00487
Br23 0.00360 0.00084 -0.00137
Br24 0.00060 0.00010 -0.00103
Br25 -0.00063 -0.00060 -0.00053
Br26 0.00059 -0.00032 -0.00028
Br27 -0.00200 0.00068 -0.00081
Br28 0.00056 0.00005 -0.00468
Br29 0.00023 -0.00066 -0.00029
Br30 -0.00045 0.00007 -0.00005
Br31 -0.00061 0.00045 -0.00159
Br32 -0.00017 0.00015 -0.00078
Br33 -0.00149 0.00032 -0.00330
Br34 0.00358 -0.00538 0.00763
Br35 -0.00071 -0.00019 -0.00021
Br36 0.00092 0.00085 0.00054
Br37 -0.00037 -0.00024 0.00022
Br38 -0.00041 0.00066 0.00054
Br39 -0.00009 0.00082 -0.00034
Br40 -0.00211 -0.00016 0.00009
Br41 0.00383 0.00559 -0.00164
Br42 -0.00034 -0.00006 -0.00012
La1 0.00082 -0.00143 -0.00024
La2 -0.00052 0.00149 0.00225
La3 0.00025 -0.00109 -0.00037
La4 -0.00068 0.00102 0.00176
Ce1 0.00190 -0.00905 0.00044
Ce2 0.00339 0.00378 -0.00016
Pb1 0.00188 0.00097 -0.00156
Pb2 0.00069 0.00157 -0.00064
Pb3 0.00015 -0.00256 0.00103
Pb4 -0.00092 0.00013 0.00161
Pb5 0.00234 -0.00202 0.00035
Pb6 -0.00089 0.00051 0.00025

Br22 moved by 0.00320 0.00565 0.01352; energy -247009.339069
Zn1 -0.00142 -0.00057 -0.00105
Zn2 0.00221 -0.00072 -0.00164
Zn3 -0.00056 -0.00149 -0.00105
Zn4 0.00529 0.00175 0.00535
Zn5 0.01357 0.00378 0.03266
Zn6 0.00093 0.00112 0.00131
Br1 0.00038 0.00020 0.00009
Br2 -0.00068 -0.00080 0.00020
Br3 0.00164 -0.00051 -0.00040
Br4 0.00088 0.00038 -0.00041
Br5 0.00157 -0.00045 0.00028
Br6 0.00073 -0.00001 0.00057
Br7 -0.00060 0.00099 0.00019
Br8 -0.00183 0.00088 0.00109
Br9 0.00000 0.00062 0.00187
Br10 -0.00141 0.00187 -0.00010
Br11 -0.00166 -0.00105 0.00308
Br12 0.00354 0.00185 -0.00117
Br13 -0.00097 0.00020 0.00046
Br14 0.00032 -0.00016 0.00161
Br15 -0.00136 0.00102 -0.00046
Br16 -0.00241 0.00240 0.00090
Br17 -0.00233 -0.00040 0.00022
Br18 0.00018 0.00044 -0.00119
Br19 -0.00042 -0.00001 0.00047
Br20 0.00211 0.00072 0.00304
Br21 0.00021 0.00296 -0.00108
Br22 -0.02493 -0.01035 -0.06409
Br23 0.00074 0.00203 -0.00030
Br24 0.00050 0.00058 -0.00052
Br25 -0.00041 -0.00099 -0.00177
Br26 0.00086 -0.00044 -0.00016
Br27 -0.00185 0.00044 -0.00070
Br28 0.00035 0.00426 0.00599
Br29 -0.00008 -0.00002 -0.00038
Br30 -0.00046 0.00002 0.00132
Br31 -0.00382 0.00172 0.00758
Br32 0.00001 0.00057 0.00050
Br33 0.00740 0.00405 0.00501
Br34 0.00296 -0.00720 0.00443
Br35 -0.00069 -0.00002 -0.00020
Br36 0.00092 0.00069 0.00067
Br37 -0.00035 0.00044 0.00005
Br38 -0.00022 0.00071 0.00084
Br39 -0.00014 0.00069 -0.00041
Br40 -0.00205 -0.00002 0.00023
Br41 -0.00251 0.00303 -0.00225
Br42 -0.00020 0.00036 -0.00077
La1 0.00063 -0.00161 -0.00195
La2 -0.00144 0.00005 -0.00057
La3 0.00023 -0.00165 -0.00033
La4 0.00041 -0.00215 0.00054
Ce1 0.00054 -0.00417 0.00517
Ce2 0.00098 0.00077 0.00119
Pb1 0.00185 0.00049 -0.00124
Pb2 0.00152 -0.00106 0.00075
Pb3 0.00123 -0.00154 -0.00132
Pb4 -0.00078 -0.00260 -0.00204
Pb5 0.00148 -0.00193 0.00072
Pb6 -0.00062 -0.00015 -0.00085

Br22 moved by -0.00320 -0.00565 -0.01352; energy -247009.339008
Zn1 -0.00152 -0.00119 0.00007
Zn2 0.00227 -0.00132 -0.00006
Zn3 0.00014 -0.00221 -0.00107
Zn4 -0.00120 -0.00272 -0.00152
Zn5 -0.01646 -0.00633 -0.03307
Zn6 0.00060 -0.00006 0.00007
Br1 0.00086 -0.00051 -0.00063
Br2 -0.00055 -0.00071 0.00019
Br3 0.00182 -0.00053 -0.00089
Br4 0.00012 -0.00094 -0.00089
Br5 0.00173 -0.00065 -0.00042
Br6 0.00079 0.00072 -0.00089
Br7 0.00001 0.00080 -0.00025
Br8 -0.00185 0.00110 0.00064
Br9 0.00001 0.00029 0.00002
Br10 -0.00120 0.00013 0.00221
Br11 0.00179 0.00049 -0.00435
Br12 0.00019 -0.00523 0.00057
Br13 -0.00095 0.00023 -0.00045
Br14 0.00049 0.00024 -0.00003
Br15 -0.00147 0.00072 -0.00013
Br16 0.00155 -0.00315 0.00016
Br17 -0.00248 0.00006 0.00055
Br18 0.00017 -0.00022 -0.00054
Br19 -0.00095 0.00094 0.00043
Br20 -0.00310 0.00021 -0.00169
Br21 -0.00278 -0.00136 0.00087
Br22 0.02301 0.01262 0.06606
Br23 0.00289 0.00096 -0.00107
Br24 0.00076 -0.00010 -0.00148
Br25 -0.00016 -0.00038 -0.00009
Br26 0.00057 -0.00049 -0.00034
Br27 -0.00222 0.00087 -0.00099
Br28 0.00090 -0.00322 -0.00789
Br29 0.00033 -0.00076 -0.00019
Br30 -0.00051 0.00001 -0.00075
Br31 0.00146 -0.00213 -0.00835
Br32 -0.00023 -0.00015 -0.00166
Br33 -0.00495 -0.00192 -0.00705
Br34 -0.00312 0.01019 -0.00287
Br35 -0.00121 0.00001 -0.00036
Br36 0.00086 0.00093 0.00021
Br37 -0.00018 -0.00008 0.00058
Br38 -0.00046 0.00059 0.00048
Br39 0.00007 0.00096 -0.00035
Br40 -0.00211 -0.00018 -0.00015
Br41 0.00524 0.00205 0.00092
Br42 -0.00052 -0.00005 0.00036
La1 0.00087 -0.00109 0.00124
La2 -0.00001 0.00224 0.00335
La3 0.00055 -0.00147 -0.00004
La4 -0.00178 0.00319 0.00122
Ce1 -0.00090 -0.00148 -0.00487
Ce2 0.00155 0.00198 -0.00063
Pb1 0.00025 -0.00166 0.00039
Pb2 0.00173 0.00022 -0.00156
Pb3 0.00002 -0.00094 0.00366
Pb4 -0.00093 0.00150 0.00307
Pb5 0.00146 -0.00136 -0.00072
Pb6 -0.00121 0.00029 0.00096

Br23 moved by 0.01500 -0.00001 0.00000; energy -247009.339204
Zn1 -0.00042 -0.00042 -0.00070
Zn2 0.00210 -0.00086 -0.00055
Zn3 -0.00027 -0.00204 -0.00101
Zn4 0.00181 0.00082 0.00142
Zn5 -0.00215 -0.00043 -0.00097
Zn6 0.00072 0.00082 -0.00016
Br1 0.00002 0.00012 0.00033
Br2 -0.00237 -0.00120 0.00011
Br3 0.00142 -0.00033 -0.00042
Br4 0.00956 0.00362 0.00175
Br5 0.00027 -0.00254 -0.00206
Br6 0.00061 -0.00011 0.00012
Br7 -0.00075 0.00185 -0.00086
Br8 -0.00182 0.00109 0.00071
Br9 0.00019 0.00036 0.00112
Br10 0.00127 0.00397 -0.00364
Br11 0.00003 -0.00053 -0.00029
Br12 0.00160 -0.00244 -0.00039
Br13 -0.00094 0.00003 -0.00043
Br14 0.00057 0.00032 0.00037
Br15 0.00648 -0.00359 0.00233
Br16 -0.00023 -0.00021 0.00026
Br17 -0.00225 -0.00060 0.00030
Br18 0.00014 0.00001 -0.00049
Br19 -0.00027 0.00053 0.00051
Br20 -0.00037 0.00148 -0.00019
Br21 0.00925 0.00059 0.00016
Br22 -0.00028 -0.00088 0.00204
Br23 -0.04805 0.01197 0.00785
Br24 0.00053 0.00019 -0.00081
Br25 -0.00055 0.00139 0.00211
Br26 0.00067 -0.00002 0.00004
Br27 -0.00188 0.00059 -0.00091
Br28 0.00195 -0.00080 0.00207
Br29 0.00026 -0.00015 -0.00051
Br30 -0.00048 0.00004 0.00053
Br31 -0.00084 -0.00044 -0.00073
Br32 0.00022 0.00092 -0.00138
Br33 0.00089 0.00072 -0.00133
Br34 -0.00012 0.00123 -0.00125
Br35 -0.00129 -0.00003 -0.00029
Br36 0.00077 0.00071 0.00051
Br37 -0.00007 0.00016 0.00023
Br38 0.00055 0.00061 0.00016
Br39 0.00013 0.00052 -0.00045
Br40 -0.00136 -0.00024 0.00002
Br41 0.00018 -0.00041 -0.00097
Br42 0.00029 0.00006 0.00408
La1 0.00043 -0.00159 0.00001
La2 -0.00178 0.00116 -0.00098
La3 0.00041 -0.00101 -0.00071
La4 -0.00101 0.00037 0.00132
Ce1 0.01601 -0.01201 -0.00845
Ce2 0.00593 0.00001 -0.00068
Pb1 0.00044 -0.00068 0.00099
Pb2 -0.00159 -0.00100 -0.00010
Pb3 0.00163 -0.00055 -0.00002
Pb4 -0.00044 -0.00042 0.00056
Pb5 0.00347 -0.00094 -0.00112
Pb6 0.00081 0.00020 0.00083

Br23 moved by -0.01500 0.00001 0.00000; energy -247009.339140
Zn1 -0.00252 -0.00135 -0.00029
Zn2 0.00238 -0.00120 -0.00115
Zn3 -0.00015 -0.00165 -0.00109
Zn4 0.00234 -0.00169 0.00233
Zn5 -0.00211 -0.00201 -0.00246
Zn6 0.00081 0.00025 0.00151
Br1 0.00122 -0.00043 -0.00086
Br2 0.00115 -0.00018 0.00037
Br3 0.00205 -0.00071 -0.00087
Br4 -0.00879 -0.00434 -0.00315
Br5 0.00303 0.00143 0.00192
Br6 0.00091 0.00082 -0.00045
Br7 0.00016 -0.00007 0.00080
Br8 -0.00186 0.00089 0.00100
Br9 -0.00018 0.00054 0.00077
Br10 -0.00380 -0.00212 0.00575
Br11 0.00009 -0.00005 -0.00097
Br12 0.00215 -0.00099 -0.00021
Br13 -0.00098 0.00040 0.00043
Br14 0.00024 -0.00024 0.00120
Br15 -0.00904 0.00509 -0.00284
Br16 -0.00059 -0.00058 0.00080
Br17 -0.00254 0.00018 0.00047
Br18 0.00016 0.00021 -0.00127
Br19 -0.00110 0.00039 0.00039
Br20 -0.00051 -0.00053 0.00158
Br21 -0.01169 0.00095 -0.00040
Br22 -0.00045 0.00276 0.00299
Br23 0.05293 -0.00987 -0.01018
Br24 0.00072 0.00030 -0.00120
Br25 -0.00002 -0.00272 -0.00390
Br26 0.00074 -0.00090 -0.00053
Br27 -0.00219 0.00072 -0.00078
Br28 -0.00074 0.00201 -0.00383
Br29 0.00000 -0.00062 -0.00006
Br30 -0.00049 -0.00002 0.00004
Br31 -0.00146 0.00001 -0.00021
Br32 -0.00045 -0.00051 0.00023
Br33 0.00143 0.00137 -0.00080
Br34 -0.00008 0.00183 0.00274
Br35 -0.00060 0.00003 -0.00028
Br36 0.00100 0.00091 0.00037
Br37 -0.00047 0.00020 0.00040
Br38 -0.00119 0.00069 0.00113
Br39 -0.00021 0.00112 -0.00031
Br40 -0.00282 0.00005 0.00006
Br41 0.00278 0.00537 -0.00042
Br42 -0.00108 0.00018 -0.00456
La1 0.00108 -0.00111 -0.00070
La2 0.00031 0.00112 0.00378
La3 0.00038 -0.00211 0.00038
La4 -0.00035 0.00067 0.00042
Ce1 -0.01789 0.00733 0.00986
Ce2 -0.00363 0.00326 0.00135
Pb1 0.00164 -0.00047 -0.00182
Pb2 0.00479 0.00017 -0.00074
Pb3 -0.00039 -0.00192 0.00237
Pb4 -0.00128 -0.00068 0.00048
Pb5 -0.00023 -0.00215 0.00120
Pb6 -0.00258 -0.00005 -0.00081

Br23 moved by 0.00007 0.01500 -0.00001; energy -247009.339095
Zn1 -0.00194 -0.00127 -0.00091
Zn2 0.00242 -0.00134 -0.00109
Zn3 0.00058 -0.00280 -0.00165
Zn4 0.00418 -0.00368 0.00305
Zn5 -0.00212 -0.00172 -0.00245
Zn6 0.00081 0.00069 -0.00023
Br1 0.00102 -0.00047 -0.00034
Br2 -0.00147 0.01093 0.00796
Br3 0.00186 -0.00057 -0.00060
Br4 0.00349 -0.00060 -0.00039
Br5 0.00221 0.00019 0.00084
Br6 0.00081 0.00074 -0.00029
Br7 0.00067 0.00411 -0.00331
Br8 -0.00207 0.00140 0.00102
Br9 -0.00002 0.00031 0.00072
Br10 0.00161 -0.00052 -0.00116
Br11 -0.00004 0.00028 -0.00104
Br12 0.00290 0.00046 -0.00008
Br13 -0.00099 0.00020 0.00013
Br14 0.00038 0.00004 0.00070
Br15 -0.00747 0.00220 -0.00152
Br16 -0.00037 -0.00017 0.00026
Br17 -0.00376 0.00217 0.00160
Br18 -0.00060 -0.00004 -0.00398
Br19 -0.00077 0.00072 0.00057
Br20 -0.00067 0.00147 0.00034
Br21 -0.00132 -0.00103 0.00115
Br22 -0.00063 0.00159 0.00291
Br23 0.01248 -0.06193 -0.00530
Br24 0.00064 0.00027 -0.00137
Br25 -0.00047 0.00031 0.00064
Br26 0.00073 -0.00019 -0.00004
Br27 -0.00217 0.00094 -0.00088
Br28 -0.00054 0.00148 -0.00267
Br29 0.00011 -0.00035 -0.00034
Br30 -0.00044 0.00009 0.00026
Br31 -0.00134 0.00005 -0.00027
Br32 -0.00039 -0.00033 -0.00011
Br33 0.00136 0.00148 -0.00059
Br34 0.00009 0.00152 0.00206
Br35 -0.00083 -0.00009 -0.00035
Br36 0.00090 0.00080 0.00063
Br37 -0.00036 0.00003 0.00024
Br38 -0.00044 0.00039 0.00045
Br39 -0.00011 0.00067 -0.00018
Br40 -0.00240 0.00001 0.00014
Br41 -0.00240 0.01796 0.00251
Br42 -0.00038 -0.00156 0.00012
La1 0.00021 -0.00157 0.00036
La2 -0.00052 0.00217 0.00147
La3 0.00072 -0.00078 0.00007
La4 -0.00067 0.00031 0.00095
Ce1 -0.00746 0.00544 0.00348
Ce2 -0.00011 0.01987 -0.00766
Pb1 0.00101 0.00008 -0.00047
Pb2 0.00275 -0.00065 0.00026
Pb3 0.00080 -0.00193 0.00226
Pb4 -0.00117 -0.00129 0.00074
Pb5 0.00334 0.00047 0.00035
Pb6 -0.00166 0.00300 0.00100

Br23 moved by -0.00007 -0.01500 0.00001; energy -247009.339047
Zn1 -0.00101 -0.00050 -0.00007
Zn2 0.00205 -0.00072 -0.00061
Zn3 -0.00104 -0.00087 -0.00044
Zn4 0.00002 0.00282 0.00072
Zn5 -0.00214 -0.00071 -0.00097
Zn6 0.00072 0.00037 0.00161
Br1 0.00022 0.00016 -0.00018
Br2 0.00028 -0.01285 -0.00776
Br3 0.00161 -0.00046 -0.00069
Br4 -0.00247 0.00005 -0.00093
Br5 0.00110 -0.00127 -0.00095
Br6 0.00070 -0.00003 -0.00003
Br7 -0.00123 -0.00224 0.00316
Br8 -0.00161 0.00057 0.00068
Br9 0.00003 0.00060 0.00117
Br10 -0.00421 0.00247 0.00324
Br11 0.00015 -0.00088 -0.00023
Br12 0.00079 -0.00388 -0.00049
Br13 -0.00092 0.00023 -0.00011
Br14 0.00043 0.00003 0.00087
Br15 0.00479 -0.00053 0.00093
Br16 -0.00044 -0.00062 0.00080
Br17 -0.00099 -0.00262 -0.00085
Br18 0.00095 0.00028 0.00236
Br19 -0.00060 0.00020 0.00032
Br20 -0.00021 -0.00056 0.00107
Br21 -0.00120 0.00262 -0.00138
Br22 -0.00009 0.00025 0.00214
Br23 -0.00881 0.06593 0.00320
Br24 0.00062 0.00022 -0.00063
Br25 -0.00010 -0.00169 -0.00251
Br26 0.00069 -0.00074 -0.00046
Br27 -0.00190 0.00037 -0.00081
Br28 0.00176 -0.00030 0.00099
Br29 0.00014 -0.00043 -0.00023
Br30 -0.00053 -0.00007 0.00033
Br31 -0.00096 -0.00048 -0.00067
Br32 0.00017 0.00074 -0.00104
Br33 0.00096 0.00061 -0.00153
Br34 -0.00028 0.00152 -0.00055
Br35 -0.00108 0.00009 -0.00021
Br36 0.00088 0.00083 0.00025
Br37 -0.00018 0.00033 0.00039
Br38 -0.00024 0.00091 0.00087
Br39 0.00003 0.00098 -0.00058
Br40 -0.00177 -0.00020 -0.00006
Br41 0.00514 -0.01248 -0.00371
Br42 -0.00037 0.00183 -0.00061
La1 0.00129 -0.00111 -0.00107
La2 -0.00095 0.00010 0.00128
La3 0.00005 -0.00238 -0.00044
La4 -0.00070 0.00075 0.00079
Ce1 0.00678 -0.01086 -0.00294
Ce2 0.00263 -0.01801 0.00893
Pb1 0.00108 -0.00124 -0.00036
Pb2 0.00048 -0.00022 -0.00107
Pb3 0.00046 -0.00051 0.00007
Pb4 -0.00054 0.00022 0.00026
Pb5 -0.00030 -0.00373 -0.00029
Pb6 -0.00013 -0.00288 -0.00096

Br23 moved by 0.00320 0.00565 0.01352; energy -247009.339182
Zn1 -0.00308 -0.00183 -0.00121
Zn2 0.00235 -0.00167 -0.00144
Zn3 0.00004 -0.00235 -0.00043
Zn4 0.00316 -0.00167 0.00308
Zn5 -0.00200 -0.00176 -0.00226
Zn6 0.00073 0.00035 -0.00061
Br1 0.00195 -0.00053 0.00091
Br2 -0.00161 0.01034 0.00319
Br3 0.00182 -0.00040 -0.00051
Br4 0.00467 0.00074 -0.00130
Br5 0.00398 0.00266 0.00332
Br6 0.00087 0.00093 0.00037
Br7 -0.00066 -0.00060 0.00104
Br8 -0.00209 0.00125 0.00064
Br9 -0.00003 0.00031 0.00107
Br10 -0.00345 -0.00111 0.00339
Br11 0.00002 -0.00010 -0.00141
Br12 0.00176 -0.00140 -0.00049
Br13 -0.00098 0.00052 0.00070
Br14 0.00030 -0.00031 0.00140
Br15 -0.00132 0.00055 -0.00097
Br16 -0.00035 -0.00027 0.00064
Br17 -0.00203 -0.00039 -0.00007
Br18 0.00008 -0.00024 -0.00092
Br19 -0.00071 0.00040 0.00011
Br20 -0.00042 0.00136 -0.00033
Br21 -0.00050 -0.00068 0.00100
Br22 -0.00045 0.00142 0.00271
Br23 0.00309 -0.02413 -0.04528
Br24 0.00069 -0.00015 -0.00060
Br25 -0.00046 0.00032 0.00059
Br26 0.00076 -0.00026 0.00011
Br27 -0.00212 0.00072 -0.00086
Br28 0.00089 0.00060 -0.00221
Br29 0.00008 -0.00058 -0.00002
Br30 -0.00050 -0.00012 0.00090
Br31 -0.00137 0.00004 -0.00019
Br32 -0.00067 -0.00111 0.00106
Br33 0.00128 0.00132 -0.00072
Br34 -0.00010 0.00175 0.00149
Br35 -0.00113 -0.00011 -0.00005
Br36 0.00107 0.00108 0.00127
Br37 -0.00010 -0.00010 0.00044
Br38 -0.00050 0.00030 0.00035
Br39 0.00017 0.00111 0.00012
Br40 -0.00321 0.00075 0.00031
Br41 -0.00094 0.01143 0.00011
Br42 0.00523 -0.00099 0.01231
La1 0.00139 -0.00077 -0.00002
La2 -0.00131 0.00158 0.00113
La3 -0.00003 -0.00058 -0.00280
La4 -0.00085 0.00082 -0.00047
Ce1 -0.01025 0.00319 0.00837
Ce2 0.00114 -0.00108 0.00784
Pb1 0.00134 -0.00056 -0.00190
Pb2 0.00199 -0.00019 0.00071
Pb3 0.00011 -0.00074 0.00131
Pb4 -0.00085 -0.00030 -0.00046
Pb5 0.00582 0.00042 0.00372
Pb6 -0.00270 0.00082 0.00179

Br23 moved by -0.00320 -0.00565 -0.01352; energy -247009.339171
Zn1 0.00017 0.00008 0.00023
Zn2 0.00214 -0.00036 -0.00026
Zn3 -0.00046 -0.00134 -0.00171
Zn4 0.00100 0.00077 0.00065
Zn5 -0.00226 -0.00069 -0.00116
Zn6 0.00079 0.00070 0.00200
Br1 -0.00075 0.00023 -0.00150
Br2 0.00041 -0.01214 -0.00283
Br3 0.00164 -0.00063 -0.00078
Br4 -0.00371 -0.00131 0.00004
Br5 -0.00073 -0.00383 -0.00353
Br6 0.00064 -0.00023 -0.00069
Br7 0.00008 0.00241 -0.00110
Br8 -0.00159 0.00073 0.00109
Br9 0.00005 0.00060 0.00082
Br10 0.00083 0.00312 -0.00129
Br11 0.00010 -0.00048 0.00017
Br12 0.00200 -0.00191 -0.00008
Br13 -0.00094 -0.00009 -0.00069
Br14 0.00051 0.00039 0.00017
Br15 -0.00156 0.00121 0.00037
Br16 -0.00047 -0.00052 0.00039
Br17 -0.00279 0.00006 0.00085
Br18 0.00025 0.00046 -0.00083
Br19 -0.00066 0.00053 0.00080
Br20 -0.00047 -0.00042 0.00175
Br21 -0.00204 0.00228 -0.00122
Br22 -0.00026 0.00047 0.00235
Br23 0.00020 0.02722 0.04413
Br24 0.00057 0.00063 -0.00140
Br25 -0.00011 -0.00168 -0.00246
Br26 0.00066 -0.00067 -0.00061
Br27 -0.00195 0.00058 -0.00083
Br28 0.00033 0.00058 0.00056
Br29 0.00018 -0.00020 -0.00055
Br30 -0.00047 0.00015 -0.00033
Br31 -0.00093 -0.00047 -0.00075
Br32 0.00046 0.00156 -0.00226
Br33 0.00104 0.00077 -0.00142
Br34 -0.00008 0.00130 0.00005
Br35 -0.00078 0.00010 -0.00052
Br36 0.00070 0.00054 -0.00040
Br37 -0.00043 0.00045 0.00018
Br38 -0.00018 0.00101 0.00097
Br39 -0.00024 0.00054 -0.00089
Br40 -0.00093 -0.00097 -0.00023
Br41 0.00373 -0.00629 -0.00145
Br42 -0.00577 0.00127 -0.01232
La1 0.00011 -0.00193 -0.00071
La2 -0.00015 0.00068 0.00162
La3 0.00081 -0.00252 0.00245
La4 -0.00052 0.00023 0.00226
Ce1 0.00964 -0.00863 -0.00816
Ce2 0.00139 0.00376 -0.00737
Pb1 0.00075 -0.00059 0.00106
Pb2 0.00128 -0.00067 -0.00150
Pb3 0.00117 -0.00172 0.00101
Pb4 -0.00087 -0.00080 0.00150
Pb5 -0.00260 -0.00356 -0.00366
Pb6 0.00107 -0.00076 -0.00200

Br24 moved by 0.01500 -0.00001 0.00000; energy -247009.339231
Zn1 -0.00148 -0.00038 -0.00063
Zn2 0.00204 -0.00113 -0.00099
Zn3 0.00001 -0.00178 -0.00105
Zn4 0.00190 -0.00057 0.00262
Zn5 -0.00385 -0.00137 -0.00083
Zn6 0.00101 0.00155 0.00094
Br1 0.00026 0.00089 -0.00127
Br2 -0.00079 -0.00099 0.00055
Br3 0.00166 -0.00043 -0.00069
Br4 0.00062 0.00009 -0.00108
Br5 0.00139 -0.00084 -0.00006
Br6 -0.00001 -0.00064 -0.00049
Br7 -0.00130 0.00109 0.00037
Br8 -0.00177 0.00106 0.00095
Br9 0.00092 0.00038 0.00058
Br10 -0.00109 0.00107 0.00086
Br11 -0.00013 -0.00173 -0.00259
Br12 0.00211 -0.00198 -0.00053
Br13 -0.00071 0.00039 0.00004
Br14 0.00990 0.00432 0.00251
Br15 -0.00179 0.00090 -0.00033
Br16 -0.00051 -0.00014 -0.00246
Br17 -0.00262 -0.00008 0.00044
Br18 0.00112 -0.00005 0.00336
Br19 -0.00081 0.00029 0.00008
Br20 -0.00045 0.00045 0.00084
Br21 -0.00115 0.00101 -0.00033
Br22 -0.00012 0.00098 0.00232
Br23 0.00170 0.00151 -0.00061
Br24 -0.04308 0.00949 0.00610
Br25 -0.00035 -0.00089 -0.00121
Br26 -0.00089 -0.00199 -0.00048
Br27 -0.00151 0.00063 -0.00069
Br28 0.00124 0.00161 -0.00238
Br29 0.00640 -0.00032 0.00001
Br30 -0.00010 0.00139 -0.00161
Br31 0.00017 -0.00281 -0.00123
Br32 0.00225 -0.00117 0.00252
Br33 0.00229 0.00321 0.00137
Br34 0.00015 0.00172 0.00046
Br35 0.00542 -0.00323 0.00157
Br36 0.00070 0.00031 0.00055
Br37 0.00184 0.00296 -0.00338
Br38 -0.00013 0.00051 0.00087
Br39 -0.00074 0.00038 -0.00039
Br40 -0.00197 -0.00005 0.00001
Br41 0.00140 0.00275 -0.00063
Br42 -0.00022 0.00007 0.00035
La1 -0.00023 -0.00115 -0.00258
La2 -0.00122 0.00098 0.00207
La3 0.00503 -0.00429 -0.00047
La4 0.01386 -0.00622 -0.00749
Ce1 -0.00030 -0.00316 0.00087
Ce2 0.00133 0.00149 -0.00034
Pb1 -0.00222 -0.00179 0.00028
Pb2 0.00091 -0.00095 0.00121
Pb3 0.00184 -0.00118 0.00250
Pb4 0.00028 -0.00136 0.00028
Pb5 0.00181 -0.00149 -0.00002
Pb6 -0.00003 0.00069 -0.00066

Br24 moved by -0.01500 0.00001 0.00000; energy -247009.339217
Zn1 -0.00148 -0.00133 -0.00036
Zn2 0.00244 -0.00092 -0.00072
Zn3 -0.00043 -0.00190 -0.00107
Zn4 0.00227 -0.00034 0.00112
Zn5 -0.00040 -0.00107 -0.00257
Zn6 0.00052 -0.00050 0.00043
Br1 0.00098 -0.00119 0.00072
Br2 -0.00045 -0.00052 -0.00017
Br3 0.00181 -0.00062 -0.00061
Br4 0.00038 -0.00064 -0.00021
Br5 0.00190 -0.00027 -0.00008
Br6 0.00155 0.00124 0.00014
Br7 0.00072 0.00071 -0.00044
Br8 -0.00191 0.00092 0.00077
Br9 -0.00093 0.00053 0.00133
Br10 -0.00148 0.00096 0.00124
Br11 0.00025 0.00116 0.00133
Br12 0.00164 -0.00135 -0.00004
Br13 -0.00121 0.00005 -0.00001
Br14 -0.00881 -0.00410 -0.00087
Br15 -0.00106 0.00085 -0.00026
Br16 -0.00031 -0.00064 0.00346
Br17 -0.00220 -0.00025 0.00032
Br18 -0.00073 0.00027 -0.00509
Br19 -0.00056 0.00064 0.00081
Br20 -0.00043 0.00048 0.00057
Br21 -0.00141 0.00058 0.00012
Br22 -0.00059 0.00091 0.00274
Br23 0.00191 0.00149 -0.00078
Br24 0.04345 -0.00843 -0.00735
Br25 -0.00021 -0.00048 -0.00065
Br26 0.00228 0.00111 0.00001
Br27 -0.00256 0.00068 -0.00100
Br28 -0.00002 -0.00041 0.00072
Br29 -0.00615 -0.00043 -0.00060
Br30 -0.00087 -0.00140 0.00223
Br31 -0.00246 0.00234 0.00029
Br32 -0.00242 0.00156 -0.00363
Br33 0.00002 -0.00116 -0.00356
Br34 -0.00032 0.00133 0.00111
Br35 -0.00745 0.00333 -0.00219
Br36 0.00108 0.00129 0.00033
Br37 -0.00239 -0.00257 0.00396
Br38 -0.00055 0.00079 0.00046
Br39 0.00065 0.00127 -0.00037
Br40 -0.00220 -0.00015 0.00008
Br41 0.00145 0.00225 -0.00073
Br42 -0.00049 0.00023 -0.00070
La1 0.00175 -0.00154 0.00185
La2 -0.00025 0.00129 0.00068
La3 -0.00426 0.00116 0.00006
La4 -0.01430 0.00670 0.00860
Ce1 -0.00012 -0.00239 -0.00059
Ce2 0.00118 0.00121 0.00092
Pb1 0.00433 0.00063 -0.00113
Pb2 0.00235 0.00008 -0.00200
Pb3 -0.00061 -0.00128 -0.00010
Pb4 -0.00223 0.00014 0.00067
Pb5 0.00112 -0.00178 0.00001
Pb6 -0.00179 -0.00054 0.00078

Br24 moved by 0.00007 0.01500 -0.00001; energy -247009.339086
Zn1 -0.00076 -0.00415 0.00001
Zn2 0.00229 -0.00134 -0.00110
Zn3 -0.00024 -0.00189 -0.00136
Zn4 0.00214 -0.00038 0.00123
Zn5 -0.00226 -0.00218 -0.00232
Zn6 0.00062 -0.00424 -0.00045
Br1 0.00149 0.00294 -0.00371
Br2 -0.00052 -0.00053 -0.00009
Br3 0.00103 0.00057 -0.00024
Br4 0.00045 -0.00030 -0.00078
Br5 0.00238 0.00060 0.00014
Br6 -0.00064 0.01356 0.00506
Br7 0.00006 0.00072 -0.00011
Br8 -0.00185 0.00098 0.00093
Br9 -0.00002 0.00020 0.00067
Br10 -0.00144 0.00089 0.00098
Br11 0.00012 0.00004 0.00001
Br12 0.00182 -0.00172 -0.00017
Br13 -0.00105 0.00039 0.00022
Br14 0.00432 0.00033 0.00157
Br15 -0.00124 0.00080 -0.00040
Br16 -0.00032 -0.00084 0.00251
Br17 -0.00234 -0.00023 0.00038
Br18 -0.00024 -0.00183 -0.00133
Br19 -0.00072 0.00039 0.00052
Br20 -0.00040 0.00058 0.00069
Br21 -0.00120 0.00084 -0.00017
Br22 -0.00038 0.00109 0.00286
Br23 0.00173 0.00153 -0.00112
Br24 0.00943 -0.06221 0.00089
Br25 -0.00026 0.00026 0.00019
Br26 0.00027 0.01369 0.00489
Br27 -0.00214 0.00056 -0.00072
Br28 0.00026 0.00007 -0.00017
Br29 -0.00029 -0.00253 0.00050
Br30 -0.00051 0.00085 -0.00096
Br31 -0.00156 0.00107 -0.00002
Br32 -0.00215 0.00104 -0.00275
Br33 0.00167 0.00246 0.00043
Br34 -0.00012 0.00217 0.00074
Br35 -0.00668 0.00127 -0.00096
Br36 0.00120 0.00322 0.00037
Br37 0.00273 -0.00159 -0.00182
Br38 -0.00029 0.00052 0.00033
Br39 0.00125 0.00316 -0.00049
Br40 -0.00211 0.00027 0.00008
Br41 0.00144 0.00266 -0.00052
Br42 -0.00124 0.00101 -0.00477
La1 0.00099 0.00011 -0.00028
La2 -0.00116 0.00062 0.00248
La3 -0.00230 0.02044 -0.00940
La4 -0.00585 0.00732 0.00269
Ce1 -0.00019 -0.00300 0.00011
Ce2 0.00154 0.00192 0.00087
Pb1 0.00225 -0.00035 0.00048
Pb2 0.00170 0.00064 -0.00051
Pb3 -0.00009 0.00104 0.00214
Pb4 -0.00070 0.00029 0.00048
Pb5 0.00077 -0.00281 0.00065
Pb6 -0.00068 -0.00104 0.00065

Br24 moved by -0.00007 -0.01500 0.00001; energy -247009.339084
Zn1 -0.00218 0.00236 -0.00100
Zn2 0.00219 -0.00070 -0.00061
Zn3 -0.00017 -0.00180 -0.00075
Zn4 0.00202 -0.00054 0.00252
Zn5 -0.00201 -0.00029 -0.00109
Zn6 0.00091 0.00531 0.00185
Br1 -0.00029 -0.00331 0.00327
Br2 -0.00071 -0.00099 0.00049
Br3 0.00241 -0.00159 -0.00104
Br4 0.00054 -0.00024 -0.00051
Br5 0.00094 -0.00168 -0.00027
Br6 0.00213 -0.01243 -0.00519
Br7 -0.00066 0.00108 0.00004
Br8 -0.00183 0.00100 0.00079
Br9 0.00004 0.00071 0.00122
Br10 -0.00117 0.00115 0.00114
Br11 0.00000 -0.00064 -0.00130
Br12 0.00194 -0.00160 -0.00041
Br13 -0.00087 0.00004 -0.00019
Br14 -0.00350 -0.00028 0.00003
Br15 -0.00162 0.00096 -0.00020
Br16 -0.00049 0.00005 -0.00146
Br17 -0.00247 -0.00010 0.00039
Br18 0.00061 0.00202 -0.00033
Br19 -0.00065 0.00053 0.00038
Br20 -0.00048 0.00036 0.00071
Br21 -0.00136 0.00076 -0.00004
Br22 -0.00033 0.00081 0.00221
Br23 0.00184 0.00148 -0.00026
Br24 -0.00804 0.06160 -0.00199
Br25 -0.00031 -0.00164 -0.00209
Br26 0.00118 -0.01507 -0.00558
Br27 -0.00192 0.00074 -0.00097
Br28 0.00097 0.00114 -0.00150
Br29 0.00054 0.00175 -0.00107
Br30 -0.00045 -0.00081 0.00154
Br31 -0.00075 -0.00148 -0.00092
Br32 0.00196 -0.00062 0.00160
Br33 0.00066 -0.00036 -0.00256
Br34 -0.00005 0.00089 0.00084
Br35 0.00470 -0.00128 0.00039
Br36 0.00057 -0.00160 0.00054
Br37 -0.00325 0.00191 0.00244
Br38 -0.00039 0.00078 0.00098
Br39 -0.00130 -0.00150 -0.00027
Br40 -0.00205 -0.00046 0.00001
Br41 0.00140 0.00235 -0.00083
Br42 0.00051 -0.00067 0.00430
La1 0.00053 -0.00280 -0.00042
La2 -0.00030 0.00163 0.00029
La3 0.00286 -0.02225 0.00818
La4 0.00469 -0.00634 -0.00108
Ce1 -0.00019 -0.00258 0.00011
Ce2 0.00101 0.00073 -0.00034
Pb1 -0.00013 -0.00079 -0.00137
Pb2 0.00157 -0.00149 -0.00029
Pb3 0.00133 -0.00347 0.00027
Pb4 -0.00112 -0.00142 0.00050
Pb5 0.00215 -0.00048 -0.00062
Pb6 -0.00115 0.00116 -0.00053

Br24 moved by 0.00320 0.00565 0.01352; energy -247009.339203
Zn1 -0.00059 -0.00343 0.00085
Zn2 0.00242 -0.00155 -0.00045
Zn3 -0.00018 -0.00210 -0.00169
Zn4 0.00216 -0.00030 -0.00019
Zn5 -0.00235 -0.00179 -0.00242
Zn6 0.00043 -0.00116 -0.00020
Br1 0.00007 -0.00196 0.00110
Br2 -0.00055 -0.00065 0.00106
Br3 0.00123 0.00009 -0.00058
Br4 0.00041 -0.00069 -0.00009
Br5 0.00212 0.00017 -0.00017
Br6 -0.00074 0.01159 0.00136
Br7 0.00112 0.00067 0.00069
Br8 -0.00193 0.00111 0.00107
Br9 -0.00028 0.00014 0.00065
Br10 -0.00114 0.00070 0.00123
Br11 0.00051 0.00223 0.00310
Br12 0.00195 -0.00100 0.00031
Br13 -0.00096 0.00018 -0.00056
Br14 0.00508 0.00168 0.00003
Br15 -0.00154 0.00076 -0.00006
Br16 -0.00054 -0.00056 0.00183
Br17 -0.00261 0.00012 0.00073
Br18 0.00522 -0.00142 0.01005
Br19 -0.00056 0.00073 0.00092
Br20 -0.00042 0.00053 0.00116
Br21 -0.00147 0.00060 0.00021
Br22 -0.00038 0.00104 0.00310
Br23 0.00193 0.00118 -0.00033
Br24 0.00088 -0.01995 -0.04230
Br25 -0.00025 -0.00032 -0.00021
Br26 0.00039 0.00846 0.00242
Br27 -0.00243 0.00113 -0.00087
Br28 -0.00052 -0.00139 0.00228
Br29 -0.00025 -0.00184 0.00021
Br30 -0.00021 0.00102 -0.00170
Br31 -0.00145 0.00089 -0.00012
Br32 0.00049 -0.00026 -0.00178
Br33 0.00156 0.00205 0.00003
Br34 -0.00007 0.00189 0.00098
Br35 -0.00093 -0.00001 -0.00100
Br36 0.00125 0.00102 -0.00056
Br37 -0.00246 -0.00160 0.00244
Br38 -0.00046 0.00050 0.00082
Br39 -0.00027 0.00093 -0.00051
Br40 -0.00206 -0.00012 -0.00005
Br41 0.00156 0.00235 -0.00028
Br42 -0.00037 0.00004 0.00005
La1 0.00011 -0.00112 -0.00048
La2 0.00015 0.00180 0.00223
La3 0.00035 -0.00490 0.00809
La4 -0.00867 0.00509 0.00890
Ce1 -0.00051 -0.00214 -0.00175
Ce2 0.00075 0.00167 -0.00255
Pb1 0.00137 -0.00017 0.00117
Pb2 0.00214 -0.00016 -0.00200
Pb3 -0.00033 -0.00093 0.00118
Pb4 0.00172 0.00027 0.00394
Pb5 0.00150 -0.00159 -0.00100
Pb6 -0.00139 0.00046 -0.00030

Br24 moved by -0.00320 -0.00565 -0.01352; energy -247009.339223
Zn1 -0.00235 0.00164 -0.00182
Zn2 0.00207 -0.00050 -0.00124
Zn3 -0.00024 -0.00159 -0.00043
Zn4 0.00201 -0.00060 0.00390
Zn5 -0.00191 -0.00068 -0.00101
Zn6 0.00110 0.00222 0.00159
Br1 0.00115 0.00164 -0.00163
Br2 -0.00068 -0.00087 -0.00067
Br3 0.00222 -0.00112 -0.00070
Br4 0.00057 0.00013 -0.00119
Br5 0.00119 -0.00126 0.00003
Br6 0.00222 -0.01060 -0.00164
Br7 -0.00167 0.00112 -0.00072
Br8 -0.00175 0.00087 0.00065
Br9 0.00029 0.00076 0.00123
Br10 -0.00147 0.00135 0.00089
Br11 -0.00038 -0.00276 -0.00429
Br12 0.00180 -0.00231 -0.00087
Br13 -0.00096 0.00024 0.00058
Br14 -0.00424 -0.00159 0.00151
Br15 -0.00131 0.00100 -0.00053
Br16 -0.00028 -0.00023 -0.00077
Br17 -0.00221 -0.00045 0.00005
Br18 -0.00501 0.00170 -0.01208
Br19 -0.00080 0.00020 -0.00001
Br20 -0.00046 0.00041 0.00026
Br21 -0.00111 0.00099 -0.00041
Br22 -0.00033 0.00086 0.00199
Br23 0.00165 0.00182 -0.00104
Br24 0.00050 0.02044 0.04020
Br25 -0.00031 -0.00104 -0.00164
Br26 0.00106 -0.00956 -0.00295
Br27 -0.00165 0.00018 -0.00081
Br28 0.00171 0.00254 -0.00386
Br29 0.00049 0.00106 -0.00079
Br30 -0.00075 -0.00100 0.00227
Br31 -0.00086 -0.00131 -0.00082
Br32 -0.00071 0.00068 0.00060
Br33 0.00077 0.00005 -0.00216
Br34 -0.00010 0.00116 0.00061
Br35 -0.00092 -0.00002 0.00044
Br36 0.00052 0.00060 0.00143
Br37 0.00192 0.00197 -0.00180
Br38 -0.00022 0.00080 0.00050
Br39 0.00019 0.00071 -0.00025
Br40 -0.00210 -0.00008 0.00013
Br41 0.00128 0.00265 -0.00106
Br42 -0.00033 0.00028 -0.00039
La1 0.00139 -0.00158 -0.00021
La2 -0.00160 0.00048 0.00055
La3 0.00041 0.00185 -0.00840
La4 0.00761 -0.00418 -0.00715
Ce1 0.00012 -0.00342 0.00192
Ce2 0.00179 0.00096 0.00306
Pb1 0.00072 -0.00097 -0.00205
Pb2 0.00113 -0.00069 0.00118
Pb3 0.00147 -0.00148 0.00135
Pb4 -0.00365 -0.00147 -0.00294
Pb5 0.00144 -0.00169 0.00099
Pb6 -0.00045 -0.00032 0.00042

Br25 moved by 0.01500 -0.00001 0.00000; energy -247009.339439
Zn1 -0.00089 -0.00086 0.00018
Zn2 0.00221 -0.00106 -0.00092
Zn3 -0.00027 -0.00185 -0.00101
Zn4 0.00153 -0.00005 0.00212
Zn5 -0.00299 -0.00152 -0.00168
Zn6 0.00126 0.00182 0.00005
Br1 0.00060 -0.00016 -0.00026
Br2 -0.00061 -0.00077 0.00022
Br3 0.00181 -0.00061 -0.00085
Br4 0.00053 -0.00029 -0.00096
Br5 0.00156 -0.00057 -0.00010
Br6 0.00058 0.00053 -0.00017
Br7 -0.00033 0.00089 -0.00002
Br8 -0.00183 0.00100 0.00084
Br9 0.00003 0.00042 0.00093
Br10 -0.00106 0.00093 0.00104
Br11 0.00012 -0.00038 -0.00047
Br12 0.00195 -0.00161 -0.00027
Br13 -0.00089 0.00026 0.00009
Br14 0.00045 -0.00003 0.00088
Br15 -0.00158 0.00116 -0.00031
Br16 0.00079 0.00224 0.00060
Br17 -0.00217 -0.00083 0.00089
Br18 0.00017 0.00036 -0.00097
Br19 -0.00073 0.00039 0.00038
Br20 -0.00030 0.00043 -0.00060
Br21 0.00075 -0.00200 -0.00164
Br22 0.00081 0.00130 0.00198
Br23 0.00153 0.00132 -0.00075
Br24 0.00056 0.00027 -0.00096
Br25 -0.01428 -0.00283 -0.00358
Br26 -0.00059 -0.00051 -0.00042
Br27 -0.00200 0.00064 -0.00084
Br28 0.00067 0.00068 -0.00083
Br29 0.00028 -0.00047 -0.00031
Br30 -0.00045 0.00001 0.00026
Br31 -0.00042 0.00028 -0.00016
Br32 -0.00010 0.00019 -0.00046
Br33 0.00354 0.00007 -0.00188
Br34 -0.00008 0.00152 0.00080
Br35 -0.00079 0.00006 -0.00024
Br36 0.00145 0.00203 -0.00210
Br37 -0.00031 0.00009 0.00032
Br38 -0.00054 0.00071 0.00118
Br39 0.00070 -0.00350 0.00247
Br40 -0.00207 -0.00006 0.00005
Br41 0.00624 0.00244 0.00197
Br42 0.00010 0.00284 -0.00015
La1 0.00072 -0.00114 -0.00044
La2 -0.00060 0.00111 0.00153
La3 0.00180 -0.00150 0.00028
La4 -0.00049 0.00042 0.00067
Ce1 -0.00155 -0.00351 0.00046
Ce2 0.00105 0.00101 -0.00009
Pb1 0.00041 -0.00041 -0.00048
Pb2 0.00168 -0.00014 -0.00006
Pb3 0.00061 -0.00127 0.00110
Pb4 -0.00072 -0.00036 0.00086
Pb5 0.00306 0.00079 0.00177
Pb6 -0.00096 0.00006 0.00004

Br25 moved by -0.01500 0.00001 0.00000; energy -247009.339448
Zn1 -0.00205 -0.00090 -0.00116
Zn2 0.00227 -0.00099 -0.00078
Zn3 -0.00015 -0.00185 -0.00110
Zn4 0.00262 -0.00087 0.00161
Zn5 -0.00127 -0.00094 -0.00174
Zn6 0.00031 -0.00059 0.00075
Br1 0.00063 -0.00015 -0.00027
Br2 -0.00062 -0.00074 0.00017
Br3 0.00165 -0.00043 -0.00044
Br4 0.00046 -0.00026 -0.00033
Br5 0.00174 -0.00052 -0.00004
Br6 0.00093 0.00019 -0.00015
Br7 -0.00026 0.00090 -0.00005
Br8 -0.00185 0.00098 0.00088
Br9 -0.00001 0.00049 0.00096
Br10 -0.00155 0.00111 0.00108
Br11 -0.00001 -0.00020 -0.00079
Br12 0.00180 -0.00170 -0.00030
Br13 -0.00103 0.00018 -0.00007
Br14 0.00035 0.00010 0.00071
Br15 -0.00128 0.00061 -0.00029
Br16 -0.00160 -0.00298 0.00045
Br17 -0.00265 0.00052 -0.00012
Br18 0.00018 -0.00014 -0.00074
Br19 -0.00063 0.00054 0.00052
Br20 -0.00059 0.00050 0.00200
Br21 -0.00329 0.00354 0.00141
Br22 -0.00147 0.00062 0.00308
Br23 0.00206 0.00170 -0.00063
Br24 0.00070 0.00021 -0.00103
Br25 0.01376 0.00106 0.00229
Br26 0.00200 -0.00044 -0.00011
Br27 -0.00207 0.00067 -0.00084
Br28 0.00054 0.00051 -0.00081
Br29 -0.00003 -0.00032 -0.00026
Br30 -0.00052 0.00001 0.00031
Br31 -0.00187 -0.00070 -0.00076
Br32 -0.00012 0.00023 -0.00070
Br33 -0.00130 0.00208 -0.00022
Br34 -0.00009 0.00154 0.00079
Br35 -0.00111 -0.00006 -0.00033
Br36 0.00031 -0.00041 0.00299
Br37 -0.00023 0.00027 0.00030
Br38 -0.00015 0.00059 0.00016
Br39 -0.00080 0.00516 -0.00324
Br40 -0.00210 -0.00014 0.00003
Br41 -0.00352 0.00256 -0.00342
Br42 -0.00081 -0.00254 -0.00023
La1 0.00078 -0.00154 -0.00028
La2 -0.00085 0.00115 0.00124
La3 -0.00103 -0.00162 -0.00066
La4 -0.00088 0.00063 0.00108
Ce1 0.00115 -0.00205 -0.00026
Ce2 0.00150 0.00161 0.00062
Pb1 0.00169 -0.00074 -0.00038
Pb2 0.00159 -0.00071 -0.00073
Pb3 0.00066 -0.00118 0.00122
Pb4 -0.00100 -0.00073 0.00016
Pb5 -0.00008 -0.00387 -0.00162
Pb6 -0.00087 0.00008 0.00007

Br25 moved by 0.00007 0.01500 -0.00001; energy -247009.339093
Zn1 -0.00136 -0.00069 -0.00060
Zn2 0.00222 -0.00119 -0.00092
Zn3 -0.00041 -0.00193 -0.00082
Zn4 0.00181 -0.00068 0.00223
Zn5 -0.00211 -0.00019 -0.00129
Zn6 0.00239 0.00787 -0.02647
Br1 0.00057 -0.00025 0.00005
Br2 -0.00065 -0.00054 0.00033
Br3 0.00168 -0.00048 -0.00057
Br4 0.00074 0.00010 -0.00067
Br5 0.00173 -0.00045 0.00023
Br6 0.00079 0.00039 -0.00026
Br7 -0.00020 0.00082 0.00008
Br8 -0.00181 0.00101 0.00083
Br9 -0.00016 0.00044 0.00133
Br10 -0.00112 0.00119 0.00091
Br11 0.00010 -0.00028 -0.00068
Br12 0.00198 -0.00130 -0.00032
Br13 -0.00105 0.00023 -0.00001
Br14 0.00044 0.00021 0.00086
Br15 -0.00180 0.00269 -0.00059
Br16 0.00280 0.00536 0.00002
Br17 -0.00320 0.00225 -0.00095
Br18 0.00021 0.00076 -0.00135
Br19 -0.00075 0.00053 0.00044
Br20 -0.00034 -0.00025 -0.00067
Br21 -0.00497 0.00324 0.00064
Br22 -0.00016 0.00087 0.00218
Br23 0.00384 0.00249 -0.00048
Br24 0.00042 0.00119 -0.00095
Br25 -0.00233 -0.05995 0.00201
Br26 0.00050 0.00585 0.00687
Br27 -0.00203 0.00068 -0.00087
Br28 0.00055 0.00043 -0.00065
Br29 0.00004 0.00003 -0.00036
Br30 -0.00052 -0.00001 0.00085
Br31 -0.00083 -0.00001 -0.00033
Br32 0.00016 0.00023 0.00021
Br33 -0.00023 0.00124 -0.00065
Br34 -0.00015 0.00101 0.00058
Br35 -0.00090 0.00010 -0.00041
Br36 0.00112 0.00057 -0.00039
Br37 -0.00051 0.00076 0.00033
Br38 -0.00181 0.00100 0.00365
Br39 -0.00253 0.00438 -0.00419
Br40 -0.00209 0.00006 0.00013
Br41 0.00185 0.00165 -0.00038
Br42 0.00133 0.00509 -0.00045
La1 0.00073 -0.00055 -0.00077
La2 0.00014 0.00080 0.00037
La3 0.00037 -0.00269 0.00139
La4 -0.00198 -0.00131 0.00043
Ce1 0.00035 -0.00127 0.00017
Ce2 0.00070 -0.00067 0.00021
Pb1 0.00136 -0.00093 -0.00029
Pb2 0.00188 -0.00222 0.00099
Pb3 0.00062 -0.00123 0.00086
Pb4 0.00015 -0.00170 0.00002
Pb5 0.00370 0.02544 0.01907
Pb6 -0.00124 -0.00021 -0.00098

Br25 moved by -0.00007 -0.01500 0.00001; energy -247009.339111
Zn1 -0.00158 -0.00107 -0.00037
Zn2 0.00226 -0.00086 -0.00078
Zn3 -0.00001 -0.00177 -0.00130
Zn4 0.00236 -0.00023 0.00151
Zn5 -0.00214 -0.00227 -0.00214
Zn6 -0.00085 -0.00641 0.02784
Br1 0.00066 -0.00005 -0.00059
Br2 -0.00058 -0.00097 0.00006
Br3 0.00179 -0.00056 -0.00072
Br4 0.00025 -0.00065 -0.00063
Br5 0.00156 -0.00065 -0.00038
Br6 0.00072 0.00033 -0.00006
Br7 -0.00039 0.00097 -0.00015
Br8 -0.00187 0.00098 0.00089
Br9 0.00018 0.00047 0.00056
Br10 -0.00149 0.00085 0.00121
Br11 0.00002 -0.00030 -0.00057
Br12 0.00178 -0.00202 -0.00026
Br13 -0.00086 0.00021 0.00002
Br14 0.00036 -0.00014 0.00072
Br15 -0.00106 -0.00092 0.00000
Br16 -0.00349 -0.00595 0.00104
Br17 -0.00164 -0.00251 0.00166
Br18 0.00015 -0.00055 -0.00035
Br19 -0.00062 0.00039 0.00046
Br20 -0.00054 0.00119 0.00205
Br21 0.00247 -0.00170 -0.00088
Br22 -0.00055 0.00103 0.00290
Br23 -0.00027 0.00052 -0.00089
Br24 0.00083 -0.00071 -0.00105
Br25 0.00175 0.05913 -0.00266
Br26 0.00092 -0.00680 -0.00732
Br27 -0.00204 0.00063 -0.00082
Br28 0.00068 0.00077 -0.00100
Br29 0.00022 -0.00081 -0.00022
Br30 -0.00045 0.00003 -0.00027
Br31 -0.00148 -0.00042 -0.00061
Br32 -0.00038 0.00019 -0.00138
Br33 0.00254 0.00085 -0.00148
Br34 -0.00003 0.00204 0.00101
Br35 -0.00100 -0.00010 -0.00016
Br36 0.00064 0.00106 0.00125
Br37 -0.00003 -0.00040 0.00030
Br38 0.00114 0.00029 -0.00234
Br39 0.00248 -0.00271 0.00345
Br40 -0.00208 -0.00025 -0.00005
Br41 0.00100 0.00336 -0.00096
Br42 -0.00211 -0.00493 0.00009
La1 0.00077 -0.00214 0.00008
La2 -0.00160 0.00147 0.00240
La3 0.00038 -0.00046 -0.00178
La4 0.00062 0.00238 0.00132
Ce1 -0.00073 -0.00431 0.00002
Ce2 0.00186 0.00329 0.00031
Pb1 0.00075 -0.00023 -0.00058
Pb2 0.00140 0.00136 -0.00178
Pb3 0.00065 -0.00123 0.00147
Pb4 -0.00188 0.00061 0.00100
Pb5 -0.00087 -0.02968 -0.02024
Pb6 -0.00059 0.00035 0.00110

Br25 moved by 0.00320 0.00565 0.01352; energy -247009.338695
Zn1 -0.00194 -0.00090 -0.00261
Zn2 0.00238 -0.00088 -0.00198
Zn3 -0.00054 -0.00065 -0.00149
Zn4 0.00135 0.00071 0.00188
Zn5 -0.00226 -0.00009 0.00018
Zn6 -0.00123 -0.01488 0.06037
Br1 0.00049 -0.00024 0.00044
Br2 -0.00066 -0.00064 0.00084
Br3 0.00127 -0.00007 0.00011
Br4 0.00091 0.00023 -0.00041
Br5 0.00213 0.00007 0.00114
Br6 0.00067 -0.00025 0.00070
Br7 0.00022 0.00077 0.00038
Br8 -0.00177 0.00075 0.00139
Br9 -0.00042 0.00055 0.00181
Br10 -0.00113 0.00122 0.00034
Br11 0.00016 -0.00032 0.00003
Br12 0.00196 -0.00144 -0.00035
Br13 -0.00083 0.00018 0.00067
Br14 0.00077 -0.00020 0.00172
Br15 -0.00193 0.00475 -0.00106
Br16 0.00160 0.00322 -0.00139
Br17 -0.00178 -0.00097 0.00058
Br18 -0.00003 0.00058 -0.00218
Br19 -0.00104 0.00031 0.00030
Br20 -0.00119 -0.00043 0.00683
Br21 -0.00556 0.00250 -0.00088
Br22 0.00002 0.00063 0.00158
Br23 0.00522 0.00324 -0.00034
Br24 0.00028 0.00164 -0.00063
Br25 -0.00653 -0.02007 -0.11543
Br26 0.00029 0.01267 0.01365
Br27 -0.00216 0.00027 -0.00049
Br28 0.00046 0.00036 0.00004
Br29 -0.00008 0.00009 -0.00055
Br30 -0.00057 0.00013 0.00139
Br31 0.00010 0.00034 -0.00047
Br32 0.00045 0.00033 0.00107
Br33 -0.00013 0.00103 -0.00117
Br34 -0.00017 0.00110 -0.00025
Br35 -0.00106 -0.00019 -0.00027
Br36 0.00094 -0.00062 0.00397
Br37 -0.00005 0.00003 -0.00040
Br38 -0.00273 0.00140 0.00578
Br39 0.00292 -0.00817 0.00522
Br40 -0.00214 0.00026 0.00038
Br41 0.00650 0.00183 0.00154
Br42 0.00028 0.00275 -0.00320
La1 0.00025 -0.00047 -0.00372
La2 0.00099 -0.00005 -0.00110
La3 0.00284 0.00049 0.00236
La4 -0.00355 -0.00240 0.00116
Ce1 -0.00023 -0.00229 0.00105
Ce2 -0.00019 -0.00029 0.00188
Pb1 -0.00026 -0.00014 0.00035
Pb2 0.00243 -0.00238 0.00202
Pb3 0.00079 -0.00086 -0.00072
Pb4 0.00152 -0.00210 0.00031
Pb5 0.00350 0.01831 0.02035
Pb6 -0.00153 -0.00079 -0.00274

Br25 moved by -0.00320 -0.00565 -0.01352; energy -247009.338737
Zn1 -0.00100 -0.00085 0.00165
Zn2 0.00210 -0.00117 0.00029
Zn3 0.00012 -0.00305 -0.00065
Zn4 0.00282 -0.00162 0.00184
Zn5 -0.00201 -0.00237 -0.00360
Zn6 0.00254 0.01452 -0.05482
Br1 0.00074 -0.00006 -0.00098
Br2 -0.00058 -0.00088 -0.00047
Br3 0.00220 -0.00097 -0.00141
Br4 0.00008 -0.00079 -0.00088
Br5 0.00117 -0.00118 -0.00129
Br6 0.00085 0.00097 -0.00102
Br7 -0.00081 0.00103 -0.00044
Br8 -0.00192 0.00124 0.00033
Br9 0.00044 0.00035 0.00007
Br10 -0.00145 0.00081 0.00177
Br11 -0.00004 -0.00026 -0.00129
Br12 0.00179 -0.00190 -0.00023
Br13 -0.00109 0.00026 -0.00066
Br14 0.00003 0.00027 -0.00015
Br15 -0.00091 -0.00307 0.00048
Br16 -0.00240 -0.00399 0.00241
Br17 -0.00303 0.00062 0.00019
Br18 0.00038 -0.00036 0.00046
Br19 -0.00033 0.00062 0.00061
Br20 0.00036 0.00139 -0.00564
Br21 0.00305 -0.00091 0.00070
Br22 -0.00075 0.00127 0.00350
Br23 -0.00166 -0.00025 -0.00105
Br24 0.00097 -0.00115 -0.00137
Br25 0.00627 0.02152 0.11067
Br26 0.00107 -0.01332 -0.01380
Br27 -0.00191 0.00104 -0.00120
Br28 0.00076 0.00084 -0.00169
Br29 0.00033 -0.00088 -0.00002
Br30 -0.00039 -0.00011 -0.00083
Br31 -0.00238 -0.00076 -0.00046
Br32 -0.00067 0.00009 -0.00225
Br33 0.00246 0.00106 -0.00097
Br34 0.00000 0.00196 0.00183
Br35 -0.00083 0.00019 -0.00030
Br36 0.00084 0.00225 -0.00309
Br37 -0.00048 0.00032 0.00102
Br38 0.00208 -0.00011 -0.00452
Br39 -0.00299 0.00980 -0.00599
Br40 -0.00203 -0.00046 -0.00030
Br41 -0.00379 0.00319 -0.00296
Br42 -0.00100 -0.00243 0.00284
La1 0.00126 -0.00224 0.00304
La2 -0.00246 0.00233 0.00388
La3 -0.00208 -0.00364 -0.00272
La4 0.00218 0.00345 0.00064
Ce1 -0.00018 -0.00328 -0.00080
Ce2 0.00273 0.00302 -0.00131
Pb1 0.00236 -0.00102 -0.00122
Pb2 0.00083 0.00154 -0.00285
Pb3 0.00048 -0.00160 0.00306
Pb4 -0.00322 0.00101 0.00075
Pb5 -0.00062 -0.02322 -0.02172
Pb6 -0.00029 0.00094 0.00288

Br26 moved by 0.01500 -0.00001 0.00000; energy -247009.339215
Zn1 -0.00036 -0.00114 0.00089
Zn2 0.00207 -0.00110 -0.00086
Zn3 -0.00006 -0.00176 -0.00099
Zn4 0.00191 -0.00048 0.00173
Zn5 -0.00525 -0.00160 0.00121
Zn6 0.00622 -0.00495 -0.00150
Br1 0.00051 -0.00027 -0.00128
Br2 -0.00071 -0.00087 0.00046
Br3 0.00169 -0.00048 -0.00088
Br4 0.00060 -0.00005 -0.00117
Br5 0.00176 -0.00256 0.00240
Br6 0.00057 0.00056 -0.00034
Br7 -0.00049 0.00095 0.00001
Br8 -0.00180 0.00101 0.00088
Br9 0.00073 0.00015 -0.00035
Br10 -0.00117 0.00098 0.00106
Br11 0.00007 -0.00030 -0.00068
Br12 0.00203 -0.00180 -0.00023
Br13 -0.00088 0.00032 0.00004
Br14 0.00077 0.00063 0.00121
Br15 -0.00169 0.00093 -0.00030
Br16 0.00071 0.00096 -0.00258
Br17 -0.00252 -0.00012 0.00038
Br18 0.00005 -0.00052 -0.00026
Br19 -0.00075 0.00040 0.00021
Br20 -0.00045 0.00040 0.00082
Br21 -0.00127 0.00093 -0.00018
Br22 0.00007 0.00106 0.00254
Br23 0.00178 0.00153 -0.00064
Br24 -0.00096 -0.00020 -0.00081
Br25 -0.00158 -0.00084 -0.00090
Br26 -0.04533 -0.00526 0.00478
Br27 -0.00188 0.00060 -0.00085
Br28 0.00057 0.00058 -0.00109
Br29 0.00908 -0.00173 0.00065
Br30 0.00091 0.00052 -0.00127
Br31 0.01044 -0.00289 -0.00492
Br32 0.00103 0.00054 0.00172
Br33 0.00676 0.00245 0.00076
Br34 0.00024 0.00119 0.00048
Br35 -0.00062 -0.00001 -0.00014
Br36 0.00329 0.00770 -0.00115
Br37 -0.00054 0.00135 -0.00026
Br38 -0.00011 0.00059 0.00073
Br39 -0.00031 -0.00076 -0.00031
Br40 -0.00193 0.00002 -0.00004
Br41 0.00144 0.00257 -0.00066
Br42 -0.00043 0.00006 0.00001
La1 -0.00004 -0.00168 -0.00085
La2 -0.00103 0.00115 0.00288
La3 0.00231 -0.00230 -0.00070
La4 0.01183 0.00983 -0.00003
Ce1 -0.00034 -0.00280 0.00037
Ce2 0.00125 0.00137 -0.00026
Pb1 0.00016 -0.00042 -0.00046
Pb2 0.00101 -0.00144 0.00053
Pb3 0.00087 -0.00111 0.00127
Pb4 -0.00134 -0.00032 -0.00049
Pb5 0.00148 -0.00171 -0.00014
Pb6 -0.00035 0.00018 -0.00046

Br26 moved by -0.01500 0.00001 0.00000; energy -247009.339195
Zn1 -0.00259 -0.00064 -0.00184
Zn2 0.00241 -0.00095 -0.00084
Zn3 -0.00036 -0.00192 -0.00112
Zn4 0.00225 -0.00042 0.00201
Zn5 0.00100 -0.00083 -0.00460
Zn6 -0.00485 0.00604 0.00288
Br1 0.00073 -0.00004 0.00075
Br2 -0.00053 -0.00063 -0.00009
Br3 0.00178 -0.00056 -0.00042
Br4 0.00040 -0.00051 -0.00013
Br5 0.00152 0.00145 -0.00257
Br6 0.00094 0.00017 0.00001
Br7 -0.00010 0.00084 -0.00008
Br8 -0.00188 0.00097 0.00085
Br9 -0.00072 0.00076 0.00226
Br10 -0.00140 0.00105 0.00104
Br11 0.00005 -0.00028 -0.00057
Br12 0.00172 -0.00153 -0.00035
Br13 -0.00104 0.00012 -0.00002
Br14 0.00004 -0.00054 0.00038
Br15 -0.00116 0.00083 -0.00030
Br16 -0.00153 -0.00174 0.00360
Br17 -0.00229 -0.00022 0.00038
Br18 0.00030 0.00075 -0.00149
Br19 -0.00062 0.00052 0.00069
Br20 -0.00044 0.00053 0.00061
Br21 -0.00130 0.00067 -0.00003
Br22 -0.00079 0.00083 0.00252
Br23 0.00185 0.00148 -0.00074
Br24 0.00220 0.00071 -0.00118
Br25 0.00101 -0.00042 -0.00080
Br26 0.04642 0.00333 -0.00520
Br27 -0.00219 0.00071 -0.00084
Br28 0.00065 0.00060 -0.00057
Br29 -0.00891 0.00097 -0.00125
Br30 -0.00194 -0.00051 0.00189
Br31 -0.01239 0.00236 0.00387
Br32 -0.00123 -0.00012 -0.00285
Br33 -0.00456 -0.00037 -0.00297
Br34 -0.00042 0.00185 0.00107
Br35 -0.00128 0.00002 -0.00044
Br36 -0.00147 -0.00609 0.00201
Br37 -0.00001 -0.00096 0.00087
Br38 -0.00057 0.00071 0.00061
Br39 0.00023 0.00245 -0.00045
Br40 -0.00224 -0.00021 0.00012
Br41 0.00142 0.00244 -0.00070
Br42 -0.00028 0.00025 -0.00042
La1 0.00155 -0.00103 0.00011
La2 -0.00043 0.00113 -0.00013
La3 -0.00154 -0.00087 0.00035
La4 -0.01252 -0.00804 0.00171
Ce1 -0.00008 -0.00273 -0.00007
Ce2 0.00126 0.00134 0.00090
Pb1 0.00195 -0.00077 -0.00040
Pb2 0.00226 0.00059 -0.00133
Pb3 0.00039 -0.00136 0.00105
Pb4 -0.00069 -0.00055 0.00155
Pb5 0.00144 -0.00164 0.00009
Pb6 -0.00148 -0.00001 0.00061

Br26 moved by 0.00007 0.01500 -0.00001; energy -247009.338843
Zn1 -0.00101 -0.00197 0.00277
Zn2 0.00237 -0.00128 -0.00060
Zn3 -0.00014 -0.00137 -0.00100
Zn4 0.00201 0.00015 0.00171
Zn5 -0.00211 -0.00109 -0.00200
Zn6 -0.00588 0.04187 0.01732
Br1 0.00053 -0.00048 0.00063
Br2 -0.00068 -0.00094 -0.00007
Br3 0.00213 -0.00086 -0.00113
Br4 0.00063 -0.00008 -0.00081
Br5 -0.00081 0.00193 -0.00567
Br6 0.00046 0.00218 -0.00050
Br7 -0.00024 0.00088 0.00019
Br8 -0.00187 0.00106 0.00093
Br9 -0.00012 0.00055 0.00188
Br10 -0.00123 0.00137 0.00087
Br11 0.00010 -0.00014 -0.00030
Br12 0.00199 -0.00184 -0.00036
Br13 -0.00091 0.00058 0.00011
Br14 0.00081 0.00082 0.00129
Br15 -0.00170 0.00150 -0.00046
Br16 0.00066 0.00055 -0.00296
Br17 -0.00234 -0.00035 0.00027
Br18 -0.00030 0.00156 -0.00197
Br19 -0.00084 0.00032 0.00014
Br20 -0.00045 0.00031 0.00162
Br21 -0.00193 0.00107 -0.00007
Br22 -0.00026 0.00080 0.00260
Br23 0.00224 0.00178 -0.00069
Br24 -0.00093 0.01488 0.00344
Br25 -0.00031 0.00564 0.01079
Br26 -0.00423 -0.09313 -0.02673
Br27 -0.00205 0.00089 -0.00083
Br28 0.00060 0.00048 -0.00037
Br29 0.00083 0.00119 -0.00204
Br30 -0.00012 -0.00116 0.00079
Br31 -0.00407 -0.00195 0.00021
Br32 0.00072 -0.00001 0.00183
Br33 0.00168 0.00025 -0.00118
Br34 -0.00003 0.00165 0.00080
Br35 -0.00065 0.00127 -0.00041
Br36 0.00754 0.01385 -0.00265
Br37 -0.00094 0.00242 -0.00019
Br38 -0.00066 0.00059 0.00151
Br39 -0.00015 0.00432 0.00019
Br40 -0.00222 -0.00027 -0.00001
Br41 0.00174 0.00232 -0.00062
Br42 -0.00022 0.00098 -0.00037
La1 0.00054 -0.00202 -0.00197
La2 -0.00057 0.00197 0.00092
La3 0.00105 -0.00804 0.00065
La4 0.00661 0.01316 0.00163
Ce1 -0.00011 -0.00302 -0.00029
Ce2 0.00115 0.00077 0.00150
Pb1 0.00109 -0.00290 -0.00040
Pb2 0.00149 -0.00173 0.00104
Pb3 0.00079 -0.00197 -0.00019
Pb4 -0.00023 0.00377 0.00116
Pb5 0.00131 -0.00498 -0.00229
Pb6 -0.00075 0.00188 0.00030

Br26 moved by -0.00007 -0.01500 0.00001; energy -247009.338843
Zn1 -0.00194 0.00018 -0.00376
Zn2 0.00211 -0.00077 -0.00111
Zn3 -0.00029 -0.00232 -0.00112
Zn4 0.00215 -0.00106 0.00202
Zn5 -0.00216 -0.00138 -0.00142
Zn6 0.00787 -0.04448 -0.01784
Br1 0.00070 0.00017 -0.00119
Br2 -0.00056 -0.00057 0.00043
Br3 0.00132 -0.00016 -0.00016
Br4 0.00036 -0.00048 -0.00050
Br5 0.00416 -0.00306 0.00562
Br6 0.00105 -0.00145 0.00019
Br7 -0.00034 0.00091 -0.00026
Br8 -0.00181 0.00092 0.00080
Br9 0.00014 0.00035 0.00000
Br10 -0.00133 0.00065 0.00123
Br11 0.00002 -0.00044 -0.00095
Br12 0.00176 -0.00150 -0.00022
Br13 -0.00101 -0.00015 -0.00009
Br14 -0.00001 -0.00075 0.00029
Br15 -0.00114 0.00025 -0.00014
Br16 -0.00147 -0.00136 0.00399
Br17 -0.00247 0.00001 0.00049
Br18 0.00064 -0.00133 0.00022
Br19 -0.00053 0.00061 0.00076
Br20 -0.00044 0.00063 -0.00021
Br21 -0.00062 0.00052 -0.00015
Br22 -0.00046 0.00109 0.00247
Br23 0.00137 0.00123 -0.00070
Br24 0.00217 -0.01389 -0.00525
Br25 -0.00025 -0.00702 -0.01274
Br26 0.00488 0.09516 0.02796
Br27 -0.00202 0.00042 -0.00085
Br28 0.00061 0.00071 -0.00129
Br29 -0.00052 -0.00197 0.00145
Br30 -0.00084 0.00118 -0.00023
Br31 0.00176 0.00153 -0.00114
Br32 -0.00094 0.00042 -0.00299
Br33 0.00068 0.00186 -0.00094
Br34 -0.00014 0.00141 0.00076
Br35 -0.00126 -0.00129 -0.00016
Br36 -0.00597 -0.01252 0.00359
Br37 0.00041 -0.00207 0.00081
Br38 -0.00001 0.00071 -0.00019
Br39 0.00009 -0.00274 -0.00098
Br40 -0.00194 0.00008 0.00009
Br41 0.00111 0.00270 -0.00074
Br42 -0.00050 -0.00068 -0.00005
La1 0.00095 -0.00066 0.00125
La2 -0.00090 0.00029 0.00187
La3 -0.00027 0.00493 -0.00098
La4 -0.00737 -0.01162 0.00010
Ce1 -0.00031 -0.00253 0.00059
Ce2 0.00136 0.00196 -0.00086
Pb1 0.00100 0.00174 -0.00046
Pb2 0.00177 0.00089 -0.00185
Pb3 0.00049 -0.00048 0.00250
Pb4 -0.00170 -0.00473 -0.00012
Pb5 0.00160 0.00169 0.00228
Pb6 -0.00107 -0.00175 -0.00017

Br26 moved by 0.00320 0.00565 0.01352; energy -247009.339094
Zn1 -0.00050 -0.00105 0.00122
Zn2 0.00222 -0.00100 -0.00082
Zn3 -0.00026 -0.00147 -0.00137
Zn4 0.00202 -0.00003 0.00146
Zn5 -0.00292 -0.00154 -0.00107
Zn6 -0.00347 0.03594 0.01565
Br1 -0.00018 0.00013 0.00262
Br2 -0.00072 -0.00095 0.00059
Br3 0.00180 -0.00064 -0.00085
Br4 0.00053 -0.00028 -0.00035
Br5 0.00277 -0.00332 0.00236
Br6 0.00051 0.00127 -0.00035
Br7 -0.00021 0.00092 0.00016
Br8 -0.00181 0.00097 0.00110
Br9 0.00010 0.00051 0.00124
Br10 -0.00129 0.00118 0.00090
Br11 0.00009 -0.00015 -0.00021
Br12 0.00188 -0.00180 -0.00023
Br13 -0.00091 0.00035 0.00000
Br14 0.00068 0.00047 0.00100
Br15 -0.00146 0.00144 -0.00038
Br16 -0.00145 -0.00139 0.00019
Br17 -0.00236 -0.00029 0.00033
Br18 0.00017 0.00025 -0.00132
Br19 -0.00075 0.00040 0.00042
Br20 -0.00043 0.00032 0.00174
Br21 -0.00197 0.00104 -0.00011
Br22 -0.00016 0.00095 0.00263
Br23 0.00221 0.00180 -0.00046
Br24 -0.00052 0.01042 0.00146
Br25 -0.00069 0.00797 0.01439
Br26 -0.00640 -0.06051 -0.03999
Br27 -0.00203 0.00074 -0.00078
Br28 0.00055 0.00053 -0.00029
Br29 0.00137 0.00031 -0.00105
Br30 -0.00058 -0.00038 0.00060
Br31 -0.00165 -0.00139 -0.00145
Br32 0.00107 0.00068 0.00147
Br33 0.00442 0.00113 -0.00023
Br34 0.00000 0.00163 0.00060
Br35 -0.00085 0.00060 -0.00038
Br36 0.00380 0.00711 -0.00191
Br37 -0.00064 0.00146 -0.00027
Br38 -0.00063 0.00073 0.00159
Br39 0.00039 0.00164 -0.00012
Br40 -0.00204 -0.00020 0.00007
Br41 0.00170 0.00238 -0.00061
Br42 -0.00028 0.00073 -0.00062
La1 0.00039 -0.00198 -0.00183
La2 -0.00024 0.00149 0.00067
La3 0.00110 -0.00483 0.00109
La4 0.00136 0.00572 0.00316
Ce1 -0.00005 -0.00296 -0.00028
Ce2 0.00101 0.00102 0.00047
Pb1 0.00091 -0.00170 -0.00010
Pb2 0.00171 -0.00052 0.00000
Pb3 0.00085 -0.00176 0.00003
Pb4 0.00163 0.00059 0.00159
Pb5 0.00119 -0.00535 -0.00234
Pb6 -0.00097 0.00064 -0.00104

Br26 moved by -0.00320 -0.00565 -0.01352; energy -247009.339095
Zn1 -0.00244 -0.00072 -0.00219
Zn2 0.00226 -0.00105 -0.00088
Zn3 -0.00016 -0.00222 -0.00075
Zn4 0.00214 -0.00088 0.00227
Zn5 -0.00134 -0.00092 -0.00236
Zn6 0.00534 -0.03702 -0.01466
Br1 0.00138 -0.00042 -0.00304
Br2 -0.00052 -0.00056 -0.00022
Br3 0.00166 -0.00039 -0.00044
Br4 0.00047 -0.00028 -0.00095
Br5 0.00055 0.00217 -0.00248
Br6 0.00101 -0.00055 0.00003
Br7 -0.00038 0.00087 -0.00023
Br8 -0.00187 0.00101 0.00063
Br9 -0.00008 0.00039 0.00064
Br10 -0.00129 0.00085 0.00121
Br11 0.00003 -0.00043 -0.00104
Br12 0.00187 -0.00153 -0.00034
Br13 -0.00101 0.00008 0.00001
Br14 0.00012 -0.00040 0.00058
Br15 -0.00138 0.00030 -0.00022
Br16 0.00065 0.00061 0.00085
Br17 -0.00245 -0.00004 0.00043
Br18 0.00018 -0.00005 -0.00040
Br19 -0.00062 0.00053 0.00048
Br20 -0.00045 0.00061 -0.00033
Br21 -0.00058 0.00055 -0.00010
Br22 -0.00056 0.00095 0.00244
Br23 0.00139 0.00120 -0.00092
Br24 0.00176 -0.00967 -0.00342
Br25 0.00015 -0.00952 -0.01663
Br26 0.00749 0.06162 0.04006
Br27 -0.00204 0.00057 -0.00090
Br28 0.00067 0.00067 -0.00136
Br29 -0.00107 -0.00110 0.00048
Br30 -0.00038 0.00041 -0.00004
Br31 -0.00068 0.00097 0.00052
Br32 -0.00125 -0.00024 -0.00261
Br33 -0.00217 0.00096 -0.00193
Br34 -0.00017 0.00142 0.00098
Br35 -0.00105 -0.00061 -0.00019
Br36 -0.00205 -0.00553 0.00282
Br37 0.00011 -0.00110 0.00089
Br38 -0.00004 0.00057 -0.00027
Br39 -0.00048 0.00004 -0.00065
Br40 -0.00212 0.00001 0.00001
Br41 0.00115 0.00263 -0.00075
Br42 -0.00043 -0.00042 0.00022
La1 0.00110 -0.00072 0.00112
La2 -0.00121 0.00078 0.00212
La3 -0.00032 0.00170 -0.00144
La4 -0.00271 -0.00464 -0.00142
Ce1 -0.00037 -0.00259 0.00055
Ce2 0.00152 0.00168 0.00010
Pb1 0.00119 0.00055 -0.00077
Pb2 0.00155 -0.00032 -0.00082
Pb3 0.00042 -0.00070 0.00229
Pb4 -0.00335 -0.00168 -0.00052
Pb5 0.00173 0.00210 0.00234
Pb6 -0.00086 -0.00050 0.00116

Br27 moved by 0.01500 -0.00001 0.00000; energy -247009.338929
Zn1 -0.00249 -0.00119 0.00007
Zn2 0.02919 -0.03307 0.00559
Zn3 0.00176 -0.00150 0.00215
Zn4 0.00233 -0.00019 0.00033
Zn5 -0.00203 -0.00111 -0.00198
Zn6 0.00054 0.00050 0.00087
Br1 0.00109 -0.00056 -0.00017
Br2 -0.00044 -0.00104 -0.00014
Br3 0.00312 0.00263 -0.00076
Br4 0.00044 -0.00043 -0.00037
Br5 0.00211 -0.00043 -0.00001
Br6 0.00141 0.00050 -0.00060
Br7 0.00574 0.00043 0.00028
Br8 0.01780 -0.00133 -0.00695
Br9 -0.00143 -0.00321 0.00029
Br10 -0.00134 0.00105 0.00122
Br11 0.00511 0.00010 0.00392
Br12 0.00188 -0.00134 -0.00011
Br13 -0.00021 -0.00229 0.00425
Br14 0.00182 0.00047 0.00360
Br15 -0.00150 0.00097 -0.00036
Br16 -0.00044 -0.00045 0.00073
Br17 -0.00207 -0.00043 -0.00018
Br18 0.00022 0.00004 -0.00122
Br19 -0.00153 0.00015 0.00001
Br20 0.00004 0.00170 -0.00177
Br21 -0.00149 0.00080 -0.00006
Br22 -0.00035 0.00092 0.00276
Br23 0.00195 0.00137 -0.00076
Br24 0.00116 0.00013 -0.00152
Br25 -0.00025 -0.00068 -0.00108
Br26 0.00086 -0.00048 -0.00027
Br27 -0.08027 0.02211 -0.00397
Br28 0.00078 -0.00013 0.00010
Br29 -0.00020 -0.00031 -0.00023
Br30 -0.00052 -0.00035 -0.00005
Br31 -0.00121 -0.00027 -0.00032
Br32 0.00036 0.00131 0.00046
Br33 0.00107 0.00094 -0.00116
Br34 -0.00015 0.00138 0.00126
Br35 -0.00091 0.00005 -0.00293
Br36 0.00104 0.00086 0.00027
Br37 -0.00010 0.00011 0.00052
Br38 -0.00102 0.00191 0.00004
Br39 0.00019 0.00092 -0.00045
Br40 -0.00235 -0.00025 0.00063
Br41 0.00165 0.00210 -0.00044
Br42 -0.00024 0.00033 -0.00056
La1 0.02124 0.01127 -0.00147
La2 0.00068 0.00132 0.00062
La3 -0.00073 -0.00169 0.00057
La4 -0.00116 0.00028 0.00008
Ce1 -0.00036 -0.00251 -0.00087
Ce2 0.00102 0.00155 0.00075
Pb1 0.00255 -0.00116 -0.00165
Pb2 0.00178 -0.00048 -0.00068
Pb3 -0.00447 0.00089 -0.00011
Pb4 -0.00100 -0.00033 0.00123
Pb5 0.00107 -0.00211 0.00056
Pb6 -0.00173 0.00021 0.00005

Br27 moved by -0.01500 0.00001 0.00000; energy -247009.338981
Zn1 -0.00045 -0.00060 -0.00105
Zn2 -0.02551 0.03281 -0.00772
Zn3 -0.00221 -0.00218 -0.00423
Zn4 0.00185 -0.00072 0.00336
Zn5 -0.00223 -0.00135 -0.00144
Zn6 0.00098 0.00056 0.00052
Br1 0.00015 0.00023 -0.00036
Br2 -0.00079 -0.00047 0.00053
Br3 0.00033 -0.00360 -0.00053
Br4 0.00055 -0.00012 -0.00092
Br5 0.00120 -0.00067 -0.00014
Br6 0.00014 0.00022 0.00026
Br7 -0.00620 0.00136 -0.00033
Br8 -0.02200 0.00343 0.00884
Br9 0.00142 0.00413 0.00160
Br10 -0.00128 0.00100 0.00091
Br11 -0.00483 -0.00066 -0.00501
Br12 0.00187 -0.00197 -0.00046
Br13 -0.00167 0.00273 -0.00415
Br14 -0.00104 -0.00041 -0.00205
Br15 -0.00135 0.00078 -0.00023
Br16 -0.00037 -0.00034 0.00031
Br17 -0.00273 0.00011 0.00096
Br18 0.00013 0.00018 -0.00049
Br19 0.00016 0.00073 0.00083
Br20 -0.00091 -0.00075 0.00319
Br21 -0.00108 0.00080 -0.00015
Br22 -0.00036 0.00098 0.00232
Br23 0.00163 0.00164 -0.00061
Br24 0.00011 0.00035 -0.00049
Br25 -0.00032 -0.00068 -0.00079
Br26 0.00055 -0.00045 -0.00023
Br27 0.07806 -0.02171 0.00236
Br28 0.00043 0.00130 -0.00172
Br29 0.00045 -0.00047 -0.00034
Br30 -0.00045 0.00037 0.00063
Br31 -0.00109 -0.00016 -0.00062
Br32 -0.00059 -0.00090 -0.00164
Br33 0.00125 0.00115 -0.00097
Br34 -0.00002 0.00167 0.00034
Br35 -0.00102 -0.00006 0.00236
Br36 0.00073 0.00076 0.00062
Br37 -0.00042 0.00025 0.00009
Br38 0.00035 -0.00064 0.00129
Br39 -0.00026 0.00074 -0.00031
Br40 -0.00180 -0.00001 -0.00055
Br41 0.00120 0.00290 -0.00090
Br42 -0.00046 0.00000 0.00018
La1 -0.02052 -0.01491 0.00085
La2 -0.00210 0.00098 0.00214
La3 0.00150 -0.00143 -0.00092
La4 -0.00021 0.00077 0.00169
Ce1 -0.00001 -0.00305 0.00104
Ce2 0.00152 0.00109 -0.00022
Pb1 -0.00045 -0.00003 0.00074
Pb2 0.00149 -0.00035 -0.00010
Pb3 0.00568 -0.00333 0.00240
Pb4 -0.00072 -0.00075 -0.00019
Pb5 0.00185 -0.00119 -0.00055
Pb6 -0.00013 -0.00004 0.00007

Br27 moved by 0.00007 0.01500 -0.00001; energy -247009.338961
Zn1 -0.00222 -0.00029 0.00037
Zn2 -0.02041 0.03531 -0.00822
Zn3 -0.00059 0.00007 -0.00311
Zn4 0.00204 -0.00013 0.00224
Zn5 -0.00227 -0.00155 -0.00126
Zn6 0.00078 -0.00003 0.00109
Br1 0.00018 0.00089 -0.00048
Br2 -0.00053 -0.00043 0.00031
Br3 0.00483 0.00470 -0.00085
Br4 0.00051 0.00021 -0.00082
Br5 0.00183 -0.00029 0.00010
Br6 0.00093 -0.00034 -0.00010
Br7 0.00176 0.00097 -0.00143
Br8 -0.01097 -0.00206 0.00480
Br9 -0.00281 0.01492 0.00494
Br10 -0.00105 0.00117 0.00077
Br11 -0.00004 -0.00114 -0.00105
Br12 0.00194 -0.00185 -0.00036
Br13 -0.00528 0.00378 -0.01053
Br14 0.00126 -0.00107 0.00360
Br15 -0.00160 0.00116 -0.00031
Br16 -0.00042 -0.00038 0.00096
Br17 -0.00252 -0.00026 0.00067
Br18 0.00016 -0.00001 -0.00069
Br19 -0.00068 0.00287 0.00545
Br20 0.00102 0.00023 -0.00239
Br21 -0.00144 0.00097 -0.00026
Br22 -0.00035 0.00093 0.00231
Br23 0.00173 0.00179 -0.00072
Br24 0.00060 0.00015 -0.00043
Br25 -0.00029 -0.00065 -0.00137
Br26 0.00066 -0.00023 -0.00024
Br27 0.02094 -0.07927 0.00575
Br28 0.00010 0.00157 -0.00198
Br29 0.00020 -0.00068 -0.00007
Br30 -0.00047 0.00121 0.00063
Br31 -0.00129 0.00021 -0.00046
Br32 0.00064 0.00169 0.00087
Br33 0.00137 0.00133 -0.00082
Br34 -0.00009 0.00150 0.00011
Br35 -0.00066 -0.00058 0.00041
Br36 0.00088 0.00081 0.00029
Br37 -0.00057 0.00002 0.00077
Br38 -0.00078 0.00297 -0.00009
Br39 -0.00044 0.00083 -0.00049
Br40 -0.00369 0.00344 -0.00016
Br41 0.00151 0.00251 -0.00084
Br42 -0.00023 0.00034 -0.00058
La1 0.00908 0.01404 -0.00059
La2 -0.00070 -0.00395 0.00239
La3 0.00032 -0.00094 -0.00017
La4 -0.00075 0.00023 -0.00056
Ce1 0.00000 -0.00341 0.00157
Ce2 0.00135 0.00110 0.00001
Pb1 0.00150 0.00299 0.00116
Pb2 0.00138 -0.00146 -0.00138
Pb3 0.00298 -0.00022 0.00111
Pb4 -0.00053 -0.00106 -0.00114
Pb5 0.00127 -0.00251 0.00114
Pb6 -0.00006 -0.00214 0.00013

Br27 moved by -0.00007 -0.01500 0.00001; energy -247009.338948
Zn1 -0.00072 -0.00145 -0.00135
Zn2 0.02271 -0.03506 0.00595
Zn3 0.00017 -0.00376 0.00101
Zn4 0.00212 -0.00079 0.00152
Zn5 -0.00199 -0.00091 -0.00216
Zn6 0.00075 0.00108 0.00029
Br1 0.00105 -0.00119 -0.00006
Br2 -0.00069 -0.00110 0.00008
Br3 -0.00128 -0.00559 -0.00044
Br4 0.00048 -0.00076 -0.00046
Br5 0.00147 -0.00081 -0.00024
Br6 0.00058 0.00105 -0.00021
Br7 -0.00239 0.00083 0.00139
Br8 0.00732 0.00401 -0.00309
Br9 0.00289 -0.01451 -0.00323
Br10 -0.00156 0.00087 0.00135
Br11 0.00012 0.00057 -0.00024
Br12 0.00181 -0.00147 -0.00021
Br13 0.00332 -0.00332 0.01045
Br14 -0.00045 0.00117 -0.00202
Br15 -0.00125 0.00060 -0.00029
Br16 -0.00039 -0.00041 0.00008
Br17 -0.00229 -0.00007 0.00010
Br18 0.00019 0.00023 -0.00103
Br19 -0.00070 -0.00193 -0.00449
Br20 -0.00190 0.00072 0.00383
Br21 -0.00114 0.00063 0.00005
Br22 -0.00036 0.00098 0.00276
Br23 0.00185 0.00122 -0.00066
Br24 0.00065 0.00033 -0.00157
Br25 -0.00027 -0.00071 -0.00050
Br26 0.00076 -0.00070 -0.00026
Br27 -0.02213 0.07932 -0.00673
Br28 0.00114 -0.00040 0.00035
Br29 0.00006 -0.00010 -0.00050
Br30 -0.00049 -0.00120 -0.00007
Br31 -0.00101 -0.00064 -0.00048
Br32 -0.00086 -0.00127 -0.00204
Br33 0.00096 0.00076 -0.00131
Br34 -0.00008 0.00155 0.00149
Br35 -0.00125 0.00058 -0.00094
Br36 0.00089 0.00081 0.00060
Br37 0.00004 0.00033 -0.00015
Br38 0.00010 -0.00167 0.00142
Br39 0.00036 0.00082 -0.00027
Br40 -0.00053 -0.00355 0.00025
Br41 0.00133 0.00250 -0.00051
Br42 -0.00047 -0.00002 0.00020
La1 -0.00832 -0.01744 -0.00009
La2 -0.00077 0.00623 0.00035
La3 0.00046 -0.00217 -0.00022
La4 -0.00062 0.00081 0.00233
Ce1 -0.00038 -0.00216 -0.00138
Ce2 0.00120 0.00154 0.00050
Pb1 0.00059 -0.00414 -0.00205
Pb2 0.00189 0.00060 0.00058
Pb3 -0.00164 -0.00232 0.00123
Pb4 -0.00120 -0.00004 0.00219
Pb5 0.00166 -0.00078 -0.00114
Pb6 -0.00175 0.00229 -0.00002

Br27 moved by 0.00320 0.00565 0.01352; energy -247009.339318
Zn1 -0.00181 -0.00077 -0.00001
Zn2 0.00493 -0.00251 -0.00068
Zn3 0.00057 -0.00157 -0.00135
Zn4 0.00224 -0.00017 0.00142
Zn5 -0.00218 -0.00113 -0.00196
Zn6 0.00065 0.00057 0.00052
Br1 0.00050 0.00005 -0.00036
Br2 -0.00055 -0.00064 0.00012
Br3 0.00299 0.00169 -0.00098
Br4 0.00049 -0.00011 -0.00075
Br5 0.00176 -0.00048 -0.00010
Br6 0.00087 0.00021 -0.00037
Br7 0.00174 0.00079 -0.00039
Br8 -0.00449 0.00018 -0.00044
Br9 -0.00156 0.00785 0.00203
Br10 -0.00118 0.00123 0.00131
Br11 0.00363 -0.00029 0.00182
Br12 0.00192 -0.00161 -0.00024
Br13 0.00014 -0.00243 0.00345
Br14 0.00239 0.00080 0.00312
Br15 -0.00168 0.00103 -0.00027
Br16 -0.00044 -0.00045 0.00118
Br17 -0.00250 -0.00011 0.00045
Br18 0.00015 0.00014 -0.00053
Br19 -0.00083 0.00510 0.00805
Br20 -0.00194 -0.00131 0.00195
Br21 -0.00121 0.00087 -0.00010
Br22 -0.00036 0.00091 0.00266
Br23 0.00174 0.00155 -0.00071
Br24 0.00087 0.00030 -0.00100
Br25 -0.00028 -0.00069 -0.00076
Br26 0.00072 -0.00037 -0.00019
Br27 -0.01368 -0.01875 -0.02208
Br28 0.00061 0.00059 -0.00086
Br29 0.00011 -0.00032 -0.00019
Br30 -0.00051 0.00029 0.00026
Br31 -0.00115 -0.00026 -0.00035
Br32 0.00010 0.00072 -0.00032
Br33 0.00119 0.00112 -0.00093
Br34 -0.00014 0.00134 0.00112
Br35 -0.00288 0.00050 0.00442
Br36 0.00095 0.00079 0.00032
Br37 -0.00042 0.00029 0.00099
Br38 -0.00066 0.00169 0.00016
Br39 0.00007 0.00070 -0.00035
Br40 -0.00267 0.00171 0.00013
Br41 0.00144 0.00232 -0.00060
Br42 -0.00041 0.00006 0.00016
La1 0.00791 0.00677 0.00243
La2 -0.00054 -0.00041 0.00209
La3 0.00082 -0.00124 -0.00044
La4 -0.00100 0.00004 -0.00009
Ce1 -0.00025 -0.00288 -0.00004
Ce2 0.00140 0.00117 -0.00006
Pb1 0.00124 -0.00040 -0.00180
Pb2 0.00136 -0.00161 -0.00195
Pb3 -0.00034 -0.00019 0.00091
Pb4 -0.00071 -0.00079 0.00008
Pb5 0.00160 -0.00128 -0.00023
Pb6 -0.00074 -0.00058 0.00035

Br27 moved by -0.00320 -0.00565 -0.01352; energy -247009.339347
Zn1 -0.00113 -0.00099 -0.00097
Zn2 -0.00018 0.00011 -0.00095
Zn3 -0.00099 -0.00211 -0.00075
Zn4 0.00193 -0.00074 0.00232
Zn5 -0.00208 -0.00133 -0.00146
Zn6 0.00087 0.00048 0.00085
Br1 0.00073 -0.00036 -0.00017
Br2 -0.00067 -0.00088 0.00027
Br3 0.00048 -0.00270 -0.00032
Br4 0.00050 -0.00044 -0.00054
Br5 0.00154 -0.00061 -0.00004
Br6 0.00064 0.00050 0.00005
Br7 -0.00232 0.00101 0.00033
Br8 0.00088 0.00179 0.00213
Br9 0.00160 -0.00710 -0.00015
Br10 -0.00143 0.00082 0.00081
Br11 -0.00341 -0.00029 -0.00302
Br12 0.00183 -0.00171 -0.00033
Br13 -0.00206 0.00288 -0.00341
Br14 -0.00165 -0.00075 -0.00158
Br15 -0.00118 0.00073 -0.00033
Br16 -0.00037 -0.00034 -0.00012
Br17 -0.00231 -0.00022 0.00032
Br18 0.00020 0.00008 -0.00118
Br19 -0.00055 -0.00400 -0.00688
Br20 0.00103 0.00223 -0.00052
Br21 -0.00136 0.00073 -0.00011
Br22 -0.00035 0.00100 0.00242
Br23 0.00184 0.00146 -0.00067
Br24 0.00038 0.00019 -0.00099
Br25 -0.00029 -0.00067 -0.00110
Br26 0.00070 -0.00056 -0.00030
Br27 0.00930 0.02049 0.02013
Br28 0.00061 0.00060 -0.00079
Br29 0.00014 -0.00047 -0.00039
Br30 -0.00046 -0.00027 0.00032
Br31 -0.00115 -0.00017 -0.00059
Br32 -0.00031 -0.00029 -0.00083
Br33 0.00113 0.00098 -0.00120
Br34 -0.00004 0.00171 0.00047
Br35 0.00105 -0.00053 -0.00515
Br36 0.00083 0.00083 0.00056
Br37 -0.00012 0.00007 -0.00036
Br38 -0.00001 -0.00039 0.00116
Br39 -0.00014 0.00096 -0.00041
Br40 -0.00149 -0.00189 -0.00004
Br41 0.00140 0.00269 -0.00075
Br42 -0.00030 0.00027 -0.00054
La1 -0.00648 -0.00955 -0.00305
La2 -0.00092 0.00267 0.00068
La3 -0.00004 -0.00188 0.00005
La4 -0.00037 0.00102 0.00185
Ce1 -0.00014 -0.00269 0.00024
Ce2 0.00115 0.00147 0.00059
Pb1 0.00085 -0.00076 0.00091
Pb2 0.00190 0.00074 0.00113
Pb3 0.00156 -0.00224 0.00141
Pb4 -0.00100 -0.00030 0.00095
Pb5 0.00133 -0.00200 0.00024
Pb6 -0.00109 0.00072 -0.00023

Br28 moved by 0.01500 -0.00001 0.00000; energy -247009.339310
Zn1 -0.00096 -0.00193 -0.00080
Zn2 0.00197 -0.00110 -0.00108
Zn3 -0.00035 -0.00088 -0.00113
Zn4 0.00271 -0.00104 0.00141
Zn5 -0.00200 -0.00164 -0.00165
Zn6 0.00072 0.00042 0.00081
Br1 0.00157 -0.00280 -0.00293
Br2 -0.00057 -0.00061 -0.00012
Br3 0.00118 0.00015 -0.00036
Br4 -0.00088 0.00100 -0.00177
Br5 0.00194 -0.00010 0.00027
Br6 0.00127 0.00306 -0.00185
Br7 0.00177 0.00099 -0.00049
Br8 -0.00175 0.00098 0.00100
Br9 0.00064 0.00041 0.00660
Br10 -0.00116 0.00017 0.00134
Br11 0.00051 0.00140 -0.00075
Br12 0.00181 -0.00152 -0.00025
Br13 -0.00091 0.00025 0.00038
Br14 0.00055 -0.00008 0.00108
Br15 -0.00118 0.00089 -0.00037
Br16 -0.00037 -0.00031 0.00040
Br17 -0.00209 -0.00045 0.00016
Br18 0.00008 -0.00004 -0.00084
Br19 -0.00075 0.00034 0.00034
Br20 0.00320 -0.00188 -0.00041
Br21 -0.00162 0.00110 -0.00088
Br22 -0.00090 0.00099 0.00233
Br23 0.00314 0.00034 -0.00020
Br24 0.00126 -0.00012 -0.00224
Br25 -0.00022 -0.00075 -0.00108
Br26 0.00067 -0.00047 -0.00030
Br27 -0.00186 0.00014 -0.00067
Br28 -0.03244 -0.00292 -0.00340
Br29 0.00022 -0.00044 -0.00017
Br30 -0.00059 -0.00003 0.00117
Br31 -0.00116 -0.00017 -0.00045
Br32 0.00012 0.00020 -0.00036
Br33 0.00125 0.00129 -0.00081
Br34 0.00001 0.00190 0.00175
Br35 -0.00119 -0.00007 -0.00025
Br36 0.00081 0.00100 0.00029
Br37 -0.00011 0.00015 0.00017
Br38 0.00888 0.00443 0.00197
Br39 0.00007 0.00094 -0.00052
Br40 -0.00172 0.00031 0.00009
Br41 0.00300 0.00342 0.00103
Br42 -0.00020 0.00029 -0.00043
La1 -0.00239 -0.00021 -0.00174
La2 0.00083 -0.00252 -0.00152
La3 0.00057 -0.00157 0.00082
La4 -0.00122 0.00076 0.00091
Ce1 0.00729 -0.00737 0.01469
Ce2 0.00100 0.00197 0.00034
Pb1 0.00121 -0.00050 -0.00073
Pb2 0.00159 -0.00059 0.00011
Pb3 0.00930 0.00561 -0.00926
Pb4 -0.00024 -0.00059 -0.00052
Pb5 0.00010 -0.00184 0.00104
Pb6 -0.00237 -0.00040 -0.00019

Br28 moved by -0.01500 0.00001 0.00000; energy -247009.339289
Zn1 -0.00198 0.00017 -0.00018
Zn2 0.00251 -0.00095 -0.00062
Zn3 -0.00007 -0.00283 -0.00098
Zn4 0.00146 0.00013 0.00233
Zn5 -0.00225 -0.00082 -0.00176
Zn6 0.00081 0.00063 0.00057
Br1 -0.00035 0.00248 0.00236
Br2 -0.00066 -0.00090 0.00052
Br3 0.00228 -0.00118 -0.00092
Br4 0.00189 -0.00148 0.00046
Br5 0.00136 -0.00100 -0.00041
Br6 0.00024 -0.00235 0.00154
Br7 -0.00231 0.00082 0.00040
Br8 -0.00193 0.00100 0.00072
Br9 -0.00060 0.00048 -0.00475
Br10 -0.00146 0.00189 0.00077
Br11 -0.00039 -0.00196 -0.00051
Br12 0.00195 -0.00179 -0.00032
Br13 -0.00100 0.00018 -0.00037
Br14 0.00025 0.00016 0.00050
Br15 -0.00167 0.00087 -0.00022
Br16 -0.00044 -0.00047 0.00064
Br17 -0.00273 0.00013 0.00061
Br18 0.00027 0.00026 -0.00088
Br19 -0.00061 0.00059 0.00057
Br20 -0.00421 0.00291 0.00187
Br21 -0.00094 0.00049 0.00068
Br22 0.00019 0.00089 0.00272
Br23 0.00047 0.00264 -0.00115
Br24 0.00000 0.00060 0.00024
Br25 -0.00035 -0.00062 -0.00078
Br26 0.00075 -0.00046 -0.00019
Br27 -0.00221 0.00118 -0.00103
Br28 0.03405 0.00391 0.00207
Br29 0.00003 -0.00034 -0.00040
Br30 -0.00038 0.00006 -0.00060
Br31 -0.00114 -0.00026 -0.00049
Br32 -0.00035 0.00021 -0.00081
Br33 0.00107 0.00080 -0.00132
Br34 -0.00018 0.00114 -0.00019
Br35 -0.00071 0.00007 -0.00032
Br36 0.00097 0.00062 0.00059
Br37 -0.00042 0.00020 0.00045
Br38 -0.00986 -0.00329 -0.00070
Br39 -0.00015 0.00071 -0.00024
Br40 -0.00245 -0.00050 -0.00001
Br41 -0.00012 0.00160 -0.00233
Br42 -0.00051 0.00003 0.00004
La1 0.00392 -0.00250 0.00105
La2 -0.00234 0.00478 0.00427
La3 0.00020 -0.00155 -0.00119
La4 -0.00015 0.00030 0.00085
Ce1 -0.00785 0.00179 -0.01438
Ce2 0.00157 0.00067 0.00019
Pb1 0.00089 -0.00066 -0.00013
Pb2 0.00167 -0.00027 -0.00090
Pb3 -0.00795 -0.00783 0.01124
Pb4 -0.00148 -0.00050 0.00155
Pb5 0.00283 -0.00144 -0.00105
Pb6 0.00057 0.00055 0.00032

Br28 moved by 0.00007 0.01500 -0.00001; energy -247009.339279
Zn1 -0.00076 -0.00265 -0.00081
Zn2 0.00254 -0.00224 -0.00084
Zn3 -0.00057 -0.00237 -0.00134
Zn4 0.00153 -0.00106 -0.00054
Zn5 -0.00276 -0.00039 -0.00258
Zn6 0.00071 0.00044 0.00088
Br1 -0.00237 0.00113 0.00311
Br2 -0.00057 -0.00036 0.00027
Br3 0.00098 0.00053 -0.00022
Br4 0.00163 0.01294 -0.00568
Br5 0.00192 0.00021 0.00036
Br6 0.00122 0.00407 -0.00253
Br7 0.00186 0.00012 0.00061
Br8 -0.00183 0.00122 0.00099
Br9 -0.00010 -0.00123 0.00024
Br10 -0.00138 0.00177 0.00062
Br11 0.00274 0.00468 -0.00044
Br12 0.00178 -0.00084 0.00001
Br13 -0.00102 0.00039 -0.00031
Br14 0.00053 0.00013 0.00043
Br15 -0.00129 0.00098 -0.00035
Br16 -0.00018 0.00021 -0.00022
Br17 -0.00250 0.00014 0.00053
Br18 -0.00002 0.00012 -0.00126
Br19 -0.00029 0.00077 0.00067
Br20 -0.00247 0.00128 0.00166
Br21 0.00026 0.00097 -0.00081
Br22 0.00017 0.00149 0.00635
Br23 0.00039 0.00239 -0.00071
Br24 0.00164 -0.00030 -0.00321
Br25 -0.00020 -0.00085 -0.00115
Br26 0.00070 -0.00058 -0.00028
Br27 -0.00276 0.00165 -0.00110
Br28 -0.00305 -0.03642 0.02137
Br29 0.00015 -0.00033 -0.00041
Br30 -0.00051 -0.00037 0.00169
Br31 -0.00115 -0.00027 -0.00028
Br32 -0.00014 -0.00004 -0.00049
Br33 0.00115 0.00092 -0.00103
Br34 -0.00002 0.00056 -0.00147
Br35 -0.00131 0.00006 -0.00047
Br36 0.00074 0.00110 0.00013
Br37 0.00001 0.00018 -0.00015
Br38 0.00387 0.00095 0.00137
Br39 0.00012 0.00101 -0.00061
Br40 -0.00151 0.00067 0.00006
Br41 0.00194 0.00144 0.00059
Br42 -0.00047 0.00025 -0.00066
La1 0.00092 -0.00065 0.00007
La2 -0.00181 0.00191 -0.00242
La3 0.00056 -0.00188 0.00183
La4 -0.00123 0.00096 0.00159
Ce1 -0.00407 0.00652 -0.01167
Ce2 0.00160 0.00018 0.00067
Pb1 0.00098 -0.00101 0.00052
Pb2 0.00051 -0.00232 0.00123
Pb3 0.00363 0.00257 -0.00394
Pb4 -0.00057 0.00017 0.00065
Pb5 0.00076 -0.00049 -0.00001
Pb6 -0.00064 -0.00041 -0.00052

Br28 moved by -0.00007 -0.01500 0.00001; energy -247009.339259
Zn1 -0.00219 0.00088 -0.00017
Zn2 0.00194 0.00019 -0.00086
Zn3 0.00016 -0.00131 -0.00078
Zn4 0.00263 0.00018 0.00425
Zn5 -0.00150 -0.00207 -0.00082
Zn6 0.00082 0.00061 0.00050
Br1 0.00363 -0.00143 -0.00368
Br2 -0.00065 -0.00115 0.00012
Br3 0.00249 -0.00157 -0.00107
Br4 -0.00065 -0.01391 0.00457
Br5 0.00138 -0.00130 -0.00049
Br6 0.00029 -0.00335 0.00221
Br7 -0.00243 0.00167 -0.00067
Br8 -0.00185 0.00076 0.00074
Br9 0.00013 0.00213 0.00171
Br10 -0.00124 0.00032 0.00148
Br11 -0.00252 -0.00508 -0.00083
Br12 0.00197 -0.00247 -0.00058
Br13 -0.00090 0.00004 0.00033
Br14 0.00027 -0.00006 0.00115
Br15 -0.00157 0.00079 -0.00024
Br16 -0.00064 -0.00100 0.00127
Br17 -0.00232 -0.00047 0.00024
Br18 0.00037 0.00010 -0.00045
Br19 -0.00107 0.00015 0.00023
Br20 0.00155 -0.00035 -0.00023
Br21 -0.00281 0.00063 0.00060
Br22 -0.00089 0.00042 -0.00122
Br23 0.00318 0.00062 -0.00065
Br24 -0.00038 0.00078 0.00119
Br25 -0.00037 -0.00051 -0.00072
Br26 0.00072 -0.00035 -0.00022
Br27 -0.00133 -0.00032 -0.00061
Br28 0.00410 0.03802 -0.02299
Br29 0.00010 -0.00045 -0.00017
Br30 -0.00046 0.00040 -0.00114
Br31 -0.00115 -0.00015 -0.00066
Br32 -0.00008 0.00046 -0.00067
Br33 0.00117 0.00117 -0.00110
Br34 -0.00016 0.00249 0.00306
Br35 -0.00059 -0.00007 -0.00009
Br36 0.00103 0.00053 0.00075
Br37 -0.00055 0.00017 0.00078
Br38 -0.00457 0.00036 -0.00005
Br39 -0.00020 0.00065 -0.00015
Br40 -0.00267 -0.00087 0.00002
Br41 0.00090 0.00355 -0.00194
Br42 -0.00024 0.00008 0.00027
La1 0.00058 -0.00204 -0.00080
La2 0.00025 0.00008 0.00501
La3 0.00021 -0.00123 -0.00220
La4 -0.00014 0.00010 0.00017
Ce1 0.00375 -0.01209 0.01209
Ce2 0.00095 0.00244 -0.00015
Pb1 0.00112 -0.00014 -0.00138
Pb2 0.00277 0.00148 -0.00205
Pb3 -0.00223 -0.00497 0.00603
Pb4 -0.00114 -0.00126 0.00039
Pb5 0.00217 -0.00280 0.00002
Pb6 -0.00118 0.00054 0.00063

Br28 moved by 0.00320 0.00565 0.01352; energy -247009.339142
Zn1 -0.00195 0.00012 -0.00100
Zn2 0.00172 -0.00095 -0.00133
Zn3 -0.00015 -0.00180 -0.00025
Zn4 0.00166 -0.00326 0.00325
Zn5 -0.00316 -0.00203 -0.00428
Zn6 0.00105 0.00046 -0.00043
Br1 -0.00412 0.00374 0.00368
Br2 -0.00039 -0.00055 -0.00099
Br3 0.00137 0.00025 -0.00060
Br4 -0.00058 -0.00049 -0.00488
Br5 0.00119 -0.00071 -0.00015
Br6 0.00015 -0.00332 0.00256
Br7 -0.00165 0.00158 -0.00112
Br8 -0.00168 0.00101 0.00037
Br9 0.00372 0.00013 0.01253
Br10 -0.00085 -0.00294 0.00271
Br11 0.00117 0.00164 -0.00345
Br12 0.00203 -0.00150 -0.00058
Br13 -0.00089 0.00035 0.00087
Br14 0.00027 -0.00037 0.00169
Br15 -0.00139 0.00073 -0.00042
Br16 -0.00052 -0.00021 0.00117
Br17 -0.00219 -0.00016 0.00012
Br18 0.00036 -0.00016 0.00018
Br19 -0.00088 0.00021 0.00004
Br20 -0.00095 0.00069 -0.00031
Br21 -0.00462 0.00000 0.00106
Br22 0.00054 0.00468 0.00932
Br23 0.00424 -0.00009 -0.00192
Br24 -0.00026 0.00057 0.00107
Br25 -0.00024 -0.00061 -0.00024
Br26 0.00046 -0.00010 0.00014
Br27 -0.00144 -0.00014 -0.00069
Br28 -0.01049 0.00618 -0.05990
Br29 0.00034 -0.00061 0.00026
Br30 -0.00053 -0.00016 0.00207
Br31 -0.00179 0.00047 0.00057
Br32 0.00010 0.00034 -0.00027
Br33 0.00207 0.00212 0.00024
Br34 -0.00018 0.00237 0.00438
Br35 -0.00051 -0.00023 0.00015
Br36 0.00096 0.00063 0.00122
Br37 -0.00049 0.00010 0.00085
Br38 0.00476 0.00227 -0.00015
Br39 -0.00028 0.00058 0.00007
Br40 -0.00142 0.00072 -0.00001
Br41 0.00461 0.00479 0.00101
Br42 -0.00010 -0.00008 0.00054
La1 -0.00127 -0.00008 0.00015
La2 -0.00228 -0.00338 0.00230
La3 0.00027 -0.00112 -0.00305
La4 0.00004 -0.00017 -0.00089
Ce1 0.00966 -0.00894 0.02494
Ce2 0.00017 0.00248 0.00061
Pb1 0.00137 0.00036 -0.00283
Pb2 0.00219 0.00023 -0.00019
Pb3 -0.00014 -0.00158 0.00897
Pb4 -0.00055 -0.00124 -0.00278
Pb5 0.00187 -0.00182 0.00126
Pb6 -0.00033 -0.00097 0.00235

Br28 moved by -0.00320 -0.00565 -0.01352; energy -247009.339158
Zn1 -0.00100 -0.00187 0.00002
Zn2 0.00276 -0.00109 -0.00037
Zn3 -0.00028 -0.00187 -0.00186
Zn4 0.00251 0.00237 0.00055
Zn5 -0.00112 -0.00041 0.00084
Zn6 0.00048 0.00059 0.00181
Br1 0.00546 -0.00411 -0.00429
Br2 -0.00084 -0.00095 0.00136
Br3 0.00211 -0.00130 -0.00070
Br4 0.00157 0.00001 0.00351
Br5 0.00211 -0.00039 0.00001
Br6 0.00136 0.00401 -0.00287
Br7 0.00104 0.00021 0.00106
Br8 -0.00199 0.00097 0.00135
Br9 -0.00384 0.00080 -0.01104
Br10 -0.00175 0.00487 -0.00060
Br11 -0.00107 -0.00225 0.00219
Br12 0.00172 -0.00186 -0.00001
Br13 -0.00102 0.00008 -0.00085
Br14 0.00054 0.00044 -0.00010
Br15 -0.00143 0.00099 -0.00017
Br16 -0.00029 -0.00057 -0.00012
Br17 -0.00260 -0.00021 0.00063
Br18 -0.00002 0.00038 -0.00192
Br19 -0.00049 0.00071 0.00085
Br20 0.00009 0.00023 0.00171
Br21 0.00202 0.00160 -0.00126
Br22 -0.00125 -0.00268 -0.00407
Br23 -0.00057 0.00307 0.00055
Br24 0.00151 -0.00008 -0.00305
Br25 -0.00032 -0.00076 -0.00162
Br26 0.00096 -0.00083 -0.00064
Br27 -0.00262 0.00144 -0.00100
Br28 0.01123 -0.00427 0.05754
Br29 -0.00009 -0.00017 -0.00084
Br30 -0.00044 0.00020 -0.00152
Br31 -0.00052 -0.00089 -0.00150
Br32 -0.00032 0.00008 -0.00088
Br33 0.00026 -0.00003 -0.00237
Br34 -0.00003 0.00068 -0.00287
Br35 -0.00139 0.00023 -0.00071
Br36 0.00081 0.00099 -0.00033
Br37 -0.00004 0.00026 -0.00022
Br38 -0.00546 -0.00097 0.00150
Br39 0.00021 0.00107 -0.00083
Br40 -0.00276 -0.00092 0.00009
Br41 -0.00169 0.00027 -0.00235
Br42 -0.00062 0.00037 -0.00096
La1 0.00279 -0.00262 -0.00089
La2 0.00073 0.00535 0.00024
La3 0.00050 -0.00199 0.00268
La4 -0.00140 0.00122 0.00264
Ce1 -0.00951 0.00279 -0.02317
Ce2 0.00228 0.00036 0.00004
Pb1 0.00072 -0.00152 0.00197
Pb2 0.00106 -0.00107 -0.00061
Pb3 0.00158 -0.00071 -0.00689
Pb4 -0.00119 0.00015 0.00382
Pb5 0.00107 -0.00148 -0.00125
Pb6 -0.00150 0.00110 -0.00223

Br29 moved by 0.01500 -0.00001 0.00000; energy -247009.338953
Zn1 -0.00191 -0.00070 -0.00058
Zn2 0.00255 -0.00076 -0.00081
Zn3 -0.00051 -0.00198 -0.00112
Zn4 0.00230 -0.00033 0.00220
Zn5 0.00094 -0.00021 -0.00225
Zn6 0.00053 0.00142 0.00113
Br1 0.00114 -0.00018 -0.00009
Br2 -0.00046 -0.00054 -0.00016
Br3 0.00192 -0.00078 -0.00053
Br4 0.00033 -0.00068 0.00007
Br5 0.00183 -0.00054 0.00007
Br6 0.00105 0.00024 -0.00014
Br7 0.00011 0.00084 -0.00016
Br8 -0.00197 0.00086 0.00068
Br9 -0.00059 0.00085 0.00244
Br10 -0.00165 0.00188 0.00020
Br11 0.00004 -0.00033 -0.00074
Br12 0.00175 -0.00176 -0.00111
Br13 -0.00112 -0.00019 -0.00044
Br14 0.00138 -0.00299 -0.00352
Br15 -0.00088 0.00081 -0.00028
Br16 0.00245 0.00026 0.00596
Br17 -0.00204 -0.00033 0.00034
Br18 0.00213 0.00156 -0.00215
Br19 -0.00053 0.00064 0.00095
Br20 -0.00043 0.00054 0.00060
Br21 -0.00140 0.00059 0.00007
Br22 -0.00075 0.00084 0.00244
Br23 0.00194 0.00149 -0.00077
Br24 0.00689 -0.00017 -0.00270
Br25 -0.00013 -0.00078 -0.00116
Br26 0.00971 0.00012 -0.00130
Br27 -0.00236 0.00073 -0.00082
Br28 0.00070 0.00062 -0.00063
Br29 -0.07931 -0.00133 0.00272
Br30 -0.00298 -0.00255 0.00387
Br31 -0.00184 0.00337 0.00022
Br32 -0.00063 0.00109 -0.00448
Br33 0.00161 -0.00324 -0.00312
Br34 -0.00043 0.00104 0.00107
Br35 0.00330 0.00518 0.00144
Br36 0.00137 0.00102 0.00030
Br37 0.00715 -0.00581 0.00123
Br38 -0.00070 0.00084 0.00053
Br39 0.00044 0.00038 -0.00044
Br40 -0.00235 -0.00038 0.00018
Br41 0.00135 0.00233 -0.00088
Br42 -0.00013 0.00028 -0.00029
La1 0.00248 -0.00166 0.00106
La2 -0.00065 0.00109 -0.00137
La3 -0.00380 -0.00144 0.00126
La4 0.03167 0.00595 -0.00572
Ce1 0.00016 -0.00276 0.00012
Ce2 0.00088 0.00115 0.00175
Pb1 0.00505 -0.00002 -0.00023
Pb2 0.00276 0.00132 -0.00352
Pb3 0.00001 -0.00148 0.00109
Pb4 0.01225 -0.00337 0.00686
Pb5 0.00113 -0.00150 0.00006
Pb6 -0.00176 -0.00058 0.00060

Br29 moved by -0.01500 0.00001 0.00000; energy -247009.338942
Zn1 -0.00104 -0.00106 -0.00040
Zn2 0.00193 -0.00130 -0.00086
Zn3 0.00008 -0.00171 -0.00099
Zn4 0.00187 -0.00060 0.00153
Zn5 -0.00520 -0.00224 -0.00116
Zn6 0.00099 -0.00031 0.00027
Br1 0.00009 -0.00013 -0.00044
Br2 -0.00078 -0.00096 0.00053
Br3 0.00154 -0.00026 -0.00076
Br4 0.00067 0.00012 -0.00136
Br5 0.00148 -0.00056 -0.00021
Br6 0.00047 0.00047 -0.00017
Br7 -0.00069 0.00096 0.00009
Br8 -0.00171 0.00112 0.00104
Br9 0.00060 0.00006 -0.00054
Br10 -0.00093 0.00010 0.00194
Br11 0.00007 -0.00024 -0.00050
Br12 0.00198 -0.00157 0.00055
Br13 -0.00081 0.00058 0.00040
Br14 -0.00055 0.00310 0.00511
Br15 -0.00195 0.00093 -0.00032
Br16 -0.00331 -0.00108 -0.00502
Br17 -0.00277 -0.00001 0.00041
Br18 -0.00171 -0.00133 0.00038
Br19 -0.00083 0.00029 -0.00005
Br20 -0.00045 0.00039 0.00082
Br21 -0.00114 0.00100 -0.00028
Br22 0.00004 0.00105 0.00262
Br23 0.00167 0.00151 -0.00061
Br24 -0.00566 0.00071 0.00072
Br25 -0.00044 -0.00060 -0.00071
Br26 -0.00829 -0.00115 0.00078
Br27 -0.00172 0.00058 -0.00088
Br28 0.00051 0.00057 -0.00103
Br29 0.08111 0.00170 -0.00456
Br30 0.00196 0.00253 -0.00325
Br31 -0.00042 -0.00382 -0.00118
Br32 0.00044 -0.00066 0.00336
Br33 0.00070 0.00526 0.00095
Br34 0.00025 0.00197 0.00051
Br35 -0.00519 -0.00509 -0.00196
Br36 0.00040 0.00059 0.00058
Br37 -0.00786 0.00632 -0.00066
Br38 0.00003 0.00046 0.00079
Br39 -0.00050 0.00126 -0.00032
Br40 -0.00182 0.00017 -0.00010
Br41 0.00150 0.00268 -0.00049
Br42 -0.00060 0.00002 -0.00012
La1 -0.00098 -0.00106 -0.00175
La2 -0.00080 0.00117 0.00412
La3 0.00460 -0.00170 -0.00163
La4 -0.03566 -0.00567 0.00823
Ce1 -0.00059 -0.00276 0.00018
Ce2 0.00166 0.00159 -0.00111
Pb1 -0.00296 -0.00092 -0.00056
Pb2 0.00046 -0.00219 0.00269
Pb3 0.00127 -0.00098 0.00122
Pb4 -0.01271 0.00170 -0.00528
Pb5 0.00178 -0.00177 -0.00006
Pb6 -0.00008 0.00072 -0.00049

Br29 moved by 0.00007 0.01500 -0.00001; energy -247009.339310
Zn1 -0.00155 -0.00132 -0.00056
Zn2 0.00221 -0.00086 -0.00223
Zn3 -0.00023 -0.00185 -0.00147
Zn4 0.00218 -0.00028 0.00161
Zn5 -0.00168 -0.00384 -0.00348
Zn6 0.00042 -0.00133 0.00047
Br1 0.00055 -0.00014 -0.00043
Br2 -0.00057 -0.00063 -0.00002
Br3 0.00168 -0.00025 -0.00073
Br4 0.00034 -0.00029 -0.00092
Br5 0.00169 -0.00045 -0.00015
Br6 0.00092 0.00042 0.00009
Br7 -0.00039 0.00075 -0.00003
Br8 -0.00178 0.00099 0.00124
Br9 0.00028 0.00014 0.00058
Br10 -0.00031 0.00413 -0.00247
Br11 0.00005 -0.00039 -0.00068
Br12 0.00175 -0.00199 0.00020
Br13 -0.00067 0.00209 0.00370
Br14 -0.00226 0.00131 0.00525
Br15 -0.00145 0.00089 -0.00033
Br16 0.00047 -0.00096 0.00228
Br17 -0.00239 -0.00020 0.00048
Br18 0.00029 -0.00058 -0.00038
Br19 -0.00073 0.00035 0.00045
Br20 -0.00043 0.00046 0.00084
Br21 -0.00151 0.00087 -0.00017
Br22 -0.00046 0.00122 0.00286
Br23 0.00203 0.00154 -0.00098
Br24 0.00071 -0.00191 -0.00174
Br25 -0.00036 -0.00026 -0.00055
Br26 -0.00060 0.00115 0.00019
Br27 -0.00195 0.00036 -0.00066
Br28 0.00056 0.00066 -0.00109
Br29 -0.00184 -0.03144 0.00343
Br30 -0.00049 0.00054 -0.00097
Br31 0.00123 0.00496 -0.00014
Br32 0.00004 0.00016 -0.00214
Br33 -0.00154 0.00485 0.00047
Br34 0.00020 0.00390 -0.00039
Br35 0.00479 0.00403 0.00177
Br36 0.00093 0.00132 0.00038
Br37 -0.00448 0.00142 0.00039
Br38 -0.00032 0.00057 0.00054
Br39 -0.00044 0.00187 -0.00050
Br40 -0.00203 0.00055 0.00041
Br41 0.00152 0.00279 -0.00065
Br42 -0.00034 0.00026 -0.00041
La1 0.00041 0.00019 -0.00135
La2 -0.00084 0.00097 0.00274
La3 -0.00059 -0.00119 -0.00023
La4 0.00958 0.00832 -0.00241
Ce1 0.00014 -0.00373 0.00101
Ce2 0.00068 0.00202 0.00059
Pb1 0.00003 -0.00456 -0.00269
Pb2 0.00237 0.00058 0.00025
Pb3 0.00055 -0.00070 0.00144
Pb4 -0.00696 0.00503 -0.00342
Pb5 0.00149 -0.00215 -0.00003
Pb6 -0.00089 -0.00040 0.00067

Br29 moved by -0.00007 -0.01500 0.00001; energy -247009.339324
Zn1 -0.00139 -0.00045 -0.00043
Zn2 0.00227 -0.00117 0.00048
Zn3 -0.00019 -0.00184 -0.00066
Zn4 0.00198 -0.00065 0.00212
Zn5 -0.00257 0.00132 0.00006
Zn6 0.00112 0.00235 0.00090
Br1 0.00068 -0.00017 -0.00011
Br2 -0.00065 -0.00088 0.00041
Br3 0.00178 -0.00078 -0.00056
Br4 0.00065 -0.00026 -0.00036
Br5 0.00161 -0.00064 0.00001
Br6 0.00060 0.00029 -0.00040
Br7 -0.00020 0.00104 -0.00004
Br8 -0.00190 0.00099 0.00049
Br9 -0.00026 0.00076 0.00130
Br10 -0.00228 -0.00202 0.00448
Br11 0.00007 -0.00019 -0.00057
Br12 0.00199 -0.00132 -0.00076
Br13 -0.00123 -0.00160 -0.00357
Br14 0.00303 -0.00125 -0.00360
Br15 -0.00141 0.00086 -0.00026
Br16 -0.00128 0.00017 -0.00121
Br17 -0.00242 -0.00013 0.00029
Br18 0.00006 0.00079 -0.00134
Br19 -0.00064 0.00057 0.00045
Br20 -0.00045 0.00048 0.00057
Br21 -0.00106 0.00073 -0.00005
Br22 -0.00025 0.00069 0.00222
Br23 0.00156 0.00147 -0.00040
Br24 0.00055 0.00237 -0.00027
Br25 -0.00021 -0.00110 -0.00131
Br26 0.00202 -0.00203 -0.00068
Br27 -0.00212 0.00094 -0.00102
Br28 0.00066 0.00053 -0.00057
Br29 0.00192 0.03024 -0.00413
Br30 -0.00046 -0.00051 0.00154
Br31 -0.00364 -0.00553 -0.00077
Br32 -0.00027 0.00026 0.00095
Br33 0.00396 -0.00282 -0.00264
Br34 -0.00036 -0.00079 0.00194
Br35 -0.00656 -0.00396 -0.00227
Br36 0.00084 0.00031 0.00050
Br37 0.00388 -0.00106 0.00023
Br38 -0.00035 0.00073 0.00077
Br39 0.00035 -0.00021 -0.00027
Br40 -0.00213 -0.00072 -0.00031
Br41 0.00133 0.00222 -0.00070
Br42 -0.00037 0.00007 0.00003
La1 0.00109 -0.00286 0.00064
La2 -0.00062 0.00128 0.00004
La3 0.00136 -0.00191 -0.00014
La4 -0.01101 -0.00715 0.00418
Ce1 -0.00051 -0.00184 -0.00078
Ce2 0.00187 0.00063 -0.00006
Pb1 0.00200 0.00361 0.00177
Pb2 0.00090 -0.00140 -0.00107
Pb3 0.00072 -0.00175 0.00088
Pb4 0.00547 -0.00612 0.00455
Pb5 0.00144 -0.00114 0.00004
Pb6 -0.00093 0.00053 -0.00055

Br29 moved by 0.00320 0.00565 0.01352; energy -247009.339361
Zn1 -0.00153 -0.00101 -0.00053
Zn2 0.00228 -0.00106 -0.00121
Zn3 -0.00039 -0.00206 -0.00166
Zn4 0.00215 -0.00106 0.00143
Zn5 -0.00148 -0.00240 -0.00217
Zn6 0.00058 0.00075 0.00129
Br1 0.00073 -0.00018 -0.00017
Br2 -0.00071 -0.00094 0.00061
Br3 0.00174 -0.00052 -0.00058
Br4 0.00048 -0.00050 -0.00011
Br5 0.00170 -0.00053 0.00003
Br6 0.00078 0.00046 -0.00012
Br7 -0.00037 0.00083 0.00014
Br8 -0.00178 0.00109 0.00126
Br9 0.00054 0.00035 0.00228
Br10 -0.00185 -0.00073 0.00239
Br11 0.00006 -0.00005 -0.00008
Br12 0.00090 -0.00095 0.00244
Br13 -0.00090 0.00055 0.00062
Br14 -0.00281 0.00299 0.00484
Br15 -0.00117 0.00073 -0.00019
Br16 0.00302 0.00027 0.00274
Br17 -0.00238 -0.00014 0.00061
Br18 0.00017 0.00036 -0.00144
Br19 -0.00051 0.00066 0.00082
Br20 -0.00043 0.00056 0.00100
Br21 -0.00123 0.00075 -0.00005
Br22 -0.00046 0.00104 0.00254
Br23 0.00170 0.00147 -0.00048
Br24 0.00226 0.00004 -0.00150
Br25 -0.00030 -0.00061 -0.00107
Br26 0.00298 -0.00130 -0.00061
Br27 -0.00203 0.00075 -0.00076
Br28 0.00071 0.00051 -0.00030
Br29 -0.01444 -0.00904 -0.02009
Br30 -0.00106 -0.00055 0.00096
Br31 -0.00002 0.00218 -0.00091
Br32 -0.00092 -0.00009 -0.00061
Br33 -0.00136 0.00276 -0.00113
Br34 -0.00001 0.00220 0.00036
Br35 0.00391 0.00462 0.00116
Br36 0.00102 0.00090 0.00029
Br37 0.00210 -0.00175 -0.00019
Br38 -0.00044 0.00057 0.00087
Br39 0.00000 0.00094 -0.00048
Br40 -0.00212 -0.00006 0.00018
Br41 0.00138 0.00256 -0.00066
Br42 -0.00037 0.00018 -0.00038
La1 0.00086 -0.00108 -0.00192
La2 -0.00089 0.00151 0.00031
La3 -0.00133 -0.00128 0.00134
La4 -0.00211 0.00098 0.00393
Ce1 -0.00026 -0.00247 -0.00024
Ce2 0.00177 0.00164 0.00016
Pb1 0.00123 0.00039 0.00128
Pb2 0.00123 0.00090 -0.00252
Pb3 0.00042 -0.00149 0.00065
Pb4 0.00837 -0.00343 0.00632
Pb5 0.00143 -0.00160 -0.00025
Pb6 -0.00083 0.00038 -0.00047

Br29 moved by -0.00320 -0.00565 -0.01352; energy -247009.339373
Zn1 -0.00141 -0.00075 -0.00045
Zn2 0.00220 -0.00099 -0.00049
Zn3 -0.00002 -0.00162 -0.00046
Zn4 0.00201 0.00016 0.00230
Zn5 -0.00278 -0.00006 -0.00125
Zn6 0.00095 0.00029 0.00009
Br1 0.00050 -0.00013 -0.00036
Br2 -0.00051 -0.00057 -0.00021
Br3 0.00172 -0.00051 -0.00071
Br4 0.00051 -0.00005 -0.00118
Br5 0.00160 -0.00056 -0.00017
Br6 0.00074 0.00025 -0.00019
Br7 -0.00021 0.00097 -0.00021
Br8 -0.00190 0.00089 0.00046
Br9 -0.00050 0.00055 -0.00033
Br10 -0.00075 0.00279 -0.00028
Br11 0.00006 -0.00053 -0.00118
Br12 0.00289 -0.00239 -0.00313
Br13 -0.00102 -0.00012 -0.00060
Br14 0.00353 -0.00286 -0.00319
Br15 -0.00169 0.00103 -0.00040
Br16 -0.00393 -0.00109 -0.00172
Br17 -0.00243 -0.00019 0.00016
Br18 0.00018 -0.00014 -0.00027
Br19 -0.00086 0.00026 0.00007
Br20 -0.00046 0.00038 0.00041
Br21 -0.00134 0.00086 -0.00017
Br22 -0.00025 0.00087 0.00254
Br23 0.00188 0.00154 -0.00090
Br24 -0.00100 0.00043 -0.00050
Br25 -0.00027 -0.00076 -0.00079
Br26 -0.00155 0.00039 0.00012
Br27 -0.00205 0.00055 -0.00093
Br28 0.00051 0.00068 -0.00134
Br29 0.01434 0.00808 0.01965
Br30 0.00009 0.00058 -0.00039
Br31 -0.00230 -0.00262 -0.00001
Br32 0.00069 0.00051 -0.00055
Br33 0.00371 -0.00070 -0.00101
Br34 -0.00016 0.00085 0.00123
Br35 -0.00568 -0.00450 -0.00169
Br36 0.00075 0.00073 0.00060
Br37 -0.00263 0.00210 0.00083
Br38 -0.00023 0.00073 0.00045
Br39 -0.00008 0.00072 -0.00028
Br40 -0.00204 -0.00013 -0.00010
Br41 0.00146 0.00244 -0.00069
Br42 -0.00034 0.00015 0.00000
La1 0.00064 -0.00161 0.00121
La2 -0.00056 0.00076 0.00247
La3 0.00210 -0.00182 -0.00171
La4 0.00097 0.00012 -0.00226
Ce1 -0.00012 -0.00310 0.00044
Ce2 0.00078 0.00099 0.00036
Pb1 0.00087 -0.00145 -0.00216
Pb2 0.00205 -0.00176 0.00173
Pb3 0.00084 -0.00095 0.00168
Pb4 -0.00998 0.00225 -0.00538
Pb5 0.00150 -0.00169 0.00027
Pb6 -0.00101 -0.00025 0.00059

Br30 moved by 0.01500 -0.00001 0.00000; energy -247009.339375
Zn1 -0.00151 -0.00066 -0.00075
Zn2 0.00224 -0.00171 -0.00073
Zn3 -0.00029 -0.00188 -0.00081
Zn4 0.00216 -0.00037 0.00195
Zn5 -0.00160 -0.00121 -0.00232
Zn6 0.00048 0.00088 0.00091
Br1 0.00351 0.00071 0.00256
Br2 -0.00057 -0.00073 -0.00009
Br3 0.00186 -0.00237 0.00168
Br4 0.00063 -0.00017 -0.00115
Br5 0.00167 -0.00058 -0.00004
Br6 0.00076 0.00043 -0.00001
Br7 -0.00005 0.00103 -0.00018
Br8 -0.00175 0.00113 0.00071
Br9 -0.00169 -0.00041 0.00059
Br10 -0.00148 0.00112 0.00112
Br11 0.00006 -0.00032 -0.00066
Br12 0.00179 -0.00171 -0.00036
Br13 0.00020 0.00326 0.00063
Br14 0.00045 0.00007 0.00102
Br15 -0.00127 0.00092 -0.00046
Br16 -0.00036 -0.00045 0.00055
Br17 -0.00230 -0.00026 0.00025
Br18 0.00121 0.00170 -0.00312
Br19 -0.00075 0.00045 0.00029
Br20 -0.00041 0.00049 0.00057
Br21 -0.00125 0.00080 -0.00012
Br22 -0.00042 0.00092 0.00260
Br23 0.00179 0.00155 -0.00072
Br24 0.00101 0.00021 -0.00078
Br25 -0.00025 -0.00072 -0.00103
Br26 0.00216 -0.00011 -0.00086
Br27 -0.00207 0.00066 -0.00086
Br28 0.00050 0.00057 -0.00084
Br29 -0.00235 -0.00039 -0.00035
Br30 -0.02264 -0.01578 -0.00066
Br31 0.00253 -0.00025 0.00223
Br32 0.00218 -0.00123 -0.00063
Br33 0.00053 0.00055 -0.00183
Br34 -0.00013 0.00147 0.00088
Br35 -0.00127 0.00037 -0.00027
Br36 0.00287 -0.00245 -0.00093
Br37 -0.00009 0.00021 0.00032
Br38 -0.00043 0.00073 0.00050
Br39 0.00014 0.00091 -0.00039
Br40 -0.00096 0.00095 -0.00181
Br41 0.00139 0.00248 -0.00070
Br42 -0.00031 0.00040 -0.00043
La1 0.00068 -0.00075 0.00019
La2 0.00280 0.00344 0.00951
La3 -0.00006 -0.00198 -0.00059
La4 -0.00147 0.00133 -0.00029
Ce1 -0.00008 -0.00282 0.00008
Ce2 0.00160 0.00117 0.00139
Pb1 0.00137 -0.00125 -0.00108
Pb2 0.00161 -0.00044 -0.00012
Pb3 0.00105 -0.00154 0.00109
Pb4 0.00783 0.01287 -0.00635
Pb5 0.00129 -0.00172 0.00029
Pb6 -0.00253 0.00044 0.00039

Br30 moved by -0.01500 0.00001 0.00000; energy -247009.339388
Zn1 -0.00141 -0.00111 -0.00025
Zn2 0.00224 -0.00033 -0.00098
Zn3 -0.00012 -0.00181 -0.00131
Zn4 0.00200 -0.00054 0.00179
Zn5 -0.00267 -0.00126 -0.00109
Zn6 0.00106 0.00018 0.00047
Br1 -0.00222 -0.00098 -0.00303
Br2 -0.00066 -0.00079 0.00048
Br3 0.00158 0.00134 -0.00295
Br4 0.00035 -0.00037 -0.00018
Br5 0.00162 -0.00052 -0.00010
Br6 0.00075 0.00028 -0.00030
Br7 -0.00053 0.00077 0.00012
Br8 -0.00193 0.00085 0.00102
Br9 0.00171 0.00124 0.00127
Br10 -0.00113 0.00093 0.00099
Br11 0.00005 -0.00025 -0.00060
Br12 0.00197 -0.00161 -0.00021
Br13 -0.00212 -0.00289 -0.00062
Br14 0.00035 0.00000 0.00056
Br15 -0.00159 0.00083 -0.00013
Br16 -0.00045 -0.00034 0.00049
Br17 -0.00251 -0.00006 0.00052
Br18 -0.00086 -0.00149 0.00142
Br19 -0.00062 0.00047 0.00061
Br20 -0.00047 0.00045 0.00084
Br21 -0.00132 0.00080 -0.00009
Br22 -0.00029 0.00099 0.00247
Br23 0.00178 0.00146 -0.00065
Br24 0.00023 0.00027 -0.00122
Br25 -0.00032 -0.00065 -0.00084
Br26 -0.00069 -0.00081 0.00034
Br27 -0.00200 0.00064 -0.00082
Br28 0.00071 0.00062 -0.00081
Br29 0.00259 -0.00039 -0.00023
Br30 0.02199 0.01586 0.00165
Br31 -0.00495 -0.00018 -0.00328
Br32 -0.00248 0.00170 -0.00052
Br33 0.00179 0.00154 -0.00029
Br34 -0.00004 0.00158 0.00071
Br35 -0.00063 -0.00037 -0.00030
Br36 -0.00107 0.00400 0.00178
Br37 -0.00045 0.00015 0.00031
Br38 -0.00023 0.00056 0.00082
Br39 -0.00022 0.00075 -0.00037
Br40 -0.00321 -0.00117 0.00194
Br41 0.00146 0.00252 -0.00065
Br42 -0.00039 -0.00007 0.00004
La1 0.00080 -0.00194 -0.00091
La2 -0.00436 -0.00125 -0.00693
La3 0.00084 -0.00112 0.00021
La4 0.00011 -0.00030 0.00206
Ce1 -0.00030 -0.00274 0.00013
Ce2 0.00095 0.00145 -0.00087
Pb1 0.00073 0.00010 0.00022
Pb2 0.00165 -0.00042 -0.00067
Pb3 0.00023 -0.00092 0.00124
Pb4 -0.00964 -0.01379 0.00724
Pb5 0.00165 -0.00157 -0.00028
Pb6 0.00071 -0.00029 -0.00028

Br30 moved by 0.00007 0.01500 -0.00001; energy -247009.339062
Zn1 0.00050 -0.00223 -0.00102
Zn2 0.00222 -0.00260 -0.00034
Zn3 -0.00039 -0.00200 -0.00073
Zn4 0.00215 -0.00030 0.00209
Zn5 -0.00164 -0.00109 -0.00262
Zn6 0.00143 0.00138 0.00032
Br1 0.00125 -0.00072 0.00056
Br2 -0.00066 -0.00086 -0.00055
Br3 -0.00151 0.00363 -0.00580
Br4 0.00062 -0.00038 -0.00042
Br5 0.00136 -0.00071 -0.00013
Br6 0.00062 0.00114 0.00000
Br7 -0.00020 0.00074 0.00011
Br8 -0.00181 0.00132 0.00067
Br9 -0.00051 0.01215 0.00855
Br10 -0.00153 0.00126 0.00112
Br11 0.00004 -0.00008 -0.00059
Br12 0.00176 -0.00184 -0.00039
Br13 0.00155 0.00571 0.00104
Br14 0.00055 0.00043 0.00083
Br15 -0.00121 0.00101 -0.00062
Br16 -0.00037 -0.00050 0.00041
Br17 -0.00223 -0.00032 0.00013
Br18 0.00232 0.00404 -0.00611
Br19 -0.00069 0.00045 0.00025
Br20 -0.00041 0.00054 0.00074
Br21 -0.00126 0.00081 -0.00013
Br22 -0.00043 0.00090 0.00258
Br23 0.00182 0.00158 -0.00089
Br24 0.00203 0.00107 -0.00055
Br25 -0.00028 -0.00070 -0.00079
Br26 0.00123 -0.00164 -0.00032
Br27 -0.00240 0.00186 -0.00095
Br28 0.00056 0.00020 -0.00086
Br29 -0.00243 0.00014 -0.00053
Br30 -0.01682 -0.06502 0.00048
Br31 -0.00044 -0.00088 0.00000
Br32 -0.00090 0.00021 -0.00026
Br33 0.00025 -0.00040 -0.00106
Br34 -0.00017 0.00142 0.00084
Br35 -0.00124 0.00084 -0.00038
Br36 -0.00247 0.00477 0.00265
Br37 -0.00009 0.00040 0.00031
Br38 -0.00007 0.00020 0.00060
Br39 -0.00033 0.00116 -0.00032
Br40 -0.00072 0.00087 -0.00179
Br41 0.00136 0.00252 -0.00073
Br42 -0.00027 0.00077 -0.00026
La1 0.00246 -0.00178 -0.00119
La2 0.00148 0.01028 0.01839
La3 -0.00015 -0.00459 -0.00115
La4 -0.00068 0.00198 0.00057
Ce1 -0.00011 -0.00285 0.00014
Ce2 0.00200 0.00095 0.00300
Pb1 0.00160 -0.00232 -0.00146
Pb2 0.00160 -0.00041 0.00018
Pb3 -0.00027 -0.00184 0.00032
Pb4 0.01215 0.03025 -0.01459
Pb5 0.00132 -0.00178 0.00016
Pb6 -0.00152 0.00085 0.00048

Br30 moved by -0.00007 -0.01500 0.00001; energy -247009.339068
Zn1 -0.00345 0.00046 0.00003
Zn2 0.00226 0.00054 -0.00138
Zn3 -0.00004 -0.00168 -0.00138
Zn4 0.00201 -0.00061 0.00165
Zn5 -0.00262 -0.00137 -0.00078
Zn6 0.00009 -0.00035 0.00107
Br1 -0.00006 0.00040 -0.00110
Br2 -0.00058 -0.00065 0.00091
Br3 0.00504 -0.00471 0.00464
Br4 0.00035 -0.00016 -0.00094
Br5 0.00194 -0.00038 -0.00001
Br6 0.00089 -0.00043 -0.00031
Br7 -0.00039 0.00105 -0.00018
Br8 -0.00187 0.00067 0.00106
Br9 0.00051 -0.01084 -0.00640
Br10 -0.00104 0.00077 0.00097
Br11 0.00007 -0.00050 -0.00067
Br12 0.00199 -0.00149 -0.00018
Br13 -0.00358 -0.00547 -0.00104
Br14 0.00025 -0.00037 0.00076
Br15 -0.00162 0.00074 0.00001
Br16 -0.00044 -0.00029 0.00064
Br17 -0.00257 -0.00002 0.00063
Br18 -0.00194 -0.00378 0.00432
Br19 -0.00068 0.00048 0.00065
Br20 -0.00047 0.00039 0.00067
Br21 -0.00130 0.00078 -0.00009
Br22 -0.00028 0.00100 0.00248
Br23 0.00178 0.00142 -0.00051
Br24 -0.00076 -0.00058 -0.00144
Br25 -0.00028 -0.00066 -0.00108
Br26 0.00019 0.00070 -0.00018
Br27 -0.00168 -0.00055 -0.00073
Br28 0.00065 0.00098 -0.00081
Br29 0.00267 -0.00092 -0.00004
Br30 0.01509 0.06393 0.00090
Br31 -0.00184 0.00046 -0.00092
Br32 0.00068 0.00020 -0.00090
Br33 0.00207 0.00249 -0.00105
Br34 0.00000 0.00163 0.00073
Br35 -0.00066 -0.00084 -0.00018
Br36 0.00435 -0.00324 -0.00183
Br37 -0.00045 -0.00005 0.00031
Br38 -0.00058 0.00108 0.00071
Br39 0.00026 0.00049 -0.00044
Br40 -0.00345 -0.00104 0.00190
Br41 0.00148 0.00249 -0.00063
Br42 -0.00044 -0.00046 -0.00015
La1 -0.00094 -0.00089 0.00046
La2 -0.00294 -0.00822 -0.01559
La3 0.00092 0.00148 0.00077
La4 -0.00069 -0.00092 0.00117
Ce1 -0.00030 -0.00269 0.00015
Ce2 0.00054 0.00175 -0.00237
Pb1 0.00050 0.00118 0.00061
Pb2 0.00166 -0.00045 -0.00097
Pb3 0.00153 -0.00059 0.00200
Pb4 -0.01314 -0.03013 0.01455
Pb5 0.00159 -0.00150 -0.00015
Pb6 -0.00030 -0.00073 -0.00035

Br30 moved by 0.00320 0.00565 0.01352; energy -247009.339021
Zn1 -0.00190 -0.00060 0.00225
Zn2 0.00274 -0.00008 0.00091
Zn3 0.00019 -0.00199 -0.00164
Zn4 0.00205 -0.00040 0.00052
Zn5 -0.00384 -0.00282 -0.00392
Zn6 0.00099 -0.00015 0.00005
Br1 0.00647 0.00135 0.00107
Br2 -0.00060 -0.00089 0.00106
Br3 0.00478 -0.00530 0.00048
Br4 0.00226 -0.00225 0.00629
Br5 0.00153 -0.00098 -0.00077
Br6 0.00089 0.00033 -0.00113
Br7 -0.00013 0.00107 -0.00005
Br8 -0.00205 0.00080 0.00097
Br9 -0.00070 0.01172 0.00361
Br10 -0.00110 0.00086 0.00200
Br11 0.00007 -0.00009 0.00000
Br12 0.00206 -0.00197 0.00010
Br13 0.00032 0.00249 -0.00118
Br14 0.00018 0.00026 -0.00031
Br15 -0.00162 0.00074 0.00013
Br16 -0.00064 -0.00110 0.00169
Br17 -0.00267 -0.00004 0.00079
Br18 -0.00073 -0.00187 0.00215
Br19 -0.00070 0.00056 0.00086
Br20 -0.00053 0.00064 0.00118
Br21 -0.00143 0.00089 0.00027
Br22 -0.00025 0.00123 0.00345
Br23 0.00203 0.00151 -0.00019
Br24 -0.00050 -0.00058 -0.00190
Br25 -0.00030 -0.00019 0.00001
Br26 -0.00023 -0.00036 0.00007
Br27 -0.00248 0.00143 -0.00098
Br28 0.00137 0.00173 0.00023
Br29 0.00188 -0.00134 0.00000
Br30 -0.01237 -0.02812 -0.06411
Br31 0.00316 -0.00036 0.00214
Br32 -0.00088 0.00060 -0.00208
Br33 0.00060 -0.00002 0.00566
Br34 -0.00004 0.00213 0.00124
Br35 -0.00078 -0.00045 -0.00041
Br36 -0.00166 0.00388 0.00082
Br37 -0.00041 0.00003 0.00061
Br38 -0.00296 0.00232 0.00180
Br39 -0.00041 0.00108 -0.00041
Br40 -0.00414 -0.00265 0.00059
Br41 0.00158 0.00290 -0.00026
Br42 -0.00043 -0.00024 0.00070
La1 0.00260 -0.00257 0.00032
La2 0.00353 0.01332 0.04293
La3 0.00091 -0.00134 0.00030
La4 -0.00142 0.00178 0.00191
Ce1 -0.00100 -0.00413 -0.00277
Ce2 0.00072 0.00198 -0.00254
Pb1 0.00086 -0.00024 -0.00026
Pb2 0.00238 0.00100 -0.00271
Pb3 -0.00057 -0.00288 0.00192
Pb4 0.00308 0.00843 -0.00170
Pb5 0.00190 -0.00219 -0.00195
Pb6 -0.00164 0.00110 0.00016

Br30 moved by -0.00320 -0.00565 -0.01352; energy -247009.339030
Zn1 -0.00104 -0.00118 -0.00320
Zn2 0.00174 -0.00195 -0.00259
Zn3 -0.00061 -0.00170 -0.00048
Zn4 0.00211 -0.00052 0.00321
Zn5 -0.00042 0.00036 0.00050
Zn6 0.00054 0.00119 0.00132
Br1 -0.00513 -0.00163 -0.00159
Br2 -0.00063 -0.00062 -0.00068
Br3 -0.00127 0.00419 -0.00177
Br4 -0.00123 0.00166 -0.00746
Br5 0.00177 -0.00012 0.00062
Br6 0.00062 0.00038 0.00080
Br7 -0.00045 0.00073 -0.00002
Br8 -0.00163 0.00118 0.00076
Br9 0.00069 -0.01058 -0.00169
Br10 -0.00147 0.00117 0.00012
Br11 0.00004 -0.00049 -0.00125
Br12 0.00169 -0.00136 -0.00067
Br13 -0.00225 -0.00209 0.00121
Br14 0.00062 -0.00019 0.00188
Br15 -0.00123 0.00101 -0.00072
Br16 -0.00017 0.00031 -0.00062
Br17 -0.00215 -0.00029 -0.00003
Br18 0.00105 0.00202 -0.00378
Br19 -0.00067 0.00036 0.00004
Br20 -0.00036 0.00029 0.00024
Br21 -0.00113 0.00070 -0.00047
Br22 -0.00046 0.00067 0.00163
Br23 0.00158 0.00149 -0.00119
Br24 0.00174 0.00105 -0.00011
Br25 -0.00027 -0.00117 -0.00186
Br26 0.00162 -0.00056 -0.00055
Br27 -0.00159 -0.00011 -0.00071
Br28 -0.00015 -0.00052 -0.00189
Br29 -0.00157 0.00055 -0.00057
Br30 0.01121 0.02764 0.06194
Br31 -0.00559 -0.00005 -0.00313
Br32 0.00067 -0.00018 0.00090
Br33 0.00179 0.00217 -0.00798
Br34 -0.00013 0.00092 0.00034
Br35 -0.00111 0.00043 -0.00016
Br36 0.00348 -0.00229 0.00005
Br37 -0.00013 0.00033 0.00002
Br38 0.00224 -0.00099 -0.00047
Br39 0.00033 0.00058 -0.00035
Br40 -0.00006 0.00241 -0.00050
Br41 0.00127 0.00211 -0.00110
Br42 -0.00028 0.00054 -0.00108
La1 -0.00109 -0.00013 -0.00101
La2 -0.00478 -0.01058 -0.03732
La3 -0.00012 -0.00174 -0.00066
La4 0.00005 -0.00074 -0.00016
Ce1 0.00058 -0.00144 0.00301
Ce2 0.00179 0.00072 0.00307
Pb1 0.00124 -0.00090 -0.00061
Pb2 0.00090 -0.00182 0.00187
Pb3 0.00183 0.00042 0.00043
Pb4 -0.00484 -0.00959 0.00259
Pb5 0.00103 -0.00110 0.00193
Pb6 -0.00020 -0.00096 -0.00003

Br31 moved by 0.01500 -0.00001 0.00000; energy -247009.338976
Zn1 -0.00201 -0.00102 -0.00057
Zn2 0.00228 -0.00107 -0.00117
Zn3 -0.00040 -0.00188 -0.00097
Zn4 0.00132 -0.00117 0.00280
Zn5 0.03985 -0.00957 -0.04518
Zn6 -0.00140 -0.00106 0.00027
Br1 0.00098 -0.00014 -0.00033
Br2 -0.00050 -0.00058 -0.00018
Br3 0.00193 -0.00066 -0.00067
Br4 0.00028 -0.00068 -0.00039
Br5 0.00231 -0.00034 -0.00064
Br6 0.00086 0.00038 -0.00027
Br7 -0.00007 0.00081 -0.00021
Br8 -0.00185 0.00093 0.00079
Br9 -0.00031 0.00058 0.00107
Br10 -0.00140 0.00033 0.00081
Br11 0.00014 -0.00034 -0.00114
Br12 0.00183 -0.00126 -0.00037
Br13 -0.00072 -0.00058 0.00099
Br14 -0.00015 -0.00072 0.00082
Br15 -0.00124 0.00084 -0.00030
Br16 -0.00024 -0.00368 0.00524
Br17 -0.00220 -0.00016 0.00029
Br18 0.00043 0.00038 -0.00066
Br19 -0.00065 0.00056 0.00065
Br20 -0.00048 0.00049 0.00051
Br21 -0.00182 0.00057 -0.00009
Br22 0.00091 0.00042 -0.00044
Br23 0.00209 0.00131 -0.00093
Br24 0.00195 -0.00017 -0.00147
Br25 0.00043 -0.00037 0.00012
Br26 0.01192 -0.00336 -0.00220
Br27 -0.00210 0.00051 -0.00077
Br28 0.00060 0.00059 -0.00152
Br29 -0.00059 0.00206 0.00012
Br30 0.00331 0.00070 0.00403
Br31 -0.07548 0.02194 0.05100
Br32 -0.00078 -0.00099 -0.00329
Br33 0.01005 0.00367 -0.00315
Br34 0.00274 -0.00445 -0.00268
Br35 -0.00054 0.00001 -0.00024
Br36 0.00118 0.00105 0.00037
Br37 -0.00017 -0.00119 0.00124
Br38 -0.00055 0.00072 0.00046
Br39 0.00136 0.00382 -0.00059
Br40 -0.00220 -0.00003 0.00009
Br41 0.00175 0.00238 -0.00081
Br42 -0.00003 0.00008 0.00001
La1 0.00133 -0.00062 0.00045
La2 -0.00059 0.00103 0.00068
La3 -0.00087 -0.00132 -0.00048
La4 0.00465 -0.00419 -0.00140
Ce1 0.00016 -0.00154 0.00223
Ce2 0.00070 0.00124 0.00056
Pb1 0.00223 0.00049 -0.00177
Pb2 0.00294 0.00068 -0.00162
Pb3 0.00030 -0.00110 0.00187
Pb4 -0.00360 -0.00223 -0.00195
Pb5 0.00143 -0.00189 -0.00006
Pb6 -0.00128 -0.00020 0.00102

Br31 moved by -0.01500 0.00001 0.00000; energy -247009.339018
Zn1 -0.00093 -0.00074 -0.00041
Zn2 0.00220 -0.00097 -0.00054
Zn3 -0.00002 -0.00181 -0.00115
Zn4 0.00286 0.00027 0.00093
Zn5 -0.04243 0.00643 0.03912
Zn6 0.00293 0.00212 0.00110
Br1 0.00025 -0.00017 -0.00021
Br2 -0.00072 -0.00093 0.00058
Br3 0.00153 -0.00038 -0.00061
Br4 0.00071 0.00013 -0.00089
Br5 0.00097 -0.00076 0.00053
Br6 0.00065 0.00033 -0.00004
Br7 -0.00051 0.00099 0.00015
Br8 -0.00183 0.00105 0.00094
Br9 0.00033 0.00033 0.00083
Br10 -0.00122 0.00171 0.00130
Br11 -0.00002 -0.00023 -0.00011
Br12 0.00193 -0.00206 -0.00021
Br13 -0.00120 0.00101 -0.00096
Br14 0.00096 0.00080 0.00077
Br15 -0.00162 0.00092 -0.00029
Br16 -0.00055 0.00290 -0.00421
Br17 -0.00261 -0.00016 0.00048
Br18 -0.00007 -0.00016 -0.00106
Br19 -0.00072 0.00037 0.00025
Br20 -0.00041 0.00045 0.00090
Br21 -0.00075 0.00103 -0.00013
Br22 -0.00163 0.00149 0.00557
Br23 0.00149 0.00169 -0.00045
Br24 -0.00068 0.00065 -0.00054
Br25 -0.00102 -0.00101 -0.00201
Br26 -0.01090 0.00258 0.00179
Br27 -0.00197 0.00079 -0.00092
Br28 0.00062 0.00060 -0.00013
Br29 0.00083 -0.00282 -0.00070
Br30 -0.00417 -0.00067 -0.00334
Br31 0.07157 -0.02188 -0.04944
Br32 0.00058 0.00140 0.00210
Br33 -0.00755 -0.00152 0.00096
Br34 -0.00288 0.00742 0.00423
Br35 -0.00136 -0.00002 -0.00032
Br36 0.00060 0.00057 0.00052
Br37 -0.00036 0.00154 -0.00062
Br38 -0.00013 0.00058 0.00086
Br39 -0.00144 -0.00223 -0.00017
Br40 -0.00197 -0.00016 -0.00001
Br41 0.00109 0.00262 -0.00054
Br42 -0.00068 0.00025 -0.00040
La1 0.00018 -0.00208 -0.00117
La2 -0.00086 0.00124 0.00208
La3 0.00165 -0.00179 0.00010
La4 -0.00608 0.00539 0.00322
Ce1 -0.00054 -0.00405 -0.00203
Ce2 0.00185 0.00139 -0.00004
Pb1 -0.00013 -0.00165 0.00090
Pb2 0.00032 -0.00152 0.00082
Pb3 0.00097 -0.00136 0.00045
Pb4 0.00194 0.00112 0.00298
Pb5 0.00150 -0.00140 0.00007
Pb6 -0.00055 0.00034 -0.00091

Br31 moved by 0.00007 0.01500 -0.00001; energy -247009.339160
Zn1 -0.00129 -0.00087 -0.00017
Zn2 0.00217 -0.00098 0.00011
Zn3 -0.00009 -0.00160 -0.00092
Zn4 0.00310 0.00064 0.00133
Zn5 -0.00674 0.00178 0.00202
Zn6 -0.00125 0.00136 0.00165
Br1 0.00045 -0.00019 -0.00018
Br2 -0.00072 -0.00090 0.00040
Br3 0.00173 -0.00057 -0.00068
Br4 0.00075 0.00016 -0.00081
Br5 0.00168 -0.00052 -0.00027
Br6 0.00073 0.00059 -0.00024
Br7 -0.00048 0.00101 0.00019
Br8 -0.00180 0.00108 0.00082
Br9 0.00020 0.00039 0.00105
Br10 -0.00118 0.00211 0.00125
Br11 -0.00004 -0.00025 -0.00012
Br12 0.00191 -0.00201 -0.00029
Br13 -0.00162 0.00261 -0.00171
Br14 0.00108 0.00110 0.00107
Br15 -0.00168 0.00113 -0.00036
Br16 -0.00231 0.00379 -0.00610
Br17 -0.00255 -0.00022 0.00032
Br18 0.00007 0.00029 -0.00106
Br19 -0.00073 0.00033 0.00014
Br20 -0.00041 0.00036 0.00097
Br21 -0.00088 0.00101 -0.00009
Br22 -0.00164 0.00029 0.00527
Br23 0.00158 0.00177 -0.00047
Br24 -0.00197 0.00154 0.00031
Br25 0.00021 -0.00047 -0.00051
Br26 -0.00188 -0.00223 -0.00023
Br27 -0.00208 0.00108 -0.00106
Br28 0.00065 0.00054 -0.00006
Br29 0.00377 0.00493 -0.00067
Br30 -0.00053 -0.00066 0.00040
Br31 0.02088 -0.05199 -0.00900
Br32 -0.00001 0.00147 0.00428
Br33 0.00135 0.00011 -0.00112
Br34 -0.00460 0.00998 0.00489
Br35 -0.00098 0.00042 -0.00037
Br36 0.00089 0.00069 0.00022
Br37 -0.00059 0.00259 -0.00083
Br38 -0.00026 0.00058 0.00100
Br39 0.00303 0.00586 -0.00082
Br40 -0.00203 -0.00028 -0.00004
Br41 0.00115 0.00242 -0.00052
Br42 -0.00065 0.00046 -0.00025
La1 0.00018 -0.00211 -0.00141
La2 -0.00081 0.00131 0.00138
La3 0.00036 -0.00368 0.00030
La4 -0.00838 0.02530 0.00225
Ce1 -0.00046 -0.00408 -0.00276
Ce2 0.00169 0.00093 0.00030
Pb1 0.00023 -0.00444 0.00039
Pb2 0.00043 -0.00209 0.00125
Pb3 0.00094 -0.00158 0.00027
Pb4 -0.00143 0.00100 0.00057
Pb5 0.00145 -0.00200 -0.00069
Pb6 -0.00054 0.00072 -0.00058

Br31 moved by -0.00007 -0.01500 0.00001; energy -247009.339174
Zn1 -0.00166 -0.00089 -0.00081
Zn2 0.00231 -0.00107 -0.00183
Zn3 -0.00033 -0.00208 -0.00120
Zn4 0.00109 -0.00153 0.00239
Zn5 0.00238 -0.00412 -0.00534
Zn6 0.00275 -0.00031 -0.00026
Br1 0.00077 -0.00012 -0.00035
Br2 -0.00052 -0.00060 -0.00003
Br3 0.00173 -0.00046 -0.00061
Br4 0.00025 -0.00072 -0.00049
Br5 0.00162 -0.00058 0.00013
Br6 0.00078 0.00012 -0.00007
Br7 -0.00010 0.00079 -0.00025
Br8 -0.00188 0.00091 0.00090
Br9 -0.00019 0.00051 0.00084
Br10 -0.00139 -0.00008 0.00084
Br11 0.00015 -0.00033 -0.00112
Br12 0.00184 -0.00133 -0.00029
Br13 -0.00026 -0.00225 0.00180
Br14 -0.00026 -0.00102 0.00052
Br15 -0.00116 0.00062 -0.00024
Br16 0.00145 -0.00454 0.00704
Br17 -0.00227 -0.00012 0.00044
Br18 0.00028 -0.00008 -0.00069
Br19 -0.00063 0.00059 0.00075
Br20 -0.00047 0.00057 0.00045
Br21 -0.00166 0.00059 -0.00012
Br22 0.00090 0.00162 -0.00013
Br23 0.00203 0.00124 -0.00091
Br24 0.00317 -0.00103 -0.00228
Br25 -0.00078 -0.00089 -0.00135
Br26 0.00326 0.00126 -0.00028
Br27 -0.00198 0.00023 -0.00062
Br28 0.00056 0.00066 -0.00159
Br29 -0.00342 -0.00556 0.00008
Br30 -0.00048 0.00067 0.00014
Br31 -0.02217 0.05004 0.00765
Br32 -0.00021 -0.00103 -0.00535
Br33 0.00087 0.00196 -0.00099
Br34 0.00450 -0.00700 -0.00338
Br35 -0.00092 -0.00042 -0.00019
Br36 0.00088 0.00093 0.00066
Br37 0.00006 -0.00221 0.00144
Br38 -0.00042 0.00071 0.00033
Br39 -0.00321 -0.00435 0.00007
Br40 -0.00213 0.00009 0.00012
Br41 0.00170 0.00259 -0.00084
Br42 -0.00006 -0.00016 -0.00016
La1 0.00131 -0.00059 0.00067
La2 -0.00065 0.00096 0.00140
La3 0.00043 0.00055 -0.00065
La4 0.00628 -0.02276 -0.00026
Ce1 0.00005 -0.00150 0.00305
Ce2 0.00083 0.00180 0.00034
Pb1 0.00187 0.00326 -0.00124
Pb2 0.00283 0.00123 -0.00204
Pb3 0.00033 -0.00088 0.00204
Pb4 -0.00027 -0.00204 0.00049
Pb5 0.00147 -0.00130 0.00068
Pb6 -0.00128 -0.00057 0.00070

Br31 moved by 0.00320 0.00565 0.01352; energy -247009.339150
Zn1 -0.00123 -0.00064 -0.00029
Zn2 0.00229 -0.00094 -0.00076
Zn3 -0.00032 -0.00179 -0.00137
Zn4 0.00409 0.00100 0.00091
Zn5 -0.03544 0.00558 0.03193
Zn6 0.00060 0.00164 0.00234
Br1 0.00060 -0.00007 -0.00005
Br2 -0.00075 -0.00101 0.00073
Br3 0.00169 -0.00062 -0.00055
Br4 0.00063 -0.00021 -0.00015
Br5 0.00116 -0.00074 0.00044
Br6 0.00073 0.00036 -0.00012
Br7 -0.00060 0.00110 0.00030
Br8 -0.00183 0.00105 0.00107
Br9 0.00022 0.00050 0.00108
Br10 -0.00132 0.00164 0.00101
Br11 -0.00014 -0.00022 0.00023
Br12 0.00167 -0.00213 -0.00028
Br13 -0.00070 -0.00027 0.00016
Br14 0.00080 0.00066 0.00073
Br15 -0.00138 0.00089 -0.00025
Br16 0.00102 -0.00423 0.00164
Br17 -0.00245 -0.00022 0.00046
Br18 0.00013 0.00024 -0.00128
Br19 -0.00062 0.00042 0.00045
Br20 -0.00036 0.00047 0.00114
Br21 -0.00093 0.00101 -0.00017
Br22 -0.00315 0.00158 0.01099
Br23 0.00154 0.00174 -0.00040
Br24 -0.00075 0.00105 -0.00027
Br25 0.00032 -0.00041 -0.00068
Br26 -0.00179 -0.00113 -0.00099
Br27 -0.00193 0.00079 -0.00083
Br28 0.00064 0.00075 0.00027
Br29 0.00197 0.00239 -0.00107
Br30 0.00283 0.00031 0.00302
Br31 0.03585 -0.02253 -0.05709
Br32 -0.00043 0.00372 0.00585
Br33 -0.00017 0.00079 -0.00118
Br34 -0.00334 0.00675 0.00282
Br35 -0.00097 0.00020 -0.00039
Br36 0.00082 0.00063 0.00029
Br37 -0.00045 0.00187 -0.00081
Br38 -0.00031 0.00064 0.00108
Br39 0.00132 0.00319 -0.00081
Br40 -0.00209 -0.00025 0.00001
Br41 0.00087 0.00271 -0.00057
Br42 -0.00060 0.00040 -0.00044
La1 0.00010 -0.00247 -0.00170
La2 -0.00090 0.00098 -0.00008
La3 0.00059 -0.00253 0.00039
La4 -0.00221 0.00482 0.00418
Ce1 0.00008 -0.00483 -0.00174
Ce2 0.00158 0.00128 0.00017
Pb1 0.00039 -0.00267 0.00069
Pb2 0.00175 -0.00013 -0.00017
Pb3 0.00095 -0.00162 0.00011
Pb4 -0.00100 -0.00022 0.00162
Pb5 0.00145 -0.00201 -0.00053
Pb6 -0.00049 0.00073 -0.00114

Br31 moved by -0.00320 -0.00565 -0.01352; energy -247009.339170
Zn1 -0.00170 -0.00112 -0.00069
Zn2 0.00219 -0.00110 -0.00094
Zn3 -0.00010 -0.00190 -0.00076
Zn4 0.00006 -0.00192 0.00281
Zn5 0.03286 -0.00817 -0.03621
Zn6 0.00090 -0.00060 -0.00095
Br1 0.00062 -0.00023 -0.00049
Br2 -0.00048 -0.00051 -0.00033
Br3 0.00177 -0.00041 -0.00074
Br4 0.00036 -0.00034 -0.00114
Br5 0.00213 -0.00037 -0.00056
Br6 0.00079 0.00034 -0.00020
Br7 0.00001 0.00070 -0.00036
Br8 -0.00185 0.00093 0.00066
Br9 -0.00021 0.00041 0.00081
Br10 -0.00129 0.00040 0.00111
Br11 0.00026 -0.00036 -0.00149
Br12 0.00208 -0.00118 -0.00029
Br13 -0.00122 0.00070 -0.00015
Br14 0.00001 -0.00059 0.00085
Br15 -0.00147 0.00087 -0.00034
Br16 -0.00185 0.00347 -0.00061
Br17 -0.00237 -0.00011 0.00031
Br18 0.00022 -0.00002 -0.00042
Br19 -0.00075 0.00050 0.00045
Br20 -0.00052 0.00046 0.00028
Br21 -0.00164 0.00059 -0.00004
Br22 0.00248 0.00032 -0.00610
Br23 0.00204 0.00127 -0.00098
Br24 0.00200 -0.00056 -0.00173
Br25 -0.00091 -0.00096 -0.00121
Br26 0.00324 0.00018 0.00046
Br27 -0.00214 0.00051 -0.00086
Br28 0.00058 0.00044 -0.00192
Br29 -0.00171 -0.00316 0.00048
Br30 -0.00370 -0.00028 -0.00240
Br31 -0.03977 0.02214 0.05702
Br32 0.00018 -0.00316 -0.00683
Br33 0.00243 0.00128 -0.00094
Br34 0.00321 -0.00375 -0.00124
Br35 -0.00093 -0.00021 -0.00018
Br36 0.00096 0.00100 0.00059
Br37 -0.00009 -0.00151 0.00143
Br38 -0.00037 0.00066 0.00024
Br39 -0.00141 -0.00155 0.00006
Br40 -0.00208 0.00006 0.00008
Br41 0.00198 0.00230 -0.00078
Br42 -0.00010 -0.00007 0.00006
La1 0.00139 -0.00024 0.00098
La2 -0.00055 0.00129 0.00285
La3 0.00018 -0.00059 -0.00077
La4 0.00077 -0.00372 -0.00241
Ce1 -0.00046 -0.00073 0.00193
Ce2 0.00097 0.00136 0.00035
Pb1 0.00171 0.00152 -0.00156
Pb2 0.00152 -0.00071 -0.00064
Pb3 0.00032 -0.00083 0.00222
Pb4 -0.00071 -0.00085 -0.00058
Pb5 0.00148 -0.00128 0.00053
Pb6 -0.00133 -0.00059 0.00125

Br32 moved by 0.01500 -0.00001 0.00000; energy -247009.339365
Zn1 -0.00213 -0.00110 -0.00051
Zn2 0.00243 -0.00133 -0.00053
Zn3 -0.00007 -0.00235 -0.00151
Zn4 0.00205 -0.00054 0.00172
Zn5 -0.00185 -0.00135 -0.00193
Zn6 0.00078 -0.00014 0.00028
Br1 0.00252 -0.00006 -0.00075
Br2 0.00043 0.00142 -0.00199
Br3 0.00199 -0.00062 -0.00071
Br4 0.00064 -0.00043 -0.00032
Br5 0.00258 0.00053 -0.00012
Br6 0.00082 0.00065 -0.00037
Br7 0.00028 -0.00151 -0.00242
Br8 -0.00213 0.00166 0.00109
Br9 0.00916 0.00350 0.00217
Br10 -0.00116 0.00096 0.00096
Br11 0.00009 -0.00004 -0.00028
Br12 0.00197 -0.00154 -0.00033
Br13 -0.00096 0.00024 -0.00024
Br14 -0.00099 0.00107 -0.00052
Br15 -0.00159 0.00072 -0.00022
Br16 -0.00027 -0.00025 0.00240
Br17 -0.00262 0.00008 0.00047
Br18 0.00032 0.00020 -0.00094
Br19 -0.00056 0.00063 0.00078
Br20 -0.00048 0.00063 0.00184
Br21 -0.00118 0.00074 0.00002
Br22 -0.00037 0.00101 0.00264
Br23 0.00215 0.00122 -0.00128
Br24 0.00293 -0.00180 -0.00004
Br25 -0.00027 -0.00041 -0.00043
Br26 0.00183 0.00036 0.00041
Br27 -0.00156 0.00140 -0.00104
Br28 0.00084 0.00056 -0.00064
Br29 -0.00041 -0.00023 -0.00113
Br30 0.00188 -0.00081 -0.00081
Br31 -0.00184 -0.00011 -0.00068
Br32 -0.02444 -0.00294 -0.00915
Br33 0.00110 0.00097 -0.00120
Br34 -0.00010 0.00166 0.00078
Br35 -0.00061 0.00000 -0.00039
Br36 0.00104 0.00090 0.00037
Br37 -0.00027 -0.00064 0.00057
Br38 0.00058 0.00025 0.00654
Br39 -0.00009 0.00085 -0.00038
Br40 -0.00221 -0.00062 0.00027
Br41 0.00147 0.00249 -0.00071
Br42 -0.00047 -0.00006 0.00010
La1 0.00395 -0.00186 -0.00099
La2 -0.00372 0.00274 0.00008
La3 0.00009 -0.00074 -0.00039
La4 0.00457 -0.00169 0.00977
Ce1 -0.00062 -0.00262 -0.00005
Ce2 0.00146 0.00155 0.00136
Pb1 0.00092 -0.00076 0.00013
Pb2 0.00186 -0.00006 -0.00100
Pb3 -0.00110 -0.00164 0.00097
Pb4 -0.00239 -0.00073 0.00188
Pb5 0.00205 -0.00163 -0.00120
Pb6 0.00166 0.00164 -0.00243

Br32 moved by -0.01500 0.00001 0.00000; energy -247009.339370
Zn1 -0.00082 -0.00066 -0.00047
Zn2 0.00205 -0.00072 -0.00116
Zn3 -0.00035 -0.00133 -0.00061
Zn4 0.00212 -0.00037 0.00201
Zn5 -0.00241 -0.00111 -0.00149
Zn6 0.00074 0.00119 0.00111
Br1 -0.00134 -0.00026 0.00024
Br2 -0.00167 -0.00294 0.00237
Br3 0.00148 -0.00041 -0.00058
Br4 0.00035 -0.00012 -0.00097
Br5 0.00071 -0.00165 -0.00002
Br6 0.00069 0.00006 0.00005
Br7 -0.00085 0.00332 0.00239
Br8 -0.00155 0.00032 0.00063
Br9 -0.00887 -0.00245 -0.00023
Br10 -0.00142 0.00107 0.00115
Br11 0.00002 -0.00053 -0.00097
Br12 0.00178 -0.00179 -0.00024
Br13 -0.00095 0.00019 0.00026
Br14 0.00177 -0.00106 0.00213
Br15 -0.00126 0.00103 -0.00038
Br16 -0.00055 -0.00053 -0.00132
Br17 -0.00219 -0.00041 0.00029
Br18 0.00003 0.00002 -0.00080
Br19 -0.00080 0.00029 0.00013
Br20 -0.00040 0.00030 -0.00043
Br21 -0.00136 0.00085 -0.00023
Br22 -0.00034 0.00089 0.00243
Br23 0.00146 0.00178 -0.00010
Br24 -0.00173 0.00233 -0.00200
Br25 -0.00030 -0.00095 -0.00143
Br26 -0.00043 -0.00129 -0.00093
Br27 -0.00251 -0.00010 -0.00064
Br28 0.00038 0.00063 -0.00101
Br29 0.00066 -0.00055 0.00054
Br30 -0.00278 0.00080 0.00135
Br31 -0.00047 -0.00030 -0.00024
Br32 0.02392 0.00337 0.00780
Br33 0.00122 0.00112 -0.00093
Br34 -0.00007 0.00139 0.00079
Br35 -0.00130 -0.00001 -0.00018
Br36 0.00073 0.00073 0.00051
Br37 -0.00026 0.00099 0.00006
Br38 -0.00128 0.00106 -0.00516
Br39 0.00002 0.00081 -0.00038
Br40 -0.00196 0.00041 -0.00019
Br41 0.00138 0.00252 -0.00065
Br42 -0.00025 0.00037 -0.00050
La1 -0.00242 -0.00080 0.00031
La2 0.00225 -0.00046 0.00267
La3 0.00067 -0.00238 0.00003
La4 -0.00581 0.00272 -0.00803
Ce1 0.00020 -0.00294 0.00032
Ce2 0.00107 0.00115 -0.00077
Pb1 0.00119 -0.00039 -0.00100
Pb2 0.00141 -0.00078 0.00018
Pb3 0.00233 -0.00083 0.00133
Pb4 0.00068 -0.00037 -0.00083
Pb5 0.00087 -0.00166 0.00119
Pb6 -0.00349 -0.00158 0.00264

Br32 moved by 0.00007 0.01500 -0.00001; energy -247009.339254
Zn1 -0.00291 -0.00201 -0.00093
Zn2 0.00236 -0.00280 -0.00136
Zn3 -0.00003 -0.00255 -0.00153
Zn4 0.00215 -0.00057 0.00168
Zn5 -0.00102 -0.00155 -0.00238
Zn6 0.00079 0.00004 0.00032
Br1 0.00208 -0.00084 -0.00004
Br2 0.00098 0.00313 -0.00395
Br3 0.00200 -0.00032 -0.00064
Br4 0.00058 -0.00027 -0.00091
Br5 0.00421 0.00197 0.00014
Br6 0.00083 0.00133 -0.00011
Br7 -0.00350 0.00209 0.00321
Br8 -0.00201 0.00206 0.00121
Br9 0.00401 0.00006 0.00127
Br10 -0.00095 0.00099 0.00054
Br11 0.00005 0.00008 -0.00021
Br12 0.00210 -0.00146 -0.00043
Br13 -0.00072 0.00086 0.00020
Br14 0.00160 0.01314 -0.00534
Br15 -0.00182 0.00087 -0.00045
Br16 -0.00031 -0.00052 -0.00157
Br17 -0.00282 0.00028 0.00038
Br18 0.00003 0.00012 -0.00129
Br19 -0.00063 0.00068 0.00034
Br20 -0.00047 0.00052 0.00270
Br21 -0.00125 0.00082 -0.00018
Br22 -0.00046 0.00101 0.00293
Br23 0.00250 0.00097 -0.00211
Br24 -0.00072 0.00107 -0.00155
Br25 -0.00030 -0.00066 -0.00079
Br26 0.00105 -0.00067 0.00028
Br27 -0.00092 0.00213 -0.00116
Br28 0.00060 0.00034 -0.00057
Br29 0.00099 -0.00045 -0.00080
Br30 -0.00193 0.00002 0.00105
Br31 -0.00234 0.00104 0.00307
Br32 -0.00346 -0.03963 0.00816
Br33 0.00106 0.00090 -0.00114
Br34 -0.00013 0.00227 0.00051
Br35 -0.00058 0.00002 -0.00035
Br36 0.00092 0.00109 0.00069
Br37 -0.00037 0.00006 0.00003
Br38 -0.00047 -0.00135 -0.00019
Br39 -0.00019 0.00131 -0.00036
Br40 -0.00274 0.00141 -0.00026
Br41 0.00136 0.00238 -0.00057
Br42 -0.00051 0.00017 -0.00046
La1 0.00266 0.00912 0.00188
La2 -0.00018 0.00206 0.00204
La3 0.00060 -0.00243 0.00032
La4 -0.00349 0.00824 -0.00874
Ce1 -0.00065 -0.00241 0.00036
Ce2 0.00159 0.00138 0.00289
Pb1 -0.00062 -0.00205 0.00194
Pb2 0.00148 -0.00094 0.00024
Pb3 0.00100 -0.00143 0.00089
Pb4 -0.00131 0.00096 0.00058
Pb5 0.00176 -0.00097 -0.00006
Pb6 -0.00152 -0.00109 0.00059

Br32 moved by -0.00007 -0.01500 0.00001; energy -247009.339251
Zn1 -0.00002 0.00026 -0.00004
Zn2 0.00212 0.00076 -0.00033
Zn3 -0.00039 -0.00114 -0.00060
Zn4 0.00201 -0.00034 0.00205
Zn5 -0.00324 -0.00092 -0.00105
Zn6 0.00073 0.00099 0.00106
Br1 -0.00085 0.00055 -0.00050
Br2 -0.00224 -0.00468 0.00436
Br3 0.00145 -0.00071 -0.00065
Br4 0.00041 -0.00029 -0.00038
Br5 -0.00100 -0.00317 -0.00029
Br6 0.00068 -0.00064 -0.00021
Br7 0.00288 -0.00029 -0.00324
Br8 -0.00168 -0.00008 0.00052
Br9 -0.00398 0.00083 0.00061
Br10 -0.00163 0.00104 0.00156
Br11 0.00007 -0.00066 -0.00105
Br12 0.00164 -0.00187 -0.00014
Br13 -0.00120 -0.00043 -0.00019
Br14 -0.00077 -0.01265 0.00674
Br15 -0.00102 0.00088 -0.00015
Br16 -0.00050 -0.00027 0.00267
Br17 -0.00199 -0.00062 0.00039
Br18 0.00033 0.00009 -0.00043
Br19 -0.00073 0.00024 0.00057
Br20 -0.00042 0.00042 -0.00126
Br21 -0.00130 0.00077 -0.00003
Br22 -0.00026 0.00088 0.00214
Br23 0.00110 0.00204 0.00074
Br24 0.00199 -0.00060 -0.00046
Br25 -0.00026 -0.00070 -0.00107
Br26 0.00038 -0.00024 -0.00077
Br27 -0.00313 -0.00082 -0.00053
Br28 0.00061 0.00085 -0.00109
Br29 -0.00076 -0.00034 0.00024
Br30 0.00098 0.00001 -0.00050
Br31 0.00005 -0.00147 -0.00407
Br32 0.00309 0.03934 -0.00969
Br33 0.00127 0.00120 -0.00099
Br34 -0.00004 0.00079 0.00106
Br35 -0.00132 -0.00003 -0.00022
Br36 0.00086 0.00054 0.00019
Br37 -0.00016 0.00027 0.00061
Br38 -0.00021 0.00264 0.00147
Br39 0.00012 0.00035 -0.00040
Br40 -0.00141 -0.00164 0.00036
Br41 0.00149 0.00263 -0.00079
Br42 -0.00020 0.00014 0.00007
La1 -0.00088 -0.01119 -0.00211
La2 -0.00128 0.00019 0.00074
La3 0.00016 -0.00066 -0.00069
La4 0.00210 -0.00729 0.01038
Ce1 0.00024 -0.00314 -0.00009
Ce2 0.00093 0.00133 -0.00232
Pb1 0.00270 0.00091 -0.00277
Pb2 0.00179 0.00010 -0.00107
Pb3 0.00026 -0.00102 0.00145
Pb4 -0.00040 -0.00206 0.00045
Pb5 0.00116 -0.00232 0.00005
Pb6 -0.00036 0.00121 -0.00036

Br32 moved by 0.00320 0.00565 0.01352; energy -247009.339106
Zn1 -0.00199 -0.00104 0.00028
Zn2 0.00239 -0.00166 0.00051
Zn3 -0.00052 -0.00285 -0.00201
Zn4 0.00272 -0.00045 0.00080
Zn5 0.00020 -0.00206 -0.00394
Zn6 0.00032 -0.00115 -0.00034
Br1 0.00046 0.00004 -0.00080
Br2 -0.00183 -0.00346 0.00348
Br3 0.00207 -0.00063 -0.00106
Br4 0.00051 -0.00071 0.00020
Br5 0.00276 0.00031 -0.00122
Br6 0.00090 0.00074 -0.00090
Br7 -0.00566 0.00437 0.00415
Br8 -0.00211 0.00224 0.00102
Br9 0.00567 0.00117 -0.00001
Br10 -0.00150 0.00087 0.00152
Br11 -0.00022 -0.00011 -0.00008
Br12 0.00152 -0.00170 0.00012
Br13 -0.00097 0.00002 -0.00107
Br14 -0.00047 0.00057 -0.00385
Br15 -0.00097 0.00059 0.00014
Br16 -0.00077 -0.00017 0.00695
Br17 -0.00239 -0.00009 0.00089
Br18 0.00043 -0.00011 -0.00016
Br19 -0.00027 0.00095 0.00137
Br20 -0.00047 0.00074 0.00306
Br21 -0.00101 0.00060 0.00039
Br22 -0.00078 0.00116 0.00380
Br23 0.00144 0.00165 0.00029
Br24 0.00337 -0.00185 -0.00201
Br25 -0.00018 0.00009 0.00057
Br26 0.00311 0.00178 0.00072
Br27 -0.00056 0.00269 -0.00152
Br28 0.00086 0.00057 -0.00048
Br29 -0.00317 -0.00175 0.00072
Br30 -0.00060 0.00013 -0.00124
Br31 -0.00414 0.00456 0.00583
Br32 -0.01407 -0.00785 -0.05832
Br33 0.00086 0.00106 -0.00096
Br34 -0.00038 0.00235 0.00133
Br35 -0.00081 -0.00011 -0.00049
Br36 0.00111 0.00118 0.00006
Br37 0.00003 -0.00296 0.00139
Br38 0.00381 -0.00064 0.01242
Br39 0.00014 0.00086 -0.00047
Br40 -0.00180 -0.00064 -0.00020
Br41 0.00108 0.00262 -0.00031
Br42 -0.00043 -0.00027 0.00098
La1 0.00201 0.00234 0.00702
La2 -0.00315 0.00308 0.00235
La3 -0.00067 -0.00036 -0.00016
La4 0.00694 -0.00413 0.02016
Ce1 0.00017 -0.00299 -0.00159
Ce2 0.00112 0.00144 -0.00256
Pb1 0.00111 0.00020 0.00066
Pb2 0.00229 0.00130 -0.00328
Pb3 0.00138 -0.00205 0.00304
Pb4 -0.00096 -0.00060 0.00239
Pb5 0.00199 -0.00200 -0.00329
Pb6 0.00010 0.00213 0.00372

Br32 moved by -0.00320 -0.00565 -0.01352; energy -247009.339120
Zn1 -0.00098 -0.00074 -0.00127
Zn2 0.00210 -0.00042 -0.00221
Zn3 0.00011 -0.00084 -0.00010
Zn4 0.00144 -0.00046 0.00295
Zn5 -0.00449 -0.00040 0.00054
Zn6 0.00121 0.00222 0.00172
Br1 0.00080 -0.00035 0.00025
Br2 0.00061 0.00199 -0.00315
Br3 0.00139 -0.00040 -0.00023
Br4 0.00049 0.00016 -0.00151
Br5 0.00056 -0.00140 0.00109
Br6 0.00061 -0.00002 0.00059
Br7 0.00497 -0.00250 -0.00413
Br8 -0.00157 -0.00024 0.00070
Br9 -0.00562 -0.00027 0.00187
Br10 -0.00107 0.00116 0.00058
Br11 0.00034 -0.00047 -0.00118
Br12 0.00224 -0.00162 -0.00069
Br13 -0.00095 0.00041 0.00110
Br14 0.00126 -0.00057 0.00546
Br15 -0.00188 0.00116 -0.00074
Br16 -0.00004 -0.00063 -0.00596
Br17 -0.00242 -0.00025 -0.00013
Br18 -0.00009 0.00033 -0.00157
Br19 -0.00110 -0.00002 -0.00048
Br20 -0.00041 0.00019 -0.00163
Br21 -0.00154 0.00099 -0.00061
Br22 0.00007 0.00074 0.00126
Br23 0.00218 0.00134 -0.00170
Br24 -0.00214 0.00234 0.00004
Br25 -0.00039 -0.00146 -0.00243
Br26 -0.00175 -0.00274 -0.00124
Br27 -0.00348 -0.00135 -0.00017
Br28 0.00036 0.00062 -0.00118
Br29 0.00347 0.00098 -0.00130
Br30 -0.00040 -0.00011 0.00183
Br31 0.00190 -0.00512 -0.00696
Br32 0.01394 0.00715 0.05767
Br33 0.00146 0.00104 -0.00117
Br34 0.00021 0.00069 0.00023
Br35 -0.00109 0.00010 -0.00007
Br36 0.00066 0.00045 0.00084
Br37 -0.00057 0.00337 -0.00078
Br38 -0.00434 0.00191 -0.01073
Br39 -0.00022 0.00080 -0.00029
Br40 -0.00238 0.00046 0.00028
Br41 0.00177 0.00239 -0.00105
Br42 -0.00029 0.00058 -0.00138
La1 -0.00019 -0.00422 -0.00716
La2 0.00170 -0.00081 0.00046
La3 0.00146 -0.00276 -0.00023
La4 -0.00874 0.00570 -0.01981
Ce1 -0.00059 -0.00255 0.00187
Ce2 0.00141 0.00126 0.00318
Pb1 0.00099 -0.00136 -0.00155
Pb2 0.00096 -0.00216 0.00250
Pb3 -0.00011 -0.00039 -0.00070
Pb4 -0.00075 -0.00047 -0.00139
Pb5 0.00095 -0.00127 0.00328
Pb6 -0.00204 -0.00215 -0.00342

Br33 moved by 0.01500 -0.00001 0.00000; energy -247009.338879
Zn1 -0.00174 -0.00095 -0.00086
Zn2 0.00233 -0.00107 -0.00053
Zn3 -0.00075 -0.00152 -0.00086
Zn4 0.00393 0.00050 0.00114
Zn5 0.06291 0.02347 -0.00223
Zn6 -0.00098 0.00138 0.00082
Br1 0.00076 -0.00019 -0.00009
Br2 -0.00068 -0.00076 0.00019
Br3 0.00176 -0.00056 -0.00056
Br4 0.00061 -0.00022 -0.00024
Br5 0.00186 -0.00056 0.00004
Br6 0.00080 0.00029 0.00006
Br7 -0.00026 0.00085 0.00008
Br8 -0.00182 0.00098 0.00077
Br9 -0.00135 0.00099 0.00367
Br10 -0.00155 0.00175 0.00133
Br11 -0.00004 -0.00020 -0.00010
Br12 0.00202 -0.00417 0.00197
Br13 -0.00101 0.00015 -0.00034
Br14 0.00070 0.00030 0.00010
Br15 -0.00125 0.00092 -0.00030
Br16 -0.00038 -0.00069 0.00051
Br17 -0.00170 -0.00012 -0.00036
Br18 0.00109 0.00268 -0.00095
Br19 -0.00047 0.00048 0.00051
Br20 -0.00026 0.00044 0.00094
Br21 -0.00073 0.00090 -0.00009
Br22 0.00291 0.00356 0.00746
Br23 0.00153 0.00170 -0.00058
Br24 0.00174 0.00073 -0.00103
Br25 0.00219 -0.00211 -0.00239
Br26 0.00644 0.00003 0.00192
Br27 -0.00213 0.00086 -0.00088
Br28 0.00070 0.00059 0.00016
Br29 0.00057 -0.00312 -0.00205
Br30 -0.00111 -0.00090 0.00014
Br31 0.00756 -0.00003 -0.00403
Br32 -0.00017 0.00011 -0.00086
Br33 -0.08970 -0.03167 -0.00162
Br34 0.00207 0.00966 0.00114
Br35 -0.00155 0.00052 -0.00047
Br36 0.00136 0.00039 0.00083
Br37 0.00014 0.00010 0.00022
Br38 -0.00046 0.00062 0.00083
Br39 0.00042 0.00100 -0.00044
Br40 -0.00215 -0.00025 0.00005
Br41 0.00057 0.00253 -0.00062
Br42 -0.00042 0.00055 -0.00055
La1 0.00169 -0.00173 -0.00068
La2 -0.00091 0.00164 0.00013
La3 -0.00029 -0.00242 -0.00018
La4 -0.00330 0.00257 0.00184
Ce1 0.00023 -0.00426 -0.00182
Ce2 0.00233 0.00080 0.00133
Pb1 0.00084 -0.00159 0.00114
Pb2 0.00133 -0.00028 -0.00051
Pb3 0.00047 -0.00155 0.00026
Pb4 0.00304 -0.00182 -0.00358
Pb5 0.00132 -0.00142 0.00032
Pb6 -0.00106 0.00014 -0.00009

Br33 moved by -0.01500 0.00001 0.00000; energy -247009.338822
Zn1 -0.00120 -0.00081 -0.00013
Zn2 0.00215 -0.00098 -0.00118
Zn3 0.00032 -0.00216 -0.00125
Zn4 0.00024 -0.00142 0.00259
Zn5 -0.07166 -0.02848 -0.00136
Zn6 0.00250 -0.00031 0.00056
Br1 0.00046 -0.00011 -0.00044
Br2 -0.00055 -0.00075 0.00020
Br3 0.00170 -0.00047 -0.00073
Br4 0.00037 -0.00032 -0.00105
Br5 0.00144 -0.00054 -0.00018
Br6 0.00071 0.00041 -0.00037
Br7 -0.00033 0.00095 -0.00015
Br8 -0.00186 0.00100 0.00095
Br9 0.00138 -0.00009 -0.00180
Br10 -0.00106 0.00030 0.00079
Br11 0.00015 -0.00037 -0.00115
Br12 0.00175 0.00087 -0.00255
Br13 -0.00091 0.00028 0.00036
Br14 0.00011 -0.00023 0.00148
Br15 -0.00160 0.00084 -0.00029
Br16 -0.00043 -0.00010 0.00054
Br17 -0.00310 -0.00020 0.00111
Br18 -0.00073 -0.00242 -0.00076
Br19 -0.00090 0.00044 0.00039
Br20 -0.00063 0.00049 0.00047
Br21 -0.00183 0.00070 -0.00012
Br22 -0.00370 -0.00170 -0.00247
Br23 0.00205 0.00130 -0.00080
Br24 -0.00052 -0.00026 -0.00096
Br25 -0.00266 0.00068 0.00047
Br26 -0.00487 -0.00093 -0.00231
Br27 -0.00194 0.00045 -0.00081
Br28 0.00052 0.00060 -0.00181
Br29 -0.00034 0.00239 0.00149
Br30 0.00015 0.00092 0.00041
Br31 -0.01004 -0.00043 0.00319
Br32 -0.00005 0.00032 -0.00030
Br33 0.09645 0.03651 -0.00023
Br34 -0.00224 -0.00666 0.00045
Br35 -0.00035 -0.00054 -0.00010
Br36 0.00042 0.00122 0.00007
Br37 -0.00067 0.00026 0.00041
Br38 -0.00021 0.00068 0.00048
Br39 -0.00049 0.00065 -0.00032
Br40 -0.00202 0.00006 0.00004
Br41 0.00227 0.00249 -0.00072
Br42 -0.00028 -0.00022 0.00017
La1 -0.00020 -0.00096 -0.00004
La2 -0.00054 0.00062 0.00265
La3 0.00107 -0.00068 -0.00021
La4 0.00191 -0.00156 -0.00008
Ce1 -0.00061 -0.00130 0.00201
Ce2 0.00023 0.00183 -0.00080
Pb1 0.00126 0.00044 -0.00201
Pb2 0.00193 -0.00057 -0.00029
Pb3 0.00080 -0.00090 0.00208
Pb4 -0.00470 0.00064 0.00450
Pb5 0.00162 -0.00185 -0.00030
Pb6 -0.00077 -0.00001 0.00020

Br33 moved by 0.00007 0.01500 -0.00001; energy -247009.339161
Zn1 -0.00136 -0.00087 0.00001
Zn2 0.00242 -0.00110 -0.00059
Zn3 -0.00025 -0.00169 -0.00126
Zn4 0.00248 0.00097 0.00016
Zn5 0.02373 0.00937 -0.00133
Zn6 0.00088 0.00128 0.00112
Br1 0.00079 -0.00026 -0.00003
Br2 -0.00062 -0.00077 0.00031
Br3 0.00183 -0.00065 -0.00066
Br4 0.00066 -0.00006 -0.00024
Br5 0.00167 -0.00060 -0.00007
Br6 0.00067 0.00073 -0.00019
Br7 -0.00034 0.00082 0.00024
Br8 -0.00187 0.00103 0.00097
Br9 -0.00196 0.00116 0.00478
Br10 -0.00160 0.00217 0.00145
Br11 0.00003 -0.00019 0.00004
Br12 -0.00019 0.00090 -0.00396
Br13 -0.00103 0.00029 -0.00016
Br14 0.00086 0.00079 0.00020
Br15 -0.00142 0.00097 -0.00033
Br16 -0.00044 -0.00056 0.00012
Br17 -0.00217 -0.00013 0.00009
Br18 0.00127 0.00269 -0.00125
Br19 -0.00069 0.00041 0.00049
Br20 -0.00035 0.00045 0.00111
Br21 -0.00068 0.00096 0.00000
Br22 0.00162 0.00169 0.00512
Br23 0.00147 0.00194 -0.00050
Br24 0.00283 0.00165 -0.00099
Br25 -0.00127 -0.00049 -0.00080
Br26 0.00215 -0.00129 -0.00014
Br27 -0.00214 0.00094 -0.00086
Br28 0.00085 0.00047 0.00037
Br29 -0.00417 0.00349 0.00105
Br30 -0.00098 -0.00144 -0.00023
Br31 0.00151 -0.00114 -0.00100
Br32 -0.00019 0.00006 -0.00049
Br33 -0.03292 -0.05265 -0.02411
Br34 0.00506 0.01660 0.00116
Br35 -0.00148 0.00087 -0.00061
Br36 0.00045 0.00140 -0.00025
Br37 -0.00020 0.00044 0.00012
Br38 -0.00051 0.00059 0.00103
Br39 0.00008 0.00109 -0.00045
Br40 -0.00215 -0.00024 0.00005
Br41 0.00113 0.00489 0.00339
Br42 -0.00048 0.00048 -0.00057
La1 0.00199 -0.00193 -0.00123
La2 -0.00088 0.00202 0.00009
La3 0.00023 -0.00337 0.00030
La4 -0.00054 0.00244 0.00144
Ce1 -0.00069 -0.00442 -0.00289
Ce2 0.00171 0.00086 0.00087
Pb1 0.00033 -0.00402 0.00209
Pb2 0.00165 -0.00068 -0.00020
Pb3 0.00027 -0.00182 -0.00012
Pb4 0.00247 0.01506 0.01790
Pb5 0.00146 -0.00184 -0.00023
Pb6 -0.00098 0.00030 -0.00034

Br33 moved by -0.00007 -0.01500 0.00001; energy -247009.339131
Zn1 -0.00159 -0.00089 -0.00100
Zn2 0.00206 -0.00095 -0.00112
Zn3 -0.00016 -0.00200 -0.00087
Zn4 0.00169 -0.00189 0.00354
Zn5 -0.02890 -0.01185 -0.00213
Zn6 0.00065 -0.00023 0.00027
Br1 0.00044 -0.00005 -0.00050
Br2 -0.00060 -0.00074 0.00009
Br3 0.00163 -0.00038 -0.00063
Br4 0.00032 -0.00049 -0.00105
Br5 0.00163 -0.00049 -0.00007
Br6 0.00085 -0.00002 -0.00013
Br7 -0.00024 0.00098 -0.00031
Br8 -0.00181 0.00095 0.00076
Br9 0.00196 -0.00025 -0.00286
Br10 -0.00101 -0.00014 0.00066
Br11 0.00009 -0.00039 -0.00129
Br12 0.00390 -0.00419 0.00331
Br13 -0.00088 0.00015 0.00019
Br14 -0.00006 -0.00072 0.00139
Br15 -0.00143 0.00079 -0.00027
Br16 -0.00037 -0.00023 0.00092
Br17 -0.00264 -0.00020 0.00068
Br18 -0.00087 -0.00238 -0.00046
Br19 -0.00067 0.00051 0.00041
Br20 -0.00054 0.00049 0.00031
Br21 -0.00189 0.00065 -0.00021
Br22 -0.00233 0.00024 -0.00002
Br23 0.00211 0.00107 -0.00089
Br24 -0.00156 -0.00116 -0.00101
Br25 0.00071 -0.00087 -0.00107
Br26 -0.00072 0.00034 -0.00036
Br27 -0.00193 0.00037 -0.00083
Br28 0.00037 0.00072 -0.00201
Br29 0.00432 -0.00419 -0.00157
Br30 0.00001 0.00145 0.00077
Br31 -0.00375 0.00073 0.00002
Br32 -0.00003 0.00036 -0.00068
Br33 0.03609 0.05449 0.02138
Br34 -0.00537 -0.01387 0.00043
Br35 -0.00042 -0.00087 0.00004
Br36 0.00134 0.00020 0.00116
Br37 -0.00033 -0.00008 0.00051
Br38 -0.00016 0.00071 0.00029
Br39 -0.00016 0.00057 -0.00032
Br40 -0.00202 0.00005 0.00004
Br41 0.00171 0.00010 -0.00483
Br42 -0.00023 -0.00015 0.00019
La1 -0.00048 -0.00076 0.00050
La2 -0.00058 0.00026 0.00267
La3 0.00054 0.00025 -0.00068
La4 -0.00084 -0.00135 0.00033
Ce1 0.00031 -0.00116 0.00309
Ce2 0.00086 0.00179 -0.00034
Pb1 0.00177 0.00287 -0.00298
Pb2 0.00161 -0.00016 -0.00060
Pb3 0.00100 -0.00064 0.00244
Pb4 -0.00400 -0.01574 -0.01607
Pb5 0.00147 -0.00145 0.00024
Pb6 -0.00085 -0.00015 0.00045

Br33 moved by 0.00320 0.00565 0.01352; energy -247009.338965
Zn1 -0.00162 -0.00084 -0.00026
Zn2 0.00258 -0.00091 -0.00078
Zn3 -0.00034 -0.00184 -0.00160
Zn4 0.00316 0.00088 -0.00151
Zn5 0.01644 0.00549 0.00066
Zn6 0.00068 0.00120 0.00189
Br1 0.00117 -0.00021 0.00013
Br2 -0.00078 -0.00095 0.00075
Br3 0.00196 -0.00085 -0.00056
Br4 0.00087 -0.00029 0.00050
Br5 0.00176 -0.00054 0.00006
Br6 0.00072 0.00057 0.00000
Br7 -0.00038 0.00079 0.00045
Br8 -0.00191 0.00104 0.00124
Br9 -0.00281 0.00163 0.00653
Br10 -0.00146 0.00178 0.00109
Br11 0.00000 0.00005 0.00086
Br12 0.00340 -0.00633 0.00283
Br13 -0.00106 0.00022 -0.00026
Br14 0.00095 0.00077 0.00010
Br15 -0.00127 0.00085 -0.00022
Br16 -0.00039 -0.00058 -0.00031
Br17 -0.00273 -0.00034 0.00086
Br18 0.00072 0.00181 -0.00225
Br19 -0.00055 0.00045 0.00058
Br20 -0.00024 0.00054 0.00144
Br21 -0.00067 0.00113 -0.00009
Br22 0.00427 0.00375 0.00895
Br23 0.00138 0.00213 -0.00036
Br24 0.00394 0.00223 -0.00100
Br25 -0.00090 -0.00052 -0.00125
Br26 0.00418 -0.00079 0.00076
Br27 -0.00218 0.00103 -0.00079
Br28 0.00095 0.00058 0.00107
Br29 -0.00323 0.00188 -0.00039
Br30 -0.00152 -0.00074 0.00714
Br31 -0.00010 -0.00058 -0.00111
Br32 -0.00027 0.00006 -0.00044
Br33 -0.03201 -0.04758 -0.05892
Br34 0.00311 0.01168 -0.00055
Br35 -0.00160 0.00126 -0.00081
Br36 0.00107 0.00059 0.00038
Br37 -0.00010 0.00037 -0.00019
Br38 -0.00076 0.00068 0.00136
Br39 0.00016 0.00111 -0.00053
Br40 -0.00234 -0.00047 0.00019
Br41 0.00079 0.00778 0.00641
Br42 -0.00052 0.00057 -0.00088
La1 0.00266 -0.00236 -0.00196
La2 -0.00136 0.00201 -0.00224
La3 -0.00012 -0.00342 0.00115
La4 -0.00128 0.00206 0.00237
Ce1 -0.00081 -0.00588 -0.00257
Ce2 0.00280 0.00161 0.00115
Pb1 0.00070 -0.00348 0.00238
Pb2 0.00057 -0.00010 0.00005
Pb3 0.00006 -0.00229 -0.00112
Pb4 0.00357 0.02291 0.03087
Pb5 0.00164 -0.00214 -0.00031
Pb6 -0.00093 0.00054 -0.00096

Br33 moved by -0.00320 -0.00565 -0.01352; energy -247009.338986
Zn1 -0.00132 -0.00092 -0.00071
Zn2 0.00191 -0.00114 -0.00092
Zn3 -0.00007 -0.00185 -0.00053
Zn4 0.00100 -0.00180 0.00523
Zn5 -0.02140 -0.00821 -0.00382
Zn6 0.00085 -0.00015 -0.00050
Br1 0.00007 -0.00010 -0.00066
Br2 -0.00045 -0.00057 -0.00035
Br3 0.00151 -0.00018 -0.00073
Br4 0.00012 -0.00026 -0.00178
Br5 0.00154 -0.00056 -0.00020
Br6 0.00080 0.00015 -0.00032
Br7 -0.00020 0.00100 -0.00052
Br8 -0.00177 0.00095 0.00049
Br9 0.00278 -0.00071 -0.00456
Br10 -0.00115 0.00027 0.00103
Br11 0.00012 -0.00062 -0.00210
Br12 0.00032 0.00310 -0.00342
Br13 -0.00085 0.00021 0.00028
Br14 -0.00014 -0.00069 0.00148
Br15 -0.00159 0.00091 -0.00038
Br16 -0.00043 -0.00022 0.00137
Br17 -0.00208 0.00001 -0.00009
Br18 -0.00036 -0.00156 0.00052
Br19 -0.00082 0.00047 0.00032
Br20 -0.00064 0.00040 -0.00003
Br21 -0.00190 0.00047 -0.00012
Br22 -0.00508 -0.00188 -0.00396
Br23 0.00220 0.00087 -0.00101
Br24 -0.00264 -0.00172 -0.00101
Br25 0.00032 -0.00083 -0.00060
Br26 -0.00266 -0.00015 -0.00122
Br27 -0.00189 0.00028 -0.00089
Br28 0.00027 0.00061 -0.00271
Br29 0.00345 -0.00266 -0.00020
Br30 0.00051 0.00074 -0.00641
Br31 -0.00210 0.00014 0.00012
Br32 0.00005 0.00036 -0.00073
Br33 0.03466 0.04831 0.05477
Br34 -0.00327 -0.00862 0.00219
Br35 -0.00030 -0.00125 0.00024
Br36 0.00070 0.00104 0.00050
Br37 -0.00043 -0.00002 0.00081
Br38 0.00008 0.00062 -0.00003
Br39 -0.00024 0.00055 -0.00023
Br40 -0.00183 0.00027 -0.00010
Br41 0.00209 -0.00299 -0.00806
Br42 -0.00019 -0.00023 0.00050
La1 -0.00114 -0.00035 0.00123
La2 -0.00010 0.00028 0.00499
La3 0.00088 0.00028 -0.00151
La4 -0.00012 -0.00096 -0.00059
Ce1 0.00043 0.00032 0.00272
Ce2 -0.00025 0.00103 -0.00062
Pb1 0.00141 0.00231 -0.00323
Pb2 0.00271 -0.00075 -0.00086
Pb3 0.00120 -0.00018 0.00343
Pb4 -0.00498 -0.02229 -0.02790
Pb5 0.00129 -0.00116 0.00030
Pb6 -0.00090 -0.00039 0.00107

Br34 moved by 0.01500 -0.00001 0.00000; energy -247009.339345
Zn1 -0.00164 -0.00082 -0.00108
Zn2 0.00221 -0.00094 -0.00087
Zn3 -0.00037 -0.00176 -0.00100
Zn4 0.00362 -0.00054 0.00179
Zn5 0.00311 -0.01713 -0.00167
Zn6 0.00009 0.00043 0.00080
Br1 0.00063 -0.00014 -0.00026
Br2 -0.00058 -0.00072 0.00008
Br3 0.00170 -0.00049 -0.00056
Br4 0.00046 -0.00031 -0.00066
Br5 0.00183 -0.00045 0.00006
Br6 0.00081 0.00016 -0.00005
Br7 -0.00014 0.00089 -0.00016
Br8 -0.00184 0.00095 0.00085
Br9 -0.00015 0.00051 0.00109
Br10 -0.00216 -0.00044 0.00017
Br11 -0.00012 -0.00025 -0.00071
Br12 0.00169 -0.00196 -0.00039
Br13 -0.00081 0.00029 -0.00083
Br14 0.00093 0.00051 -0.00021
Br15 -0.00114 0.00104 -0.00041
Br16 -0.00040 -0.00053 0.00073
Br17 -0.00230 -0.00018 0.00034
Br18 0.00024 0.00018 -0.00075
Br19 -0.00064 0.00037 0.00043
Br20 -0.00039 0.00044 0.00071
Br21 0.00328 0.00179 0.00306
Br22 -0.00006 -0.00269 0.00736
Br23 0.00178 0.00168 -0.00076
Br24 0.00086 0.00020 -0.00102
Br25 -0.00028 -0.00074 -0.00100
Br26 0.00104 -0.00041 -0.00026
Br27 -0.00211 0.00065 -0.00088
Br28 0.00071 0.00066 -0.00097
Br29 -0.00021 -0.00011 -0.00024
Br30 -0.00053 -0.00007 0.00039
Br31 0.00165 -0.00476 -0.00285
Br32 -0.00012 0.00016 -0.00088
Br33 0.00330 0.00626 -0.00022
Br34 -0.02719 0.01236 -0.00307
Br35 -0.00199 -0.00011 -0.00027
Br36 0.00322 0.00107 0.00261
Br37 -0.00020 -0.00005 0.00041
Br38 -0.00035 0.00069 0.00067
Br39 0.00056 0.00099 -0.00047
Br40 -0.00208 -0.00009 0.00007
Br41 0.00197 0.00409 -0.00320
Br42 0.00365 -0.00199 -0.00085
La1 0.00091 -0.00137 -0.00003
La2 -0.00066 0.00103 0.00124
La3 -0.00006 -0.00137 -0.00096
La4 -0.00121 0.00149 0.00072
Ce1 0.00288 -0.00181 0.00697
Ce2 0.00092 0.00163 0.00080
Pb1 0.00495 0.00571 -0.00467
Pb2 0.00203 -0.00033 -0.00041
Pb3 0.00066 -0.00118 0.00118
Pb4 -0.00072 -0.00098 -0.00047
Pb5 -0.00019 -0.00143 0.00037
Pb6 -0.00102 -0.00007 0.00016

Br34 moved by -0.01500 0.00001 0.00000; energy -247009.339350
Zn1 -0.00131 -0.00094 0.00008
Zn2 0.00227 -0.00111 -0.00084
Zn3 -0.00005 -0.00193 -0.00112
Zn4 0.00055 -0.00036 0.00193
Zn5 -0.00712 0.01474 -0.00174
Zn6 0.00143 0.00061 0.00059
Br1 0.00060 -0.00016 -0.00028
Br2 -0.00064 -0.00079 0.00031
Br3 0.00176 -0.00055 -0.00072
Br4 0.00053 -0.00023 -0.00063
Br5 0.00147 -0.00064 -0.00020
Br6 0.00070 0.00054 -0.00027
Br7 -0.00044 0.00090 0.00010
Br8 -0.00184 0.00103 0.00087
Br9 0.00016 0.00040 0.00081
Br10 -0.00047 0.00250 0.00195
Br11 0.00024 -0.00033 -0.00054
Br12 0.00206 -0.00137 -0.00018
Br13 -0.00110 0.00014 0.00086
Br14 -0.00013 -0.00043 0.00179
Br15 -0.00172 0.00071 -0.00018
Br16 -0.00041 -0.00026 0.00032
Br17 -0.00251 -0.00015 0.00043
Br18 0.00011 0.00003 -0.00097
Br19 -0.00073 0.00055 0.00047
Br20 -0.00050 0.00050 0.00071
Br21 -0.00596 -0.00023 -0.00336
Br22 -0.00063 0.00460 -0.00230
Br23 0.00180 0.00133 -0.00061
Br24 0.00040 0.00028 -0.00098
Br25 -0.00029 -0.00063 -0.00086
Br26 0.00038 -0.00051 -0.00024
Br27 -0.00197 0.00066 -0.00081
Br28 0.00052 0.00052 -0.00067
Br29 0.00046 -0.00067 -0.00033
Br30 -0.00044 0.00010 0.00019
Br31 -0.00397 0.00437 0.00194
Br32 -0.00010 0.00026 -0.00028
Br33 -0.00101 -0.00415 -0.00191
Br34 0.02651 -0.00933 0.00451
Br35 0.00010 0.00010 -0.00029
Br36 -0.00137 0.00056 -0.00165
Br37 -0.00033 0.00041 0.00021
Br38 -0.00033 0.00061 0.00065
Br39 -0.00066 0.00066 -0.00029
Br40 -0.00208 -0.00010 0.00002
Br41 0.00087 0.00094 0.00181
Br42 -0.00423 0.00222 0.00043
La1 0.00060 -0.00132 -0.00069
La2 -0.00079 0.00123 0.00152
La3 0.00082 -0.00174 0.00058
La4 -0.00016 -0.00043 0.00104
Ce1 -0.00314 -0.00373 -0.00661
Ce2 0.00163 0.00104 -0.00026
Pb1 -0.00275 -0.00690 0.00385
Pb2 0.00124 -0.00051 -0.00038
Pb3 0.00061 -0.00127 0.00114
Pb4 -0.00100 -0.00010 0.00150
Pb5 0.00312 -0.00187 -0.00036
Pb6 -0.00080 0.00020 -0.00005

Br34 moved by 0.00007 0.01500 -0.00001; energy -247009.338825
Zn1 -0.00146 -0.00057 -0.00056
Zn2 0.00229 -0.00087 -0.00026
Zn3 -0.00014 -0.00187 -0.00054
Zn4 -0.00032 -0.00239 0.00345
Zn5 -0.01599 0.04206 -0.00205
Zn6 0.00088 0.00176 0.00046
Br1 0.00069 -0.00016 -0.00019
Br2 -0.00059 -0.00069 0.00034
Br3 0.00175 -0.00062 -0.00060
Br4 0.00064 -0.00026 -0.00043
Br5 0.00163 -0.00057 0.00002
Br6 0.00073 0.00009 -0.00034
Br7 -0.00009 0.00101 -0.00032
Br8 -0.00189 0.00094 0.00050
Br9 -0.00045 0.00083 0.00155
Br10 -0.00228 0.01437 0.00821
Br11 0.00023 -0.00026 -0.00136
Br12 0.00206 0.00017 -0.00007
Br13 -0.00101 -0.00051 -0.00064
Br14 0.00314 0.00368 -0.00539
Br15 -0.00153 0.00093 -0.00018
Br16 -0.00033 0.00038 0.00016
Br17 -0.00237 0.00007 0.00030
Br18 0.00047 0.00107 -0.00091
Br19 -0.00074 0.00083 0.00055
Br20 -0.00064 0.00021 0.00024
Br21 0.00121 0.00041 0.00119
Br22 -0.00413 0.00788 -0.00918
Br23 0.00148 0.00151 -0.00036
Br24 0.00082 0.00088 -0.00091
Br25 -0.00030 -0.00120 -0.00119
Br26 0.00038 -0.00034 -0.00011
Br27 -0.00218 0.00063 -0.00101
Br28 0.00099 -0.00038 0.00044
Br29 -0.00034 0.00195 -0.00041
Br30 -0.00054 -0.00009 0.00102
Br31 -0.00711 0.00833 0.00322
Br32 0.00002 0.00095 -0.00001
Br33 0.00945 0.01645 0.00193
Br34 0.01134 -0.09864 0.00279
Br35 -0.00343 0.00051 -0.00051
Br36 0.00122 0.00046 0.00081
Br37 0.00074 0.00118 0.00064
Br38 -0.00035 0.00076 0.00069
Br39 0.00010 0.00014 -0.00029
Br40 -0.00214 -0.00024 -0.00003
Br41 0.00278 0.00236 -0.00300
Br42 -0.00284 0.00098 0.00029
La1 0.00155 -0.00236 0.00191
La2 -0.00073 0.00109 0.00048
La3 0.00108 -0.00145 0.00002
La4 -0.00049 -0.00415 0.00025
Ce1 0.00015 0.00531 0.00291
Ce2 0.00280 -0.00032 -0.00048
Pb1 0.00260 0.00465 -0.00016
Pb2 0.00088 -0.00217 -0.00079
Pb3 0.00076 -0.00104 0.00153
Pb4 -0.00036 -0.00364 -0.00312
Pb5 0.00089 -0.00006 -0.00025
Pb6 -0.00097 0.00002 -0.00030

Br34 moved by -0.00007 -0.01500 0.00001; energy -247009.338797
Zn1 -0.00148 -0.00120 -0.00042
Zn2 0.00219 -0.00118 -0.00145
Zn3 -0.00028 -0.00182 -0.00158
Zn4 0.00447 0.00150 0.00029
Zn5 0.01044 -0.04054 -0.00144
Zn6 0.00066 -0.00071 0.00093
Br1 0.00054 -0.00015 -0.00035
Br2 -0.00064 -0.00083 0.00005
Br3 0.00171 -0.00041 -0.00069
Br4 0.00037 -0.00026 -0.00085
Br5 0.00167 -0.00053 -0.00016
Br6 0.00078 0.00062 0.00002
Br7 -0.00050 0.00079 0.00026
Br8 -0.00179 0.00104 0.00123
Br9 0.00047 0.00007 0.00035
Br10 -0.00032 -0.01279 -0.00638
Br11 -0.00011 -0.00032 0.00011
Br12 0.00170 -0.00350 -0.00051
Br13 -0.00090 0.00096 0.00063
Br14 -0.00239 -0.00367 0.00709
Br15 -0.00133 0.00083 -0.00041
Br16 -0.00048 -0.00117 0.00088
Br17 -0.00244 -0.00040 0.00048
Br18 -0.00011 -0.00085 -0.00080
Br19 -0.00063 0.00009 0.00035
Br20 -0.00025 0.00073 0.00118
Br21 -0.00374 0.00121 -0.00140
Br22 0.00331 -0.00590 0.01409
Br23 0.00208 0.00151 -0.00101
Br24 0.00043 -0.00040 -0.00109
Br25 -0.00027 -0.00017 -0.00068
Br26 0.00103 -0.00059 -0.00039
Br27 -0.00189 0.00068 -0.00068
Br28 0.00023 0.00155 -0.00204
Br29 0.00059 -0.00275 -0.00017
Br30 -0.00043 0.00011 -0.00044
Br31 0.00472 -0.00866 -0.00410
Br32 -0.00024 -0.00053 -0.00115
Br33 -0.00691 -0.01400 -0.00402
Br34 -0.01004 0.09816 -0.00106
Br35 0.00157 -0.00053 -0.00005
Br36 0.00054 0.00116 0.00006
Br37 -0.00129 -0.00083 -0.00003
Br38 -0.00032 0.00053 0.00064
Br39 -0.00018 0.00152 -0.00048
Br40 -0.00202 0.00005 0.00012
Br41 0.00007 0.00262 0.00164
Br42 0.00215 -0.00064 -0.00069
La1 -0.00006 -0.00032 -0.00268
La2 -0.00074 0.00118 0.00226
La3 -0.00031 -0.00169 -0.00038
La4 -0.00086 0.00522 0.00152
Ce1 -0.00055 -0.01089 -0.00277
Ce2 -0.00028 0.00294 0.00102
Pb1 -0.00070 -0.00624 -0.00041
Pb2 0.00240 0.00132 0.00000
Pb3 0.00052 -0.00141 0.00077
Pb4 -0.00136 0.00256 0.00412
Pb5 0.00204 -0.00322 0.00024
Pb6 -0.00086 0.00013 0.00040

Br34 moved by 0.00320 0.00565 0.01352; energy -247009.339124
Zn1 -0.00156 -0.00073 -0.00167
Zn2 0.00179 -0.00064 -0.00337
Zn3 -0.00051 -0.00165 -0.00151
Zn4 0.00207 0.00058 0.00164
Zn5 -0.00538 0.00732 0.00221
Zn6 0.00067 0.00050 0.00180
Br1 0.00055 -0.00003 0.00003
Br2 -0.00072 -0.00070 0.00070
Br3 0.00156 -0.00031 -0.00025
Br4 0.00154 0.00142 0.00071
Br5 0.00189 -0.00018 0.00052
Br6 0.00076 -0.00021 0.00036
Br7 -0.00060 0.00083 0.00029
Br8 -0.00187 0.00079 0.00152
Br9 0.00006 0.00049 0.00172
Br10 -0.00211 0.01048 0.00335
Br11 0.00008 -0.00036 -0.00001
Br12 0.00175 -0.00132 -0.00025
Br13 -0.00210 -0.00121 0.00646
Br14 0.00001 -0.00057 0.00215
Br15 -0.00139 0.00114 -0.00034
Br16 -0.00025 0.00001 -0.00061
Br17 -0.00247 -0.00016 0.00044
Br18 0.00011 0.00054 -0.00156
Br19 -0.00050 0.00056 0.00060
Br20 -0.00040 0.00020 0.00109
Br21 0.00524 0.00178 0.00179
Br22 0.00148 -0.00334 0.00464
Br23 -0.00005 0.00269 0.00008
Br24 0.00045 0.00043 -0.00070
Br25 -0.00028 -0.00108 -0.00199
Br26 0.00039 -0.00038 -0.00034
Br27 -0.00169 0.00002 -0.00042
Br28 0.00164 -0.00177 0.00379
Br29 0.00013 -0.00049 -0.00038
Br30 -0.00044 0.00000 0.00099
Br31 -0.00591 0.00577 0.00160
Br32 -0.00006 0.00023 0.00023
Br33 0.00501 0.00820 -0.00137
Br34 -0.00500 -0.03133 -0.04953
Br35 -0.00030 -0.00012 -0.00027
Br36 0.00342 0.00102 0.00284
Br37 -0.00067 0.00018 -0.00025
Br38 -0.00022 0.00070 0.00109
Br39 -0.00023 0.00065 -0.00050
Br40 -0.00202 0.00065 0.00068
Br41 -0.00027 -0.00011 0.00107
Br42 -0.00154 0.00089 -0.00128
La1 0.00058 -0.00088 -0.00197
La2 -0.00141 0.00040 -0.00115
La3 0.00027 -0.00131 0.00081
La4 0.00025 -0.00141 0.00127
Ce1 0.00334 0.00380 0.02552
Ce2 0.00239 0.00009 0.00067
Pb1 0.00155 0.00291 -0.00044
Pb2 0.00081 -0.00183 0.00053
Pb3 0.00135 -0.00054 -0.00072
Pb4 -0.00106 -0.00166 -0.00101
Pb5 0.00035 -0.00060 0.00020
Pb6 -0.00045 -0.00032 -0.00152

Br34 moved by -0.00320 -0.00565 -0.01352; energy -247009.339078
Zn1 -0.00138 -0.00103 0.00070
Zn2 0.00269 -0.00141 0.00168
Zn3 0.00008 -0.00203 -0.00060
Zn4 0.00210 -0.00147 0.00209
Zn5 0.00102 -0.00956 -0.00586
Zn6 0.00085 0.00056 -0.00043
Br1 0.00069 -0.00028 -0.00058
Br2 -0.00050 -0.00080 -0.00031
Br3 0.00191 -0.00073 -0.00105
Br4 -0.00058 -0.00204 -0.00206
Br5 0.00142 -0.00092 -0.00067
Br6 0.00076 0.00093 -0.00069
Br7 0.00003 0.00096 -0.00036
Br8 -0.00181 0.00119 0.00020
Br9 -0.00005 0.00042 0.00015
Br10 -0.00052 -0.00873 -0.00132
Br11 0.00004 -0.00022 -0.00124
Br12 0.00199 -0.00205 -0.00033
Br13 0.00014 0.00160 -0.00628
Br14 0.00082 0.00068 -0.00064
Br15 -0.00143 0.00057 -0.00025
Br16 -0.00056 -0.00080 0.00168
Br17 -0.00233 -0.00021 0.00033
Br18 0.00022 -0.00032 -0.00016
Br19 -0.00087 0.00037 0.00030
Br20 -0.00048 0.00073 0.00032
Br21 -0.00795 -0.00019 -0.00205
Br22 -0.00222 0.00525 0.00042
Br23 0.00377 0.00027 -0.00142
Br24 0.00081 0.00005 -0.00131
Br25 -0.00029 -0.00028 0.00015
Br26 0.00103 -0.00054 -0.00016
Br27 -0.00239 0.00129 -0.00127
Br28 -0.00043 0.00300 -0.00565
Br29 0.00012 -0.00028 -0.00020
Br30 -0.00053 0.00002 -0.00043
Br31 0.00359 -0.00620 -0.00255
Br32 -0.00016 0.00020 -0.00141
Br33 -0.00269 -0.00613 -0.00081
Br34 0.00513 0.03478 0.05316
Br35 -0.00162 0.00012 -0.00030
Br36 -0.00156 0.00060 -0.00190
Br37 0.00014 0.00018 0.00089
Br38 -0.00046 0.00061 0.00022
Br39 0.00016 0.00100 -0.00026
Br40 -0.00215 -0.00084 -0.00059
Br41 0.00313 0.00516 -0.00249
Br42 0.00081 -0.00060 0.00088
La1 0.00094 -0.00183 0.00129
La2 -0.00003 0.00188 0.00398
La3 0.00052 -0.00181 -0.00117
La4 -0.00164 0.00246 0.00049
Ce1 -0.00379 -0.00967 -0.02689
Ce2 0.00006 0.00279 -0.00009
Pb1 0.00053 -0.00409 -0.00037
Pb2 0.00246 0.00100 -0.00138
Pb3 -0.00012 -0.00196 0.00310
Pb4 -0.00065 0.00058 0.00208
Pb5 0.00261 -0.00270 -0.00023
Pb6 -0.00138 0.00045 0.00165

Br35 moved by 0.01500 -0.00001 0.00000; energy -247009.338876
Zn1 -0.00132 -0.00309 -0.00133
Zn2 0.00195 -0.00120 0.00199
Zn3 -0.00039 -0.00183 -0.00079
Zn4 0.00225 -0.00032 0.00138
Zn5 -0.00228 0.00000 -0.00183
Zn6 -0.00045 0.00066 0.00118
Br1 0.00048 -0.00039 -0.00008
Br2 -0.00057 -0.00074 0.00001
Br3 0.00119 -0.00012 -0.00029
Br4 0.00058 -0.00025 -0.00038
Br5 0.00220 0.00005 0.00023
Br6 0.00513 0.00276 0.00500
Br7 0.00034 0.00093 -0.00010
Br8 -0.00170 0.00109 0.00044
Br9 -0.00045 0.00144 0.00020
Br10 -0.00232 0.00140 0.00267
Br11 0.00002 -0.00020 -0.00009
Br12 0.00169 -0.00160 -0.00017
Br13 0.00113 -0.00357 -0.00370
Br14 0.00245 0.00217 -0.00207
Br15 -0.00103 0.00078 -0.00045
Br16 -0.00017 -0.00031 0.00061
Br17 -0.00219 -0.00035 0.00007
Br18 0.00070 -0.00304 -0.00551
Br19 -0.00065 0.00041 0.00036
Br20 -0.00029 0.00068 0.00024
Br21 -0.00064 0.00069 0.00004
Br22 -0.00036 0.00071 0.00293
Br23 0.00145 0.00163 -0.00085
Br24 0.00713 -0.00555 -0.00012
Br25 -0.00013 -0.00063 -0.00112
Br26 0.00103 -0.00016 -0.00034
Br27 -0.00195 0.00095 -0.00317
Br28 0.00036 0.00024 -0.00013
Br29 0.00436 0.00522 0.00164
Br30 -0.00080 -0.00027 0.00066
Br31 -0.00074 -0.00024 -0.00057
Br32 0.00024 0.00057 -0.00066
Br33 0.00057 0.00053 -0.00141
Br34 -0.00112 -0.00096 0.00280
Br35 -0.08893 0.00052 0.00293
Br36 0.00294 0.00450 0.00004
Br37 0.01029 0.00024 -0.00131
Br38 -0.00019 0.00072 0.00039
Br39 0.00590 0.00296 -0.00041
Br40 -0.00207 -0.00075 -0.00045
Br41 0.00121 0.00235 -0.00047
Br42 -0.00081 0.00173 -0.00459
La1 0.00058 -0.00244 0.00172
La2 -0.00011 0.00098 0.00129
La3 0.03213 0.00395 -0.00932
La4 -0.00496 0.00025 0.00235
Ce1 -0.00006 -0.00264 -0.00169
Ce2 0.00282 0.00099 0.00194
Pb1 0.02177 -0.00904 0.01067
Pb2 0.00124 -0.00050 -0.00060
Pb3 0.00147 0.00001 -0.00150
Pb4 0.00242 0.00050 0.00058
Pb5 0.00014 -0.00236 0.00118
Pb6 -0.00146 -0.00007 -0.00004

Br35 moved by -0.01500 0.00001 0.00000; energy -247009.338908
Zn1 -0.00160 0.00132 0.00035
Zn2 0.00251 -0.00082 -0.00370
Zn3 -0.00003 -0.00186 -0.00133
Zn4 0.00191 -0.00059 0.00237
Zn5 -0.00199 -0.00247 -0.00158
Zn6 0.00203 0.00036 0.00020
Br1 0.00075 0.00008 -0.00046
Br2 -0.00066 -0.00078 0.00038
Br3 0.00226 -0.00091 -0.00100
Br4 0.00041 -0.00030 -0.00091
Br5 0.00111 -0.00114 -0.00036
Br6 -0.00352 -0.00199 -0.00519
Br7 -0.00094 0.00087 0.00004
Br8 -0.00198 0.00089 0.00128
Br9 0.00049 -0.00050 0.00166
Br10 -0.00029 0.00063 -0.00056
Br11 0.00009 -0.00039 -0.00117
Br12 0.00207 -0.00172 -0.00041
Br13 -0.00306 0.00407 0.00376
Br14 -0.00171 -0.00212 0.00368
Br15 -0.00182 0.00098 -0.00014
Br16 -0.00065 -0.00049 0.00043
Br17 -0.00262 0.00003 0.00070
Br18 -0.00038 0.00323 0.00379
Br19 -0.00072 0.00051 0.00053
Br20 -0.00059 0.00025 0.00117
Br21 -0.00193 0.00092 -0.00026
Br22 -0.00035 0.00119 0.00215
Br23 0.00213 0.00138 -0.00053
Br24 -0.00574 0.00590 -0.00184
Br25 -0.00044 -0.00073 -0.00076
Br26 0.00037 -0.00076 -0.00016
Br27 -0.00207 0.00036 0.00146
Br28 0.00085 0.00096 -0.00152
Br29 -0.00412 -0.00610 -0.00226
Br30 -0.00016 0.00032 -0.00010
Br31 -0.00156 -0.00018 -0.00037
Br32 -0.00045 -0.00016 -0.00049
Br33 0.00178 0.00159 -0.00070
Br34 0.00097 0.00404 -0.00124
Br35 0.08624 -0.00159 -0.00162
Br36 -0.00121 -0.00285 0.00086
Br37 -0.01078 0.00004 0.00190
Br38 -0.00047 0.00058 0.00092
Br39 -0.00596 -0.00121 -0.00035
Br40 -0.00209 0.00057 0.00054
Br41 0.00164 0.00266 -0.00088
Br42 0.00008 -0.00139 0.00415
La1 0.00087 -0.00025 -0.00244
La2 -0.00134 0.00126 0.00150
La3 -0.02875 -0.00655 0.00793
La4 0.00358 0.00083 -0.00059
Ce1 -0.00033 -0.00293 0.00191
Ce2 -0.00026 0.00166 -0.00142
Pb1 -0.02169 0.00856 -0.01244
Pb2 0.00202 -0.00034 -0.00017
Pb3 -0.00016 -0.00247 0.00385
Pb4 -0.00412 -0.00171 0.00042
Pb5 0.00279 -0.00093 -0.00116
Pb6 -0.00037 0.00020 0.00015

Br35 moved by 0.00007 0.01500 -0.00001; energy -247009.339369
Zn1 -0.00184 -0.00083 -0.00177
Zn2 0.00203 -0.00065 -0.00201
Zn3 -0.00009 -0.00190 -0.00121
Zn4 0.00202 -0.00062 0.00186
Zn5 -0.00239 -0.00215 -0.00177
Zn6 -0.00043 -0.00065 0.00153
Br1 0.00041 -0.00008 -0.00031
Br2 -0.00061 -0.00074 0.00029
Br3 0.00150 -0.00031 -0.00045
Br4 0.00044 -0.00025 -0.00085
Br5 0.00175 -0.00039 0.00021
Br6 0.00173 -0.00004 0.00087
Br7 -0.00040 0.00092 -0.00008
Br8 -0.00177 0.00092 0.00098
Br9 0.00102 0.00369 -0.00236
Br10 -0.00113 0.00084 0.00086
Br11 0.00005 -0.00036 -0.00074
Br12 0.00193 -0.00167 -0.00026
Br13 -0.00384 0.00282 0.00155
Br14 0.00049 -0.00073 0.00184
Br15 -0.00149 0.00073 -0.00029
Br16 -0.00028 -0.00054 0.00074
Br17 -0.00249 -0.00005 0.00059
Br18 -0.00217 0.00128 0.00295
Br19 -0.00073 0.00038 0.00038
Br20 -0.00044 0.00058 0.00058
Br21 -0.00126 0.00082 -0.00021
Br22 -0.00034 0.00114 0.00244
Br23 0.00175 0.00142 -0.00076
Br24 -0.00259 0.00150 -0.00075
Br25 -0.00022 -0.00058 -0.00121
Br26 0.00071 0.00082 -0.00011
Br27 -0.00197 0.00007 -0.00007
Br28 0.00054 0.00066 -0.00108
Br29 0.00522 0.00356 0.00187
Br30 -0.00012 0.00084 -0.00062
Br31 -0.00113 0.00021 -0.00042
Br32 -0.00011 0.00024 -0.00071
Br33 0.00168 0.00190 -0.00018
Br34 -0.00020 0.00204 0.00048
Br35 -0.00020 -0.02386 0.00511
Br36 0.00501 0.00593 -0.00035
Br37 -0.00053 -0.00161 -0.00049
Br38 -0.00012 0.00069 0.00037
Br39 -0.00047 0.00088 -0.00042
Br40 -0.00195 0.00018 0.00017
Br41 0.00142 0.00267 -0.00067
Br42 -0.00009 0.00032 -0.00118
La1 0.00003 -0.00077 -0.00017
La2 -0.00047 0.00030 0.00203
La3 0.00890 0.00316 -0.00357
La4 -0.00171 0.00065 0.00067
Ce1 -0.00020 -0.00284 0.00080
Ce2 0.00098 0.00209 -0.00063
Pb1 -0.00806 0.00478 -0.00607
Pb2 0.00152 0.00002 -0.00014
Pb3 0.00123 -0.00094 0.00197
Pb4 -0.00093 -0.00434 0.00014
Pb5 0.00132 -0.00184 0.00066
Pb6 -0.00088 -0.00028 -0.00003

Br35 moved by -0.00007 -0.01500 0.00001; energy -247009.339368
Zn1 -0.00110 -0.00092 0.00079
Zn2 0.00245 -0.00140 0.00031
Zn3 -0.00033 -0.00178 -0.00090
Zn4 0.00215 -0.00029 0.00188
Zn5 -0.00186 -0.00030 -0.00164
Zn6 0.00194 0.00173 -0.00014
Br1 0.00082 -0.00023 -0.00022
Br2 -0.00062 -0.00077 0.00010
Br3 0.00196 -0.00074 -0.00084
Br4 0.00055 -0.00030 -0.00043
Br5 0.00155 -0.00071 -0.00035
Br6 -0.00022 0.00075 -0.00120
Br7 -0.00018 0.00088 0.00001
Br8 -0.00191 0.00106 0.00075
Br9 -0.00104 -0.00287 0.00437
Br10 -0.00149 0.00120 0.00126
Br11 0.00007 -0.00021 -0.00051
Br12 0.00183 -0.00164 -0.00031
Br13 0.00184 -0.00233 -0.00151
Br14 0.00031 0.00081 -0.00026
Br15 -0.00136 0.00103 -0.00030
Br16 -0.00054 -0.00024 0.00030
Br17 -0.00232 -0.00028 0.00018
Br18 0.00256 -0.00106 -0.00471
Br19 -0.00063 0.00054 0.00052
Br20 -0.00044 0.00036 0.00084
Br21 -0.00132 0.00078 0.00000
Br22 -0.00037 0.00077 0.00263
Br23 0.00183 0.00159 -0.00062
Br24 0.00391 -0.00103 -0.00124
Br25 -0.00034 -0.00079 -0.00066
Br26 0.00073 -0.00175 -0.00039
Br27 -0.00209 0.00123 -0.00164
Br28 0.00068 0.00053 -0.00056
Br29 -0.00509 -0.00443 -0.00251
Br30 -0.00086 -0.00084 0.00122
Br31 -0.00117 -0.00064 -0.00052
Br32 -0.00012 0.00018 -0.00045
Br33 0.00062 0.00016 -0.00198
Br34 0.00002 0.00102 0.00110
Br35 -0.00152 0.02416 -0.00569
Br36 -0.00311 -0.00413 0.00120
Br37 -0.00001 0.00199 0.00113
Br38 -0.00056 0.00061 0.00095
Br39 0.00039 0.00074 -0.00034
Br40 -0.00221 -0.00038 -0.00008
Br41 0.00142 0.00234 -0.00068
Br42 -0.00062 0.00000 0.00081
La1 0.00149 -0.00193 -0.00055
La2 -0.00100 0.00198 0.00072
La3 -0.00823 -0.00642 0.00325
La4 0.00036 0.00038 0.00109
Ce1 -0.00018 -0.00272 -0.00060
Ce2 0.00157 0.00053 0.00115
Pb1 0.01013 -0.00607 0.00520
Pb2 0.00174 -0.00088 -0.00067
Pb3 0.00003 -0.00153 0.00035
Pb4 -0.00077 0.00325 0.00090
Pb5 0.00161 -0.00144 -0.00066
Pb6 -0.00095 0.00043 0.00014

Br35 moved by 0.00320 0.00565 0.01352; energy -247009.339331
Zn1 -0.00160 -0.00207 -0.00075
Zn2 0.00262 -0.00168 -0.00065
Zn3 -0.00009 -0.00196 -0.00157
Zn4 0.00208 -0.00049 0.00137
Zn5 -0.00220 -0.00098 -0.00174
Zn6 -0.00046 0.00067 0.00123
Br1 0.00067 -0.00023 -0.00020
Br2 -0.00062 -0.00076 0.00057
Br3 0.00155 -0.00034 -0.00058
Br4 0.00060 -0.00033 -0.00016
Br5 0.00182 -0.00027 0.00007
Br6 0.00491 0.00183 0.00200
Br7 -0.00007 0.00081 0.00004
Br8 -0.00196 0.00103 0.00107
Br9 -0.00053 -0.00111 0.00208
Br10 -0.00109 0.00097 0.00194
Br11 0.00007 -0.00019 -0.00019
Br12 0.00189 -0.00145 -0.00015
Br13 -0.00299 0.00111 -0.00099
Br14 0.00049 0.00079 -0.00068
Br15 -0.00147 0.00081 -0.00012
Br16 -0.00044 -0.00030 0.00058
Br17 -0.00255 0.00004 0.00068
Br18 -0.00271 0.00275 0.00300
Br19 -0.00059 0.00067 0.00076
Br20 -0.00053 0.00029 0.00103
Br21 -0.00120 0.00074 -0.00001
Br22 -0.00035 0.00091 0.00269
Br23 0.00170 0.00144 -0.00049
Br24 0.00245 -0.00111 -0.00159
Br25 -0.00018 -0.00075 -0.00102
Br26 0.00091 -0.00003 -0.00030
Br27 -0.00443 0.00113 0.00415
Br28 0.00056 0.00037 -0.00028
Br29 0.00444 0.00406 0.00123
Br30 -0.00040 0.00018 -0.00007
Br31 -0.00102 -0.00014 -0.00056
Br32 -0.00013 0.00024 -0.00081
Br33 0.00107 0.00097 -0.00116
Br34 -0.00034 0.00098 0.00121
Br35 -0.01690 -0.00398 -0.02609
Br36 0.00296 0.00299 -0.00072
Br37 0.00223 0.00069 0.00024
Br38 -0.00043 0.00062 0.00088
Br39 0.00133 0.00002 -0.00030
Br40 -0.00210 -0.00010 -0.00002
Br41 0.00142 0.00239 -0.00057
Br42 -0.00097 -0.00003 -0.00003
La1 0.00162 -0.00096 -0.00012
La2 -0.00071 0.00140 0.00108
La3 -0.00673 -0.00211 0.00449
La4 -0.00214 0.00035 0.00229
Ce1 -0.00028 -0.00234 -0.00085
Ce2 0.00129 0.00133 -0.00128
Pb1 0.01767 -0.00639 0.00967
Pb2 0.00159 -0.00065 -0.00105
Pb3 0.00021 -0.00038 -0.00048
Pb4 -0.00047 -0.00026 0.00206
Pb5 0.00154 -0.00125 -0.00050
Pb6 -0.00096 0.00005 -0.00035

Br35 moved by -0.00320 -0.00565 -0.01352; energy -247009.339345
Zn1 -0.00134 0.00030 -0.00023
Zn2 0.00187 -0.00038 -0.00105
Zn3 -0.00032 -0.00173 -0.00056
Zn4 0.00208 -0.00042 0.00236
Zn5 -0.00206 -0.00148 -0.00167
Zn6 0.00199 0.00039 0.00015
Br1 0.00056 -0.00008 -0.00034
Br2 -0.00061 -0.00075 -0.00018
Br3 0.00191 -0.00069 -0.00072
Br4 0.00039 -0.00022 -0.00113
Br5 0.00148 -0.00083 -0.00021
Br6 -0.00327 -0.00109 -0.00228
Br7 -0.00051 0.00098 -0.00010
Br8 -0.00172 0.00095 0.00066
Br9 0.00053 0.00201 -0.00019
Br10 -0.00153 0.00108 0.00014
Br11 0.00005 -0.00038 -0.00106
Br12 0.00186 -0.00186 -0.00042
Br13 0.00107 -0.00066 0.00101
Br14 0.00032 -0.00072 0.00226
Br15 -0.00138 0.00095 -0.00047
Br16 -0.00037 -0.00049 0.00046
Br17 -0.00226 -0.00037 0.00009
Br18 0.00315 -0.00260 -0.00479
Br19 -0.00077 0.00026 0.00014
Br20 -0.00036 0.00064 0.00039
Br21 -0.00137 0.00086 -0.00020
Br22 -0.00036 0.00100 0.00239
Br23 0.00188 0.00157 -0.00089
Br24 -0.00120 0.00160 -0.00042
Br25 -0.00038 -0.00062 -0.00084
Br26 0.00051 -0.00089 -0.00020
Br27 0.00027 0.00020 -0.00565
Br28 0.00065 0.00081 -0.00136
Br29 -0.00431 -0.00497 -0.00185
Br30 -0.00057 -0.00015 0.00064
Br31 -0.00128 -0.00029 -0.00038
Br32 -0.00009 0.00018 -0.00035
Br33 0.00126 0.00113 -0.00097
Br34 0.00017 0.00207 0.00038
Br35 0.01556 0.00399 0.02524
Br36 -0.00118 -0.00137 0.00158
Br37 -0.00278 -0.00032 0.00039
Br38 -0.00024 0.00068 0.00044
Br39 -0.00142 0.00162 -0.00046
Br40 -0.00207 -0.00009 0.00010
Br41 0.00143 0.00261 -0.00078
Br42 0.00027 0.00036 -0.00034
La1 -0.00011 -0.00173 -0.00060
La2 -0.00075 0.00087 0.00169
La3 0.00729 -0.00100 -0.00470
La4 0.00078 0.00069 -0.00052
Ce1 -0.00011 -0.00323 0.00105
Ce2 0.00125 0.00130 0.00180
Pb1 -0.01587 0.00542 -0.01047
Pb2 0.00168 -0.00021 0.00024
Pb3 0.00105 -0.00207 0.00280
Pb4 -0.00125 -0.00088 -0.00102
Pb5 0.00140 -0.00203 0.00050
Pb6 -0.00087 0.00009 0.00046

Br36 moved by 0.01500 -0.00001 0.00000; energy -247009.338925
Zn1 0.01201 0.00068 0.02233
Zn2 0.00186 -0.00101 -0.00092
Zn3 -0.00027 -0.00189 -0.00108
Zn4 0.00203 -0.00046 0.00182
Zn5 -0.00277 -0.00115 -0.00160
Zn6 0.03178 0.01743 -0.01775
Br1 0.00022 -0.00026 -0.00025
Br2 -0.00068 -0.00083 0.00035
Br3 0.00302 -0.00180 -0.00357
Br4 0.00048 -0.00038 -0.00107
Br5 0.00497 0.00141 0.00353
Br6 0.00098 -0.00324 0.00328
Br7 -0.00030 0.00091 -0.00003
Br8 -0.00177 0.00102 0.00085
Br9 0.00003 0.00023 0.00075
Br10 -0.00124 0.00101 0.00094
Br11 0.00007 -0.00026 -0.00056
Br12 0.00192 -0.00169 -0.00025
Br13 0.00018 0.00041 0.00010
Br14 0.00049 0.00004 0.00094
Br15 -0.00156 0.00095 -0.00023
Br16 -0.00032 -0.00037 0.00026
Br17 -0.00241 -0.00013 0.00038
Br18 -0.00011 -0.00005 -0.00102
Br19 -0.00066 0.00043 0.00038
Br20 -0.00045 0.00042 0.00070
Br21 -0.00115 0.00087 -0.00030
Br22 -0.00029 0.00092 0.00257
Br23 0.00168 0.00151 -0.00046
Br24 0.00044 0.00056 -0.00068
Br25 0.00029 -0.00044 -0.00109
Br26 0.00308 0.00629 -0.00038
Br27 -0.00188 0.00065 -0.00081
Br28 0.00053 0.00045 -0.00067
Br29 0.00061 -0.00035 -0.00027
Br30 0.00147 -0.00337 -0.00157
Br31 -0.00086 -0.00021 -0.00062
Br32 0.00004 0.00024 -0.00038
Br33 0.00163 0.00060 -0.00079
Br34 0.00216 0.00186 0.00283
Br35 0.00113 0.00401 -0.00017
Br36 -0.08436 -0.00699 -0.00198
Br37 -0.00014 -0.00009 0.00028
Br38 -0.00011 0.00062 0.00059
Br39 0.02010 -0.00849 -0.00431
Br40 -0.00165 0.00000 0.00012
Br41 0.00142 0.00251 -0.00068
Br42 -0.00089 0.00071 0.00069
La1 0.00035 -0.00137 -0.00045
La2 -0.00098 0.00222 0.00234
La3 0.00948 -0.00973 -0.00195
La4 -0.00181 0.00026 0.00095
Ce1 -0.00042 -0.00280 -0.00011
Ce2 0.00118 0.00101 0.00007
Pb1 -0.00239 0.00048 -0.00109
Pb2 0.00146 -0.00049 0.00007
Pb3 0.00113 -0.00095 0.00080
Pb4 0.00002 -0.00015 0.00014
Pb5 0.00198 -0.00114 -0.00003
Pb6 -0.00074 -0.00063 -0.00097

Br36 moved by -0.01500 0.00001 0.00000; energy -247009.338907
Zn1 -0.01507 -0.00241 -0.02278
Zn2 0.00262 -0.00104 -0.00080
Zn3 -0.00014 -0.00180 -0.00104
Zn4 0.00214 -0.00045 0.00192
Zn5 -0.00147 -0.00133 -0.00182
Zn6 -0.02875 -0.01518 0.01789
Br1 0.00101 -0.00005 -0.00029
Br2 -0.00055 -0.00069 0.00004
Br3 0.00047 0.00075 0.00224
Br4 0.00051 -0.00018 -0.00022
Br5 -0.00161 -0.00248 -0.00362
Br6 0.00050 0.00398 -0.00361
Br7 -0.00029 0.00089 -0.00004
Br8 -0.00191 0.00096 0.00088
Br9 -0.00002 0.00068 0.00115
Br10 -0.00138 0.00103 0.00117
Br11 0.00005 -0.00032 -0.00070
Br12 0.00184 -0.00163 -0.00032
Br13 -0.00216 0.00001 -0.00004
Br14 0.00031 0.00003 0.00065
Br15 -0.00129 0.00081 -0.00037
Br16 -0.00050 -0.00043 0.00079
Br17 -0.00240 -0.00020 0.00039
Br18 0.00046 0.00027 -0.00070
Br19 -0.00071 0.00049 0.00052
Br20 -0.00044 0.00052 0.00072
Br21 -0.00143 0.00073 0.00009
Br22 -0.00042 0.00099 0.00250
Br23 0.00191 0.00149 -0.00092
Br24 0.00082 -0.00007 -0.00132
Br25 -0.00085 -0.00091 -0.00072
Br26 -0.00167 -0.00718 -0.00012
Br27 -0.00219 0.00066 -0.00088
Br28 0.00069 0.00074 -0.00099
Br29 -0.00037 -0.00044 -0.00030
Br30 -0.00247 0.00348 0.00220
Br31 -0.00145 -0.00021 -0.00032
Br32 -0.00027 0.00018 -0.00078
Br33 0.00069 0.00151 -0.00135
Br34 -0.00242 0.00119 -0.00133
Br35 -0.00301 -0.00409 -0.00039
Br36 0.08437 0.00766 0.00374
Br37 -0.00041 0.00044 0.00035
Br38 -0.00057 0.00068 0.00073
Br39 -0.01962 0.00991 0.00341
Br40 -0.00251 -0.00019 -0.00003
Br41 0.00142 0.00250 -0.00067
Br42 0.00020 -0.00037 -0.00106
La1 0.00116 -0.00132 -0.00027
La2 -0.00049 0.00005 0.00040
La3 -0.00875 0.00644 0.00151
La4 0.00046 0.00080 0.00081
Ce1 0.00004 -0.00276 0.00034
Ce2 0.00137 0.00162 0.00046
Pb1 0.00449 -0.00160 0.00022
Pb2 0.00181 -0.00035 -0.00087
Pb3 0.00013 -0.00152 0.00154
Pb4 -0.00175 -0.00094 0.00089
Pb5 0.00095 -0.00217 0.00002
Pb6 -0.00108 0.00078 0.00109

Br36 moved by 0.00007 0.01500 -0.00001; energy -247009.339222
Zn1 -0.00144 0.00357 -0.00264
Zn2 0.00223 -0.00062 -0.00061
Zn3 -0.00015 -0.00189 -0.00084
Zn4 0.00206 -0.00056 0.00220
Zn5 -0.00220 -0.00077 -0.00142
Zn6 0.00935 0.00760 -0.00576
Br1 0.00051 0.00010 -0.00026
Br2 -0.00065 -0.00081 0.00053
Br3 0.00120 -0.00118 0.00043
Br4 0.00055 -0.00021 -0.00045
Br5 0.00429 0.00016 0.00214
Br6 -0.00276 0.00706 -0.00684
Br7 -0.00054 0.00109 -0.00010
Br8 -0.00188 0.00095 0.00077
Br9 0.00012 0.00086 0.00104
Br10 -0.00124 0.00102 0.00117
Br11 0.00007 -0.00028 -0.00091
Br12 0.00190 -0.00159 -0.00034
Br13 -0.00062 0.00014 -0.00037
Br14 0.00039 0.00026 0.00073
Br15 -0.00155 0.00089 -0.00015
Br16 -0.00026 -0.00007 0.00014
Br17 -0.00247 -0.00008 0.00043
Br18 0.00082 0.00113 -0.00011
Br19 -0.00069 0.00051 0.00048
Br20 -0.00048 0.00042 0.00051
Br21 -0.00119 0.00073 -0.00006
Br22 -0.00032 0.00091 0.00241
Br23 0.00169 0.00149 -0.00036
Br24 0.00014 0.00265 -0.00164
Br25 0.00094 -0.00093 -0.00271
Br26 0.00770 0.01286 -0.00037
Br27 -0.00198 0.00066 -0.00088
Br28 0.00080 0.00088 -0.00119
Br29 0.00035 0.00011 -0.00046
Br30 -0.00375 0.00405 0.00283
Br31 -0.00091 -0.00034 -0.00068
Br32 -0.00002 0.00048 -0.00031
Br33 0.00074 0.00166 -0.00147
Br34 0.00018 0.00118 0.00112
Br35 0.00268 0.00494 -0.00082
Br36 -0.00718 -0.04418 0.00832
Br37 -0.00207 0.00090 0.00101
Br38 -0.00031 0.00079 0.00070
Br39 -0.00232 -0.00220 0.00053
Br40 -0.00196 -0.00024 0.00008
Br41 0.00139 0.00248 -0.00070
Br42 -0.00030 0.00065 0.00355
La1 0.00089 -0.00181 -0.00019
La2 -0.00074 0.00066 0.00053
La3 -0.00188 0.00480 -0.00047
La4 -0.00279 -0.00193 0.00130
Ce1 -0.00025 -0.00271 0.00000
Ce2 0.00107 0.00098 -0.00058
Pb1 0.00020 -0.00020 -0.00079
Pb2 0.00161 -0.00086 -0.00059
Pb3 -0.00019 -0.00276 0.00227
Pb4 0.00012 -0.00249 0.00075
Pb5 0.00196 -0.00033 0.00013
Pb6 -0.00085 -0.00059 -0.00103

Br36 moved by -0.00007 -0.01500 0.00001; energy -247009.339195
Zn1 -0.00157 -0.00537 0.00152
Zn2 0.00225 -0.00143 -0.00110
Zn3 -0.00027 -0.00180 -0.00128
Zn4 0.00211 -0.00035 0.00154
Zn5 -0.00206 -0.00170 -0.00200
Zn6 -0.00729 -0.00655 0.00682
Br1 0.00072 -0.00042 -0.00027
Br2 -0.00058 -0.00071 -0.00014
Br3 0.00228 0.00013 -0.00178
Br4 0.00043 -0.00033 -0.00084
Br5 -0.00101 -0.00128 -0.00231
Br6 0.00434 -0.00638 0.00662
Br7 -0.00005 0.00071 0.00004
Br8 -0.00180 0.00103 0.00096
Br9 -0.00010 0.00004 0.00086
Br10 -0.00137 0.00103 0.00094
Br11 0.00005 -0.00030 -0.00035
Br12 0.00186 -0.00172 -0.00023
Br13 -0.00130 0.00030 0.00040
Br14 0.00042 -0.00019 0.00086
Br15 -0.00130 0.00087 -0.00044
Br16 -0.00055 -0.00072 0.00090
Br17 -0.00234 -0.00025 0.00034
Br18 -0.00049 -0.00093 -0.00162
Br19 -0.00068 0.00042 0.00041
Br20 -0.00040 0.00052 0.00090
Br21 -0.00139 0.00087 -0.00015
Br22 -0.00039 0.00099 0.00267
Br23 0.00189 0.00152 -0.00102
Br24 0.00112 -0.00218 -0.00033
Br25 -0.00151 -0.00043 0.00084
Br26 -0.00613 -0.01352 -0.00013
Br27 -0.00209 0.00065 -0.00081
Br28 0.00041 0.00031 -0.00046
Br29 -0.00009 -0.00090 -0.00012
Br30 0.00267 -0.00395 -0.00217
Br31 -0.00140 -0.00009 -0.00026
Br32 -0.00020 -0.00006 -0.00085
Br33 0.00157 0.00046 -0.00067
Br34 -0.00034 0.00188 0.00047
Br35 -0.00469 -0.00512 0.00027
Br36 0.00823 0.04645 -0.00685
Br37 0.00158 -0.00056 -0.00041
Br38 -0.00037 0.00051 0.00062
Br39 0.00215 0.00394 -0.00128
Br40 -0.00220 0.00004 0.00001
Br41 0.00145 0.00253 -0.00064
Br42 -0.00040 -0.00032 -0.00399
La1 0.00061 -0.00088 -0.00054
La2 -0.00073 0.00163 0.00224
La3 0.00299 -0.00873 -0.00008
La4 0.00140 0.00299 0.00046
Ce1 -0.00013 -0.00286 0.00021
Ce2 0.00148 0.00166 0.00113
Pb1 0.00192 -0.00097 -0.00008
Pb2 0.00166 0.00001 -0.00019
Pb3 0.00146 0.00031 0.00004
Pb4 -0.00182 0.00143 0.00027
Pb5 0.00097 -0.00297 -0.00012
Pb6 -0.00098 0.00075 0.00116

Br36 moved by 0.00320 0.00565 0.01352; energy -247009.339046
Zn1 0.01421 0.00410 0.03367
Zn2 0.00241 -0.00042 -0.00023
Zn3 -0.00016 -0.00153 -0.00163
Zn4 0.00205 -0.00015 0.00108
Zn5 -0.00250 -0.00089 -0.00170
Zn6 0.00386 0.00266 0.00429
Br1 0.00041 0.00022 -0.00036
Br2 -0.00059 -0.00075 0.00122
Br3 -0.00098 0.00142 0.00745
Br4 0.00062 0.00008 0.00044
Br5 0.00789 0.00246 0.00603
Br6 0.00374 -0.00829 0.00338
Br7 -0.00003 0.00088 0.00005
Br8 -0.00181 0.00086 0.00109
Br9 -0.00008 0.00071 0.00068
Br10 -0.00119 0.00108 0.00124
Br11 0.00005 -0.00030 -0.00017
Br12 0.00190 -0.00158 -0.00009
Br13 -0.00109 -0.00009 -0.00083
Br14 0.00055 0.00023 0.00022
Br15 -0.00166 0.00124 0.00007
Br16 -0.00048 -0.00044 0.00054
Br17 -0.00250 -0.00016 0.00063
Br18 0.00057 0.00077 -0.00062
Br19 -0.00077 0.00056 0.00080
Br20 -0.00047 0.00010 0.00143
Br21 -0.00160 0.00089 0.00012
Br22 -0.00034 0.00084 0.00276
Br23 0.00179 0.00167 0.00023
Br24 0.00051 0.00113 -0.00216
Br25 -0.00199 -0.00144 0.00273
Br26 0.00239 0.00310 -0.00119
Br27 -0.00214 0.00051 -0.00087
Br28 0.00053 0.00039 -0.00001
Br29 0.00019 -0.00025 -0.00045
Br30 -0.00252 0.00284 0.00066
Br31 -0.00107 -0.00046 -0.00063
Br32 -0.00011 0.00055 -0.00091
Br33 0.00145 0.00054 -0.00103
Br34 0.00237 0.00179 0.00309
Br35 0.00050 0.00205 -0.00123
Br36 -0.02309 -0.01082 -0.06589
Br37 -0.00135 0.00073 0.00073
Br38 -0.00047 0.00099 0.00114
Br39 -0.00384 0.00133 -0.00192
Br40 -0.00193 -0.00007 0.00014
Br41 0.00161 0.00229 -0.00053
Br42 -0.00063 0.00377 0.00653
La1 0.00059 -0.00144 -0.00050
La2 0.00036 -0.00156 0.00105
La3 0.00085 -0.00262 0.00483
La4 -0.00096 -0.00002 0.00182
Ce1 -0.00031 -0.00304 -0.00147
Ce2 0.00056 0.00024 -0.00169
Pb1 0.00106 -0.00085 0.00027
Pb2 0.00193 -0.00064 -0.00132
Pb3 0.00143 -0.00015 0.00035
Pb4 -0.00097 -0.00116 0.00168
Pb5 0.00208 -0.00194 -0.00251
Pb6 -0.00083 -0.00199 -0.00252

Br36 moved by -0.00320 -0.00565 -0.01352; energy -247009.339034
Zn1 -0.01578 -0.00595 -0.03164
Zn2 0.00207 -0.00162 -0.00147
Zn3 -0.00026 -0.00216 -0.00049
Zn4 0.00211 -0.00076 0.00266
Zn5 -0.00176 -0.00158 -0.00172
Zn6 -0.00240 -0.00167 -0.00281
Br1 0.00082 -0.00052 -0.00017
Br2 -0.00064 -0.00076 -0.00083
Br3 0.00438 -0.00244 -0.00856
Br4 0.00037 -0.00063 -0.00173
Br5 -0.00445 -0.00351 -0.00607
Br6 -0.00219 0.00895 -0.00367
Br7 -0.00055 0.00091 -0.00011
Br8 -0.00187 0.00112 0.00064
Br9 0.00009 0.00020 0.00121
Br10 -0.00143 0.00097 0.00088
Br11 0.00007 -0.00027 -0.00108
Br12 0.00185 -0.00173 -0.00048
Br13 -0.00082 0.00052 0.00084
Br14 0.00026 -0.00016 0.00136
Br15 -0.00119 0.00052 -0.00067
Br16 -0.00034 -0.00035 0.00051
Br17 -0.00232 -0.00017 0.00014
Br18 -0.00022 -0.00055 -0.00109
Br19 -0.00060 0.00036 0.00010
Br20 -0.00041 0.00084 -0.00002
Br21 -0.00098 0.00071 -0.00033
Br22 -0.00037 0.00107 0.00232
Br23 0.00179 0.00134 -0.00162
Br24 0.00075 -0.00066 0.00017
Br25 0.00144 0.00009 -0.00461
Br26 -0.00099 -0.00407 0.00066
Br27 -0.00193 0.00079 -0.00081
Br28 0.00069 0.00080 -0.00164
Br29 0.00007 -0.00054 -0.00012
Br30 0.00151 -0.00277 -0.00008
Br31 -0.00124 0.00003 -0.00030
Br32 -0.00011 -0.00012 -0.00026
Br33 0.00088 0.00155 -0.00110
Br34 -0.00264 0.00126 -0.00158
Br35 -0.00240 -0.00206 0.00067
Br36 0.02366 0.01281 0.06368
Br37 0.00081 -0.00037 -0.00010
Br38 -0.00020 0.00031 0.00018
Br39 0.00365 0.00039 0.00119
Br40 -0.00223 -0.00013 -0.00005
Br41 0.00123 0.00272 -0.00081
Br42 -0.00005 -0.00358 -0.00714
La1 0.00091 -0.00126 -0.00021
La2 -0.00182 0.00381 0.00172
La3 -0.00005 -0.00060 -0.00525
La4 -0.00039 0.00108 -0.00006
Ce1 -0.00006 -0.00253 0.00167
Ce2 0.00200 0.00241 0.00222
Pb1 0.00106 -0.00031 -0.00114
Pb2 0.00133 -0.00020 0.00051
Pb3 -0.00016 -0.00231 0.00198
Pb4 -0.00076 0.00008 -0.00064
Pb5 0.00084 -0.00137 0.00252
Pb6 -0.00099 0.00212 0.00263

Br37 moved by 0.01500 -0.00001 0.00000; energy -247009.339177
Zn1 -0.00150 -0.00010 0.00024
Zn2 0.00221 -0.00074 -0.00170
Zn3 0.00086 -0.00138 -0.00127
Zn4 0.00194 -0.00028 0.00216
Zn5 -0.00216 -0.00145 -0.00170
Zn6 0.00049 0.00175 0.00024
Br1 0.00075 0.00007 -0.00048
Br2 -0.00060 -0.00073 0.00045
Br3 0.00204 -0.00075 -0.00090
Br4 0.00083 0.00045 -0.00145
Br5 0.00139 -0.00087 -0.00034
Br6 0.00074 0.00002 -0.00221
Br7 -0.00062 0.00087 -0.00003
Br8 -0.00196 0.00089 0.00093
Br9 0.00019 0.00043 0.00087
Br10 -0.00041 0.00096 0.00057
Br11 0.00008 -0.00046 -0.00104
Br12 0.00261 -0.00180 -0.00030
Br13 -0.00122 0.00228 0.00305
Br14 0.00098 -0.00002 0.00495
Br15 -0.00200 0.00115 0.00034
Br16 -0.00213 -0.00086 0.00041
Br17 -0.00272 0.00003 0.00062
Br18 0.00900 0.00396 0.00161
Br19 -0.00209 -0.00154 -0.00157
Br20 -0.00060 0.00000 0.00099
Br21 -0.00176 0.00183 -0.00100
Br22 -0.00033 0.00106 0.00240
Br23 0.00199 0.00141 -0.00051
Br24 0.00275 0.00319 -0.00514
Br25 -0.00032 -0.00092 -0.00059
Br26 0.00046 -0.00113 -0.00032
Br27 -0.00188 0.00035 -0.00092
Br28 0.00077 0.00087 -0.00122
Br29 0.00772 -0.00468 0.00236
Br30 -0.00030 0.00019 0.00002
Br31 -0.00107 -0.00052 -0.00055
Br32 -0.00012 0.00011 -0.00022
Br33 0.00156 0.00111 -0.00100
Br34 -0.00003 0.00255 -0.00010
Br35 0.00960 -0.00033 0.00014
Br36 0.00102 -0.00100 -0.00002
Br37 -0.04918 0.01071 0.00885
Br38 -0.00044 0.00060 0.00086
Br39 -0.00142 -0.00202 -0.00061
Br40 -0.00212 0.00035 0.00033
Br41 0.00158 0.00244 -0.00074
Br42 0.00091 -0.00123 0.00284
La1 0.00078 -0.00081 -0.00089
La2 -0.00105 0.00099 0.00183
La3 0.01650 -0.01067 -0.00928
La4 0.00412 -0.00135 -0.00014
Ce1 -0.00052 -0.00302 0.00045
Ce2 0.00020 0.00134 -0.00215
Pb1 0.00311 0.00018 -0.00154
Pb2 0.00336 -0.00032 0.00022
Pb3 0.00004 -0.00135 0.00249
Pb4 -0.00404 -0.00107 0.00084
Pb5 0.00252 -0.00094 -0.00123
Pb6 -0.00050 0.00020 0.00009

Br37 moved by -0.01500 0.00001 0.00000; energy -247009.339180
Zn1 -0.00144 -0.00167 -0.00123
Zn2 0.00228 -0.00130 -0.00003
Zn3 -0.00128 -0.00231 -0.00086
Zn4 0.00223 -0.00063 0.00157
Zn5 -0.00208 -0.00103 -0.00172
Zn6 0.00101 -0.00071 0.00115
Br1 0.00048 -0.00037 -0.00005
Br2 -0.00062 -0.00079 -0.00006
Br3 0.00141 -0.00028 -0.00038
Br4 0.00016 -0.00100 0.00018
Br5 0.00191 -0.00023 0.00020
Br6 0.00078 0.00070 0.00193
Br7 0.00004 0.00093 -0.00003
Br8 -0.00172 0.00109 0.00080
Br9 -0.00019 0.00048 0.00103
Br10 -0.00217 0.00109 0.00153
Br11 0.00004 -0.00011 -0.00021
Br12 0.00113 -0.00151 -0.00027
Br13 -0.00070 -0.00180 -0.00296
Br14 -0.00023 0.00009 -0.00339
Br15 -0.00085 0.00061 -0.00092
Br16 0.00129 0.00018 0.00071
Br17 -0.00209 -0.00035 0.00016
Br18 -0.00892 -0.00386 -0.00339
Br19 0.00072 0.00247 0.00247
Br20 -0.00029 0.00094 0.00042
Br21 -0.00082 -0.00024 0.00080
Br22 -0.00038 0.00085 0.00268
Br23 0.00159 0.00159 -0.00087
Br24 -0.00148 -0.00276 0.00320
Br25 -0.00025 -0.00044 -0.00128
Br26 0.00099 0.00022 -0.00018
Br27 -0.00220 0.00095 -0.00077
Br28 0.00045 0.00032 -0.00042
Br29 -0.00730 0.00375 -0.00286
Br30 -0.00067 -0.00017 0.00056
Br31 -0.00126 0.00013 -0.00038
Br32 -0.00011 0.00032 -0.00098
Br33 0.00076 0.00098 -0.00113
Br34 -0.00015 0.00052 0.00167
Br35 -0.01147 0.00028 -0.00069
Br36 0.00076 0.00266 0.00091
Br37 0.04958 -0.01109 -0.00920
Br38 -0.00024 0.00070 0.00045
Br39 0.00140 0.00363 -0.00016
Br40 -0.00205 -0.00053 -0.00024
Br41 0.00126 0.00257 -0.00061
Br42 -0.00164 0.00159 -0.00328
La1 0.00073 -0.00189 0.00018
La2 -0.00041 0.00127 0.00092
La3 -0.01693 0.00823 0.00968
La4 -0.00547 0.00238 0.00195
Ce1 0.00015 -0.00255 -0.00024
Ce2 0.00234 0.00129 0.00270
Pb1 -0.00066 -0.00113 0.00080
Pb2 -0.00004 -0.00052 -0.00114
Pb3 0.00123 -0.00110 -0.00018
Pb4 0.00230 0.00000 0.00017
Pb5 0.00039 -0.00235 0.00124
Pb6 -0.00133 -0.00007 0.00002

Br37 moved by 0.00007 0.01500 -0.00001; energy -247009.339083
Zn1 -0.00146 -0.00139 -0.00122
Zn2 0.00228 -0.00086 -0.00178
Zn3 -0.00068 -0.00223 -0.00148
Zn4 0.00226 -0.00077 0.00162
Zn5 -0.00134 -0.00220 -0.00231
Zn6 0.00280 -0.00269 0.00184
Br1 0.00060 -0.00012 -0.00032
Br2 -0.00057 -0.00067 0.00015
Br3 0.00154 -0.00025 -0.00045
Br4 0.00022 -0.00082 -0.00019
Br5 0.00185 -0.00012 0.00038
Br6 0.00093 0.00037 0.00118
Br7 -0.00016 0.00081 -0.00010
Br8 -0.00183 0.00098 0.00106
Br9 -0.00009 0.00031 0.00087
Br10 -0.00136 0.00075 0.00083
Br11 0.00003 -0.00031 -0.00050
Br12 0.00157 -0.00156 -0.00019
Br13 -0.00115 0.00121 0.00159
Br14 0.00039 -0.00169 0.00115
Br15 -0.00103 0.00056 -0.00037
Br16 -0.00125 0.01095 0.00816
Br17 -0.00228 -0.00023 0.00042
Br18 0.00314 -0.00025 -0.00060
Br19 -0.00013 0.00118 0.00135
Br20 -0.00039 0.00085 0.00057
Br21 -0.00029 0.00406 -0.00344
Br22 -0.00058 0.00137 0.00270
Br23 0.00179 0.00135 -0.00093
Br24 0.00340 -0.00149 -0.00291
Br25 -0.00037 -0.00011 -0.00132
Br26 0.00185 0.00177 -0.00004
Br27 -0.00211 0.00050 -0.00064
Br28 0.00058 0.00060 -0.00092
Br29 -0.00586 0.00085 -0.00150
Br30 -0.00045 0.00024 0.00002
Br31 -0.00251 0.00218 0.00071
Br32 -0.00092 0.00011 -0.00383
Br33 0.00108 0.00131 -0.00094
Br34 -0.00032 0.00253 0.00041
Br35 -0.00080 -0.00181 0.00101
Br36 0.00062 0.00152 0.00081
Br37 0.01031 -0.06221 -0.00427
Br38 -0.00033 0.00067 0.00028
Br39 -0.00371 0.01559 0.00269
Br40 -0.00206 0.00018 0.00025
Br41 0.00129 0.00279 -0.00071
Br42 -0.00145 0.00103 -0.00208
La1 0.00108 -0.00054 -0.00011
La2 -0.00071 0.00092 0.00148
La3 -0.00700 0.00655 0.00327
La4 -0.00208 0.01899 -0.00724
Ce1 -0.00075 -0.00298 0.00087
Ce2 0.00145 0.00241 0.00039
Pb1 0.00282 0.00155 -0.00016
Pb2 0.00088 0.00264 0.00076
Pb3 0.00060 -0.00058 0.00110
Pb4 0.00026 -0.00077 0.00119
Pb5 0.00161 -0.00237 0.00110
Pb6 -0.00124 -0.00067 0.00031

Br37 moved by -0.00007 -0.01500 0.00001; energy -247009.339072
Zn1 -0.00148 -0.00037 0.00024
Zn2 0.00220 -0.00118 0.00007
Zn3 0.00025 -0.00146 -0.00063
Zn4 0.00190 -0.00015 0.00211
Zn5 -0.00293 -0.00025 -0.00109
Zn6 -0.00125 0.00375 -0.00043
Br1 0.00062 -0.00018 -0.00022
Br2 -0.00067 -0.00083 0.00022
Br3 0.00192 -0.00078 -0.00084
Br4 0.00078 0.00025 -0.00110
Br5 0.00145 -0.00098 -0.00052
Br6 0.00058 0.00034 -0.00150
Br7 -0.00042 0.00099 0.00004
Br8 -0.00185 0.00101 0.00067
Br9 0.00010 0.00060 0.00102
Br10 -0.00122 0.00127 0.00128
Br11 0.00009 -0.00027 -0.00075
Br12 0.00218 -0.00176 -0.00039
Br13 -0.00077 -0.00079 -0.00158
Br14 0.00039 0.00177 0.00038
Br15 -0.00180 0.00118 -0.00021
Br16 0.00046 -0.01213 -0.00735
Br17 -0.00253 -0.00011 0.00033
Br18 -0.00280 0.00049 -0.00115
Br19 -0.00122 -0.00024 -0.00042
Br20 -0.00050 0.00008 0.00084
Br21 -0.00223 -0.00239 0.00313
Br22 -0.00013 0.00052 0.00236
Br23 0.00183 0.00165 -0.00045
Br24 -0.00215 0.00201 0.00092
Br25 -0.00020 -0.00127 -0.00056
Br26 -0.00046 -0.00270 -0.00046
Br27 -0.00197 0.00081 -0.00104
Br28 0.00063 0.00059 -0.00074
Br29 0.00620 -0.00164 0.00094
Br30 -0.00052 -0.00021 0.00056
Br31 0.00023 -0.00263 -0.00167
Br32 0.00072 0.00032 0.00273
Br33 0.00124 0.00078 -0.00119
Br34 0.00014 0.00051 0.00115
Br35 -0.00109 0.00180 -0.00157
Br36 0.00115 0.00008 0.00007
Br37 -0.01097 0.06366 0.00414
Br38 -0.00034 0.00063 0.00104
Br39 0.00352 -0.01347 -0.00330
Br40 -0.00210 -0.00038 -0.00017
Br41 0.00156 0.00222 -0.00065
Br42 0.00072 -0.00072 0.00167
La1 0.00042 -0.00217 -0.00061
La2 -0.00075 0.00136 0.00128
La3 0.00758 -0.00964 -0.00350
La4 0.00088 -0.01922 0.00979
Ce1 0.00034 -0.00254 -0.00057
Ce2 0.00105 0.00032 0.00023
Pb1 -0.00060 -0.00268 -0.00064
Pb2 0.00242 -0.00353 -0.00166
Pb3 0.00067 -0.00188 0.00123
Pb4 -0.00199 -0.00033 -0.00015
Pb5 0.00130 -0.00091 -0.00111
Pb6 -0.00059 0.00082 -0.00020

Br37 moved by 0.00320 0.00565 0.01352; energy -247009.339181
Zn1 -0.00134 -0.00143 -0.00105
Zn2 0.00221 -0.00119 -0.00217
Zn3 -0.00185 -0.00281 -0.00178
Zn4 0.00218 -0.00112 0.00127
Zn5 -0.00187 -0.00174 -0.00108
Zn6 0.00183 -0.00068 0.00192
Br1 0.00056 -0.00034 0.00000
Br2 -0.00062 -0.00090 0.00082
Br3 0.00150 -0.00026 -0.00036
Br4 -0.00008 -0.00164 0.00105
Br5 0.00178 -0.00027 0.00028
Br6 0.00075 0.00060 0.00064
Br7 -0.00047 0.00079 0.00021
Br8 -0.00165 0.00127 0.00170
Br9 0.00018 0.00018 0.00108
Br10 -0.00147 0.00067 0.00075
Br11 0.00004 0.00002 0.00007
Br12 0.00073 -0.00079 -0.00003
Br13 -0.00114 0.00121 0.00154
Br14 0.00588 -0.00121 0.01313
Br15 -0.00005 0.00051 0.00093
Br16 -0.00139 0.01041 0.00326
Br17 -0.00232 -0.00005 0.00053
Br18 0.00425 0.00107 -0.00151
Br19 0.00172 0.00375 0.00393
Br20 -0.00033 0.00106 0.00124
Br21 -0.00166 -0.00073 0.00098
Br22 -0.00061 0.00122 0.00232
Br23 0.00175 0.00136 -0.00057
Br24 -0.00118 -0.00170 0.00109
Br25 -0.00031 -0.00050 -0.00172
Br26 0.00058 -0.00021 -0.00045
Br27 -0.00183 0.00094 -0.00033
Br28 0.00051 0.00024 -0.00020
Br29 0.00027 -0.00074 -0.00094
Br30 -0.00043 0.00014 0.00041
Br31 -0.00081 -0.00039 -0.00092
Br32 -0.00019 -0.00011 -0.00061
Br33 0.00113 0.00099 -0.00141
Br34 -0.00007 0.00243 -0.00025
Br35 -0.00009 -0.00148 0.00087
Br36 0.00078 0.00133 0.00063
Br37 0.00125 -0.02505 -0.04444
Br38 -0.00027 0.00026 0.00106
Br39 -0.00230 0.00944 0.00040
Br40 -0.00204 0.00010 0.00040
Br41 0.00134 0.00258 -0.00069
Br42 -0.00011 0.00021 -0.00167
La1 0.00033 -0.00040 -0.00299
La2 -0.00091 0.00143 0.00000
La3 -0.01008 0.00439 0.00815
La4 -0.00080 -0.00202 0.00865
Ce1 0.00046 -0.00221 0.00045
Ce2 0.00067 0.00177 0.00001
Pb1 0.00543 0.00153 0.00331
Pb2 -0.00027 0.00040 0.00154
Pb3 0.00094 -0.00119 -0.00032
Pb4 -0.00052 -0.00031 0.00160
Pb5 0.00092 -0.00116 0.00018
Pb6 -0.00089 0.00033 -0.00094

Br37 moved by -0.00320 -0.00565 -0.01352; energy -247009.339172
Zn1 -0.00161 -0.00032 0.00007
Zn2 0.00227 -0.00086 0.00048
Zn3 0.00147 -0.00086 -0.00034
Zn4 0.00198 0.00022 0.00247
Zn5 -0.00239 -0.00073 -0.00235
Zn6 -0.00030 0.00174 -0.00056
Br1 0.00067 0.00004 -0.00053
Br2 -0.00060 -0.00062 -0.00043
Br3 0.00196 -0.00078 -0.00093
Br4 0.00108 0.00112 -0.00237
Br5 0.00152 -0.00083 -0.00043
Br6 0.00077 0.00011 -0.00097
Br7 -0.00012 0.00100 -0.00028
Br8 -0.00204 0.00071 0.00001
Br9 -0.00016 0.00073 0.00081
Br10 -0.00114 0.00138 0.00137
Br11 0.00008 -0.00060 -0.00133
Br12 0.00305 -0.00255 -0.00055
Br13 -0.00078 -0.00078 -0.00153
Br14 -0.00492 0.00124 -0.01116
Br15 -0.00285 0.00126 -0.00158
Br16 0.00060 -0.01148 -0.00224
Br17 -0.00249 -0.00028 0.00025
Br18 -0.00393 -0.00087 -0.00017
Br19 -0.00314 -0.00290 -0.00310
Br20 -0.00056 -0.00013 0.00017
Br21 -0.00091 0.00234 -0.00119
Br22 -0.00010 0.00068 0.00277
Br23 0.00183 0.00165 -0.00081
Br24 0.00244 0.00217 -0.00311
Br25 -0.00025 -0.00086 -0.00014
Br26 0.00084 -0.00071 -0.00004
Br27 -0.00224 0.00036 -0.00136
Br28 0.00071 0.00096 -0.00145
Br29 -0.00006 -0.00003 0.00036
Br30 -0.00054 -0.00011 0.00015
Br31 -0.00150 -0.00002 -0.00001
Br32 -0.00004 0.00053 -0.00058
Br33 0.00119 0.00111 -0.00072
Br34 -0.00011 0.00063 0.00184
Br35 -0.00177 0.00146 -0.00142
Br36 0.00100 0.00028 0.00025
Br37 -0.00211 0.02550 0.04529
Br38 -0.00040 0.00103 0.00025
Br39 0.00218 -0.00764 -0.00116
Br40 -0.00213 -0.00030 -0.00032
Br41 0.00151 0.00243 -0.00065
Br42 -0.00059 0.00011 0.00131
La1 0.00118 -0.00227 0.00229
La2 -0.00055 0.00083 0.00280
La3 0.01057 -0.00740 -0.00857
La4 -0.00055 0.00303 -0.00697
Ce1 -0.00084 -0.00336 -0.00026
Ce2 0.00189 0.00086 0.00049
Pb1 -0.00305 -0.00253 -0.00413
Pb2 0.00375 -0.00133 -0.00268
Pb3 0.00033 -0.00126 0.00266
Pb4 -0.00119 -0.00079 -0.00057
Pb5 0.00202 -0.00213 -0.00018
Pb6 -0.00094 -0.00019 0.00107

Br38 moved by 0.01500 -0.00001 0.00000; energy -247009.339216
Zn1 -0.00318 -0.00102 0.00038
Zn2 0.00249 0.00000 -0.00061
Zn3 -0.00021 -0.00134 -0.00120
Zn4 0.00188 -0.00056 0.00174
Zn5 -0.00191 -0.00117 -0.00170
Zn6 0.00058 0.00041 0.00147
Br1 0.00689 -0.00009 0.00005
Br2 -0.00023 0.00060 -0.00168
Br3 0.00305 -0.00311 -0.00140
Br4 0.00289 -0.00168 0.00247
Br5 0.00277 0.00159 0.00235
Br6 0.00099 0.00054 -0.00049
Br7 0.00609 -0.00233 0.00183
Br8 -0.00202 0.00049 0.00098
Br9 0.00211 0.00324 -0.00275
Br10 -0.00109 0.00088 0.00127
Br11 0.00031 -0.00012 -0.00060
Br12 0.00199 -0.00161 -0.00032
Br13 -0.00103 0.00001 -0.00027
Br14 0.00054 -0.00006 0.00133
Br15 -0.00177 0.00193 -0.00131
Br16 -0.00058 -0.00063 0.00087
Br17 -0.00248 -0.00007 0.00034
Br18 0.00030 0.00046 -0.00129
Br19 -0.00094 0.00017 0.00046
Br20 -0.00121 -0.00053 0.00039
Br21 -0.00228 0.00099 0.00032
Br22 -0.00028 0.00102 0.00263
Br23 0.00264 0.00140 -0.00102
Br24 0.00084 0.00029 -0.00120
Br25 -0.00048 -0.00216 -0.00294
Br26 0.00094 -0.00079 -0.00050
Br27 -0.00273 0.00021 -0.00085
Br28 0.01012 0.00485 0.00091
Br29 -0.00024 -0.00037 -0.00032
Br30 -0.00059 0.00027 -0.00270
Br31 -0.00136 -0.00013 -0.00042
Br32 0.00084 0.00008 0.00377
Br33 0.00104 0.00087 -0.00143
Br34 -0.00010 0.00151 0.00093
Br35 -0.00081 0.00021 -0.00051
Br36 0.00112 0.00084 0.00022
Br37 -0.00037 0.00019 0.00040
Br38 -0.04412 0.01005 0.00774
Br39 -0.00007 0.00108 -0.00034
Br40 -0.00367 -0.00160 -0.00018
Br41 0.00196 0.00247 -0.00051
Br42 0.00031 0.00122 -0.00181
La1 0.00544 -0.00414 -0.00061
La2 0.01380 -0.00564 -0.00706
La3 0.00029 -0.00194 0.00060
La4 -0.00062 0.00069 0.00029
Ce1 -0.00117 -0.00257 -0.00213
Ce2 0.00081 0.00117 0.00093
Pb1 0.00139 -0.00043 -0.00045
Pb2 0.00252 0.00021 -0.00113
Pb3 -0.00263 -0.00244 0.00187
Pb4 -0.00158 -0.00107 0.00212
Pb5 0.00265 -0.00163 0.00128
Pb6 0.00017 -0.00074 -0.00020

Br38 moved by -0.01500 0.00001 0.00000; energy -247009.339231
Zn1 0.00025 -0.00073 -0.00135
Zn2 0.00200 -0.00205 -0.00111
Zn3 -0.00022 -0.00230 -0.00092
Zn4 0.00228 -0.00035 0.00199
Zn5 -0.00234 -0.00129 -0.00171
Zn6 0.00095 0.00064 -0.00008
Br1 -0.00567 -0.00018 -0.00060
Br2 -0.00100 -0.00214 0.00211
Br3 0.00043 0.00203 0.00010
Br4 -0.00185 0.00110 -0.00370
Br5 0.00052 -0.00273 -0.00254
Br6 0.00053 0.00016 0.00017
Br7 -0.00680 0.00424 -0.00194
Br8 -0.00165 0.00147 0.00075
Br9 -0.00211 -0.00229 0.00460
Br10 -0.00152 0.00116 0.00086
Br11 -0.00019 -0.00045 -0.00065
Br12 0.00176 -0.00170 -0.00025
Br13 -0.00089 0.00042 0.00029
Br14 0.00028 0.00012 0.00031
Br15 -0.00107 -0.00016 0.00070
Br16 -0.00023 -0.00016 0.00018
Br17 -0.00232 -0.00027 0.00042
Br18 0.00006 -0.00025 -0.00042
Br19 -0.00043 0.00074 0.00044
Br20 0.00035 0.00136 0.00100
Br21 -0.00029 0.00061 -0.00053
Br22 -0.00043 0.00088 0.00245
Br23 0.00091 0.00160 -0.00034
Br24 0.00042 0.00019 -0.00080
Br25 -0.00009 0.00080 0.00107
Br26 0.00048 -0.00014 0.00000
Br27 -0.00136 0.00109 -0.00083
Br28 -0.00862 -0.00351 -0.00250
Br29 0.00048 -0.00041 -0.00025
Br30 -0.00039 -0.00024 0.00323
Br31 -0.00094 -0.00029 -0.00052
Br32 -0.00102 0.00034 -0.00492
Br33 0.00128 0.00122 -0.00070
Br34 -0.00008 0.00154 0.00066
Br35 -0.00109 -0.00022 -0.00005
Br36 0.00065 0.00078 0.00065
Br37 -0.00016 0.00017 0.00022
Br38 0.04255 -0.00818 -0.00567
Br39 -0.00001 0.00057 -0.00042
Br40 -0.00052 0.00146 0.00029
Br41 0.00089 0.00253 -0.00084
Br42 -0.00101 -0.00088 0.00142
La1 -0.00394 0.00143 -0.00015
La2 -0.01433 0.00734 0.00917
La3 0.00048 -0.00117 -0.00097
La4 -0.00076 0.00036 0.00145
Ce1 0.00080 -0.00300 0.00232
Ce2 0.00173 0.00146 -0.00043
Pb1 0.00072 -0.00072 -0.00043
Pb2 0.00076 -0.00105 0.00033
Pb3 0.00391 -0.00003 0.00047
Pb4 -0.00014 -0.00004 -0.00108
Pb5 0.00024 -0.00167 -0.00120
Pb6 -0.00223 0.00075 0.00024

Br38 moved by 0.00007 0.01500 -0.00001; energy -247009.339095
Zn1 -0.00159 -0.00183 -0.00111
Zn2 0.00211 -0.00577 -0.00197
Zn3 0.00050 -0.00513 -0.00055
Zn4 0.00213 -0.00077 0.00162
Zn5 -0.00216 -0.00128 -0.00201
Zn6 0.00082 0.00060 0.00005
Br1 0.00020 -0.00227 0.00051
Br2 -0.00064 0.00006 -0.00104
Br3 0.00132 0.00076 -0.00020
Br4 -0.00159 0.00059 -0.00282
Br5 0.00215 0.00085 0.00142
Br6 0.00072 0.00100 -0.00021
Br7 -0.00603 0.00217 -0.00071
Br8 -0.00153 0.00340 0.00079
Br9 0.00300 -0.00132 -0.00119
Br10 -0.00126 0.00090 0.00073
Br11 -0.00003 -0.00012 -0.00042
Br12 0.00184 -0.00129 -0.00025
Br13 -0.00093 0.00115 0.00113
Br14 -0.00048 0.00084 -0.00372
Br15 -0.00052 0.00394 -0.00370
Br16 -0.00031 -0.00016 0.00023
Br17 -0.00310 0.00094 0.00079
Br18 0.00013 0.00008 -0.00099
Br19 0.00005 0.00162 0.00066
Br20 -0.00187 0.01374 0.00592
Br21 -0.00093 0.00062 -0.00019
Br22 -0.00036 0.00095 0.00261
Br23 0.00176 0.00125 -0.00097
Br24 0.00049 0.00011 -0.00108
Br25 -0.00022 -0.00035 -0.00029
Br26 0.00065 -0.00053 -0.00013
Br27 -0.00075 0.00297 -0.00096
Br28 0.00452 0.00088 -0.00003
Br29 0.00032 -0.00047 -0.00039
Br30 -0.00040 -0.00043 0.00227
Br31 -0.00109 -0.00028 -0.00047
Br32 -0.00051 -0.00180 -0.00103
Br33 0.00113 0.00098 -0.00100
Br34 -0.00005 0.00164 0.00078
Br35 -0.00087 0.00004 -0.00035
Br36 0.00086 0.00096 0.00077
Br37 -0.00032 0.00020 -0.00012
Br38 0.00862 -0.06129 0.00229
Br39 -0.00002 0.00098 -0.00023
Br40 -0.00251 0.01386 0.00514
Br41 0.00132 0.00241 -0.00054
Br42 -0.00072 -0.00038 0.00049
La1 -0.00194 0.02038 -0.00951
La2 -0.00595 0.00795 0.00323
La3 0.00041 -0.00177 -0.00019
La4 -0.00042 0.00114 0.00148
Ce1 0.00005 -0.00134 0.00017
Ce2 0.00083 0.00080 0.00134
Pb1 0.00037 -0.00172 0.00020
Pb2 0.00185 -0.00155 0.00019
Pb3 0.00183 -0.00101 0.00206
Pb4 -0.00079 0.00052 0.00040
Pb5 0.00071 0.00064 0.00104
Pb6 -0.00079 0.00090 0.00001

Br38 moved by -0.00007 -0.01500 0.00001; energy -247009.339082
Zn1 -0.00135 0.00007 0.00012
Zn2 0.00237 0.00374 0.00028
Zn3 -0.00091 0.00142 -0.00157
Zn4 0.00203 -0.00014 0.00211
Zn5 -0.00210 -0.00119 -0.00140
Zn6 0.00070 0.00044 0.00134
Br1 0.00103 0.00197 -0.00105
Br2 -0.00058 -0.00157 0.00143
Br3 0.00213 -0.00178 -0.00109
Br4 0.00261 -0.00114 0.00154
Br5 0.00115 -0.00195 -0.00156
Br6 0.00079 -0.00029 -0.00011
Br7 0.00536 -0.00037 0.00064
Br8 -0.00216 -0.00142 0.00096
Br9 -0.00298 0.00220 0.00308
Br10 -0.00135 0.00115 0.00138
Br11 0.00015 -0.00046 -0.00083
Br12 0.00191 -0.00202 -0.00032
Br13 -0.00098 -0.00073 -0.00114
Br14 0.00127 -0.00076 0.00522
Br15 -0.00236 -0.00224 0.00319
Br16 -0.00050 -0.00063 0.00082
Br17 -0.00173 -0.00125 0.00000
Br18 0.00022 0.00014 -0.00073
Br19 -0.00141 -0.00067 0.00025
Br20 0.00096 -0.01237 -0.00432
Br21 -0.00165 0.00098 -0.00003
Br22 -0.00035 0.00096 0.00247
Br23 0.00183 0.00176 -0.00041
Br24 0.00077 0.00037 -0.00092
Br25 -0.00035 -0.00104 -0.00161
Br26 0.00077 -0.00041 -0.00037
Br27 -0.00330 -0.00165 -0.00073
Br28 -0.00328 0.00029 -0.00159
Br29 -0.00007 -0.00032 -0.00019
Br30 -0.00057 0.00045 -0.00169
Br31 -0.00122 -0.00015 -0.00047
Br32 0.00031 0.00219 -0.00008
Br33 0.00120 0.00111 -0.00114
Br34 -0.00012 0.00141 0.00080
Br35 -0.00102 -0.00004 -0.00022
Br36 0.00091 0.00067 0.00012
Br37 -0.00022 0.00015 0.00074
Br38 -0.00916 0.06150 -0.00008
Br39 -0.00006 0.00068 -0.00053
Br40 -0.00162 -0.01450 -0.00525
Br41 0.00153 0.00259 -0.00080
Br42 0.00002 0.00072 -0.00090
La1 0.00322 -0.02178 0.00795
La2 0.00470 -0.00576 -0.00062
La3 0.00037 -0.00135 -0.00017
La4 -0.00095 -0.00007 0.00028
Ce1 -0.00042 -0.00423 0.00004
Ce2 0.00172 0.00181 -0.00081
Pb1 0.00172 0.00057 -0.00104
Pb2 0.00142 0.00068 -0.00100
Pb3 -0.00055 -0.00143 0.00025
Pb4 -0.00093 -0.00161 0.00063
Pb5 0.00219 -0.00391 -0.00095
Pb6 -0.00114 -0.00081 0.00005

Br38 moved by 0.00320 0.00565 0.01352; energy -247009.339220
Zn1 -0.00169 -0.00144 -0.00121
Zn2 0.00191 -0.00271 -0.00174
Zn3 0.00067 -0.00438 0.00029
Zn4 0.00226 -0.00099 0.00227
Zn5 -0.00210 -0.00149 -0.00235
Zn6 0.00085 0.00067 -0.00138
Br1 0.00020 -0.00158 0.00022
Br2 -0.00035 0.00022 -0.00176
Br3 0.00143 0.00060 -0.00029
Br4 0.00111 -0.00075 -0.00186
Br5 0.00204 0.00044 0.00101
Br6 0.00077 0.00072 0.00003
Br7 -0.00027 0.00090 -0.00075
Br8 -0.00147 0.00119 -0.00014
Br9 -0.00216 -0.00131 0.00307
Br10 -0.00143 0.00088 0.00122
Br11 0.00006 -0.00033 -0.00120
Br12 0.00189 -0.00167 -0.00038
Br13 -0.00093 0.00058 0.00073
Br14 0.00038 -0.00010 0.00105
Br15 -0.00197 -0.00089 0.00103
Br16 -0.00034 -0.00028 0.00138
Br17 -0.00290 0.00045 0.00044
Br18 0.00010 -0.00030 -0.00031
Br19 -0.00022 0.00118 0.00034
Br20 -0.00195 0.01167 0.00220
Br21 0.00015 0.00058 0.00065
Br22 -0.00045 0.00107 0.00275
Br23 0.00152 0.00119 -0.00100
Br24 0.00080 -0.00009 -0.00082
Br25 0.00017 0.00186 0.00284
Br26 0.00079 0.00021 0.00035
Br27 -0.00227 0.00074 -0.00097
Br28 0.00529 0.00223 -0.00156
Br29 0.00001 -0.00052 -0.00005
Br30 -0.00062 -0.00015 0.00161
Br31 -0.00135 0.00009 -0.00012
Br32 0.00513 -0.00131 0.01065
Br33 0.00128 0.00132 -0.00060
Br34 -0.00006 0.00159 0.00124
Br35 -0.00114 -0.00020 0.00003
Br36 0.00087 0.00090 0.00101
Br37 -0.00012 -0.00016 0.00068
Br38 -0.00006 -0.01955 -0.04136
Br39 0.00011 0.00067 0.00002
Br40 -0.00239 0.00872 0.00271
Br41 0.00101 0.00299 -0.00070
Br42 -0.00153 -0.00188 0.00301
La1 0.00072 -0.00469 0.00796
La2 -0.00881 0.00573 0.00946
La3 0.00006 -0.00089 -0.00208
La4 -0.00122 0.00088 -0.00191
Ce1 -0.00084 -0.00255 0.00000
Ce2 0.00216 0.00195 0.00110
Pb1 0.00108 -0.00051 -0.00145
Pb2 0.00117 -0.00005 -0.00074
Pb3 0.00096 -0.00082 0.00276
Pb4 -0.00035 -0.00028 -0.00109
Pb5 0.00043 -0.00126 0.00021
Pb6 0.00162 0.00087 0.00348

Br38 moved by -0.00320 -0.00565 -0.01352; energy -247009.339197
Zn1 -0.00126 -0.00033 0.00021
Zn2 0.00257 0.00066 0.00004
Zn3 -0.00107 0.00067 -0.00239
Zn4 0.00191 0.00007 0.00148
Zn5 -0.00216 -0.00098 -0.00107
Zn6 0.00068 0.00038 0.00273
Br1 0.00101 0.00128 -0.00076
Br2 -0.00088 -0.00175 0.00214
Br3 0.00202 -0.00162 -0.00099
Br4 -0.00012 0.00020 0.00056
Br5 0.00126 -0.00153 -0.00115
Br6 0.00074 -0.00001 -0.00034
Br7 -0.00027 0.00088 0.00069
Br8 -0.00221 0.00078 0.00185
Br9 0.00217 0.00223 -0.00116
Br10 -0.00119 0.00116 0.00090
Br11 0.00006 -0.00025 -0.00006
Br12 0.00186 -0.00164 -0.00019
Br13 -0.00098 -0.00014 -0.00070
Br14 0.00043 0.00016 0.00058
Br15 -0.00089 0.00263 -0.00162
Br16 -0.00047 -0.00050 -0.00033
Br17 -0.00191 -0.00077 0.00033
Br18 0.00025 0.00051 -0.00140
Br19 -0.00114 -0.00024 0.00056
Br20 0.00103 -0.01046 -0.00076
Br21 -0.00268 0.00101 -0.00082
Br22 -0.00026 0.00083 0.00233
Br23 0.00205 0.00181 -0.00039
Br24 0.00045 0.00057 -0.00117
Br25 -0.00072 -0.00317 -0.00463
Br26 0.00063 -0.00113 -0.00083
Br27 -0.00181 0.00055 -0.00071
Br28 -0.00402 -0.00102 -0.00012
Br29 0.00025 -0.00026 -0.00052
Br30 -0.00035 0.00017 -0.00102
Br31 -0.00095 -0.00051 -0.00081
Br32 -0.00551 0.00178 -0.01214
Br33 0.00105 0.00078 -0.00153
Br34 -0.00011 0.00147 0.00035
Br35 -0.00077 0.00019 -0.00059
Br36 0.00091 0.00072 -0.00012
Br37 -0.00041 0.00051 -0.00005
Br38 -0.00049 0.02085 0.04258
Br39 -0.00018 0.00098 -0.00077
Br40 -0.00175 -0.00909 -0.00266
Br41 0.00182 0.00203 -0.00065
Br42 0.00080 0.00216 -0.00333
La1 0.00077 0.00206 -0.00861
La2 0.00766 -0.00361 -0.00670
La3 0.00070 -0.00221 0.00166
La4 -0.00016 0.00016 0.00366
Ce1 0.00045 -0.00301 0.00023
Ce2 0.00040 0.00067 -0.00057
Pb1 0.00102 -0.00064 0.00056
Pb2 0.00209 -0.00080 -0.00006
Pb3 0.00030 -0.00162 -0.00045
Pb4 -0.00135 -0.00081 0.00209
Pb5 0.00236 -0.00199 0.00002
Pb6 -0.00366 -0.00085 -0.00339

Br39 moved by 0.01500 -0.00001 0.00000; energy -247009.338956
Zn1 0.00049 -0.00055 0.00271
Zn2 0.00249 -0.00076 -0.00239
Zn3 -0.00011 -0.00172 -0.00133
Zn4 0.00186 -0.00048 0.00204
Zn5 -0.00315 -0.00154 -0.00115
Zn6 0.02795 -0.03177 0.00715
Br1 0.00054 -0.00006 -0.00033
Br2 -0.00065 -0.00082 0.00040
Br3 0.00207 -0.00079 -0.00122
Br4 0.00054 -0.00034 -0.00101
Br5 0.00082 -0.00086 -0.00052
Br6 0.00123 0.00159 -0.00262
Br7 -0.00050 0.00090 0.00001
Br8 -0.00184 0.00096 0.00109
Br9 0.00017 0.00032 0.00087
Br10 -0.00078 0.00091 0.00054
Br11 0.00009 -0.00029 -0.00077
Br12 0.00203 -0.00168 -0.00031
Br13 0.00417 0.00061 0.00458
Br14 0.00060 -0.00072 0.00173
Br15 -0.00175 0.00097 -0.00024
Br16 -0.00044 -0.00076 0.00019
Br17 -0.00247 -0.00022 0.00053
Br18 0.00064 0.00118 0.00017
Br19 -0.00078 0.00036 0.00035
Br20 -0.00051 0.00032 0.00118
Br21 -0.00124 0.00086 -0.00271
Br22 -0.00020 0.00100 0.00236
Br23 0.00196 0.00143 -0.00048
Br24 -0.00006 0.00151 -0.00162
Br25 0.00049 -0.00318 0.00326
Br26 0.00045 -0.00062 0.00034
Br27 -0.00181 0.00025 -0.00061
Br28 0.00072 0.00076 -0.00119
Br29 0.00060 -0.00080 -0.00019
Br30 -0.00031 -0.00028 -0.00004
Br31 0.00025 0.00292 -0.00058
Br32 -0.00017 0.00005 -0.00031
Br33 0.00162 0.00117 -0.00100
Br34 0.00054 0.00167 0.00036
Br35 0.00504 -0.00046 0.00004
Br36 0.02049 -0.00146 -0.00735
Br37 -0.00169 -0.00344 -0.00033
Br38 -0.00037 0.00067 0.00082
Br39 -0.07869 0.02238 -0.00368
Br40 -0.00208 0.00022 0.00022
Br41 0.00165 0.00260 -0.00075
Br42 0.00110 0.00061 0.00267
La1 0.00058 -0.00106 -0.00134
La2 -0.00098 0.00137 0.00187
La3 0.02096 0.01118 -0.00129
La4 0.00073 0.00071 0.00012
Ce1 -0.00130 -0.00291 0.00086
Ce2 0.00080 0.00107 -0.00054
Pb1 -0.00405 0.00154 -0.00170
Pb2 0.00149 -0.00021 0.00032
Pb3 0.00024 -0.00169 0.00172
Pb4 -0.00167 -0.00041 0.00050
Pb5 0.00297 -0.00222 -0.00122
Pb6 -0.00076 0.00002 -0.00021

Br39 moved by -0.01500 0.00001 0.00000; energy -247009.338948
Zn1 -0.00347 -0.00121 -0.00366
Zn2 0.00200 -0.00128 0.00064
Zn3 -0.00030 -0.00196 -0.00080
Zn4 0.00230 -0.00042 0.00169
Zn5 -0.00111 -0.00095 -0.00227
Zn6 -0.02724 0.03462 -0.00619
Br1 0.00070 -0.00025 -0.00020
Br2 -0.00058 -0.00070 -0.00001
Br3 0.00140 -0.00024 -0.00007
Br4 0.00045 -0.00021 -0.00028
Br5 0.00248 -0.00028 0.00031
Br6 0.00030 -0.00086 0.00230
Br7 -0.00009 0.00090 -0.00008
Br8 -0.00184 0.00102 0.00065
Br9 -0.00015 0.00058 0.00102
Br10 -0.00183 0.00114 0.00156
Br11 0.00003 -0.00029 -0.00048
Br12 0.00172 -0.00164 -0.00026
Br13 -0.00592 -0.00016 -0.00440
Br14 0.00021 0.00077 -0.00011
Br15 -0.00111 0.00080 -0.00035
Br16 -0.00037 -0.00003 0.00086
Br17 -0.00234 -0.00012 0.00024
Br18 -0.00030 -0.00097 -0.00189
Br19 -0.00059 0.00057 0.00055
Br20 -0.00037 0.00062 0.00024
Br21 -0.00136 0.00074 0.00249
Br22 -0.00051 0.00090 0.00271
Br23 0.00163 0.00157 -0.00091
Br24 0.00132 -0.00105 -0.00037
Br25 -0.00101 0.00182 -0.00505
Br26 0.00098 -0.00037 -0.00085
Br27 -0.00226 0.00105 -0.00107
Br28 0.00050 0.00044 -0.00046
Br29 -0.00034 0.00000 -0.00038
Br30 -0.00066 0.00031 0.00062
Br31 -0.00255 -0.00329 -0.00035
Br32 -0.00005 0.00036 -0.00085
Br33 0.00071 0.00093 -0.00113
Br34 -0.00068 0.00140 0.00120
Br35 -0.00682 0.00044 -0.00059
Br36 -0.01924 0.00320 0.00841
Br37 0.00113 0.00380 0.00095
Br38 -0.00031 0.00063 0.00050
Br39 0.08048 -0.02164 0.00299
Br40 -0.00209 -0.00041 -0.00013
Br41 0.00120 0.00241 -0.00060
Br42 -0.00183 -0.00029 -0.00308
La1 0.00092 -0.00162 0.00059
La2 -0.00048 0.00090 0.00090
La3 -0.02096 -0.01524 0.00102
La4 -0.00206 0.00037 0.00164
Ce1 0.00092 -0.00265 -0.00063
Ce2 0.00175 0.00156 0.00108
Pb1 0.00609 -0.00267 0.00080
Pb2 0.00178 -0.00063 -0.00111
Pb3 0.00102 -0.00077 0.00061
Pb4 -0.00007 -0.00066 0.00053
Pb5 -0.00003 -0.00111 0.00119
Pb6 -0.00106 0.00014 0.00035

Br39 moved by 0.00007 0.01500 -0.00001; energy -247009.338964
Zn1 -0.00186 0.00103 -0.00253
Zn2 0.00219 -0.00069 -0.00048
Zn3 -0.00035 -0.00217 -0.00061
Zn4 0.00210 -0.00100 0.00227
Zn5 -0.00287 -0.00063 -0.00085
Zn6 -0.02208 0.03701 -0.00668
Br1 0.00044 0.00013 -0.00028
Br2 -0.00064 -0.00073 0.00061
Br3 0.00162 -0.00061 -0.00036
Br4 0.00049 -0.00040 -0.00048
Br5 0.00165 0.00180 0.00483
Br6 0.00219 0.00014 -0.00323
Br7 -0.00045 0.00107 -0.00019
Br8 -0.00184 0.00097 0.00064
Br9 -0.00005 0.00074 0.00092
Br10 -0.00130 0.00093 0.00160
Br11 0.00005 -0.00026 -0.00106
Br12 0.00182 -0.00144 -0.00028
Br13 -0.00105 -0.00064 -0.00041
Br14 -0.00014 0.00106 -0.00038
Br15 -0.00134 0.00060 -0.00009
Br16 -0.00040 0.00080 0.00086
Br17 -0.00254 0.00024 0.00040
Br18 0.00092 0.00154 0.00056
Br19 -0.00048 0.00075 0.00069
Br20 -0.00044 0.00045 0.00001
Br21 -0.00098 0.00023 0.00055
Br22 -0.00036 0.00095 0.00238
Br23 0.00151 0.00134 -0.00024
Br24 0.00018 0.00258 -0.00175
Br25 -0.00464 0.00288 -0.01140
Br26 -0.00092 0.00311 -0.00045
Br27 -0.00195 0.00066 -0.00101
Br28 0.00072 0.00077 -0.00121
Br29 -0.00031 0.00065 -0.00050
Br30 -0.00040 0.00034 0.00040
Br31 0.00193 0.00496 -0.00069
Br32 -0.00009 0.00069 -0.00075
Br33 0.00133 0.00130 -0.00090
Br34 0.00008 0.00084 0.00084
Br35 0.00114 0.00006 -0.00168
Br36 -0.00820 -0.00224 0.00436
Br37 -0.00306 0.01446 0.00428
Br38 -0.00009 0.00080 0.00037
Br39 0.02304 -0.07912 0.00630
Br40 -0.00202 -0.00029 -0.00004
Br41 0.00104 0.00250 -0.00079
Br42 0.00051 -0.00098 0.00264
La1 0.00095 -0.00198 0.00111
La2 -0.00065 0.00090 0.00114
La3 0.00878 0.01393 -0.00040
La4 -0.00067 -0.00454 0.00187
Ce1 -0.00027 -0.00217 0.00019
Ce2 0.00118 0.00110 -0.00110
Pb1 0.00339 0.00040 -0.00051
Pb2 0.00197 -0.00094 -0.00207
Pb3 0.00045 -0.00210 0.00229
Pb4 0.00001 -0.00275 0.00059
Pb5 0.00193 0.00193 0.00159
Pb6 -0.00116 -0.00095 -0.00091

Br39 moved by -0.00007 -0.01500 0.00001; energy -247009.338945
Zn1 -0.00109 -0.00279 0.00158
Zn2 0.00228 -0.00136 -0.00120
Zn3 -0.00007 -0.00152 -0.00150
Zn4 0.00207 0.00009 0.00147
Zn5 -0.00139 -0.00181 -0.00256
Zn6 0.02141 -0.03366 0.00749
Br1 0.00079 -0.00044 -0.00026
Br2 -0.00060 -0.00078 -0.00024
Br3 0.00185 -0.00043 -0.00093
Br4 0.00051 -0.00015 -0.00082
Br5 0.00164 -0.00289 -0.00491
Br6 -0.00068 0.00060 0.00293
Br7 -0.00014 0.00073 0.00013
Br8 -0.00184 0.00101 0.00109
Br9 0.00007 0.00017 0.00097
Br10 -0.00127 0.00111 0.00050
Br11 0.00007 -0.00032 -0.00020
Br12 0.00193 -0.00189 -0.00030
Br13 -0.00090 0.00108 0.00040
Br14 0.00097 -0.00101 0.00199
Br15 -0.00150 0.00116 -0.00051
Br16 -0.00042 -0.00160 0.00018
Br17 -0.00227 -0.00058 0.00036
Br18 -0.00057 -0.00133 -0.00230
Br19 -0.00089 0.00017 0.00020
Br20 -0.00044 0.00049 0.00140
Br21 -0.00158 0.00137 -0.00072
Br22 -0.00035 0.00094 0.00269
Br23 0.00209 0.00166 -0.00114
Br24 0.00107 -0.00210 -0.00024
Br25 0.00402 -0.00422 0.00943
Br26 0.00229 -0.00396 -0.00004
Br27 -0.00212 0.00065 -0.00068
Br28 0.00049 0.00042 -0.00044
Br29 0.00057 -0.00143 -0.00008
Br30 -0.00057 -0.00032 0.00017
Br31 -0.00414 -0.00525 -0.00026
Br32 -0.00013 -0.00027 -0.00040
Br33 0.00099 0.00079 -0.00123
Br34 -0.00026 0.00221 0.00074
Br35 -0.00309 -0.00006 0.00114
Br36 0.01001 0.00384 -0.00350
Br37 0.00258 -0.01460 -0.00384
Br38 -0.00059 0.00050 0.00095
Br39 -0.02023 0.07951 -0.00636
Br40 -0.00215 0.00009 0.00012
Br41 0.00181 0.00250 -0.00057
Br42 -0.00121 0.00131 -0.00304
La1 0.00055 -0.00071 -0.00184
La2 -0.00081 0.00137 0.00163
La3 -0.00876 -0.01774 0.00007
La4 -0.00071 0.00560 -0.00013
Ce1 -0.00013 -0.00337 0.00007
Ce2 0.00134 0.00160 0.00171
Pb1 -0.00122 -0.00164 -0.00035
Pb2 0.00128 0.00008 0.00129
Pb3 0.00082 -0.00036 0.00003
Pb4 -0.00171 0.00167 0.00044
Pb5 0.00098 -0.00521 -0.00160
Pb6 -0.00067 0.00109 0.00103

Br39 moved by 0.00320 0.00565 0.01352; energy -247009.339333
Zn1 -0.00069 -0.00061 -0.00080
Zn2 0.00239 -0.00074 -0.00129
Zn3 -0.00026 -0.00174 -0.00131
Zn4 0.00197 -0.00041 0.00170
Zn5 -0.00246 -0.00112 -0.00123
Zn6 0.00347 -0.00097 0.00088
Br1 0.00036 0.00000 -0.00024
Br2 -0.00065 -0.00081 0.00084
Br3 0.00163 -0.00046 -0.00058
Br4 0.00047 -0.00024 -0.00032
Br5 0.00149 0.00400 0.00740
Br6 -0.00072 -0.00142 0.00107
Br7 -0.00021 0.00097 -0.00003
Br8 -0.00184 0.00095 0.00098
Br9 -0.00004 0.00050 0.00093
Br10 -0.00106 0.00107 0.00106
Br11 0.00006 -0.00030 -0.00045
Br12 0.00188 -0.00156 -0.00023
Br13 0.00265 0.00022 0.00246
Br14 0.00041 0.00003 0.00075
Br15 -0.00144 0.00095 -0.00020
Br16 -0.00043 -0.00011 0.00050
Br17 -0.00241 -0.00021 0.00050
Br18 0.00038 0.00061 -0.00060
Br19 -0.00066 0.00053 0.00059
Br20 -0.00049 0.00028 0.00104
Br21 -0.00318 0.00127 0.00445
Br22 -0.00029 0.00093 0.00242
Br23 0.00165 0.00161 -0.00002
Br24 0.00030 0.00129 -0.00150
Br25 0.00082 -0.00332 0.00246
Br26 0.00011 0.00137 -0.00017
Br27 -0.00202 0.00047 -0.00077
Br28 0.00055 0.00049 -0.00048
Br29 0.00001 -0.00019 -0.00038
Br30 -0.00043 0.00013 0.00021
Br31 0.00010 0.00198 -0.00081
Br32 -0.00011 0.00037 -0.00068
Br33 0.00127 0.00111 -0.00110
Br34 0.00003 0.00138 0.00059
Br35 0.00107 -0.00012 -0.00064
Br36 -0.00179 0.00000 -0.00085
Br37 -0.00182 0.00751 0.00140
Br38 -0.00021 0.00085 0.00091
Br39 -0.01189 -0.01848 -0.02137
Br40 -0.00204 -0.00005 0.00009
Br41 0.00153 0.00237 -0.00065
Br42 0.00170 0.00095 0.00218
La1 0.00069 -0.00145 -0.00050
La2 -0.00060 0.00098 0.00105
La3 0.00758 0.00662 0.00262
La4 -0.00050 -0.00102 0.00158
Ce1 0.00024 -0.00247 -0.00014
Ce2 0.00096 0.00083 -0.00071
Pb1 0.00009 0.00045 -0.00068
Pb2 0.00178 -0.00067 -0.00084
Pb3 0.00077 -0.00087 0.00093
Pb4 -0.00068 -0.00120 0.00081
Pb5 0.00167 -0.00146 -0.00137
Pb6 -0.00118 -0.00111 -0.00148

Br39 moved by -0.00320 -0.00565 -0.01352; energy -247009.339335
Zn1 -0.00225 -0.00114 -0.00016
Zn2 0.00209 -0.00131 -0.00041
Zn3 -0.00016 -0.00194 -0.00081
Zn4 0.00219 -0.00050 0.00203
Zn5 -0.00180 -0.00135 -0.00219
Zn6 -0.00167 0.00167 0.00058
Br1 0.00086 -0.00031 -0.00029
Br2 -0.00058 -0.00070 -0.00044
Br3 0.00183 -0.00057 -0.00071
Br4 0.00052 -0.00030 -0.00097
Br5 0.00179 -0.00492 -0.00728
Br6 0.00221 0.00211 -0.00136
Br7 -0.00037 0.00083 -0.00004
Br8 -0.00184 0.00103 0.00075
Br9 0.00005 0.00040 0.00097
Br10 -0.00155 0.00097 0.00106
Br11 0.00006 -0.00028 -0.00080
Br12 0.00187 -0.00175 -0.00034
Br13 -0.00447 0.00021 -0.00239
Br14 0.00040 0.00004 0.00083
Br15 -0.00141 0.00081 -0.00040
Br16 -0.00038 -0.00067 0.00055
Br17 -0.00240 -0.00012 0.00027
Br18 -0.00002 -0.00038 -0.00110
Br19 -0.00071 0.00039 0.00032
Br20 -0.00039 0.00066 0.00038
Br21 0.00068 0.00031 -0.00483
Br22 -0.00042 0.00097 0.00266
Br23 0.00193 0.00140 -0.00135
Br24 0.00095 -0.00081 -0.00050
Br25 -0.00138 0.00197 -0.00432
Br26 0.00131 -0.00229 -0.00032
Br27 -0.00206 0.00084 -0.00092
Br28 0.00067 0.00070 -0.00117
Br29 0.00025 -0.00060 -0.00019
Br30 -0.00054 -0.00011 0.00036
Br31 -0.00239 -0.00238 -0.00014
Br32 -0.00010 0.00005 -0.00048
Br33 0.00105 0.00098 -0.00103
Br34 -0.00020 0.00167 0.00100
Br35 -0.00297 0.00011 0.00008
Br36 0.00363 0.00161 0.00170
Br37 0.00131 -0.00731 -0.00079
Br38 -0.00046 0.00045 0.00041
Br39 0.01151 0.02057 0.02035
Br40 -0.00213 -0.00015 0.00000
Br41 0.00132 0.00263 -0.00070
Br42 -0.00247 -0.00065 -0.00261
La1 0.00081 -0.00125 -0.00022
La2 -0.00085 0.00129 0.00171
La3 -0.00688 -0.00982 -0.00290
La4 -0.00086 0.00207 0.00018
Ce1 -0.00062 -0.00311 0.00033
Ce2 0.00159 0.00181 0.00123
Pb1 0.00197 -0.00158 -0.00019
Pb2 0.00148 -0.00018 0.00004
Pb3 0.00050 -0.00159 0.00140
Pb4 -0.00104 0.00011 0.00022
Pb5 0.00125 -0.00184 0.00136
Pb6 -0.00066 0.00123 0.00157

Br40 moved by 0.01500 -0.00001 0.00000; energy -247009.339170
Zn1 -0.00461 -0.00127 0.00244
Zn2 0.00771 -0.00661 -0.00310
Zn3 0.00090 -0.00211 0.00032
Zn4 0.00191 -0.00054 0.00186
Zn5 -0.00198 -0.00115 -0.00164
Zn6 0.00059 0.00050 0.00056
Br1 0.00955 -0.00149 0.00069
Br2 0.00072 -0.00026 -0.00131
Br3 0.01345 -0.00319 -0.00510
Br4 0.00160 0.00005 0.00165
Br5 0.00736 0.00086 0.00179
Br6 0.00109 0.00001 -0.00046
Br7 0.00003 0.00089 0.00012
Br8 0.00056 0.00791 -0.00072
Br9 -0.00027 0.00164 0.00037
Br10 -0.00108 0.00096 0.00113
Br11 0.00014 -0.00019 -0.00059
Br12 0.00203 -0.00154 -0.00037
Br13 -0.00223 0.00003 0.00001
Br14 0.00033 -0.00005 0.00101
Br15 -0.00153 0.00076 -0.00131
Br16 -0.00050 -0.00052 0.00080
Br17 -0.00245 -0.00013 0.00016
Br18 0.00027 0.00034 -0.00137
Br19 -0.00056 -0.00158 0.00296
Br20 -0.00063 0.00067 0.00053
Br21 -0.00148 0.00086 -0.00006
Br22 -0.00032 0.00098 0.00256
Br23 0.00251 0.00119 -0.00198
Br24 0.00074 0.00021 -0.00099
Br25 -0.00027 -0.00069 -0.00099
Br26 0.00086 -0.00060 -0.00019
Br27 -0.00231 -0.00091 -0.00077
Br28 0.00098 0.00118 -0.00040
Br29 -0.00014 -0.00034 -0.00029
Br30 0.00064 0.00137 -0.00283
Br31 -0.00127 -0.00017 -0.00047
Br32 -0.00023 -0.00045 0.00004
Br33 0.00110 0.00098 -0.00131
Br34 -0.00009 0.00146 0.00090
Br35 -0.00095 0.00013 -0.00036
Br36 0.00132 0.00093 0.00045
Br37 -0.00030 0.00020 0.00036
Br38 -0.00192 0.00022 0.00086
Br39 -0.00003 0.00089 -0.00036
Br40 -0.04844 -0.00485 0.00504
Br41 0.00158 0.00245 -0.00068
Br42 -0.00040 0.00015 -0.00045
La1 0.00267 -0.00209 -0.00088
La2 0.01192 0.01054 0.00046
La3 0.00026 -0.00158 0.00005
La4 -0.00068 0.00054 0.00029
Ce1 -0.00098 -0.00310 -0.00040
Ce2 0.00098 0.00132 0.00174
Pb1 0.00108 -0.00063 -0.00056
Pb2 0.00220 -0.00032 -0.00093
Pb3 -0.00026 -0.00107 0.00113
Pb4 -0.00147 -0.00156 0.00145
Pb5 0.00170 -0.00152 0.00011
Pb6 -0.00141 0.00029 -0.00097

Br40 moved by -0.01500 0.00001 0.00000; energy -247009.339234
Zn1 0.00168 -0.00047 -0.00340
Zn2 -0.00338 0.00459 0.00138
Zn3 -0.00133 -0.00160 -0.00241
Zn4 0.00225 -0.00038 0.00188
Zn5 -0.00228 -0.00131 -0.00177
Zn6 0.00093 0.00056 0.00083
Br1 -0.00840 0.00120 -0.00126
Br2 -0.00200 -0.00127 0.00174
Br3 -0.00964 0.00206 0.00371
Br4 -0.00060 -0.00060 -0.00290
Br5 -0.00419 -0.00198 -0.00202
Br6 0.00043 0.00069 0.00014
Br7 -0.00062 0.00092 -0.00018
Br8 -0.00420 -0.00593 0.00242
Br9 0.00027 -0.00070 0.00151
Br10 -0.00154 0.00108 0.00101
Br11 -0.00002 -0.00039 -0.00066
Br12 0.00172 -0.00177 -0.00020
Br13 0.00032 0.00050 0.00017
Br14 0.00048 0.00013 0.00057
Br15 -0.00132 0.00100 0.00071
Br16 -0.00031 -0.00027 0.00024
Br17 -0.00235 -0.00020 0.00061
Br18 0.00008 -0.00012 -0.00034
Br19 -0.00083 0.00250 -0.00208
Br20 -0.00026 0.00029 0.00088
Br21 -0.00109 0.00074 -0.00015
Br22 -0.00039 0.00093 0.00253
Br23 0.00106 0.00183 0.00063
Br24 0.00052 0.00028 -0.00101
Br25 -0.00029 -0.00067 -0.00087
Br26 0.00055 -0.00032 -0.00031
Br27 -0.00175 0.00225 -0.00091
Br28 0.00025 0.00002 -0.00123
Br29 0.00039 -0.00044 -0.00028
Br30 -0.00161 -0.00134 0.00336
Br31 -0.00104 -0.00026 -0.00047
Br32 0.00001 0.00088 -0.00121
Br33 0.00123 0.00111 -0.00082
Br34 -0.00008 0.00159 0.00070
Br35 -0.00097 -0.00013 -0.00021
Br36 0.00045 0.00069 0.00042
Br37 -0.00022 0.00016 0.00026
Br38 0.00123 0.00111 0.00047
Br39 -0.00004 0.00076 -0.00040
Br40 0.04394 0.00365 -0.00488
Br41 0.00127 0.00256 -0.00067
Br42 -0.00031 0.00017 0.00007
La1 -0.00117 -0.00066 0.00017
La2 -0.01270 -0.00754 0.00223
La3 0.00051 -0.00152 -0.00042
La4 -0.00069 0.00050 0.00148
Ce1 0.00061 -0.00247 0.00058
Ce2 0.00157 0.00132 -0.00124
Pb1 0.00102 -0.00057 -0.00035
Pb2 0.00108 -0.00051 0.00015
Pb3 0.00154 -0.00141 0.00120
Pb4 -0.00024 0.00047 -0.00041
Pb5 0.00122 -0.00177 -0.00012
Pb6 -0.00072 0.00007 0.00112

Br40 moved by 0.00007 0.01500 -0.00001; energy -247009.338849
Zn1 -0.00145 -0.00074 -0.00080
Zn2 -0.00447 0.04026 0.01579
Zn3 0.00025 -0.00292 0.00221
Zn4 0.00220 -0.00071 0.00212
Zn5 -0.00206 -0.00077 -0.00166
Zn6 0.00069 0.00113 0.00053
Br1 0.00133 0.00140 -0.00202
Br2 -0.00027 -0.00192 0.00070
Br3 -0.00125 -0.00227 0.00004
Br4 0.00131 -0.00050 0.00178
Br5 0.00219 -0.00135 -0.00018
Br6 0.00082 0.00048 -0.00013
Br7 0.00000 0.00218 -0.00016
Br8 0.00484 0.01410 -0.00224
Br9 -0.00067 0.00271 0.00044
Br10 -0.00163 0.00097 0.00190
Br11 0.00011 0.00008 -0.00052
Br12 0.00174 -0.00183 -0.00034
Br13 -0.00103 0.00652 0.01166
Br14 0.00054 0.00086 0.00063
Br15 -0.00151 0.00055 0.00058
Br16 -0.00046 -0.00058 0.00027
Br17 -0.00200 -0.00051 -0.00009
Br18 0.00031 0.00030 -0.00101
Br19 -0.00319 0.00296 -0.00520
Br20 -0.00074 0.00229 0.00037
Br21 -0.00124 0.00079 0.00012
Br22 -0.00038 0.00102 0.00260
Br23 0.00165 0.00161 0.00025
Br24 0.00068 0.00061 -0.00118
Br25 -0.00024 -0.00053 -0.00061
Br26 0.00082 -0.00064 -0.00032
Br27 -0.00215 0.00411 -0.00029
Br28 0.00102 0.00137 -0.00033
Br29 -0.00015 0.00024 -0.00045
Br30 0.00058 0.00096 -0.00319
Br31 -0.00109 -0.00040 -0.00058
Br32 -0.00063 0.00174 -0.00171
Br33 0.00101 0.00090 -0.00138
Br34 -0.00008 0.00138 0.00168
Br35 -0.00161 0.00028 -0.00025
Br36 0.00099 0.00067 0.00051
Br37 0.00017 0.00046 0.00031
Br38 -0.00187 0.01508 0.00507
Br39 0.00028 0.00064 -0.00032
Br40 -0.00698 -0.09266 -0.02624
Br41 0.00141 0.00274 -0.00066
Br42 -0.00036 0.00005 0.00028
La1 0.00141 -0.00783 0.00044
La2 0.00666 0.01383 0.00215
La3 0.00048 -0.00182 -0.00062
La4 -0.00079 -0.00007 0.00208
Ce1 -0.00039 -0.00345 -0.00150
Ce2 0.00144 0.00214 -0.00019
Pb1 0.00091 -0.00391 -0.00271
Pb2 0.00181 0.00140 -0.00016
Pb3 0.00068 -0.00355 0.00119
Pb4 -0.00099 -0.00185 0.00196
Pb5 0.00163 -0.00239 -0.00135
Pb6 -0.00026 0.00436 0.00070

Br40 moved by -0.00007 -0.01500 0.00001; energy -247009.338838
Zn1 -0.00150 -0.00104 -0.00019
Zn2 0.00942 -0.04597 -0.01939
Zn3 -0.00067 -0.00079 -0.00434
Zn4 0.00196 -0.00020 0.00161
Zn5 -0.00220 -0.00170 -0.00176
Zn6 0.00084 -0.00008 0.00084
Br1 -0.00004 -0.00170 0.00147
Br2 -0.00095 0.00040 -0.00032
Br3 0.00470 0.00124 -0.00132
Br4 -0.00032 -0.00006 -0.00306
Br5 0.00115 0.00026 0.00005
Br6 0.00070 0.00024 -0.00019
Br7 -0.00059 -0.00039 0.00010
Br8 -0.00873 -0.01242 0.00403
Br9 0.00068 -0.00180 0.00145
Br10 -0.00098 0.00108 0.00022
Br11 0.00001 -0.00065 -0.00073
Br12 0.00201 -0.00148 -0.00024
Br13 -0.00088 -0.00610 -0.01172
Br14 0.00026 -0.00079 0.00095
Br15 -0.00134 0.00120 -0.00120
Br16 -0.00035 -0.00020 0.00078
Br17 -0.00282 0.00019 0.00087
Br18 0.00005 -0.00008 -0.00070
Br19 0.00188 -0.00208 0.00620
Br20 -0.00015 -0.00134 0.00105
Br21 -0.00133 0.00081 -0.00033
Br22 -0.00033 0.00088 0.00247
Br23 0.00193 0.00140 -0.00163
Br24 0.00058 -0.00012 -0.00082
Br25 -0.00032 -0.00084 -0.00125
Br26 0.00060 -0.00029 -0.00018
Br27 -0.00191 -0.00287 -0.00142
Br28 0.00020 -0.00018 -0.00131
Br29 0.00040 -0.00103 -0.00013
Br30 -0.00155 -0.00095 0.00375
Br31 -0.00121 -0.00002 -0.00036
Br32 0.00039 -0.00130 0.00053
Br33 0.00132 0.00119 -0.00075
Br34 -0.00009 0.00168 -0.00010
Br35 -0.00029 -0.00028 -0.00032
Br36 0.00079 0.00095 0.00038
Br37 -0.00071 -0.00010 0.00031
Br38 0.00119 -0.01329 -0.00356
Br39 -0.00035 0.00102 -0.00044
Br40 0.00204 0.09543 0.02804
Br41 0.00144 0.00227 -0.00069
Br42 -0.00035 0.00027 -0.00066
La1 0.00009 0.00514 -0.00113
La2 -0.00751 -0.01107 0.00059
La3 0.00029 -0.00130 0.00025
La4 -0.00058 0.00112 -0.00031
Ce1 0.00001 -0.00211 0.00170
Ce2 0.00110 0.00049 0.00073
Pb1 0.00119 0.00276 0.00184
Pb2 0.00147 -0.00226 -0.00063
Pb3 0.00059 0.00108 0.00113
Pb4 -0.00073 0.00076 -0.00092
Pb5 0.00131 -0.00089 0.00134
Pb6 -0.00178 -0.00409 -0.00058

Br40 moved by 0.00320 0.00565 0.01352; energy -247009.339093
Zn1 -0.00226 -0.00120 0.00014
Zn2 -0.00206 0.03424 0.01406
Zn3 0.00077 -0.00201 0.00066
Zn4 0.00206 -0.00043 0.00190
Zn5 -0.00218 -0.00087 -0.00202
Zn6 0.00071 0.00095 0.00029
Br1 0.00182 0.00054 -0.00104
Br2 -0.00071 -0.00115 0.00051
Br3 0.00121 -0.00170 -0.00163
Br4 0.00164 0.00019 0.00140
Br5 0.00498 -0.00046 0.00079
Br6 0.00084 0.00046 -0.00035
Br7 -0.00020 0.00151 -0.00014
Br8 0.00110 0.00733 -0.00150
Br9 -0.00037 0.00175 0.00037
Br10 -0.00159 0.00110 0.00197
Br11 0.00011 -0.00016 -0.00064
Br12 0.00191 -0.00176 -0.00026
Br13 -0.00140 0.00881 0.01520
Br14 0.00048 0.00060 0.00038
Br15 -0.00221 0.00114 0.00252
Br16 -0.00051 -0.00059 0.00093
Br17 -0.00233 -0.00029 0.00018
Br18 0.00021 0.00010 -0.00055
Br19 0.00045 -0.00234 0.00290
Br20 -0.00069 0.00138 0.00051
Br21 -0.00121 0.00083 0.00008
Br22 -0.00032 0.00094 0.00277
Br23 0.00188 0.00157 -0.00039
Br24 0.00064 0.00040 -0.00116
Br25 -0.00026 -0.00054 -0.00052
Br26 0.00071 -0.00060 -0.00019
Br27 -0.00161 0.00146 -0.00059
Br28 0.00088 0.00102 -0.00062
Br29 0.00010 0.00018 -0.00037
Br30 -0.00153 -0.00099 -0.00004
Br31 -0.00111 -0.00034 -0.00052
Br32 -0.00012 0.00035 -0.00104
Br33 0.00110 0.00098 -0.00109
Br34 -0.00006 0.00139 0.00180
Br35 -0.00164 0.00024 -0.00029
Br36 0.00109 0.00081 0.00054
Br37 0.00015 0.00048 0.00055
Br38 -0.00147 0.01072 0.00312
Br39 0.00024 0.00070 -0.00032
Br40 -0.00927 -0.05991 -0.03941
Br41 0.00143 0.00259 -0.00061
Br42 -0.00041 0.00009 0.00035
La1 0.00146 -0.00462 0.00090
La2 0.00142 0.00642 0.00364
La3 0.00054 -0.00175 -0.00058
La4 -0.00095 0.00023 0.00109
Ce1 -0.00054 -0.00341 -0.00136
Ce2 0.00178 0.00168 -0.00045
Pb1 0.00079 -0.00427 -0.00277
Pb2 0.00159 0.00015 -0.00150
Pb3 0.00050 -0.00235 0.00150
Pb4 -0.00078 -0.00064 0.00091
Pb5 0.00169 -0.00218 -0.00113
Pb6 0.00157 0.00122 0.00111

Br40 moved by -0.00320 -0.00565 -0.01352; energy -247009.339101
Zn1 -0.00068 -0.00056 -0.00113
Zn2 0.00689 -0.03841 -0.01615
Zn3 -0.00118 -0.00168 -0.00277
Zn4 0.00210 -0.00048 0.00183
Zn5 -0.00208 -0.00160 -0.00139
Zn6 0.00082 0.00010 0.00109
Br1 -0.00055 -0.00086 0.00051
Br2 -0.00051 -0.00036 -0.00013
Br3 0.00221 0.00067 0.00035
Br4 -0.00062 -0.00072 -0.00266
Br5 -0.00176 -0.00065 -0.00097
Br6 0.00067 0.00025 0.00004
Br7 -0.00039 0.00029 0.00007
Br8 -0.00480 -0.00539 0.00326
Br9 0.00039 -0.00084 0.00153
Br10 -0.00101 0.00094 0.00014
Br11 0.00001 -0.00042 -0.00062
Br12 0.00184 -0.00155 -0.00032
Br13 -0.00048 -0.00856 -0.01554
Br14 0.00033 -0.00053 0.00121
Br15 -0.00067 0.00063 -0.00301
Br16 -0.00030 -0.00020 0.00012
Br17 -0.00248 -0.00004 0.00059
Br18 0.00014 0.00012 -0.00115
Br19 -0.00180 0.00322 -0.00198
Br20 -0.00019 -0.00044 0.00090
Br21 -0.00137 0.00077 -0.00030
Br22 -0.00038 0.00097 0.00231
Br23 0.00171 0.00144 -0.00101
Br24 0.00062 0.00008 -0.00084
Br25 -0.00031 -0.00082 -0.00134
Br26 0.00071 -0.00032 -0.00030
Br27 -0.00247 -0.00013 -0.00111
Br28 0.00033 0.00016 -0.00103
Br29 0.00016 -0.00097 -0.00020
Br30 0.00057 0.00102 0.00061
Br31 -0.00119 -0.00008 -0.00041
Br32 -0.00010 0.00005 -0.00011
Br33 0.00123 0.00111 -0.00104
Br34 -0.00011 0.00166 -0.00022
Br35 -0.00025 -0.00025 -0.00028
Br36 0.00069 0.00081 0.00035
Br37 -0.00069 -0.00013 0.00008
Br38 0.00078 -0.00915 -0.00177
Br39 -0.00032 0.00095 -0.00045
Br40 0.00477 0.06175 0.04006
Br41 0.00142 0.00242 -0.00074
Br42 -0.00029 0.00023 -0.00073
La1 0.00004 0.00192 -0.00160
La2 -0.00286 -0.00412 -0.00090
La3 0.00023 -0.00136 0.00020
La4 -0.00042 0.00083 0.00066
Ce1 0.00016 -0.00216 0.00156
Ce2 0.00078 0.00096 0.00098
Pb1 0.00132 0.00316 0.00191
Pb2 0.00168 -0.00100 0.00070
Pb3 0.00077 -0.00010 0.00083
Pb4 -0.00094 -0.00044 0.00011
Pb5 0.00125 -0.00111 0.00113
Pb6 -0.00340 -0.00108 -0.00096

Br41 moved by 0.01500 -0.00001 0.00000; energy -247009.338982
Zn1 -0.00137 -0.00076 -0.00076
Zn2 0.00202 -0.00105 -0.00068
Zn3 -0.00122 -0.00214 -0.00050
Zn4 0.02853 -0.03225 0.00807
Zn5 -0.00013 -0.00091 0.00153
Zn6 0.00101 0.00079 -0.00083
Br1 0.00029 -0.00007 -0.00022
Br2 -0.00065 -0.00114 -0.00015
Br3 0.00167 -0.00057 -0.00050
Br4 0.00097 0.00078 0.00038
Br5 0.00155 -0.00066 -0.00017
Br6 0.00069 0.00021 0.00031
Br7 -0.00024 0.00096 -0.00272
Br8 -0.00168 0.00104 0.00069
Br9 0.00017 0.00038 0.00116
Br10 -0.00197 0.00218 0.00050
Br11 0.00082 -0.00283 0.00361
Br12 0.00159 -0.00175 0.00031
Br13 -0.00092 0.00022 -0.00013
Br14 0.00051 0.00019 0.00043
Br15 -0.00097 0.00048 -0.00020
Br16 -0.00023 -0.00070 0.00019
Br17 -0.00107 0.00283 0.00027
Br18 0.00012 -0.00004 -0.00058
Br19 -0.00023 0.00058 0.00051
Br20 0.00018 0.00062 0.00027
Br21 0.00466 0.00035 0.00020
Br22 0.01992 -0.00153 -0.00546
Br23 0.00044 -0.00225 -0.00140
Br24 0.00060 0.00026 -0.00084
Br25 0.00467 -0.00027 0.00353
Br26 0.00072 -0.00015 -0.00007
Br27 -0.00181 0.00074 -0.00091
Br28 0.00216 0.00111 0.00206
Br29 0.00005 -0.00030 -0.00035
Br30 -0.00052 -0.00005 0.00049
Br31 -0.00082 -0.00049 -0.00105
Br32 -0.00007 0.00015 -0.00095
Br33 0.00031 0.00074 -0.00151
Br34 0.00048 0.00289 -0.00179
Br35 -0.00116 -0.00001 -0.00024
Br36 0.00089 0.00078 0.00067
Br37 -0.00011 0.00004 0.00024
Br38 0.00020 0.00054 0.00012
Br39 0.00019 0.00043 -0.00015
Br40 -0.00193 -0.00011 0.00002
Br41 -0.07660 0.02447 -0.00343
Br42 -0.00018 -0.00059 0.00076
La1 -0.00037 -0.00148 0.00039
La2 -0.00121 0.00088 0.00059
La3 0.00021 -0.00127 -0.00117
La4 -0.00094 0.00077 0.00137
Ce1 0.01984 0.00946 -0.00087
Ce2 0.00265 0.00152 -0.00050
Pb1 0.00066 -0.00105 0.00011
Pb2 0.00084 -0.00028 -0.00041
Pb3 0.00213 -0.00182 -0.00005
Pb4 -0.00071 -0.00059 0.00025
Pb5 -0.00357 0.00041 -0.00123
Pb6 -0.00106 0.00028 0.00078

Br41 moved by -0.01500 0.00001 0.00000; energy -247009.338931
Zn1 -0.00157 -0.00100 -0.00023
Zn2 0.00246 -0.00100 -0.00102
Zn3 0.00080 -0.00157 -0.00161
Zn4 -0.02515 0.03309 -0.00474
Zn5 -0.00417 -0.00155 -0.00492
Zn6 0.00054 0.00027 0.00217
Br1 0.00094 -0.00023 -0.00032
Br2 -0.00058 -0.00038 0.00054
Br3 0.00179 -0.00047 -0.00079
Br4 0.00001 -0.00134 -0.00168
Br5 0.00174 -0.00044 0.00003
Br6 0.00083 0.00050 -0.00062
Br7 -0.00037 0.00084 0.00265
Br8 -0.00200 0.00094 0.00103
Br9 -0.00015 0.00052 0.00073
Br10 -0.00064 -0.00017 0.00163
Br11 -0.00065 0.00226 -0.00478
Br12 0.00217 -0.00164 -0.00090
Br13 -0.00099 0.00021 0.00016
Br14 0.00029 -0.00012 0.00115
Br15 -0.00187 0.00125 -0.00039
Br16 -0.00059 -0.00009 0.00086
Br17 -0.00374 -0.00311 0.00051
Br18 0.00023 0.00025 -0.00114
Br19 -0.00113 0.00034 0.00039
Br20 -0.00104 0.00033 0.00111
Br21 -0.00712 0.00124 -0.00039
Br22 -0.02117 0.00357 0.01071
Br23 0.00312 0.00527 0.00002
Br24 0.00065 0.00023 -0.00115
Br25 -0.00508 -0.00108 -0.00523
Br26 0.00070 -0.00077 -0.00042
Br27 -0.00226 0.00057 -0.00078
Br28 -0.00096 0.00007 -0.00375
Br29 0.00021 -0.00048 -0.00023
Br30 -0.00045 0.00007 0.00008
Br31 -0.00148 0.00006 0.00011
Br32 -0.00015 0.00028 -0.00022
Br33 0.00201 0.00131 -0.00069
Br34 -0.00063 0.00017 0.00336
Br35 -0.00074 0.00000 -0.00033
Br36 0.00089 0.00084 0.00022
Br37 -0.00043 0.00031 0.00039
Br38 -0.00087 0.00076 0.00118
Br39 -0.00026 0.00121 -0.00061
Br40 -0.00224 -0.00008 0.00006
Br41 0.08130 -0.02034 0.00213
Br42 -0.00054 0.00089 -0.00113
La1 0.00187 -0.00122 -0.00109
La2 -0.00025 0.00139 0.00220
La3 0.00056 -0.00184 0.00077
La4 -0.00043 0.00028 0.00038
Ce1 -0.02094 -0.01596 0.00119
Ce2 -0.00009 0.00120 0.00105
Pb1 0.00144 -0.00011 -0.00098
Pb2 0.00239 -0.00055 -0.00040
Pb3 -0.00086 -0.00069 0.00234
Pb4 -0.00100 -0.00048 0.00080
Pb5 0.00645 -0.00369 0.00120
Pb6 -0.00077 -0.00014 -0.00066

Br41 moved by 0.00007 0.01500 -0.00001; energy -247009.338983
Zn1 -0.00161 -0.00121 -0.00005
Zn2 0.00226 -0.00157 -0.00045
Zn3 -0.00094 -0.00127 -0.00021
Zn4 -0.02052 0.03650 -0.00540
Zn5 -0.00252 0.00068 -0.00374
Zn6 0.00072 0.00086 0.00105
Br1 0.00069 -0.00043 -0.00006
Br2 -0.00060 0.00046 0.00056
Br3 0.00159 -0.00010 -0.00063
Br4 0.00121 0.00112 0.00075
Br5 0.00186 -0.00026 0.00018
Br6 0.00076 0.00034 -0.00085
Br7 -0.00001 0.00031 0.00069
Br8 -0.00184 0.00099 0.00071
Br9 -0.00029 0.00030 0.00140
Br10 -0.00172 0.00319 0.00039
Br11 -0.00428 0.00331 -0.01109
Br12 0.00026 0.00173 -0.00052
Br13 -0.00097 0.00025 -0.00042
Br14 0.00053 0.00022 0.00041
Br15 -0.00186 0.00191 -0.00051
Br16 -0.00032 -0.00007 0.00063
Br17 0.00053 0.00479 0.00018
Br18 0.00020 0.00058 -0.00104
Br19 -0.00051 0.00072 0.00061
Br20 -0.00027 -0.00022 0.00076
Br21 0.00066 0.00081 -0.00150
Br22 -0.00970 -0.00207 0.00653
Br23 -0.00107 0.01645 0.00337
Br24 0.00088 0.00040 -0.00129
Br25 -0.00034 -0.00154 -0.00132
Br26 0.00078 -0.00065 -0.00032
Br27 -0.00244 0.00066 -0.00096
Br28 0.00153 -0.00045 0.00192
Br29 -0.00005 -0.00011 -0.00029
Br30 -0.00050 0.00003 0.00073
Br31 -0.00127 -0.00030 -0.00018
Br32 -0.00013 0.00009 -0.00040
Br33 0.00118 0.00345 0.00392
Br34 0.00149 0.00141 -0.00245
Br35 -0.00110 0.00016 -0.00044
Br36 0.00089 0.00079 0.00022
Br37 -0.00033 0.00046 0.00029
Br38 -0.00036 0.00056 0.00123
Br39 0.00005 0.00083 -0.00055
Br40 -0.00214 0.00014 0.00005
Br41 0.02490 -0.07827 0.00569
Br42 -0.00088 0.00116 -0.00136
La1 0.00071 -0.00073 -0.00034
La2 -0.00079 0.00084 -0.00004
La3 0.00058 -0.00219 0.00128
La4 -0.00060 0.00029 0.00063
Ce1 0.00783 0.01266 -0.00010
Ce2 0.00131 -0.00361 0.00131
Pb1 0.00087 -0.00147 0.00069
Pb2 0.00249 -0.00261 -0.00033
Pb3 0.00106 0.00232 0.00276
Pb4 -0.00111 -0.00157 -0.00046
Pb5 0.00386 -0.00062 -0.00007
Pb6 -0.00057 -0.00044 -0.00162

Br41 moved by -0.00007 -0.01500 0.00001; energy -247009.338914
Zn1 -0.00133 -0.00055 -0.00094
Zn2 0.00222 -0.00047 -0.00126
Zn3 0.00053 -0.00240 -0.00191
Zn4 0.02250 -0.03507 0.00857
Zn5 -0.00174 -0.00315 0.00035
Zn6 0.00080 0.00018 0.00035
Br1 0.00054 0.00013 -0.00048
Br2 -0.00062 -0.00199 -0.00018
Br3 0.00187 -0.00094 -0.00066
Br4 -0.00022 -0.00167 -0.00205
Br5 0.00144 -0.00084 -0.00032
Br6 0.00076 0.00037 0.00054
Br7 -0.00058 0.00149 -0.00072
Br8 -0.00184 0.00099 0.00102
Br9 0.00031 0.00061 0.00050
Br10 -0.00089 -0.00114 0.00173
Br11 0.00435 -0.00385 0.00973
Br12 0.00344 -0.00497 -0.00005
Br13 -0.00095 0.00019 0.00045
Br14 0.00028 -0.00015 0.00118
Br15 -0.00099 -0.00014 -0.00009
Br16 -0.00049 -0.00073 0.00042
Br17 -0.00525 -0.00499 0.00059
Br18 0.00016 -0.00036 -0.00066
Br19 -0.00086 0.00020 0.00028
Br20 -0.00062 0.00116 0.00066
Br21 -0.00328 0.00080 0.00131
Br22 0.00903 0.00394 -0.00147
Br23 0.00471 -0.01397 -0.00493
Br24 0.00038 0.00009 -0.00071
Br25 -0.00026 0.00018 -0.00059
Br26 0.00064 -0.00028 -0.00018
Br27 -0.00164 0.00065 -0.00073
Br28 -0.00030 0.00166 -0.00357
Br29 0.00030 -0.00068 -0.00028
Br30 -0.00047 -0.00001 -0.00015
Br31 -0.00103 -0.00013 -0.00076
Br32 -0.00009 0.00034 -0.00076
Br33 0.00114 -0.00134 -0.00599
Br34 -0.00167 0.00167 0.00405
Br35 -0.00080 -0.00017 -0.00013
Br36 0.00088 0.00084 0.00066
Br37 -0.00021 -0.00011 0.00034
Br38 -0.00031 0.00074 0.00008
Br39 -0.00013 0.00083 -0.00022
Br40 -0.00203 -0.00033 0.00003
Br41 -0.01917 0.08201 -0.00634
Br42 0.00019 -0.00086 0.00101
La1 0.00081 -0.00196 -0.00040
La2 -0.00067 0.00142 0.00281
La3 0.00019 -0.00092 -0.00167
La4 -0.00076 0.00077 0.00112
Ce1 -0.00897 -0.01894 0.00035
Ce2 0.00123 0.00625 -0.00082
Pb1 0.00124 0.00031 -0.00156
Pb2 0.00079 0.00177 -0.00047
Pb3 0.00019 -0.00477 -0.00045
Pb4 -0.00061 0.00049 0.00149
Pb5 -0.00086 -0.00275 0.00009
Pb6 -0.00127 0.00057 0.00176

Br41 moved by 0.00320 0.00565 0.01352; energy -247009.339338
Zn1 -0.00152 -0.00078 -0.00074
Zn2 0.00213 -0.00098 -0.00102
Zn3 -0.00054 -0.00174 -0.00059
Zn4 0.00450 -0.00154 0.00197
Zn5 -0.00136 -0.00095 -0.00199
Zn6 0.00091 0.00081 0.00025
Br1 0.00060 -0.00008 -0.00017
Br2 -0.00063 -0.00047 0.00018
Br3 0.00173 -0.00056 -0.00053
Br4 0.00070 0.00020 -0.00042
Br5 0.00168 -0.00048 0.00007
Br6 0.00071 0.00017 0.00017
Br7 -0.00227 0.00140 0.00478
Br8 -0.00178 0.00097 0.00075
Br9 -0.00014 0.00056 0.00162
Br10 -0.00163 0.00200 0.00061
Br11 0.00115 -0.00294 0.00277
Br12 0.00128 0.00012 -0.00021
Br13 -0.00096 0.00021 0.00019
Br14 0.00034 -0.00007 0.00115
Br15 -0.00155 0.00109 -0.00040
Br16 -0.00035 -0.00028 0.00044
Br17 -0.00121 0.00194 0.00008
Br18 0.00017 0.00027 -0.00097
Br19 -0.00058 0.00052 0.00042
Br20 -0.00032 0.00032 0.00049
Br21 0.00073 0.00065 -0.00046
Br22 -0.00310 0.00017 0.00121
Br23 0.00020 0.00916 0.00038
Br24 0.00076 0.00044 -0.00075
Br25 0.00321 -0.00066 0.00146
Br26 0.00076 -0.00042 -0.00020
Br27 -0.00193 0.00052 -0.00081
Br28 0.00277 0.00143 0.00163
Br29 -0.00013 -0.00024 -0.00026
Br30 -0.00052 -0.00005 0.00095
Br31 -0.00125 -0.00016 -0.00041
Br32 -0.00013 0.00024 -0.00026
Br33 0.00103 0.00569 0.00652
Br34 -0.00164 -0.00033 0.00219
Br35 -0.00086 0.00007 -0.00028
Br36 0.00088 0.00077 0.00056
Br37 -0.00032 0.00023 0.00029
Br38 -0.00009 0.00071 0.00066
Br39 -0.00002 0.00064 -0.00031
Br40 -0.00208 0.00000 0.00010
Br41 -0.00964 -0.01731 -0.02233
Br42 -0.00035 0.00016 -0.00023
La1 0.00120 -0.00102 -0.00061
La2 -0.00104 0.00063 0.00041
La3 0.00033 -0.00166 -0.00032
La4 -0.00056 0.00037 0.00055
Ce1 0.00681 0.00527 0.00308
Ce2 0.00145 -0.00019 0.00098
Pb1 0.00119 -0.00021 -0.00067
Pb2 0.00182 -0.00108 -0.00011
Pb3 0.00081 -0.00105 -0.00020
Pb4 -0.00113 -0.00173 -0.00103
Pb5 0.00054 -0.00062 -0.00025
Pb6 -0.00077 -0.00018 -0.00038

Br41 moved by -0.00320 -0.00565 -0.01352; energy -247009.339321
Zn1 -0.00142 -0.00098 -0.00024
Zn2 0.00235 -0.00107 -0.00068
Zn3 0.00012 -0.00195 -0.00153
Zn4 -0.00008 0.00028 0.00184
Zn5 -0.00291 -0.00150 -0.00141
Zn6 0.00062 0.00024 0.00113
Br1 0.00063 -0.00023 -0.00037
Br2 -0.00059 -0.00104 0.00021
Br3 0.00173 -0.00047 -0.00076
Br4 0.00028 -0.00075 -0.00088
Br5 0.00162 -0.00062 -0.00021
Br6 0.00081 0.00054 -0.00049
Br7 0.00176 0.00038 -0.00502
Br8 -0.00190 0.00101 0.00098
Br9 0.00015 0.00035 0.00027
Br10 -0.00097 0.00002 0.00148
Br11 -0.00103 0.00238 -0.00401
Br12 0.00247 -0.00346 -0.00036
Br13 -0.00096 0.00022 -0.00017
Br14 0.00046 0.00015 0.00044
Br15 -0.00128 0.00065 -0.00019
Br16 -0.00047 -0.00052 0.00061
Br17 -0.00358 -0.00227 0.00068
Br18 0.00017 -0.00005 -0.00076
Br19 -0.00079 0.00040 0.00048
Br20 -0.00056 0.00061 0.00092
Br21 -0.00330 0.00095 0.00026
Br22 0.00246 0.00172 0.00382
Br23 0.00344 -0.00633 -0.00176
Br24 0.00050 0.00005 -0.00125
Br25 -0.00368 -0.00070 -0.00326
Br26 0.00066 -0.00051 -0.00030
Br27 -0.00214 0.00079 -0.00087
Br28 -0.00163 -0.00027 -0.00336
Br29 0.00038 -0.00054 -0.00032
Br30 -0.00045 0.00007 -0.00036
Br31 -0.00105 -0.00027 -0.00053
Br32 -0.00009 0.00018 -0.00091
Br33 0.00127 -0.00342 -0.00839
Br34 0.00144 0.00335 -0.00063
Br35 -0.00103 -0.00007 -0.00029
Br36 0.00089 0.00085 0.00032
Br37 -0.00022 0.00013 0.00033
Br38 -0.00059 0.00059 0.00066
Br39 -0.00006 0.00101 -0.00045
Br40 -0.00209 -0.00020 -0.00002
Br41 0.01218 0.02277 0.02071
Br42 -0.00037 0.00015 -0.00017
La1 0.00031 -0.00168 -0.00011
La2 -0.00042 0.00164 0.00236
La3 0.00045 -0.00146 -0.00005
La4 -0.00081 0.00068 0.00121
Ce1 -0.00720 -0.01090 -0.00263
Ce2 0.00105 0.00295 -0.00041
Pb1 0.00091 -0.00095 -0.00018
Pb2 0.00144 0.00023 -0.00070
Pb3 0.00044 -0.00143 0.00251
Pb4 -0.00059 0.00063 0.00205
Pb5 0.00236 -0.00266 0.00025
Pb6 -0.00106 0.00032 0.00050

Br42 moved by 0.01500 -0.00001 0.00000; energy -247009.339297
Zn1 -0.00134 -0.00129 -0.00041
Zn2 0.00220 -0.00113 -0.00072
Zn3 0.00031 -0.00292 -0.00137
Zn4 0.00182 -0.00052 0.00164
Zn5 -0.00227 -0.00023 -0.00179
Zn6 0.00141 -0.00005 0.00021
Br1 0.00072 -0.00020 -0.00015
Br2 -0.00072 -0.00080 0.00104
Br3 0.00172 -0.00048 -0.00063
Br4 0.00072 -0.00028 -0.00042
Br5 0.00174 -0.00031 0.00018
Br6 0.00085 0.00071 0.00082
Br7 -0.00054 0.00083 0.00000
Br8 -0.00192 0.00119 0.00071
Br9 0.00017 0.00043 0.00080
Br10 0.00781 0.00473 0.00239
Br11 0.00011 -0.00025 -0.00025
Br12 0.00221 -0.00127 -0.00023
Br13 -0.00089 0.00015 -0.00014
Br14 0.00055 0.00016 0.00056
Br15 -0.00051 -0.00176 -0.00292
Br16 -0.00036 -0.00025 0.00021
Br17 -0.00295 0.00048 0.00066
Br18 -0.00117 0.00143 -0.00202
Br19 -0.00039 0.00092 0.00079
Br20 0.00008 0.00323 -0.00103
Br21 0.00074 0.00088 -0.00054
Br22 -0.00027 0.00094 0.00269
Br23 0.00250 0.00148 0.00523
Br24 0.00076 -0.00062 -0.00069
Br25 0.00017 0.00104 -0.00104
Br26 0.00063 -0.00032 -0.00021
Br27 -0.00192 0.00077 -0.00099
Br28 0.00076 0.00048 -0.00054
Br29 0.00036 -0.00038 -0.00037
Br30 -0.00044 0.00009 0.00016
Br31 -0.00083 -0.00051 -0.00070
Br32 -0.00022 0.00006 -0.00057
Br33 0.00109 0.00092 -0.00118
Br34 0.00378 -0.00094 -0.00037
Br35 -0.00139 0.00026 -0.00097
Br36 0.00034 0.00086 0.00021
Br37 0.00101 -0.00093 0.00075
Br38 0.00033 0.00027 -0.00063
Br39 0.00144 0.00169 0.00125
Br40 -0.00213 -0.00010 -0.00001
Br41 0.00159 0.00197 -0.00049
Br42 -0.03312 -0.00289 -0.00247
La1 0.00094 -0.00136 0.00067
La2 -0.00128 0.00138 0.00143
La3 0.00769 -0.00617 0.01452
La4 -0.00096 0.00116 0.00096
Ce1 -0.00324 -0.00169 -0.00121
Ce2 0.00260 -0.00271 -0.00291
Pb1 -0.00030 -0.00080 0.00062
Pb2 0.00019 -0.00092 -0.00064
Pb3 0.00079 -0.00115 0.00087
Pb4 -0.00091 -0.00071 0.00104
Pb5 0.01021 0.00539 -0.01081
Pb6 -0.00027 0.00003 -0.00099

Br42 moved by -0.01500 0.00001 0.00000; energy -247009.339306
Zn1 -0.00160 -0.00047 -0.00057
Zn2 0.00229 -0.00091 -0.00098
Zn3 -0.00072 -0.00077 -0.00075
Zn4 0.00235 -0.00039 0.00210
Zn5 -0.00200 -0.00226 -0.00163
Zn6 0.00012 0.00111 0.00117
Br1 0.00051 -0.00010 -0.00038
Br2 -0.00051 -0.00071 -0.00065
Br3 0.00174 -0.00056 -0.00066
Br4 0.00027 -0.00027 -0.00087
Br5 0.00156 -0.00079 -0.00032
Br6 0.00067 -0.00001 -0.00115
Br7 -0.00004 0.00097 -0.00007
Br8 -0.00176 0.00079 0.00102
Br9 -0.00015 0.00048 0.00109
Br10 -0.01072 -0.00285 -0.00033
Br11 0.00001 -0.00033 -0.00101
Br12 0.00154 -0.00204 -0.00034
Br13 -0.00102 0.00028 0.00017
Br14 0.00025 -0.00009 0.00103
Br15 -0.00236 0.00350 0.00230
Br16 -0.00046 -0.00054 0.00084
Br17 -0.00186 -0.00081 0.00011
Br18 0.00154 -0.00114 0.00028
Br19 -0.00098 0.00000 0.00010
Br20 -0.00097 -0.00229 0.00244
Br21 -0.00327 0.00073 0.00030
Br22 -0.00044 0.00096 0.00238
Br23 0.00110 0.00151 -0.00665
Br24 0.00050 0.00113 -0.00131
Br25 -0.00074 -0.00238 -0.00082
Br26 0.00078 -0.00061 -0.00029
Br27 -0.00215 0.00053 -0.00070
Br28 0.00046 0.00071 -0.00112
Br29 -0.00011 -0.00041 -0.00020
Br30 -0.00052 -0.00006 0.00041
Br31 -0.00148 0.00009 -0.00024
Br32 0.00000 0.00037 -0.00060
Br33 0.00123 0.00117 -0.00095
Br34 -0.00409 0.00410 0.00200
Br35 -0.00050 -0.00028 0.00042
Br36 0.00143 0.00075 0.00065
Br37 -0.00153 0.00126 -0.00010
Br38 -0.00100 0.00103 0.00195
Br39 -0.00149 -0.00003 -0.00196
Br40 -0.00204 -0.00009 0.00010
Br41 0.00124 0.00305 -0.00086
Br42 0.03282 0.00300 0.00243
La1 0.00056 -0.00134 -0.00139
La2 -0.00017 0.00089 0.00135
La3 -0.00711 0.00304 -0.01481
La4 -0.00039 -0.00012 0.00080
Ce1 0.00289 -0.00388 0.00144
Ce2 -0.00011 0.00536 0.00343
Pb1 0.00240 -0.00035 -0.00150
Pb2 0.00310 0.00008 -0.00014
Pb3 0.00048 -0.00131 0.00146
Pb4 -0.00082 -0.00038 0.00000
Pb5 -0.00721 -0.00844 0.01046
Pb6 -0.00156 0.00012 0.00112

Br42 moved by 0.00007 0.01500 -0.00001; energy -247009.339280
Zn1 -0.00210 -0.00007 -0.00136
Zn2 0.00218 -0.00111 -0.00065
Zn3 0.00049 -0.00362 -0.00137
Zn4 0.00239 -0.00167 0.00188
Zn5 -0.00249 -0.00175 -0.00200
Zn6 0.00019 -0.00011 -0.00177
Br1 0.00065 -0.00009 -0.00039
Br2 -0.00063 -0.00114 0.00151
Br3 0.00172 -0.00057 -0.00045
Br4 0.00047 -0.00052 -0.00054
Br5 0.00165 -0.00067 -0.00004
Br6 0.00082 -0.00056 -0.00239
Br7 -0.00066 0.00096 -0.00022
Br8 -0.00198 0.00128 0.00055
Br9 0.00029 0.00046 0.00048
Br10 0.00295 0.00137 0.00178
Br11 0.00000 -0.00012 -0.00096
Br12 0.00239 -0.00094 -0.00027
Br13 -0.00087 0.00004 -0.00022
Br14 0.00028 0.00013 0.00032
Br15 -0.00449 0.00224 0.00317
Br16 -0.00037 0.00002 0.00061
Br17 -0.00313 0.00084 0.00080
Br18 0.00126 0.01310 -0.00583
Br19 -0.00041 0.00123 0.00088
Br20 0.00002 0.00418 -0.00167
Br21 0.00089 0.00002 0.00055
Br22 -0.00035 0.00117 0.00267
Br23 0.00177 -0.00023 -0.00116
Br24 0.00054 0.00110 -0.00147
Br25 0.00246 0.00442 -0.00078
Br26 0.00062 0.00037 0.00006
Br27 -0.00187 0.00084 -0.00108
Br28 0.00075 0.00069 -0.00116
Br29 0.00027 -0.00029 -0.00034
Br30 -0.00025 0.00061 -0.00046
Br31 -0.00124 0.00010 -0.00032
Br32 -0.00032 0.00022 -0.00100
Br33 0.00155 0.00136 -0.00084
Br34 -0.00219 0.00233 0.00176
Br35 0.00062 0.00015 -0.00094
Br36 0.00142 0.00130 0.00421
Br37 -0.00167 0.00106 0.00034
Br38 0.00072 0.00009 -0.00161
Br39 0.00042 -0.00032 0.00088
Br40 -0.00210 -0.00021 0.00001
Br41 0.00067 0.00353 -0.00093
Br42 -0.00355 -0.03591 0.02284
La1 0.00093 -0.00167 0.00168
La2 -0.00130 0.00156 0.00209
La3 -0.00359 0.00759 -0.01239
La4 -0.00032 -0.00066 0.00128
Ce1 -0.00015 -0.00206 0.00049
Ce2 -0.00009 0.00127 -0.00392
Pb1 0.00034 0.00059 -0.00045
Pb2 0.00191 -0.00093 -0.00100
Pb3 0.00057 -0.00163 0.00212
Pb4 -0.00197 -0.00245 0.00212
Pb5 0.00458 0.00235 -0.00529
Pb6 -0.00062 0.00075 0.00017

Br42 moved by -0.00007 -0.01500 0.00001; energy -247009.339275
Zn1 -0.00085 -0.00169 0.00039
Zn2 0.00230 -0.00094 -0.00104
Zn3 -0.00092 -0.00007 -0.00074
Zn4 0.00177 0.00078 0.00187
Zn5 -0.00177 -0.00070 -0.00143
Zn6 0.00134 0.00119 0.00313
Br1 0.00059 -0.00022 -0.00015
Br2 -0.00060 -0.00035 -0.00115
Br3 0.00174 -0.00047 -0.00084
Br4 0.00053 -0.00004 -0.00075
Br5 0.00165 -0.00043 -0.00011
Br6 0.00069 0.00127 0.00207
Br7 0.00007 0.00083 0.00016
Br8 -0.00170 0.00071 0.00117
Br9 -0.00027 0.00045 0.00141
Br10 -0.00555 0.00063 0.00032
Br11 0.00012 -0.00046 -0.00030
Br12 0.00134 -0.00243 -0.00030
Br13 -0.00104 0.00039 0.00023
Br14 0.00053 -0.00006 0.00125
Br15 0.00170 -0.00052 -0.00381
Br16 -0.00045 -0.00080 0.00044
Br17 -0.00166 -0.00121 -0.00005
Br18 -0.00093 -0.01329 0.00426
Br19 -0.00096 -0.00031 0.00002
Br20 -0.00091 -0.00324 0.00308
Br21 -0.00345 0.00157 -0.00075
Br22 -0.00036 0.00072 0.00240
Br23 0.00189 0.00320 -0.00014
Br24 0.00071 -0.00057 -0.00055
Br25 -0.00293 -0.00560 -0.00110
Br26 0.00080 -0.00130 -0.00055
Br27 -0.00220 0.00047 -0.00061
Br28 0.00048 0.00050 -0.00051
Br29 -0.00001 -0.00049 -0.00023
Br30 -0.00072 -0.00059 0.00103
Br31 -0.00106 -0.00052 -0.00062
Br32 0.00009 0.00020 -0.00017
Br33 0.00078 0.00073 -0.00128
Br34 0.00198 0.00071 -0.00019
Br35 -0.00250 -0.00015 0.00037
Br36 0.00035 0.00033 -0.00328
Br37 0.00114 -0.00070 0.00030
Br38 -0.00139 0.00121 0.00292
Br39 -0.00050 0.00196 -0.00164
Br40 -0.00207 0.00002 0.00007
Br41 0.00215 0.00150 -0.00044
Br42 0.00263 0.03655 -0.02325
La1 0.00057 -0.00102 -0.00239
La2 -0.00016 0.00070 0.00068
La3 0.00443 -0.01068 0.01224
La4 -0.00104 0.00169 0.00047
Ce1 -0.00018 -0.00346 -0.00022
Ce2 0.00245 0.00136 0.00440
Pb1 0.00175 -0.00174 -0.00041
Pb2 0.00135 0.00007 0.00019
Pb3 0.00070 -0.00082 0.00022
Pb4 0.00027 0.00136 -0.00111
Pb5 -0.00151 -0.00559 0.00505
Pb6 -0.00121 -0.00062 -0.00005

Br42 moved by 0.00320 0.00565 0.01352; energy -247009.339150
Zn1 -0.00252 -0.00168 -0.00310
Zn2 0.00253 -0.00109 -0.00199
Zn3 -0.00070 -0.00082 -0.00157
Zn4 0.00156 -0.00035 0.00140
Zn5 -0.00208 -0.00118 -0.00089
Zn6 0.00035 -0.00237 0.00209
Br1 0.00083 -0.00037 0.00029
Br2 -0.00065 -0.00093 0.00186
Br3 0.00108 0.00018 0.00041
Br4 0.00070 -0.00013 -0.00035
Br5 0.00256 0.00054 0.00125
Br6 0.00066 0.00115 0.00350
Br7 0.00015 0.00066 0.00040
Br8 -0.00176 0.00080 0.00165
Br9 -0.00022 0.00037 0.00149
Br10 0.00385 0.00264 0.00029
Br11 0.00013 -0.00016 0.00023
Br12 0.00247 -0.00091 -0.00034
Br13 -0.00093 0.00030 0.00072
Br14 0.00067 -0.00022 0.00153
Br15 -0.00626 0.00490 0.00377
Br16 -0.00018 -0.00019 -0.00068
Br17 -0.00274 0.00054 0.00043
Br18 -0.00089 0.00005 -0.00520
Br19 -0.00116 0.00029 0.00036
Br20 -0.00106 -0.00328 0.00347
Br21 -0.00268 0.00149 -0.00118
Br22 -0.00020 0.00096 0.00205
Br23 0.00579 0.00115 0.01145
Br24 0.00109 -0.00375 0.00072
Br25 0.00085 0.00131 -0.00382
Br26 0.00085 -0.00027 -0.00054
Br27 -0.00228 0.00039 -0.00039
Br28 0.00048 0.00019 0.00007
Br29 0.00016 -0.00055 -0.00041
Br30 -0.00060 0.00020 0.00094
Br31 -0.00093 -0.00020 -0.00074
Br32 0.00007 -0.00006 0.00048
Br33 0.00097 0.00079 -0.00148
Br34 -0.00061 0.00174 -0.00025
Br35 -0.00442 -0.00077 0.00078
Br36 0.00177 0.00446 0.00714
Br37 0.00224 -0.00143 -0.00103
Br38 -0.00126 0.00100 0.00279
Br39 0.00307 0.00316 0.00117
Br40 -0.00233 0.00028 0.00044
Br41 0.00203 0.00169 -0.00052
Br42 -0.01096 0.00695 -0.05909
La1 0.00064 -0.00090 -0.00327
La2 0.00000 0.00041 -0.00040
La3 0.01024 -0.00799 0.02459
La4 -0.00178 0.00170 0.00122
Ce1 -0.00213 -0.00152 0.00068
Ce2 -0.00070 -0.00399 0.00056
Pb1 0.00149 -0.00076 0.00087
Pb2 0.00223 -0.00148 0.00191
Pb3 0.00095 -0.00027 -0.00124
Pb4 -0.00032 0.00009 0.00075
Pb5 0.00051 -0.00211 0.00799
Pb6 -0.00059 -0.00068 -0.00328

Br42 moved by -0.00320 -0.00565 -0.01352; energy -247009.339162
Zn1 -0.00044 -0.00009 0.00211
Zn2 0.00195 -0.00096 0.00030
Zn3 0.00025 -0.00285 -0.00053
Zn4 0.00258 -0.00050 0.00234
Zn5 -0.00219 -0.00125 -0.00254
Zn6 0.00119 0.00343 -0.00066
Br1 0.00040 0.00006 -0.00083
Br2 -0.00059 -0.00054 -0.00152
Br3 0.00237 -0.00120 -0.00169
Br4 0.00030 -0.00044 -0.00094
Br5 0.00074 -0.00163 -0.00139
Br6 0.00085 -0.00043 -0.00379
Br7 -0.00073 0.00113 -0.00047
Br8 -0.00192 0.00117 0.00007
Br9 0.00023 0.00053 0.00040
Br10 -0.00639 -0.00073 0.00183
Br11 -0.00001 -0.00043 -0.00148
Br12 0.00124 -0.00254 -0.00024
Br13 -0.00099 0.00013 -0.00071
Br14 0.00014 0.00030 0.00004
Br15 0.00360 -0.00330 -0.00447
Br16 -0.00064 -0.00060 0.00173
Br17 -0.00202 -0.00098 0.00030
Br18 0.00122 0.00026 0.00336
Br19 -0.00021 0.00063 0.00054
Br20 0.00018 0.00418 -0.00205
Br21 0.00008 0.00011 0.00098
Br22 -0.00052 0.00091 0.00301
Br23 -0.00222 0.00181 -0.01319
Br24 0.00017 0.00417 -0.00270
Br25 -0.00144 -0.00271 0.00195
Br26 0.00056 -0.00066 0.00004
Br27 -0.00179 0.00091 -0.00130
Br28 0.00075 0.00099 -0.00176
Br29 0.00010 -0.00023 -0.00016
Br30 -0.00037 -0.00017 -0.00037
Br31 -0.00136 -0.00023 -0.00020
Br32 -0.00029 0.00048 -0.00165
Br33 0.00136 0.00129 -0.00065
Br34 0.00043 0.00128 0.00175
Br35 0.00248 0.00076 -0.00134
Br36 0.00001 -0.00273 -0.00605
Br37 -0.00276 0.00178 0.00164
Br38 0.00058 0.00031 -0.00145
Br39 -0.00308 -0.00146 -0.00189
Br40 -0.00183 -0.00048 -0.00036
Br41 0.00081 0.00328 -0.00085
Br42 0.00973 -0.00606 0.05800
La1 0.00086 -0.00179 0.00255
La2 -0.00145 0.00185 0.00317
La3 -0.00902 0.00423 -0.02368
La4 0.00041 -0.00064 0.00056
Ce1 0.00187 -0.00396 -0.00034
Ce2 0.00292 0.00693 0.00002
Pb1 0.00060 -0.00041 -0.00167
Pb2 0.00100 0.00062 -0.00274
Pb3 0.00032 -0.00218 0.00356
Pb4 -0.00140 -0.00119 0.00032
Pb5 0.00263 -0.00099 -0.00829
Pb6 -0.00125 0.00080 0.00340

La1 moved by 0.01500 -0.00001 0.00000; energy -247009.338798
Zn1 0.00023 -0.00176 -0.00099
Zn2 -0.00930 0.00464 -0.00093
Zn3 -0.00340 -0.00007 -0.00424
Zn4 0.00289 -0.00090 0.00133
Zn5 -0.00288 -0.00165 -0.00156
Zn6 0.00114 0.00049 0.00099
Br1 -0.00359 -0.00109 -0.00079
Br2 -0.00107 -0.00128 0.00109
Br3 0.00046 -0.00054 -0.00011
Br4 0.00022 -0.00006 -0.00186
Br5 0.00096 -0.00070 -0.00040
Br6 0.00031 0.00106 -0.00049
Br7 0.02871 0.00908 -0.01801
Br8 0.00723 -0.00136 0.00027
Br9 0.01743 -0.00721 -0.01177
Br10 -0.00139 0.00103 0.00073
Br11 -0.00131 0.00026 -0.00056
Br12 0.00175 -0.00157 -0.00013
Br13 0.00045 0.00020 0.00241
Br14 0.00779 -0.00380 0.01103
Br15 -0.00105 0.00117 -0.00057
Br16 -0.00030 -0.00031 -0.00042
Br17 -0.00209 -0.00040 0.00071
Br18 -0.00021 -0.00033 -0.00015
Br19 -0.00023 0.00000 -0.00011
Br20 0.00246 0.00089 0.00372
Br21 -0.00112 0.00078 -0.00024
Br22 -0.00059 0.00087 0.00249
Br23 0.00148 0.00098 0.00031
Br24 -0.00037 0.00048 -0.00156
Br25 -0.00032 -0.00070 -0.00147
Br26 -0.00009 -0.00066 -0.00037
Br27 0.01926 0.00966 -0.00143
Br28 -0.00258 0.00080 -0.00245
Br29 0.00187 -0.00074 -0.00043
Br30 -0.00055 0.00173 0.00164
Br31 -0.00057 -0.00078 -0.00108
Br32 0.00304 0.00192 -0.00089
Br33 0.00211 0.00228 0.00031
Br34 0.00007 0.00233 0.00021
Br35 -0.00109 -0.00074 0.00102
Br36 0.00048 0.00095 0.00030
Br37 -0.00025 0.00050 -0.00031
Br38 0.00435 -0.00194 0.00059
Br39 -0.00021 0.00102 -0.00048
Br40 -0.00016 0.00056 0.00010
Br41 0.00031 0.00246 0.00009
Br42 -0.00017 0.00032 -0.00044
La1 -0.10077 -0.00308 0.00990
La2 0.00165 -0.00730 0.00532
La3 0.00249 -0.00197 0.00067
La4 0.00015 0.00129 0.00619
Ce1 0.00182 -0.00287 0.00192
Ce2 0.00063 0.00161 -0.00086
Pb1 -0.00302 -0.00350 0.00156
Pb2 0.00168 -0.00030 0.00076
Pb3 0.02519 -0.00262 0.00668
Pb4 0.00117 -0.00225 -0.00648
Pb5 -0.00047 -0.00195 0.00033
Pb6 -0.00064 0.00509 -0.00111

La1 moved by -0.01500 0.00001 0.00000; energy -247009.338772
Zn1 -0.00317 0.00001 0.00001
Zn2 0.01371 -0.00665 -0.00078
Zn3 0.00299 -0.00368 0.00211
Zn4 0.00126 0.00000 0.00244
Zn5 -0.00138 -0.00081 -0.00185
Zn6 0.00039 0.00056 0.00038
Br1 0.00483 0.00082 0.00025
Br2 -0.00018 -0.00021 -0.00073
Br3 0.00300 -0.00048 -0.00118
Br4 0.00078 -0.00049 0.00055
Br5 0.00233 -0.00040 0.00026
Br6 0.00120 -0.00037 0.00019
Br7 -0.03189 -0.00780 0.01900
Br8 -0.01096 0.00353 0.00149
Br9 -0.01610 0.00746 0.01284
Br10 -0.00117 0.00100 0.00136
Br11 0.00144 -0.00086 -0.00072
Br12 0.00200 -0.00177 -0.00045
Br13 -0.00236 0.00023 -0.00238
Br14 -0.00683 0.00393 -0.00959
Br15 -0.00180 0.00057 -0.00003
Br16 -0.00051 -0.00047 0.00147
Br17 -0.00274 0.00007 0.00005
Br18 0.00056 0.00054 -0.00158
Br19 -0.00113 0.00093 0.00101
Br20 -0.00340 0.00003 -0.00238
Br21 -0.00141 0.00081 0.00002
Br22 -0.00012 0.00102 0.00257
Br23 0.00213 0.00204 -0.00171
Br24 0.00161 0.00001 -0.00042
Br25 -0.00025 -0.00066 -0.00038
Br26 0.00150 -0.00026 -0.00013
Br27 -0.02250 -0.00755 -0.00032
Br28 0.00373 0.00044 0.00071
Br29 -0.00160 -0.00004 -0.00014
Br30 -0.00043 -0.00168 -0.00105
Br31 -0.00172 0.00035 0.00014
Br32 -0.00333 -0.00158 -0.00035
Br33 0.00022 -0.00018 -0.00244
Br34 -0.00024 0.00073 0.00134
Br35 -0.00080 0.00072 -0.00157
Br36 0.00129 0.00067 0.00059
Br37 -0.00030 -0.00015 0.00092
Br38 -0.00503 0.00327 0.00069
Br39 0.00013 0.00063 -0.00028
Br40 -0.00400 -0.00076 -0.00002
Br41 0.00255 0.00255 -0.00147
Br42 -0.00055 -0.00003 0.00005
La1 0.10291 0.00064 -0.01051
La2 -0.00316 0.00948 -0.00249
La3 -0.00170 -0.00114 -0.00106
La4 -0.00150 -0.00024 -0.00439
Ce1 -0.00226 -0.00269 -0.00156
Ce2 0.00189 0.00111 0.00150
Pb1 0.00506 0.00231 -0.00240
Pb2 0.00158 -0.00055 -0.00156
Pb3 -0.02402 0.00019 -0.00437
Pb4 -0.00287 0.00116 0.00748
Pb5 0.00343 -0.00131 -0.00038
Pb6 -0.00114 -0.00499 0.00123

La1 moved by 0.00007 0.01500 -0.00001; energy -247009.338841
Zn1 -0.00066 0.00061 -0.00082
Zn2 0.00422 0.01389 -0.00470
Zn3 0.00261 -0.00061 0.00992
Zn4 0.00209 -0.00119 0.00270
Zn5 -0.00266 -0.00044 -0.00083
Zn6 0.00085 0.00192 0.00087
Br1 0.00072 0.00018 -0.00015
Br2 -0.00105 -0.00377 0.00179
Br3 0.00195 -0.00263 -0.00088
Br4 0.00131 -0.00116 0.00085
Br5 0.00078 -0.00236 -0.00115
Br6 0.00094 0.00047 0.00004
Br7 0.00507 0.00579 -0.00401
Br8 -0.01007 0.00810 -0.00115
Br9 -0.00922 0.00855 0.00616
Br10 -0.00170 0.00081 0.00195
Br11 -0.00067 0.00125 -0.00057
Br12 0.00185 -0.00191 -0.00038
Br13 -0.00091 -0.00088 0.00281
Br14 -0.00402 0.00905 -0.00847
Br15 -0.00142 -0.00008 0.00044
Br16 -0.00045 -0.00047 -0.00096
Br17 -0.00108 -0.00150 -0.00171
Br18 0.00031 0.00046 -0.00131
Br19 -0.00222 -0.00120 -0.00203
Br20 0.00064 0.00846 0.00478
Br21 -0.00113 0.00074 0.00039
Br22 -0.00037 0.00104 0.00223
Br23 0.00155 0.00127 0.00011
Br24 0.00082 0.00169 -0.00140
Br25 -0.00008 0.00011 -0.00033
Br26 0.00038 -0.00114 -0.00059
Br27 0.01158 0.01675 -0.00147
Br28 0.00173 0.00127 0.00003
Br29 -0.00017 0.00113 -0.00056
Br30 0.00011 -0.00044 -0.00101
Br31 -0.00042 -0.00097 -0.00156
Br32 -0.00075 0.01004 -0.00129
Br33 0.00077 0.00046 -0.00184
Br34 -0.00011 0.00051 0.00175
Br35 -0.00205 0.00058 0.00017
Br36 0.00086 0.00035 0.00055
Br37 0.00027 0.00099 0.00087
Br38 -0.00297 0.02107 -0.01081
Br39 0.00024 0.00019 -0.00029
Br40 -0.00280 -0.00658 -0.00070
Br41 0.00128 0.00312 -0.00053
Br42 -0.00036 -0.00016 0.00044
La1 -0.00195 -0.09299 0.01070
La2 -0.00838 0.01088 0.00314
La3 0.00031 -0.00178 -0.00152
La4 0.00041 -0.00610 0.00886
Ce1 -0.00058 -0.00298 -0.00212
Ce2 0.00124 0.00324 -0.00020
Pb1 0.00288 0.00058 -0.00568
Pb2 0.00159 0.00156 0.00072
Pb3 0.00413 -0.00837 0.00171
Pb4 -0.00155 -0.00067 0.00414
Pb5 0.00172 -0.00618 -0.00443
Pb6 0.00458 0.00945 -0.00270

La1 moved by -0.00007 -0.01500 0.00001; energy -247009.338880
Zn1 -0.00228 -0.00238 -0.00017
Zn2 0.00032 -0.01583 0.00294
Zn3 -0.00299 -0.00314 -0.01191
Zn4 0.00208 0.00027 0.00104
Zn5 -0.00159 -0.00203 -0.00260
Zn6 0.00067 -0.00087 0.00051
Br1 0.00053 -0.00051 -0.00038
Br2 -0.00018 0.00227 -0.00143
Br3 0.00150 0.00161 -0.00041
Br4 -0.00032 0.00061 -0.00216
Br5 0.00253 0.00126 0.00102
Br6 0.00058 0.00026 -0.00036
Br7 -0.00574 -0.00389 0.00391
Br8 0.00597 -0.00523 0.00301
Br9 0.00950 -0.00770 -0.00443
Br10 -0.00089 0.00122 0.00015
Br11 0.00079 -0.00182 -0.00068
Br12 0.00190 -0.00141 -0.00019
Br13 -0.00101 0.00132 -0.00276
Br14 0.00476 -0.00898 0.00973
Br15 -0.00142 0.00182 -0.00104
Br16 -0.00037 -0.00032 0.00201
Br17 -0.00372 0.00117 0.00245
Br18 0.00003 -0.00024 -0.00043
Br19 0.00084 0.00212 0.00290
Br20 -0.00153 -0.00753 -0.00328
Br21 -0.00142 0.00085 -0.00061
Br22 -0.00034 0.00086 0.00285
Br23 0.00206 0.00173 -0.00150
Br24 0.00044 -0.00122 -0.00060
Br25 -0.00048 -0.00148 -0.00153
Br26 0.00104 0.00021 0.00010
Br27 -0.01480 -0.01470 -0.00027
Br28 -0.00053 -0.00010 -0.00167
Br29 0.00042 -0.00192 -0.00001
Br30 -0.00108 0.00045 0.00159
Br31 -0.00188 0.00055 0.00062
Br32 0.00027 -0.01029 -0.00030
Br33 0.00155 0.00162 -0.00030
Br34 -0.00006 0.00255 -0.00019
Br35 0.00015 -0.00059 -0.00073
Br36 0.00091 0.00128 0.00034
Br37 -0.00081 -0.00064 -0.00027
Br38 0.00253 -0.02109 0.01301
Br39 -0.00031 0.00147 -0.00048
Br40 -0.00138 0.00638 0.00080
Br41 0.00156 0.00189 -0.00083
Br42 -0.00035 0.00048 -0.00084
La1 0.00277 0.09066 -0.01165
La2 0.00706 -0.00866 -0.00041
La3 0.00048 -0.00134 0.00115
La4 -0.00179 0.00718 -0.00715
Ce1 0.00018 -0.00254 0.00238
Ce2 0.00128 -0.00054 0.00081
Pb1 -0.00083 -0.00179 0.00484
Pb2 0.00168 -0.00239 -0.00150
Pb3 -0.00277 0.00586 0.00065
Pb4 -0.00016 -0.00039 -0.00307
Pb5 0.00119 0.00295 0.00446
Pb6 -0.00650 -0.00935 0.00283

La1 moved by 0.00320 0.00565 0.01352; energy -247009.338848
Zn1 -0.00061 -0.00115 -0.00117
Zn2 0.00281 0.00459 -0.00650
Zn3 -0.00216 0.01111 0.00196
Zn4 0.00200 0.00010 0.00228
Zn5 -0.00218 -0.00117 0.00116
Zn6 0.00151 0.00073 0.00373
Br1 0.00107 -0.00028 0.00090
Br2 -0.00125 -0.00285 0.00188
Br3 0.00129 -0.00090 -0.00017
Br4 0.00056 -0.00011 -0.00045
Br5 0.00118 -0.00083 0.00058
Br6 0.00005 0.00073 0.00093
Br7 0.00037 0.00147 0.00224
Br8 -0.00452 0.00290 0.00547
Br9 -0.00831 0.00497 0.00939
Br10 -0.00075 0.00090 -0.00067
Br11 -0.00019 0.00048 0.00023
Br12 0.00206 -0.00214 -0.00056
Br13 -0.00023 0.00121 0.00338
Br14 0.01287 -0.00774 0.02380
Br15 -0.00137 0.00134 -0.00074
Br16 -0.00042 -0.00040 -0.00314
Br17 0.00014 -0.00342 -0.00155
Br18 -0.00004 0.00038 -0.00273
Br19 -0.00293 -0.00298 -0.00170
Br20 0.00667 0.00657 0.02812
Br21 -0.00279 0.00142 -0.00076
Br22 -0.00063 0.00086 0.00090
Br23 0.00198 0.00195 -0.00018
Br24 -0.00150 0.00091 -0.00097
Br25 -0.00029 -0.00077 -0.00402
Br26 -0.00001 -0.00221 -0.00117
Br27 0.00638 0.00827 0.00184
Br28 -0.00091 0.00130 -0.00019
Br29 0.00164 -0.00079 -0.00190
Br30 0.00022 -0.00054 0.00093
Br31 -0.00002 -0.00156 -0.00213
Br32 -0.00036 0.00584 0.00536
Br33 0.00092 0.00031 -0.00227
Br34 0.00023 0.00338 -0.00153
Br35 0.00048 0.00023 -0.00012
Br36 0.00071 0.00082 0.00026
Br37 -0.00054 0.00078 -0.00224
Br38 -0.00060 0.00014 0.00779
Br39 -0.00084 0.00196 -0.00086
Br40 -0.00242 -0.00169 0.00083
Br41 0.00181 0.00276 -0.00088
Br42 0.00061 0.00190 -0.00392
La1 -0.01244 -0.02671 -0.08887
La2 0.00023 0.00429 -0.00554
La3 0.00241 -0.00378 0.00289
La4 0.00390 0.00317 0.01465
Ce1 0.00082 -0.00403 0.00301
Ce2 -0.00030 0.00288 0.00157
Pb1 -0.00534 -0.00792 0.00786
Pb2 0.00179 0.00061 0.00428
Pb3 0.00077 -0.00336 -0.00433
Pb4 -0.00236 0.00108 0.00311
Pb5 -0.00198 -0.00984 0.00753
Pb6 0.00079 0.00485 -0.00764

La1 moved by -0.00320 -0.00565 -0.01352; energy -247009.338869
Zn1 -0.00234 -0.00061 0.00020
Zn2 0.00170 -0.00668 0.00482
Zn3 0.00167 -0.01461 -0.00410
Zn4 0.00217 -0.00100 0.00144
Zn5 -0.00208 -0.00129 -0.00457
Zn6 0.00001 0.00032 -0.00234
Br1 0.00018 -0.00004 -0.00144
Br2 0.00001 0.00135 -0.00153
Br3 0.00218 -0.00014 -0.00113
Br4 0.00044 -0.00046 -0.00084
Br5 0.00212 -0.00027 -0.00074
Br6 0.00148 -0.00001 -0.00126
Br7 -0.00080 0.00037 -0.00241
Br8 0.00076 -0.00073 -0.00367
Br9 0.00855 -0.00415 -0.00749
Br10 -0.00182 0.00112 0.00277
Br11 0.00030 -0.00105 -0.00146
Br12 0.00169 -0.00120 -0.00001
Br13 -0.00170 -0.00078 -0.00338
Br14 -0.01258 0.00856 -0.02367
Br15 -0.00146 0.00039 0.00015
Br16 -0.00039 -0.00040 0.00420
Br17 -0.00492 0.00303 0.00229
Br18 0.00039 -0.00017 0.00099
Br19 0.00154 0.00387 0.00260
Br20 -0.00727 -0.00526 -0.02462
Br21 0.00024 0.00018 0.00056
Br22 -0.00009 0.00104 0.00416
Br23 0.00166 0.00105 -0.00120
Br24 0.00277 -0.00043 -0.00104
Br25 -0.00028 -0.00059 0.00216
Br26 0.00144 0.00129 0.00067
Br27 -0.01031 -0.00677 -0.00363
Br28 0.00210 -0.00009 -0.00147
Br29 -0.00140 0.00001 0.00134
Br30 -0.00120 0.00056 -0.00038
Br31 -0.00228 0.00114 0.00119
Br32 -0.00016 -0.00617 -0.00711
Br33 0.00139 0.00178 0.00013
Br34 -0.00041 -0.00032 0.00310
Br35 -0.00239 -0.00023 -0.00045
Br36 0.00106 0.00080 0.00062
Br37 0.00001 -0.00043 0.00284
Br38 -0.00008 0.00107 -0.00645
Br39 0.00076 -0.00031 0.00010
Br40 -0.00175 0.00149 -0.00076
Br41 0.00104 0.00226 -0.00048
Br42 -0.00132 -0.00158 0.00349
La1 0.01409 0.02335 0.08819
La2 -0.00172 -0.00198 0.00833
La3 -0.00163 0.00067 -0.00324
La4 -0.00531 -0.00215 -0.01296
Ce1 -0.00124 -0.00150 -0.00269
Ce2 0.00280 -0.00012 -0.00094
Pb1 0.00744 0.00679 -0.00875
Pb2 0.00148 -0.00144 -0.00508
Pb3 0.00055 0.00087 0.00668
Pb4 0.00064 -0.00217 -0.00203
Pb5 0.00487 0.00646 -0.00751
Pb6 -0.00263 -0.00470 0.00782

La2 moved by 0.01500 -0.00001 0.00000; energy -247009.338812
Zn1 0.00259 -0.00335 -0.00468
Zn2 -0.00028 0.00758 0.00355
Zn3 0.00003 -0.00232 -0.00227
Zn4 0.00219 -0.00043 0.00291
Zn5 -0.00189 -0.00116 -0.00113
Zn6 0.00120 0.00029 -0.00030
Br1 0.03560 0.01036 -0.01452
Br2 -0.00139 -0.00074 -0.00046
Br3 0.00715 -0.00806 -0.00055
Br4 0.00564 -0.00311 0.00821
Br5 -0.00097 -0.00035 -0.00015
Br6 0.00023 0.00055 0.00091
Br7 -0.00456 -0.00013 -0.00020
Br8 -0.00298 -0.00111 0.00169
Br9 0.00477 -0.00107 0.00033
Br10 -0.00122 0.00128 0.00035
Br11 -0.00017 -0.00086 -0.00194
Br12 0.00187 -0.00177 -0.00054
Br13 -0.00075 -0.00108 -0.00265
Br14 0.00011 0.00040 -0.00050
Br15 -0.00183 0.00028 0.00058
Br16 -0.00009 0.00032 -0.00046
Br17 -0.00299 0.00026 0.00066
Br18 0.00036 0.00041 -0.00120
Br19 0.00037 0.00089 0.00172
Br20 -0.00080 0.00199 0.00138
Br21 0.00027 0.00049 -0.00034
Br22 -0.00045 0.00074 0.00185
Br23 0.00077 0.00172 -0.00119
Br24 0.00014 -0.00019 0.00027
Br25 -0.00016 0.00019 0.00059
Br26 0.00041 -0.00030 0.00030
Br27 -0.00065 0.00069 -0.00098
Br28 0.00222 -0.00043 -0.00243
Br29 0.00019 -0.00050 -0.00044
Br30 0.00313 0.00225 0.00317
Br31 -0.00102 -0.00029 -0.00066
Br32 -0.00307 0.00075 -0.00277
Br33 0.00097 0.00090 -0.00166
Br34 -0.00002 0.00153 0.00001
Br35 -0.00033 0.00026 -0.00052
Br36 0.00065 0.00081 0.00171
Br37 -0.00059 0.00020 0.00018
Br38 0.01323 -0.00447 -0.00921
Br39 -0.00029 0.00091 -0.00022
Br40 0.00982 0.00657 -0.00338
Br41 0.00095 0.00245 -0.00088
Br42 -0.00091 -0.00041 0.00097
La1 0.00319 -0.00904 0.00336
La2 -0.09771 0.00250 0.01184
La3 -0.00022 -0.00158 -0.00172
La4 0.00132 0.00050 0.00287
Ce1 0.00063 -0.00171 0.00456
Ce2 0.00324 0.00097 0.00169
Pb1 0.00088 0.00025 0.00101
Pb2 -0.00101 -0.00290 0.00086
Pb3 0.00039 0.00655 0.00114
Pb4 -0.00318 -0.00131 0.00092
Pb5 0.00343 -0.00267 -0.00587
Pb6 0.02157 -0.00448 0.00421

La2 moved by -0.01500 0.00001 0.00000; energy -247009.338838
Zn1 -0.00559 0.00155 0.00372
Zn2 0.00476 -0.00971 -0.00529
Zn3 -0.00045 -0.00136 0.00016
Zn4 0.00197 -0.00048 0.00083
Zn5 -0.00236 -0.00129 -0.00228
Zn6 0.00032 0.00075 0.00168
Br1 -0.03173 -0.00991 0.01321
Br2 0.00015 -0.00074 0.00080
Br3 -0.00362 0.00677 -0.00081
Br4 -0.00477 0.00255 -0.00944
Br5 0.00428 -0.00072 0.00002
Br6 0.00129 0.00014 -0.00124
Br7 0.00397 0.00191 0.00013
Br8 -0.00071 0.00309 0.00003
Br9 -0.00477 0.00194 0.00161
Br10 -0.00136 0.00075 0.00176
Br11 0.00029 0.00028 0.00067
Br12 0.00188 -0.00156 -0.00004
Br13 -0.00116 0.00153 0.00270
Br14 0.00069 -0.00033 0.00209
Br15 -0.00101 0.00148 -0.00119
Br16 -0.00073 -0.00111 0.00153
Br17 -0.00182 -0.00060 0.00009
Br18 0.00000 -0.00019 -0.00056
Br19 -0.00175 0.00004 -0.00083
Br20 -0.00009 -0.00107 0.00003
Br21 -0.00284 0.00111 0.00012
Br22 -0.00026 0.00115 0.00321
Br23 0.00285 0.00129 -0.00021
Br24 0.00112 0.00067 -0.00226
Br25 -0.00041 -0.00155 -0.00245
Br26 0.00101 -0.00063 -0.00079
Br27 -0.00343 0.00063 -0.00071
Br28 -0.00095 0.00166 0.00078
Br29 0.00005 -0.00028 -0.00014
Br30 -0.00403 -0.00213 -0.00249
Br31 -0.00129 -0.00013 -0.00027
Br32 0.00290 -0.00037 0.00167
Br33 0.00135 0.00119 -0.00048
Br34 -0.00016 0.00152 0.00156
Br35 -0.00157 -0.00026 -0.00005
Br36 0.00114 0.00081 -0.00083
Br37 0.00005 0.00015 0.00045
Br38 -0.01490 0.00634 0.01123
Br39 0.00022 0.00075 -0.00055
Br40 -0.01480 -0.00748 0.00357
Br41 0.00190 0.00256 -0.00048
Br42 0.00020 0.00072 -0.00138
La1 -0.00163 0.00643 -0.00413
La2 0.09535 -0.00061 -0.00931
La3 0.00099 -0.00153 0.00136
La4 -0.00267 0.00055 -0.00117
Ce1 -0.00106 -0.00384 -0.00429
Ce2 -0.00073 0.00174 -0.00103
Pb1 0.00123 -0.00142 -0.00189
Pb2 0.00432 0.00209 -0.00168
Pb3 0.00082 -0.00893 0.00121
Pb4 0.00139 0.00016 0.00019
Pb5 -0.00051 -0.00062 0.00589
Pb6 -0.02332 0.00457 -0.00405

La2 moved by 0.00007 0.01500 -0.00001; energy -247009.338889
Zn1 -0.01160 0.00303 0.01001
Zn2 0.00372 0.00856 0.00118
Zn3 0.00043 0.00079 -0.00174
Zn4 0.00236 0.00096 0.00219
Zn5 -0.00204 -0.00136 -0.00056
Zn6 -0.00045 -0.00079 0.00195
Br1 0.00659 0.00752 -0.00442
Br2 0.00017 0.00067 0.00075
Br3 -0.00271 0.02289 -0.00488
Br4 -0.00169 0.00753 -0.00882
Br5 0.00366 0.00132 0.00033
Br6 0.00173 -0.00437 -0.00055
Br7 -0.00059 0.00105 -0.00021
Br8 -0.00212 -0.00149 0.00134
Br9 -0.00188 0.02060 -0.01003
Br10 -0.00109 0.00161 0.00118
Br11 -0.00023 -0.00226 -0.00165
Br12 0.00189 -0.00226 -0.00038
Br13 -0.00106 -0.00164 -0.00245
Br14 0.00105 -0.00112 0.00241
Br15 -0.00165 0.00156 -0.00019
Br16 -0.00054 -0.00077 0.00146
Br17 -0.00248 -0.00061 0.00053
Br18 0.00035 0.00016 -0.00085
Br19 -0.00120 0.00001 0.00110
Br20 -0.00012 -0.00124 -0.00009
Br21 -0.00160 0.00159 -0.00034
Br22 -0.00066 0.00059 0.00153
Br23 0.00184 0.00254 -0.00064
Br24 0.00047 -0.00026 -0.00001
Br25 -0.00030 -0.00101 -0.00209
Br26 0.00071 0.00038 -0.00020
Br27 -0.00185 -0.00443 -0.00047
Br28 -0.00300 0.00167 -0.00514
Br29 0.00009 -0.00055 0.00020
Br30 0.00190 0.00935 0.00910
Br31 -0.00126 -0.00004 -0.00069
Br32 0.00149 0.00115 0.00080
Br33 0.00168 0.00193 -0.00060
Br34 -0.00019 0.00148 0.00000
Br35 -0.00109 -0.00084 0.00040
Br36 0.00196 0.00033 -0.00256
Br37 -0.00041 -0.00004 0.00077
Br38 -0.00690 0.00758 0.00454
Br39 0.00020 0.00059 -0.00051
Br40 0.00668 0.01209 -0.00143
Br41 0.00117 0.00222 -0.00107
Br42 -0.00012 0.00057 -0.00123
La1 -0.00769 0.00844 0.00105
La2 0.00047 -0.08909 0.01032
La3 0.00065 0.00039 0.00055
La4 -0.00107 0.00015 -0.00141
Ce1 0.00049 -0.00947 0.00562
Ce2 0.00125 0.00105 -0.00107
Pb1 0.00096 0.00176 0.00007
Pb2 0.00206 0.00022 -0.00300
Pb3 0.00771 0.00775 -0.00085
Pb4 -0.00123 -0.00656 -0.00354
Pb5 0.00064 -0.00163 0.00377
Pb6 0.00446 -0.01027 0.00049

La2 moved by -0.00007 -0.01500 0.00001; energy -247009.338854
Zn1 0.00878 -0.00486 -0.01111
Zn2 0.00069 -0.01064 -0.00289
Zn3 -0.00086 -0.00448 -0.00037
Zn4 0.00180 -0.00187 0.00156
Zn5 -0.00222 -0.00110 -0.00284
Zn6 0.00199 0.00186 -0.00058
Br1 -0.00521 -0.00789 0.00389
Br2 -0.00142 -0.00220 -0.00038
Br3 0.00690 -0.02555 0.00342
Br4 0.00271 -0.00793 0.00765
Br5 -0.00040 -0.00243 -0.00048
Br6 -0.00022 0.00508 0.00025
Br7 -0.00001 0.00077 0.00014
Br8 -0.00156 0.00346 0.00039
Br9 0.00169 -0.01832 0.01112
Br10 -0.00149 0.00042 0.00094
Br11 0.00035 0.00169 0.00038
Br12 0.00186 -0.00107 -0.00020
Br13 -0.00085 0.00208 0.00249
Br14 -0.00024 0.00119 -0.00082
Br15 -0.00120 0.00019 -0.00042
Br16 -0.00028 -0.00003 -0.00040
Br17 -0.00233 0.00027 0.00023
Br18 0.00001 0.00006 -0.00088
Br19 -0.00016 0.00090 -0.00021
Br20 -0.00076 0.00218 0.00149
Br21 -0.00095 0.00001 0.00013
Br22 -0.00005 0.00130 0.00353
Br23 0.00177 0.00047 -0.00075
Br24 0.00079 0.00075 -0.00198
Br25 -0.00027 -0.00035 0.00024
Br26 0.00071 -0.00131 -0.00030
Br27 -0.00220 0.00574 -0.00122
Br28 0.00428 -0.00018 0.00361
Br29 0.00016 -0.00023 -0.00077
Br30 -0.00283 -0.00913 -0.00853
Br31 -0.00105 -0.00039 -0.00025
Br32 -0.00169 -0.00071 -0.00196
Br33 0.00065 0.00017 -0.00154
Br34 0.00001 0.00157 0.00157
Br35 -0.00081 0.00084 -0.00097
Br36 -0.00020 0.00130 0.00348
Br37 -0.00013 0.00040 -0.00014
Br38 0.00593 -0.00615 -0.00304
Br39 -0.00027 0.00106 -0.00025
Br40 -0.01152 -0.01279 0.00156
Br41 0.00167 0.00279 -0.00030
Br42 -0.00059 -0.00027 0.00084
La1 0.00907 -0.01111 -0.00172
La2 -0.00172 0.09146 -0.00696
La3 0.00013 -0.00352 -0.00094
La4 -0.00030 0.00088 0.00317
Ce1 -0.00090 0.00385 -0.00534
Ce2 0.00126 0.00167 0.00166
Pb1 0.00114 -0.00292 -0.00096
Pb2 0.00124 -0.00101 0.00217
Pb3 -0.00635 -0.01018 0.00318
Pb4 -0.00049 0.00537 0.00456
Pb5 0.00229 -0.00167 -0.00380
Pb6 -0.00635 0.01049 -0.00037

La2 moved by 0.00320 0.00565 0.01352; energy -247009.338877
Zn1 -0.00588 0.00223 0.00218
Zn2 0.00388 0.00337 -0.00114
Zn3 -0.00127 -0.00076 -0.00234
Zn4 0.00233 0.00041 0.00209
Zn5 -0.00050 0.00042 0.00225
Zn6 -0.00038 0.00080 0.00319
Br1 0.00371 0.00196 0.00103
Br2 -0.00155 -0.00048 0.00166
Br3 -0.00095 0.00809 0.00111
Br4 0.00928 -0.00691 0.02103
Br5 0.00272 0.00068 0.00111
Br6 0.00087 -0.00197 0.00058
Br7 0.00002 0.00054 0.00104
Br8 -0.00213 -0.00001 0.00199
Br9 -0.00061 -0.00035 0.00816
Br10 -0.00174 0.00185 -0.00193
Br11 -0.00042 -0.00117 0.00039
Br12 0.00134 -0.00083 -0.00047
Br13 -0.00115 -0.00116 -0.00104
Br14 0.00066 0.00005 0.00126
Br15 -0.00033 0.00131 -0.00059
Br16 0.00064 0.00207 -0.00341
Br17 -0.00227 -0.00027 0.00036
Br18 0.00119 0.00255 -0.00506
Br19 0.00031 0.00090 0.00140
Br20 0.00011 -0.00054 0.00117
Br21 0.00045 0.00020 -0.00183
Br22 -0.00067 0.00000 0.00042
Br23 -0.00057 0.00204 -0.00055
Br24 0.00109 0.00094 -0.00009
Br25 -0.00013 -0.00154 -0.00318
Br26 0.00200 -0.00055 -0.00098
Br27 -0.00236 -0.00033 -0.00025
Br28 -0.00301 -0.00251 0.00037
Br29 -0.00234 0.00075 -0.00114
Br30 0.00845 0.01898 0.03476
Br31 -0.00179 -0.00017 -0.00190
Br32 -0.00130 0.00127 0.00043
Br33 0.00018 0.00018 -0.00388
Br34 -0.00024 0.00071 -0.00186
Br35 -0.00097 0.00033 -0.00062
Br36 0.00211 -0.00014 -0.00065
Br37 0.00002 0.00018 -0.00108
Br38 -0.00723 0.00393 0.00903
Br39 0.00043 0.00053 -0.00074
Br40 0.00310 0.00673 0.00094
Br41 0.00050 0.00110 -0.00113
Br42 -0.00035 0.00083 -0.00239
La1 0.00165 0.00226 -0.00748
La2 -0.01122 -0.02440 -0.08802
La3 -0.00070 -0.00126 0.00149
La4 0.00081 -0.00090 0.00390
Ce1 0.00506 0.00205 0.01280
Ce2 0.00337 -0.00086 0.00339
Pb1 0.00117 0.00023 0.00292
Pb2 -0.00323 -0.00814 0.00716
Pb3 0.00310 0.00281 -0.00709
Pb4 -0.00692 -0.01485 0.01221
Pb5 -0.00017 0.00010 0.00347
Pb6 0.00182 -0.00329 -0.00446

La2 moved by -0.00320 -0.00565 -0.01352; energy -247009.338826
Zn1 0.00293 -0.00399 -0.00310
Zn2 0.00059 -0.00540 -0.00051
Zn3 0.00085 -0.00293 0.00021
Zn4 0.00184 -0.00131 0.00162
Zn5 -0.00377 -0.00288 -0.00567
Zn6 0.00191 0.00025 -0.00182
Br1 -0.00261 -0.00230 -0.00154
Br2 0.00029 -0.00103 -0.00127
Br3 0.00455 -0.00930 -0.00240
Br4 -0.00781 0.00582 -0.02072
Br5 0.00058 -0.00179 -0.00127
Br6 0.00065 0.00266 -0.00091
Br7 -0.00061 0.00126 -0.00111
Br8 -0.00156 0.00198 -0.00026
Br9 0.00064 0.00130 -0.00626
Br10 -0.00082 0.00018 0.00404
Br11 0.00053 0.00060 -0.00162
Br12 0.00240 -0.00250 -0.00010
Br13 -0.00077 0.00159 0.00104
Br14 0.00014 0.00003 0.00030
Br15 -0.00251 0.00043 -0.00001
Br16 -0.00145 -0.00286 0.00446
Br17 -0.00254 -0.00007 0.00040
Br18 -0.00085 -0.00237 0.00335
Br19 -0.00167 0.00003 -0.00049
Br20 -0.00099 0.00148 0.00026
Br21 -0.00298 0.00139 0.00160
Br22 -0.00004 0.00189 0.00465
Br23 0.00416 0.00097 -0.00082
Br24 0.00016 -0.00046 -0.00193
Br25 -0.00043 0.00018 0.00133
Br26 -0.00059 -0.00038 0.00048
Br27 -0.00171 0.00165 -0.00144
Br28 0.00429 0.00391 -0.00177
Br29 0.00261 -0.00154 0.00057
Br30 -0.00971 -0.01954 -0.03705
Br31 -0.00050 -0.00026 0.00097
Br32 0.00110 -0.00086 -0.00161
Br33 0.00215 0.00191 0.00174
Br34 0.00006 0.00235 0.00341
Br35 -0.00093 -0.00033 0.00003
Br36 -0.00035 0.00178 0.00152
Br37 -0.00056 0.00017 0.00170
Br38 0.00628 -0.00251 -0.00764
Br39 -0.00051 0.00113 -0.00003
Br40 -0.00737 -0.00704 -0.00079
Br41 0.00234 0.00390 -0.00023
Br42 -0.00037 -0.00053 0.00200
La1 -0.00010 -0.00500 0.00676
La2 0.00979 0.02761 0.09167
La3 0.00148 -0.00186 -0.00184
La4 -0.00219 0.00196 -0.00211
Ce1 -0.00544 -0.00757 -0.01243
Ce2 -0.00085 0.00359 -0.00278
Pb1 0.00093 -0.00140 -0.00377
Pb2 0.00649 0.00728 -0.00795
Pb3 -0.00182 -0.00530 0.00934
Pb4 0.00526 0.01393 -0.01128
Pb5 0.00308 -0.00339 -0.00352
Pb6 -0.00368 0.00346 0.00456

La3 moved by 0.01500 -0.00001 0.00000; energy -247009.338793
Zn1 -0.00467 0.00089 -0.00368
Zn2 0.00305 -0.00145 -0.00139
Zn3 -0.00097 -0.00228 -0.00090
Zn4 0.00247 -0.00050 0.00216
Zn5 -0.00043 -0.00210 -0.00221
Zn6 -0.01082 0.00617 0.00061
Br1 0.00099 0.00014 -0.00054
Br2 -0.00051 -0.00067 -0.00077
Br3 0.00204 -0.00074 -0.00031
Br4 0.00009 -0.00074 0.00008
Br5 0.00211 -0.00101 -0.00063
Br6 0.00361 0.00078 0.00283
Br7 -0.00013 0.00089 -0.00016
Br8 -0.00207 0.00092 0.00081
Br9 -0.00036 -0.00008 0.00198
Br10 -0.00227 0.00123 0.00049
Br11 0.00002 -0.00031 -0.00116
Br12 0.00108 -0.00185 -0.00040
Br13 -0.00234 0.00077 0.00009
Br14 -0.00293 0.00025 -0.00087
Br15 0.00033 0.00052 -0.00046
Br16 -0.00048 0.00132 0.00187
Br17 -0.00183 -0.00074 -0.00025
Br18 0.00324 0.00174 -0.00121
Br19 0.00028 0.00171 0.00184
Br20 -0.00028 0.00129 0.00012
Br21 -0.00141 0.00007 0.00117
Br22 -0.00076 0.00108 0.00239
Br23 0.00182 0.00183 -0.00131
Br24 0.00528 -0.00235 -0.00107
Br25 0.00114 -0.00069 0.00147
Br26 0.00263 0.00019 -0.00019
Br27 -0.00315 0.00059 -0.00009
Br28 0.00078 0.00076 -0.00106
Br29 -0.00407 -0.00133 -0.00079
Br30 -0.00094 -0.00051 0.00119
Br31 -0.00241 -0.00024 0.00007
Br32 -0.00039 0.00044 -0.00179
Br33 0.00048 0.00090 -0.00139
Br34 -0.00053 0.00222 0.00046
Br35 0.02819 0.00817 -0.01826
Br36 0.00998 -0.00157 -0.00016
Br37 0.01710 -0.00753 -0.01244
Br38 -0.00043 0.00067 0.00032
Br39 0.02133 0.00990 -0.00097
Br40 -0.00221 0.00000 0.00020
Br41 0.00125 0.00271 -0.00079
Br42 0.00712 -0.00386 0.01034
La1 0.00284 -0.00145 0.00146
La2 -0.00132 0.00138 0.00021
La3 -0.10114 -0.00304 0.00994
La4 0.00171 -0.00787 0.00481
Ce1 0.00186 -0.00316 0.00100
Ce2 0.00209 0.00213 0.00564
Pb1 0.02561 -0.00192 0.00506
Pb2 0.00370 -0.00215 -0.00748
Pb3 -0.00127 -0.00155 0.00149
Pb4 -0.00060 0.00444 -0.00066
Pb5 -0.00261 -0.00461 0.00205
Pb6 -0.00087 0.00019 0.00122

La3 moved by -0.01500 0.00001 0.00000; energy -247009.338777
Zn1 0.00173 -0.00272 0.00268
Zn2 0.00142 -0.00059 -0.00029
Zn3 0.00055 -0.00141 -0.00121
Zn4 0.00170 -0.00041 0.00156
Zn5 -0.00382 -0.00034 -0.00120
Zn6 0.01227 -0.00509 0.00076
Br1 0.00024 -0.00046 0.00001
Br2 -0.00072 -0.00083 0.00113
Br3 0.00140 -0.00028 -0.00097
Br4 0.00090 0.00018 -0.00136
Br5 0.00120 -0.00008 0.00048
Br6 -0.00215 -0.00008 -0.00323
Br7 -0.00044 0.00091 0.00010
Br8 -0.00160 0.00106 0.00091
Br9 0.00036 0.00100 -0.00010
Br10 -0.00033 0.00080 0.00163
Br11 0.00009 -0.00027 -0.00008
Br12 0.00266 -0.00148 -0.00017
Br13 0.00044 -0.00036 -0.00009
Br14 0.00367 -0.00013 0.00237
Br15 -0.00316 0.00122 -0.00014
Br16 -0.00034 -0.00209 -0.00081
Br17 -0.00297 0.00040 0.00101
Br18 -0.00295 -0.00160 -0.00059
Br19 -0.00164 -0.00078 -0.00094
Br20 -0.00060 -0.00035 0.00128
Br21 -0.00113 0.00152 -0.00137
Br22 0.00005 0.00081 0.00268
Br23 0.00178 0.00117 -0.00009
Br24 -0.00402 0.00286 -0.00098
Br25 -0.00169 -0.00068 -0.00332
Br26 -0.00121 -0.00112 -0.00031
Br27 -0.00091 0.00072 -0.00162
Br28 0.00042 0.00042 -0.00058
Br29 0.00433 0.00058 0.00022
Br30 -0.00004 0.00054 -0.00061
Br31 0.00011 -0.00018 -0.00101
Br32 0.00018 -0.00001 0.00062
Br33 0.00184 0.00120 -0.00074
Br34 0.00035 0.00082 0.00112
Br35 -0.03269 -0.00869 0.01875
Br36 -0.00825 0.00338 0.00108
Br37 -0.01633 0.00723 0.01224
Br38 -0.00024 0.00064 0.00099
Br39 -0.02058 -0.00744 0.00015
Br40 -0.00196 -0.00020 -0.00012
Br41 0.00160 0.00230 -0.00057
Br42 -0.00768 0.00423 -0.01088
La1 -0.00135 -0.00127 -0.00211
La2 -0.00012 0.00087 0.00256
La3 0.10257 0.00018 -0.01020
La4 -0.00313 0.00883 -0.00299
Ce1 -0.00226 -0.00239 -0.00075
Ce2 0.00045 0.00058 -0.00500
Pb1 -0.02361 0.00079 -0.00594
Pb2 -0.00041 0.00129 0.00665
Pb3 0.00259 -0.00088 0.00079
Pb4 -0.00107 -0.00557 0.00168
Pb5 0.00547 0.00129 -0.00202
Pb6 -0.00097 -0.00006 -0.00109

La3 moved by 0.00007 0.01500 -0.00001; energy -247009.338835
Zn1 0.00135 0.00029 0.01050
Zn2 0.00225 -0.00176 -0.00003
Zn3 -0.00075 -0.00104 -0.00018
Zn4 0.00218 0.00094 0.00204
Zn5 -0.00133 0.00025 -0.00203
Zn6 0.00271 0.01546 -0.00313
Br1 0.00063 -0.00112 0.00048
Br2 -0.00066 -0.00084 -0.00133
Br3 0.00305 -0.00186 -0.00274
Br4 0.00065 0.00008 -0.00110
Br5 0.00014 -0.00220 -0.00254
Br6 0.00181 0.00835 0.00396
Br7 -0.00014 0.00084 0.00046
Br8 -0.00186 0.00107 0.00055
Br9 -0.00024 0.00020 0.00175
Br10 -0.00106 0.00245 0.00064
Br11 0.00026 0.00049 -0.00002
Br12 0.00155 -0.00234 -0.00064
Br13 -0.00169 0.00176 0.00006
Br14 0.00156 0.00076 0.00166
Br15 -0.00174 0.00240 -0.00057
Br16 0.00017 -0.00084 -0.00077
Br17 -0.00168 -0.00093 -0.00072
Br18 -0.00051 0.00967 -0.00177
Br19 -0.00108 -0.00013 -0.00033
Br20 -0.00047 -0.00058 0.00170
Br21 -0.00238 0.00137 0.00034
Br22 -0.00038 0.00048 0.00264
Br23 0.00236 0.00229 -0.00009
Br24 -0.00196 0.02092 -0.01260
Br25 -0.00022 -0.00179 0.00184
Br26 -0.00001 -0.00695 -0.00099
Br27 -0.00217 0.00127 -0.00071
Br28 0.00060 0.00027 -0.00021
Br29 0.00025 -0.00005 -0.00017
Br30 -0.00092 -0.00302 0.00188
Br31 -0.00092 -0.00233 -0.00071
Br32 0.00070 -0.00067 0.00091
Br33 0.00029 -0.00076 -0.00215
Br34 0.00009 0.00165 0.00096
Br35 0.00439 0.00485 -0.00423
Br36 -0.00737 0.00804 -0.00154
Br37 -0.00949 0.00826 0.00555
Br38 -0.00073 0.00044 0.00157
Br39 0.01370 0.01701 -0.00101
Br40 -0.00211 -0.00035 -0.00006
Br41 0.00171 0.00187 -0.00059
Br42 -0.00497 0.00928 -0.00985
La1 0.00035 -0.00156 -0.00263
La2 -0.00076 0.00310 0.00091
La3 -0.00206 -0.09352 0.01149
La4 -0.00834 0.01027 0.00266
Ce1 -0.00026 -0.00298 -0.00115
Ce2 0.00228 -0.00528 0.00822
Pb1 0.00449 -0.00770 0.00013
Pb2 0.00091 -0.00053 0.00326
Pb3 0.00087 -0.00574 -0.00325
Pb4 0.00461 0.00885 -0.00216
Pb5 0.00333 -0.00042 -0.00535
Pb6 -0.00099 0.00202 0.00117

La3 moved by -0.00007 -0.01500 0.00001; energy -247009.338880
Zn1 -0.00425 -0.00211 -0.01136
Zn2 0.00223 -0.00030 -0.00167
Zn3 0.00033 -0.00265 -0.00194
Zn4 0.00199 -0.00185 0.00169
Zn5 -0.00294 -0.00272 -0.00140
Zn6 -0.00113 -0.01429 0.00444
Br1 0.00060 0.00081 -0.00102
Br2 -0.00058 -0.00066 0.00170
Br3 0.00042 0.00082 0.00143
Br4 0.00035 -0.00064 -0.00020
Br5 0.00315 0.00109 0.00237
Br6 -0.00031 -0.00765 -0.00419
Br7 -0.00044 0.00096 -0.00053
Br8 -0.00182 0.00091 0.00117
Br9 0.00026 0.00069 0.00013
Br10 -0.00151 -0.00043 0.00145
Br11 -0.00014 -0.00108 -0.00123
Br12 0.00220 -0.00100 0.00006
Br13 -0.00022 -0.00131 -0.00003
Br14 -0.00078 -0.00070 -0.00007
Br15 -0.00111 -0.00066 -0.00002
Br16 -0.00099 0.00005 0.00184
Br17 -0.00313 0.00059 0.00147
Br18 0.00060 -0.01010 -0.00039
Br19 -0.00029 0.00105 0.00123
Br20 -0.00041 0.00152 -0.00028
Br21 -0.00017 0.00022 -0.00054
Br22 -0.00033 0.00141 0.00243
Br23 0.00125 0.00071 -0.00132
Br24 0.00345 -0.02177 0.01148
Br25 -0.00035 0.00044 -0.00367
Br26 0.00142 0.00601 0.00050
Br27 -0.00190 0.00004 -0.00097
Br28 0.00062 0.00092 -0.00146
Br29 0.00002 -0.00076 -0.00040
Br30 -0.00005 0.00305 -0.00132
Br31 -0.00138 0.00191 -0.00022
Br32 -0.00093 0.00109 -0.00209
Br33 0.00204 0.00286 0.00003
Br34 -0.00027 0.00142 0.00060
Br35 -0.00637 -0.00476 0.00363
Br36 0.00873 -0.00553 0.00255
Br37 0.00923 -0.00796 -0.00508
Br38 0.00005 0.00086 -0.00026
Br39 -0.01292 -0.01461 0.00020
Br40 -0.00205 0.00016 0.00014
Br41 0.00114 0.00315 -0.00077
Br42 0.00419 -0.00898 0.00911
La1 0.00116 -0.00112 0.00191
La2 -0.00071 -0.00082 0.00188
La3 0.00215 0.09076 -0.01209
La4 0.00711 -0.00926 -0.00094
Ce1 -0.00014 -0.00256 0.00147
Ce2 0.00022 0.00803 -0.00763
Pb1 -0.00230 0.00649 -0.00096
Pb2 0.00236 -0.00029 -0.00404
Pb3 0.00039 0.00333 0.00562
Pb4 -0.00641 -0.00998 0.00321
Pb5 -0.00046 -0.00293 0.00536
Pb6 -0.00084 -0.00187 -0.00102

La3 moved by 0.00320 0.00565 0.01352; energy -247009.338846
Zn1 -0.00342 0.01205 0.00257
Zn2 0.00216 -0.00046 -0.00044
Zn3 -0.00026 -0.00179 0.00181
Zn4 0.00283 -0.00027 0.00490
Zn5 -0.00128 -0.00152 -0.00240
Zn6 0.00131 0.00613 -0.00499
Br1 0.00064 0.00033 -0.00070
Br2 -0.00063 -0.00075 -0.00346
Br3 0.00427 -0.00375 -0.00259
Br4 0.00028 0.00002 -0.00251
Br5 -0.00058 -0.00398 -0.00223
Br6 0.00782 0.00648 0.02729
Br7 -0.00183 0.00153 -0.00072
Br8 -0.00212 0.00090 -0.00079
Br9 0.00018 0.00089 0.00147
Br10 -0.00339 0.00169 0.00107
Br11 0.00005 -0.00039 -0.00372
Br12 0.00118 -0.00337 -0.00121
Br13 -0.00121 0.00098 0.00086
Br14 -0.00120 0.00078 0.00146
Br15 0.00006 0.00046 -0.00193
Br16 0.00029 -0.00095 0.00117
Br17 -0.00129 -0.00149 -0.00127
Br18 -0.00013 0.00547 0.00487
Br19 -0.00092 -0.00027 -0.00075
Br20 -0.00012 0.00233 -0.00162
Br21 0.00016 0.00102 0.00004
Br22 -0.00053 0.00097 0.00235
Br23 0.00150 0.00210 -0.00320
Br24 0.00036 -0.00022 0.00607
Br25 0.00046 0.00032 0.00244
Br26 0.00037 -0.00203 0.00055
Br27 -0.00165 0.00089 -0.00104
Br28 0.00155 0.00232 -0.00448
Br29 0.00059 -0.00051 0.00089
Br30 -0.00110 -0.00209 0.00201
Br31 -0.00159 -0.00059 0.00001
Br32 -0.00005 0.00038 -0.00037
Br33 0.00070 0.00077 -0.00040
Br34 -0.00080 0.00191 0.00187
Br35 -0.00017 0.00057 0.00197
Br36 -0.00181 0.00277 0.00506
Br37 -0.00868 0.00473 0.00879
Br38 0.00020 0.00056 -0.00110
Br39 0.00844 0.00850 0.00231
Br40 -0.00191 -0.00057 -0.00024
Br41 0.00062 0.00364 -0.00115
Br42 0.01245 -0.00801 0.02344
La1 0.00183 -0.00266 0.00254
La2 -0.00226 0.00262 0.00266
La3 -0.01284 -0.02645 -0.08915
La4 0.00028 0.00368 -0.00603
Ce1 0.00172 -0.00493 0.00310
Ce2 0.00582 0.00390 0.01398
Pb1 0.00117 -0.00268 -0.00597
Pb2 0.00011 0.00121 0.00223
Pb3 -0.00275 -0.00945 0.00867
Pb4 0.00081 0.00425 -0.00717
Pb5 -0.00493 -0.00904 0.00839
Pb6 -0.00076 0.00108 0.00474

La3 moved by -0.00320 -0.00565 -0.01352; energy -247009.338867
Zn1 0.00042 -0.01362 -0.00357
Zn2 0.00232 -0.00158 -0.00128
Zn3 -0.00016 -0.00189 -0.00393
Zn4 0.00133 -0.00064 -0.00115
Zn5 -0.00299 -0.00094 -0.00101
Zn6 0.00025 -0.00511 0.00639
Br1 0.00058 -0.00064 0.00018
Br2 -0.00061 -0.00076 0.00384
Br3 -0.00079 0.00268 0.00129
Br4 0.00072 -0.00057 0.00121
Br5 0.00386 0.00285 0.00209
Br6 -0.00602 -0.00540 -0.02552
Br7 0.00124 0.00027 0.00065
Br8 -0.00157 0.00108 0.00251
Br9 -0.00016 0.00001 0.00043
Br10 0.00084 0.00033 0.00102
Br11 0.00007 -0.00018 0.00247
Br12 0.00257 0.00005 0.00063
Br13 -0.00071 -0.00054 -0.00082
Br14 0.00197 -0.00069 0.00012
Br15 -0.00291 0.00128 0.00134
Br16 -0.00111 0.00016 -0.00015
Br17 -0.00352 0.00115 0.00203
Br18 0.00018 -0.00599 -0.00718
Br19 -0.00045 0.00119 0.00165
Br20 -0.00076 -0.00140 0.00304
Br21 -0.00271 0.00057 -0.00026
Br22 -0.00018 0.00093 0.00271
Br23 0.00211 0.00089 0.00180
Br24 0.00090 0.00063 -0.00805
Br25 -0.00104 -0.00170 -0.00432
Br26 0.00104 0.00110 -0.00106
Br27 -0.00242 0.00041 -0.00064
Br28 -0.00033 -0.00112 0.00280
Br29 -0.00032 -0.00028 -0.00146
Br30 0.00013 0.00213 -0.00143
Br31 -0.00071 0.00016 -0.00096
Br32 -0.00016 0.00003 -0.00077
Br33 0.00163 0.00132 -0.00173
Br34 0.00064 0.00115 -0.00032
Br35 -0.00157 -0.00054 -0.00264
Br36 0.00351 -0.00096 -0.00410
Br37 0.00838 -0.00446 -0.00817
Br38 -0.00088 0.00073 0.00242
Br39 -0.00837 -0.00666 -0.00318
Br40 -0.00225 0.00037 0.00032
Br41 0.00223 0.00137 -0.00022
Br42 -0.01368 0.00909 -0.02530
La1 -0.00031 -0.00005 -0.00327
La2 0.00080 -0.00032 0.00010
La3 0.01376 0.02263 0.08883
La4 -0.00169 -0.00257 0.00781
Ce1 -0.00214 -0.00062 -0.00281
Ce2 -0.00334 -0.00121 -0.01346
Pb1 0.00097 0.00151 0.00512
Pb2 0.00316 -0.00205 -0.00299
Pb3 0.00400 0.00689 -0.00632
Pb4 -0.00253 -0.00533 0.00826
Pb5 0.00786 0.00578 -0.00842
Pb6 -0.00107 -0.00092 -0.00462

La4 moved by 0.01500 -0.00001 0.00000; energy -247009.338813
Zn1 -0.00123 -0.00136 -0.00169
Zn2 0.00234 -0.00100 0.00020
Zn3 0.00003 -0.00178 -0.00049
Zn4 0.00252 -0.00069 0.00087
Zn5 0.00193 -0.00368 -0.00592
Zn6 -0.00172 0.00914 0.00510
Br1 0.00023 -0.00076 0.00063
Br2 -0.00030 -0.00007 -0.00079
Br3 0.00115 -0.00009 -0.00036
Br4 0.00070 0.00003 -0.00098
Br5 0.00269 -0.00013 0.00119
Br6 0.00041 0.00187 0.00051
Br7 0.00124 0.00060 -0.00025
Br8 -0.00193 0.00079 0.00019
Br9 -0.00105 0.00066 0.00044
Br10 -0.00174 0.00058 0.00230
Br11 0.00019 0.00058 0.00089
Br12 0.00159 -0.00148 0.00026
Br13 -0.00118 -0.00035 -0.00132
Br14 0.00208 -0.00100 -0.00083
Br15 -0.00137 0.00076 -0.00045
Br16 0.00327 0.00186 0.00344
Br17 -0.00229 -0.00024 0.00019
Br18 -0.00268 0.00060 -0.00302
Br19 -0.00088 0.00031 -0.00015
Br20 -0.00038 0.00047 -0.00007
Br21 -0.00066 0.00107 -0.00035
Br22 -0.00060 0.00094 0.00380
Br23 0.00148 0.00152 -0.00080
Br24 0.01421 -0.00482 -0.01079
Br25 -0.00009 -0.00198 -0.00359
Br26 0.01247 0.00611 -0.00371
Br27 -0.00251 0.00059 -0.00105
Br28 0.00007 0.00005 0.00031
Br29 0.03511 0.01014 -0.01459
Br30 -0.00127 0.00003 -0.00036
Br31 0.00425 -0.00770 -0.00035
Br32 0.00502 -0.00261 0.00810
Br33 -0.00144 0.00122 -0.00116
Br34 -0.00061 0.00171 0.00187
Br35 -0.00523 -0.00103 -0.00046
Br36 -0.00025 -0.00128 0.00127
Br37 0.00452 -0.00135 -0.00031
Br38 -0.00027 0.00091 -0.00005
Br39 0.00135 0.00085 -0.00052
Br40 -0.00208 -0.00021 -0.00021
Br41 0.00117 0.00259 -0.00052
Br42 -0.00065 0.00051 -0.00149
La1 0.00156 -0.00025 0.00408
La2 0.00126 0.00074 0.00276
La3 0.00283 -0.00926 0.00355
La4 -0.09763 0.00177 0.01143
Ce1 -0.00084 -0.00279 -0.00138
Ce2 0.00321 0.00135 0.00227
Pb1 0.00080 0.00727 -0.00044
Pb2 -0.00072 -0.00119 0.00000
Pb3 0.00257 -0.00225 -0.00466
Pb4 0.02161 -0.00510 0.00469
Pb5 0.00129 -0.00081 0.00144
Pb6 -0.00357 -0.00236 0.00130

La4 moved by -0.01500 0.00001 0.00000; energy -247009.338838
Zn1 -0.00171 -0.00040 0.00072
Zn2 0.00213 -0.00105 -0.00190
Zn3 -0.00045 -0.00190 -0.00162
Zn4 0.00164 -0.00022 0.00286
Zn5 -0.00626 0.00119 0.00252
Zn6 0.00325 -0.00817 -0.00376
Br1 0.00100 0.00046 -0.00118
Br2 -0.00094 -0.00145 0.00117
Br3 0.00232 -0.00095 -0.00094
Br4 0.00030 -0.00058 -0.00035
Br5 0.00060 -0.00097 -0.00135
Br6 0.00111 -0.00118 -0.00084
Br7 -0.00184 0.00120 0.00018
Br8 -0.00175 0.00120 0.00154
Br9 0.00108 0.00025 0.00143
Br10 -0.00082 0.00143 -0.00019
Br11 -0.00007 -0.00116 -0.00214
Br12 0.00217 -0.00186 -0.00083
Br13 -0.00073 0.00078 0.00132
Br14 -0.00121 0.00111 0.00243
Br15 -0.00148 0.00099 -0.00015
Br16 -0.00401 -0.00256 -0.00229
Br17 -0.00253 -0.00010 0.00056
Br18 0.00308 -0.00043 0.00135
Br19 -0.00050 0.00060 0.00104
Br20 -0.00051 0.00046 0.00149
Br21 -0.00188 0.00054 0.00013
Br22 -0.00011 0.00095 0.00126
Br23 0.00214 0.00148 -0.00058
Br24 -0.01396 0.00587 0.00949
Br25 -0.00048 0.00062 0.00176
Br26 -0.01187 -0.00775 0.00332
Br27 -0.00156 0.00072 -0.00064
Br28 0.00114 0.00114 -0.00199
Br29 -0.03222 -0.01016 0.01323
Br30 0.00031 0.00001 0.00090
Br31 -0.00647 0.00702 -0.00065
Br32 -0.00536 0.00303 -0.00919
Br33 0.00377 0.00090 -0.00096
Br34 0.00044 0.00133 -0.00031
Br35 0.00332 0.00101 -0.00010
Br36 0.00202 0.00290 -0.00039
Br37 -0.00507 0.00167 0.00099
Br38 -0.00040 0.00039 0.00138
Br39 -0.00144 0.00082 -0.00024
Br40 -0.00208 0.00001 0.00029
Br41 0.00168 0.00243 -0.00085
Br42 -0.00007 -0.00022 0.00110
La1 -0.00009 -0.00245 -0.00482
La2 -0.00273 0.00152 0.00005
La3 -0.00200 0.00623 -0.00397
La4 0.09536 -0.00112 -0.00989
Ce1 0.00040 -0.00274 0.00171
Ce2 -0.00070 0.00140 -0.00169
Pb1 0.00124 -0.00834 -0.00040
Pb2 0.00392 0.00028 -0.00075
Pb3 -0.00131 -0.00020 0.00701
Pb4 -0.02324 0.00395 -0.00362
Pb5 0.00163 -0.00249 -0.00146
Pb6 0.00177 0.00254 -0.00119

La4 moved by 0.00007 0.01500 -0.00001; energy -247009.338885
Zn1 -0.00084 0.00175 -0.00117
Zn2 0.00252 0.00041 -0.00052
Zn3 -0.00012 -0.00198 0.00009
Zn4 0.00087 -0.00177 0.00312
Zn5 -0.01225 0.00271 0.00884
Zn6 0.00224 0.01009 0.00271
Br1 0.00038 0.00054 -0.00015
Br2 -0.00075 -0.00112 0.00111
Br3 0.00166 -0.00095 -0.00049
Br4 0.00068 -0.00022 -0.00064
Br5 0.00114 -0.00100 0.00057
Br6 0.00109 -0.00134 -0.00095
Br7 -0.00060 0.00169 -0.00027
Br8 -0.00215 0.00064 -0.00014
Br9 0.00003 0.00151 0.00100
Br10 -0.00145 0.00052 0.00202
Br11 0.00004 -0.00061 -0.00178
Br12 0.00187 -0.00082 -0.00023
Br13 -0.00126 -0.00176 -0.00099
Br14 -0.00326 0.00101 -0.00358
Br15 -0.00144 0.00072 0.00020
Br16 0.00200 0.00899 0.00935
Br17 -0.00251 0.00001 0.00016
Br18 0.00172 0.00102 0.00050
Br19 -0.00016 0.00136 0.00093
Br20 -0.00054 0.00045 -0.00007
Br21 -0.00141 -0.00003 0.00056
Br22 0.00072 0.00046 -0.00046
Br23 0.00166 0.00129 -0.00023
Br24 -0.00590 0.00714 0.00284
Br25 -0.00039 -0.00253 -0.00338
Br26 0.00937 0.01166 -0.00178
Br27 -0.00228 0.00037 -0.00121
Br28 0.00083 0.00102 -0.00183
Br29 0.00616 0.00734 -0.00447
Br30 0.00032 0.00145 0.00088
Br31 -0.00554 0.02299 -0.00474
Br32 -0.00228 0.00805 -0.00866
Br33 0.00320 0.00292 -0.00067
Br34 0.00086 -0.00316 0.00037
Br35 -0.00126 0.00014 -0.00046
Br36 0.00061 -0.00166 0.00092
Br37 -0.00221 0.01996 -0.01044
Br38 -0.00017 0.00126 0.00078
Br39 0.00014 -0.00424 -0.00001
Br40 -0.00207 -0.00069 -0.00005
Br41 0.00167 0.00227 -0.00081
Br42 0.00028 -0.00103 0.00143
La1 0.00151 -0.00803 0.00520
La2 -0.00075 0.00078 -0.00003
La3 -0.00801 0.00822 0.00120
La4 0.00040 -0.08907 0.00968
Ce1 0.00006 -0.00089 0.00088
Ce2 0.00087 0.00101 -0.00195
Pb1 0.00815 0.00838 -0.00251
Pb2 0.00126 -0.00648 -0.00452
Pb3 -0.00016 -0.00123 0.00490
Pb4 0.00455 -0.01093 0.00095
Pb5 0.00138 0.00071 0.00050
Pb6 -0.00048 0.00071 -0.00251

La4 moved by -0.00007 -0.01500 0.00001; energy -247009.338868
Zn1 -0.00211 -0.00351 0.00020
Zn2 0.00196 -0.00246 -0.00116
Zn3 -0.00030 -0.00170 -0.00220
Zn4 0.00330 0.00089 0.00060
Zn5 0.00810 -0.00523 -0.01237
Zn6 -0.00078 -0.00906 -0.00134
Br1 0.00085 -0.00085 -0.00039
Br2 -0.00050 -0.00039 -0.00074
Br3 0.00180 -0.00008 -0.00080
Br4 0.00032 -0.00033 -0.00067
Br5 0.00216 -0.00011 -0.00073
Br6 0.00043 0.00206 0.00062
Br7 0.00002 0.00011 0.00021
Br8 -0.00154 0.00134 0.00186
Br9 -0.00001 -0.00060 0.00089
Br10 -0.00112 0.00151 0.00008
Br11 0.00008 0.00004 0.00054
Br12 0.00188 -0.00251 -0.00035
Br13 -0.00066 0.00220 0.00100
Br14 0.00413 -0.00063 0.00528
Br15 -0.00140 0.00103 -0.00079
Br16 -0.00278 -0.00959 -0.00830
Br17 -0.00230 -0.00035 0.00059
Br18 -0.00135 -0.00079 -0.00224
Br19 -0.00120 -0.00042 -0.00004
Br20 -0.00034 0.00048 0.00149
Br21 -0.00113 0.00163 -0.00078
Br22 -0.00144 0.00143 0.00557
Br23 0.00196 0.00172 -0.00114
Br24 0.00687 -0.00653 -0.00466
Br25 -0.00017 0.00117 0.00154
Br26 -0.00862 -0.01310 0.00132
Br27 -0.00179 0.00094 -0.00048
Br28 0.00038 0.00017 0.00018
Br29 -0.00575 -0.00817 0.00390
Br30 -0.00131 -0.00144 -0.00031
Br31 0.00397 -0.02504 0.00363
Br32 0.00209 -0.00748 0.00763
Br33 -0.00091 -0.00085 -0.00146
Br34 -0.00104 0.00621 0.00120
Br35 -0.00065 -0.00012 -0.00011
Br36 0.00117 0.00327 -0.00004
Br37 0.00147 -0.01826 0.01028
Br38 -0.00050 0.00004 0.00056
Br39 -0.00020 0.00590 -0.00075
Br40 -0.00210 0.00050 0.00013
Br41 0.00118 0.00274 -0.00055
Br42 -0.00099 0.00133 -0.00183
La1 -0.00002 0.00525 -0.00591
La2 -0.00072 0.00151 0.00281
La3 0.00866 -0.01131 -0.00152
La4 -0.00157 0.09024 -0.00734
Ce1 -0.00048 -0.00467 -0.00060
Ce2 0.00164 0.00170 0.00258
Pb1 -0.00596 -0.00951 0.00165
Pb2 0.00199 0.00553 0.00370
Pb3 0.00143 -0.00124 -0.00260
Pb4 -0.00632 0.00992 0.00007
Pb5 0.00154 -0.00401 -0.00053
Pb6 -0.00132 -0.00052 0.00261

La4 moved by 0.00320 0.00565 0.01352; energy -247009.338870
Zn1 -0.00254 0.00020 -0.00176
Zn2 0.00248 -0.00016 -0.00062
Zn3 0.00144 -0.00022 0.00289
Zn4 0.00095 -0.00017 0.00436
Zn5 -0.00653 0.00189 0.00098
Zn6 0.00240 0.00490 0.00038
Br1 0.00171 0.00028 -0.00056
Br2 0.00041 0.00168 -0.00372
Br3 0.00186 -0.00061 -0.00067
Br4 0.00156 0.00220 -0.00490
Br5 0.00264 -0.00011 0.00087
Br6 0.00131 -0.00065 0.00030
Br7 0.00145 0.00032 -0.00174
Br8 -0.00215 0.00004 -0.00125
Br9 -0.00239 0.00098 0.00109
Br10 -0.00082 0.00172 0.00195
Br11 0.00021 -0.00115 -0.00288
Br12 0.00315 -0.00175 -0.00101
Br13 -0.00144 -0.00068 0.00103
Br14 -0.00323 -0.00315 0.00199
Br15 -0.00384 0.00196 -0.00113
Br16 0.00856 0.01861 0.03503
Br17 -0.00303 -0.00013 -0.00103
Br18 -0.00096 0.00111 0.00011
Br19 -0.00166 -0.00038 -0.00236
Br20 -0.00060 -0.00036 -0.00195
Br21 -0.00129 0.00114 -0.00043
Br22 0.00086 -0.00002 0.00145
Br23 0.00210 0.00149 -0.00204
Br24 -0.00619 0.00349 0.00732
Br25 -0.00046 -0.00206 -0.00197
Br26 0.00583 0.00630 0.00064
Br27 -0.00296 -0.00077 -0.00128
Br28 0.00060 0.00128 -0.00301
Br29 0.00314 0.00172 0.00102
Br30 -0.00141 0.00029 0.00179
Br31 -0.00382 0.00833 0.00129
Br32 0.00843 -0.00637 0.02068
Br33 0.00225 0.00228 0.00012
Br34 0.00001 -0.00078 0.00151
Br35 -0.00065 -0.00036 0.00079
Br36 0.00060 -0.00018 0.00156
Br37 -0.00088 -0.00058 0.00752
Br38 -0.00078 0.00148 -0.00233
Br39 -0.00036 -0.00017 0.00021
Br40 -0.00261 0.00074 -0.00015
Br41 0.00191 0.00221 -0.00104
Br42 -0.00011 0.00015 0.00028
La1 0.00601 0.00360 0.01238
La2 0.00151 -0.00116 0.00456
La3 0.00130 0.00207 -0.00730
La4 -0.01113 -0.02492 -0.08815
Ce1 -0.00132 -0.00248 0.00182
Ce2 0.00273 0.00002 0.00328
Pb1 0.00353 0.00342 -0.00870
Pb2 -0.00451 -0.01479 0.01128
Pb3 -0.00097 0.00051 0.00460
Pb4 0.00186 -0.00392 -0.00400
Pb5 0.00158 -0.00079 0.00333
Pb6 -0.00575 -0.00755 0.00756

La4 moved by -0.00320 -0.00565 -0.01352; energy -247009.338839
Zn1 -0.00041 -0.00196 0.00076
Zn2 0.00200 -0.00188 -0.00110
Zn3 -0.00186 -0.00347 -0.00501
Zn4 0.00322 -0.00074 -0.00063
Zn5 0.00226 -0.00435 -0.00433
Zn6 -0.00088 -0.00382 0.00105
Br1 -0.00047 -0.00059 0.00003
Br2 -0.00165 -0.00318 0.00407
Br3 0.00159 -0.00042 -0.00061
Br4 -0.00058 -0.00279 0.00363
Br5 0.00067 -0.00098 -0.00101
Br6 0.00021 0.00137 -0.00060
Br7 -0.00202 0.00147 0.00166
Br8 -0.00153 0.00194 0.00298
Br9 0.00239 -0.00007 0.00081
Br10 -0.00175 0.00029 0.00013
Br11 -0.00009 0.00057 0.00164
Br12 0.00058 -0.00160 0.00043
Br13 -0.00048 0.00111 -0.00099
Br14 0.00411 0.00344 -0.00014
Br15 0.00103 -0.00023 0.00053
Br16 -0.00967 -0.01998 -0.03685
Br17 -0.00177 -0.00022 0.00179
Br18 0.00134 -0.00092 -0.00187
Br19 0.00030 0.00130 0.00324
Br20 -0.00029 0.00130 0.00336
Br21 -0.00125 0.00046 0.00022
Br22 -0.00159 0.00193 0.00361
Br23 0.00154 0.00151 0.00065
Br24 0.00717 -0.00288 -0.00925
Br25 -0.00010 0.00069 0.00008
Br26 -0.00452 -0.00735 -0.00107
Br27 -0.00112 0.00207 -0.00040
Br28 0.00061 -0.00009 0.00134
Br29 -0.00302 -0.00253 -0.00157
Br30 0.00042 -0.00027 -0.00118
Br31 0.00166 -0.00893 -0.00224
Br32 -0.00818 0.00627 -0.02025
Br33 0.00008 -0.00020 -0.00226
Br34 -0.00019 0.00381 0.00004
Br35 -0.00126 0.00036 -0.00135
Br36 0.00116 0.00180 -0.00068
Br37 0.00037 0.00098 -0.00689
Br38 0.00011 -0.00018 0.00367
Br39 0.00028 0.00183 -0.00098
Br40 -0.00156 -0.00093 0.00024
Br41 0.00094 0.00281 -0.00033
Br42 -0.00062 0.00016 -0.00072
La1 -0.00447 -0.00627 -0.01302
La2 -0.00296 0.00342 -0.00182
La3 -0.00048 -0.00522 0.00693
La4 0.00980 0.02690 0.09081
Ce1 0.00089 -0.00306 -0.00146
Ce2 -0.00024 0.00276 -0.00261
Pb1 -0.00142 -0.00460 0.00776
Pb2 0.00783 0.01410 -0.01219
Pb3 0.00223 -0.00297 -0.00232
Pb4 -0.00361 0.00286 0.00501
Pb5 0.00133 -0.00250 -0.00333
Pb6 0.00391 0.00767 -0.00742

Ce1 moved by 0.01500 -0.00001 0.00000; energy -247009.338806
Zn1 -0.00226 -0.00134 -0.00032
Zn2 0.00262 -0.00108 -0.00053
Zn3 0.00150 -0.00272 -0.00156
Zn4 -0.00959 0.00523 0.00186
Zn5 -0.00542 0.00065 -0.00507
Zn6 0.00159 0.00009 0.00015
Br1 0.00241 -0.00052 -0.00040
Br2 -0.00069 0.00105 0.00153
Br3 0.00232 -0.00110 -0.00128
Br4 0.00316 0.00129 -0.00116
Br5 0.00264 0.00075 0.00137
Br6 0.00092 0.00122 -0.00077
Br7 -0.00043 0.00015 0.00128
Br8 -0.00225 0.00113 0.00072
Br9 0.00001 0.00079 0.00030
Br10 0.00315 -0.00158 0.00115
Br11 0.00148 -0.00030 0.00175
Br12 0.00379 -0.00109 -0.00024
Br13 -0.00099 0.00020 -0.00056
Br14 0.00059 0.00020 0.00057
Br15 -0.00562 -0.00008 -0.00083
Br16 -0.00088 -0.00090 0.00148
Br17 -0.00366 -0.00028 0.00091
Br18 -0.00016 0.00030 -0.00217
Br19 -0.00140 0.00031 0.00013
Br20 -0.00090 0.00118 0.00038
Br21 0.02741 0.00890 -0.01782
Br22 0.00859 -0.00071 0.00209
Br23 0.01896 -0.00581 -0.01295
Br24 0.00053 0.00026 -0.00136
Br25 -0.00165 -0.00015 -0.00088
Br26 0.00058 -0.00037 -0.00009
Br27 -0.00222 0.00086 -0.00095
Br28 0.00828 -0.00337 0.00931
Br29 0.00052 -0.00006 -0.00057
Br30 -0.00037 0.00010 -0.00067
Br31 -0.00082 -0.00045 -0.00011
Br32 -0.00052 -0.00026 0.00016
Br33 0.00162 0.00057 -0.00163
Br34 0.00278 0.00161 0.00373
Br35 -0.00080 -0.00002 -0.00041
Br36 0.00065 0.00074 0.00037
Br37 -0.00063 -0.00036 0.00136
Br38 -0.00136 0.00088 0.00008
Br39 -0.00116 0.00077 0.00040
Br40 -0.00291 -0.00029 -0.00008
Br41 0.02173 0.01104 -0.00128
Br42 -0.00354 0.00011 -0.00180
La1 0.00285 -0.00175 0.00049
La2 0.00014 0.00189 0.00681
La3 0.00251 -0.00163 0.00158
La4 -0.00130 0.00078 -0.00034
Ce1 -0.09920 -0.00453 0.00970
Ce2 0.00335 -0.00640 0.00463
Pb1 -0.00093 -0.00095 -0.00001
Pb2 0.00186 0.00455 -0.00165
Pb3 -0.00353 -0.00426 0.00324
Pb4 -0.00081 -0.00043 0.00170
Pb5 0.02630 -0.00308 0.00552
Pb6 0.00118 -0.00172 -0.00726

Ce1 moved by -0.01500 0.00001 0.00000; energy -247009.338801
Zn1 -0.00069 -0.00042 -0.00064
Zn2 0.00186 -0.00097 -0.00116
Zn3 -0.00198 -0.00095 -0.00051
Zn4 0.01362 -0.00601 0.00189
Zn5 0.00115 -0.00313 0.00159
Zn6 -0.00007 0.00098 0.00126
Br1 -0.00116 0.00021 -0.00014
Br2 -0.00056 -0.00248 -0.00116
Br3 0.00115 0.00005 -0.00002
Br4 -0.00227 -0.00199 -0.00025
Br5 0.00067 -0.00184 -0.00150
Br6 0.00060 -0.00049 0.00042
Br7 -0.00015 0.00163 -0.00133
Br8 -0.00143 0.00085 0.00099
Br9 -0.00001 0.00012 0.00157
Br10 -0.00561 0.00336 0.00088
Br11 -0.00134 -0.00030 -0.00300
Br12 -0.00011 -0.00250 -0.00034
Br13 -0.00093 0.00022 0.00057
Br14 0.00021 -0.00013 0.00101
Br15 0.00298 0.00167 0.00019
Br16 0.00006 0.00012 -0.00040
Br17 -0.00105 -0.00029 -0.00020
Br18 0.00047 -0.00006 0.00036
Br19 0.00002 0.00060 0.00078
Br20 0.00002 -0.00029 0.00104
Br21 -0.03269 -0.00781 0.01872
Br22 -0.00937 0.00277 0.00297
Br23 -0.01375 0.00796 0.01085
Br24 0.00073 0.00024 -0.00067
Br25 0.00109 -0.00125 -0.00100
Br26 0.00084 -0.00057 -0.00041
Br27 -0.00186 0.00045 -0.00074
Br28 -0.00691 0.00459 -0.01124
Br29 -0.00026 -0.00072 0.00001
Br30 -0.00059 -0.00007 0.00124
Br31 -0.00149 0.00003 -0.00082
Br32 0.00030 0.00067 -0.00131
Br33 0.00071 0.00153 -0.00050
Br34 -0.00310 0.00136 -0.00239
Br35 -0.00108 0.00001 -0.00016
Br36 0.00112 0.00087 0.00048
Br37 0.00008 0.00074 -0.00073
Br38 0.00067 0.00042 0.00125
Br39 0.00109 0.00088 -0.00117
Br40 -0.00126 0.00010 0.00016
Br41 -0.01818 -0.00533 -0.00020
Br42 0.00268 0.00003 0.00112
La1 -0.00132 -0.00094 -0.00120
La2 -0.00157 0.00040 -0.00397
La3 -0.00171 -0.00153 -0.00182
La4 -0.00005 0.00026 0.00208
Ce1 0.10004 -0.00046 -0.00904
Ce2 -0.00144 0.01030 -0.00360
Pb1 0.00303 -0.00019 -0.00083
Pb2 0.00137 -0.00544 0.00078
Pb3 0.00471 0.00175 -0.00085
Pb4 -0.00093 -0.00067 -0.00065
Pb5 -0.02337 -0.00019 -0.00555
Pb6 -0.00297 0.00184 0.00731

Ce1 moved by 0.00007 0.01500 -0.00001; energy -247009.338825
Zn1 -0.00200 -0.00008 0.00039
Zn2 0.00233 0.00035 -0.00065
Zn3 0.00056 -0.00037 -0.00134
Zn4 0.00420 0.01430 -0.00188
Zn5 0.00069 0.00000 0.00920
Zn6 0.00078 -0.00018 0.00147
Br1 0.00031 0.00136 -0.00054
Br2 -0.00002 -0.00114 -0.00103
Br3 0.00246 -0.00127 -0.00173
Br4 -0.00023 0.00939 -0.00154
Br5 0.00125 -0.00114 -0.00085
Br6 0.00073 -0.00068 0.00080
Br7 -0.00140 0.00146 0.00042
Br8 -0.00187 0.00053 0.00095
Br9 0.00056 0.00126 0.00155
Br10 -0.00400 0.02142 -0.01035
Br11 0.00011 -0.00141 0.00209
Br12 0.00116 -0.00796 -0.00100
Br13 -0.00076 0.00096 0.00057
Br14 0.00040 -0.00026 0.00137
Br15 -0.00125 0.00119 -0.00017
Br16 -0.00083 -0.00341 0.00209
Br17 -0.00215 -0.00228 0.00013
Br18 0.00096 -0.00076 0.00060
Br19 -0.00156 -0.00131 -0.00062
Br20 -0.00026 0.00056 0.00089
Br21 0.00405 0.00589 -0.00410
Br22 -0.00812 0.00724 0.00040
Br23 -0.00759 0.00962 0.00462
Br24 0.00025 0.00003 -0.00013
Br25 -0.00102 0.00085 -0.00085
Br26 0.00067 -0.00070 -0.00034
Br27 -0.00176 0.00003 -0.00076
Br28 -0.00396 0.00990 -0.01032
Br29 0.00013 -0.00134 0.00046
Br30 -0.00052 -0.00006 -0.00116
Br31 0.00012 -0.00151 -0.00251
Br32 0.00004 0.00058 -0.00103
Br33 -0.00033 -0.00058 -0.00349
Br34 0.00084 0.00962 0.00463
Br35 -0.00081 -0.00006 0.00020
Br36 0.00087 0.00088 0.00013
Br37 -0.00050 -0.00005 0.00110
Br38 -0.00012 0.00209 0.00026
Br39 -0.00017 0.00141 -0.00024
Br40 -0.00240 -0.00077 -0.00030
Br41 0.01469 0.01866 -0.00134
Br42 0.00070 0.00083 0.00060
La1 0.00068 -0.00157 -0.00163
La2 0.00034 -0.00552 0.00927
La3 0.00001 -0.00176 -0.00237
La4 -0.00071 0.00242 0.00042
Ce1 -0.00280 -0.09391 0.01174
Ce2 -0.00601 0.01076 0.00200
Pb1 0.00126 -0.00503 -0.00470
Pb2 0.00706 0.00882 -0.00319
Pb3 0.00247 0.00003 -0.00404
Pb4 -0.00091 0.00138 0.00158
Pb5 0.00498 -0.00867 0.00054
Pb6 -0.00161 -0.00003 0.00371

Ce1 moved by -0.00007 -0.01500 0.00001; energy -247009.338904
Zn1 -0.00094 -0.00169 -0.00137
Zn2 0.00215 -0.00240 -0.00104
Zn3 -0.00100 -0.00332 -0.00077
Zn4 0.00001 -0.01507 0.00556
Zn5 -0.00492 -0.00250 -0.01250
Zn6 0.00075 0.00123 -0.00009
Br1 0.00092 -0.00167 0.00000
Br2 -0.00120 -0.00037 0.00144
Br3 0.00100 0.00023 0.00044
Br4 0.00098 -0.01065 -0.00022
Br5 0.00205 0.00004 0.00070
Br6 0.00079 0.00141 -0.00113
Br7 0.00081 0.00033 -0.00047
Br8 -0.00181 0.00146 0.00077
Br9 -0.00055 -0.00036 0.00031
Br10 0.00164 -0.02078 0.01332
Br11 0.00001 0.00084 -0.00331
Br12 0.00257 0.00457 0.00043
Br13 -0.00115 -0.00054 -0.00056
Br14 0.00041 0.00035 0.00019
Br15 -0.00153 0.00049 -0.00042
Br16 0.00002 0.00263 -0.00106
Br17 -0.00264 0.00191 0.00063
Br18 -0.00064 0.00097 -0.00234
Br19 0.00020 0.00224 0.00153
Br20 -0.00062 0.00039 0.00053
Br21 -0.00666 -0.00418 0.00382
Br22 0.00700 -0.00449 0.00475
Br23 0.01160 -0.00674 -0.00611
Br24 0.00101 0.00045 -0.00188
Br25 0.00045 -0.00220 -0.00100
Br26 0.00074 -0.00022 -0.00016
Br27 -0.00231 0.00129 -0.00093
Br28 0.00513 -0.00871 0.00826
Br29 0.00012 0.00055 -0.00104
Br30 -0.00044 0.00008 0.00173
Br31 -0.00241 0.00109 0.00154
Br32 -0.00026 -0.00016 -0.00014
Br33 0.00264 0.00267 0.00134
Br34 -0.00107 -0.00657 -0.00308
Br35 -0.00110 0.00005 -0.00077
Br36 0.00091 0.00074 0.00075
Br37 -0.00003 0.00040 -0.00048
Br38 -0.00055 -0.00080 0.00106
Br39 0.00009 0.00024 -0.00052
Br40 -0.00177 0.00057 0.00038
Br41 -0.01096 -0.01291 -0.00009
Br42 -0.00145 -0.00056 -0.00102
La1 0.00084 -0.00114 0.00093
La2 -0.00180 0.00782 -0.00652
La3 0.00078 -0.00134 0.00201
La4 -0.00066 -0.00136 0.00136
Ce1 0.00167 0.08883 -0.01139
Ce2 0.00855 -0.00783 -0.00145
Pb1 0.00081 0.00393 0.00390
Pb2 -0.00389 -0.00973 0.00238
Pb3 -0.00127 -0.00255 0.00641
Pb4 -0.00080 -0.00246 -0.00052
Pb5 -0.00197 0.00533 -0.00053
Pb6 -0.00022 0.00018 -0.00356

Ce1 moved by 0.00320 0.00565 0.01352; energy -247009.338861
Zn1 -0.00153 -0.00084 0.00239
Zn2 0.00299 -0.00083 0.00223
Zn3 0.00064 -0.00211 -0.00171
Zn4 0.00270 0.00520 -0.00375
Zn5 -0.00407 0.01183 0.00136
Zn6 0.00069 0.00109 0.00108
Br1 0.00214 -0.00057 -0.00190
Br2 0.00010 -0.00126 0.00085
Br3 0.00287 -0.00187 -0.00232
Br4 -0.00005 0.00493 0.00472
Br5 0.00143 -0.00126 -0.00124
Br6 0.00108 0.00224 -0.00250
Br7 0.00117 0.00110 0.00014
Br8 -0.00202 0.00100 0.00066
Br9 -0.00029 0.00105 -0.00161
Br10 -0.00166 0.00081 0.00778
Br11 0.00080 0.00072 0.00275
Br12 0.00152 -0.00320 0.00052
Br13 -0.00095 0.00011 -0.00315
Br14 0.00138 0.00177 -0.00289
Br15 -0.00088 0.00067 0.00086
Br16 -0.00102 -0.00252 0.00226
Br17 -0.00280 -0.00061 0.00084
Br18 0.00019 0.00028 -0.00066
Br19 -0.00117 0.00018 0.00111
Br20 -0.00116 0.00082 0.00180
Br21 -0.00058 0.00145 0.00231
Br22 -0.00284 0.00232 0.00694
Br23 -0.00620 0.00598 0.00785
Br24 0.00116 0.00016 -0.00275
Br25 -0.00053 0.00008 -0.00007
Br26 0.00088 -0.00092 -0.00052
Br27 -0.00284 0.00180 -0.00134
Br28 0.01334 -0.00712 0.02228
Br29 0.00017 0.00013 -0.00074
Br30 -0.00049 0.00002 -0.00337
Br31 0.00137 -0.00344 -0.00239
Br32 -0.00033 0.00049 -0.00243
Br33 -0.00107 -0.00241 -0.00322
Br34 0.00700 0.00735 0.02724
Br35 -0.00252 0.00063 -0.00097
Br36 0.00061 0.00073 -0.00121
Br37 -0.00010 0.00063 0.00085
Br38 -0.00249 0.00131 0.00071
Br39 0.00035 0.00106 -0.00057
Br40 -0.00281 -0.00185 -0.00089
Br41 0.00976 0.01020 0.00183
Br42 -0.00185 0.00074 0.00047
La1 0.00276 -0.00355 0.00271
La2 0.00389 0.00370 0.01522
La3 0.00147 -0.00285 0.00268
La4 -0.00224 0.00199 0.00214
Ce1 -0.01377 -0.02738 -0.08668
Ce2 0.00225 0.00478 -0.00642
Pb1 -0.00240 -0.00882 0.00715
Pb2 0.00331 0.00435 -0.00820
Pb3 -0.00586 -0.00868 0.00952
Pb4 -0.00068 0.00047 0.00518
Pb5 0.00158 -0.00373 -0.00549
Pb6 -0.00240 0.00167 0.00256

Ce1 moved by -0.00320 -0.00565 -0.01352; energy -247009.338885
Zn1 -0.00140 -0.00092 -0.00335
Zn2 0.00148 -0.00122 -0.00390
Zn3 -0.00111 -0.00157 -0.00036
Zn4 0.00146 -0.00608 0.00753
Zn5 -0.00027 -0.01407 -0.00483
Zn6 0.00085 -0.00002 0.00027
Br1 -0.00093 0.00027 0.00137
Br2 -0.00131 -0.00019 -0.00050
Br3 0.00059 0.00084 0.00103
Br4 0.00075 -0.00626 -0.00661
Br5 0.00186 0.00016 0.00109
Br6 0.00043 -0.00153 0.00217
Br7 -0.00175 0.00070 -0.00021
Br8 -0.00166 0.00098 0.00103
Br9 0.00030 -0.00016 0.00347
Br10 -0.00093 0.00101 -0.00569
Br11 -0.00068 -0.00132 -0.00403
Br12 0.00220 -0.00028 -0.00115
Br13 -0.00096 0.00031 0.00315
Br14 -0.00056 -0.00168 0.00443
Br15 -0.00182 0.00095 -0.00144
Br16 0.00020 0.00175 -0.00119
Br17 -0.00194 0.00013 -0.00012
Br18 0.00010 -0.00007 -0.00110
Br19 -0.00020 0.00074 -0.00022
Br20 0.00029 0.00009 -0.00040
Br21 -0.00186 0.00020 -0.00264
Br22 0.00203 -0.00024 -0.00182
Br23 0.01027 -0.00316 -0.00915
Br24 0.00010 0.00033 0.00074
Br25 -0.00004 -0.00144 -0.00175
Br26 0.00054 0.00000 0.00003
Br27 -0.00123 -0.00049 -0.00036
Br28 -0.01261 0.00907 -0.02551
Br29 0.00008 -0.00092 0.00018
Br30 -0.00047 0.00001 0.00395
Br31 -0.00364 0.00297 0.00144
Br32 0.00011 -0.00006 0.00126
Br33 0.00338 0.00447 0.00110
Br34 -0.00693 -0.00395 -0.02370
Br35 0.00061 -0.00063 0.00040
Br36 0.00115 0.00089 0.00207
Br37 -0.00044 -0.00027 -0.00020
Br38 0.00184 -0.00002 0.00060
Br39 -0.00043 0.00058 -0.00019
Br40 -0.00135 0.00166 0.00096
Br41 -0.00677 -0.00504 -0.00333
Br42 0.00105 -0.00054 -0.00098
La1 -0.00125 0.00085 -0.00338
La2 -0.00539 -0.00144 -0.01251
La3 -0.00067 -0.00028 -0.00302
La4 0.00087 -0.00092 -0.00040
Ce1 0.01377 0.02115 0.08725
Ce2 -0.00011 -0.00126 0.00727
Pb1 0.00445 0.00756 -0.00793
Pb2 -0.00011 -0.00520 0.00741
Pb3 0.00711 0.00623 -0.00719
Pb4 -0.00105 -0.00155 -0.00413
Pb5 0.00144 0.00041 0.00547
Pb6 0.00058 -0.00154 -0.00239

Ce2 moved by 0.01500 -0.00001 0.00000; energy -247009.338839
Zn1 -0.00120 -0.00081 0.00009
Zn2 0.00267 -0.00127 -0.00184
Zn3 0.00382 -0.00431 -0.00525
Zn4 -0.00051 0.00807 0.00628
Zn5 -0.00190 -0.00173 -0.00292
Zn6 0.00087 0.00056 0.00175
Br1 0.00064 -0.00027 -0.00042
Br2 0.00325 0.00160 0.00339
Br3 0.00184 -0.00059 -0.00083
Br4 -0.00222 0.00010 -0.00264
Br5 0.00146 -0.00070 -0.00071
Br6 0.00082 0.00036 -0.00093
Br7 0.00033 0.00119 -0.00029
Br8 -0.00207 0.00100 0.00214
Br9 -0.00031 0.00047 0.00082
Br10 0.01225 -0.00397 -0.00831
Br11 0.00025 -0.00159 -0.00325
Br12 0.01312 0.00423 -0.00382
Br13 -0.00083 0.00108 0.00152
Br14 -0.00015 -0.00052 0.00193
Br15 0.03475 0.01159 -0.01463
Br16 -0.00120 -0.00035 -0.00013
Br17 0.00297 -0.00733 0.00049
Br18 0.00542 -0.00270 0.00796
Br19 -0.00328 0.00067 0.00038
Br20 -0.00096 0.00067 0.00179
Br21 -0.00544 -0.00021 -0.00025
Br22 -0.00148 -0.00118 0.00336
Br23 0.00670 -0.00002 -0.00131
Br24 0.00069 0.00050 -0.00169
Br25 -0.00051 -0.00126 -0.00225
Br26 0.00071 -0.00058 -0.00050
Br27 -0.00228 0.00073 -0.00068
Br28 0.00033 0.00092 -0.00210
Br29 -0.00026 -0.00098 0.00059
Br30 -0.00016 0.00072 -0.00069
Br31 -0.00173 0.00022 -0.00018
Br32 0.00010 0.00053 -0.00092
Br33 0.00221 0.00147 0.00019
Br34 -0.00044 0.00306 0.00147
Br35 0.00058 -0.00030 -0.00050
Br36 0.00079 0.00061 -0.00024
Br37 -0.00133 0.00038 -0.00021
Br38 -0.00080 0.00019 0.00194
Br39 -0.00051 0.00077 -0.00059
Br40 -0.00238 0.00008 0.00060
Br41 0.00277 0.00255 -0.00081
Br42 0.00103 -0.00115 -0.00208
La1 0.00011 -0.00137 -0.00191
La2 0.00127 0.00113 0.00323
La3 0.00121 -0.00053 0.00424
La4 0.00126 0.00013 0.00225
Ce1 0.00216 -0.00997 0.00382
Ce2 -0.09608 0.00277 0.01032
Pb1 0.00299 -0.00156 -0.00628
Pb2 0.02393 -0.00497 0.00372
Pb3 0.00049 -0.00040 0.00259
Pb4 -0.00348 -0.00301 0.00177
Pb5 0.00111 0.00606 -0.00004
Pb6 -0.00335 -0.00082 0.00056

Ce2 moved by -0.01500 0.00001 0.00000; energy -247009.338816
Zn1 -0.00173 -0.00095 -0.00105
Zn2 0.00179 -0.00080 0.00017
Zn3 -0.00439 0.00061 0.00323
Zn4 0.00464 -0.00893 -0.00254
Zn5 -0.00238 -0.00067 -0.00053
Zn6 0.00066 0.00051 -0.00038
Br1 0.00057 -0.00004 -0.00012
Br2 -0.00442 -0.00298 -0.00288
Br3 0.00161 -0.00044 -0.00046
Br4 0.00329 -0.00072 0.00142
Br5 0.00184 -0.00040 0.00056
Br6 0.00069 0.00035 0.00060
Br7 -0.00092 0.00061 0.00022
Br8 -0.00159 0.00098 -0.00045
Br9 0.00033 0.00043 0.00107
Br10 -0.01561 0.00617 0.01105
Br11 -0.00013 0.00100 0.00199
Br12 -0.01031 -0.00861 0.00338
Br13 -0.00108 -0.00066 -0.00154
Br14 0.00097 0.00060 -0.00039
Br15 -0.03459 -0.00930 0.01316
Br16 0.00038 -0.00042 0.00118
Br17 -0.00755 0.00642 0.00014
Br18 -0.00523 0.00295 -0.00967
Br19 0.00192 0.00027 0.00053
Br20 0.00010 0.00021 -0.00039
Br21 0.00289 0.00178 0.00006
Br22 0.00076 0.00303 0.00170
Br23 -0.00266 0.00268 0.00009
Br24 0.00057 -0.00001 -0.00031
Br25 -0.00006 -0.00012 0.00038
Br26 0.00071 -0.00036 0.00000
Br27 -0.00178 0.00057 -0.00101
Br28 0.00090 0.00024 0.00042
Br29 0.00051 0.00021 -0.00118
Br30 -0.00081 -0.00071 0.00128
Br31 -0.00057 -0.00065 -0.00076
Br32 -0.00032 -0.00011 -0.00026
Br33 0.00010 0.00061 -0.00233
Br34 0.00026 -0.00008 0.00002
Br35 -0.00250 0.00031 -0.00007
Br36 0.00098 0.00101 0.00111
Br37 0.00080 -0.00002 0.00083
Br38 0.00013 0.00108 -0.00061
Br39 0.00044 0.00088 -0.00017
Br40 -0.00178 -0.00027 -0.00052
Br41 0.00003 0.00242 -0.00058
Br42 -0.00179 0.00122 0.00145
La1 0.00138 -0.00130 0.00122
La2 -0.00273 0.00114 -0.00052
La3 -0.00043 -0.00263 -0.00457
La4 -0.00264 0.00091 -0.00049
Ce1 -0.00237 0.00467 -0.00347
Ce2 0.09687 0.00129 -0.00962
Pb1 -0.00094 0.00041 0.00553
Pb2 -0.02069 0.00405 -0.00455
Pb3 0.00078 -0.00205 -0.00026
Pb4 0.00180 0.00195 -0.00075
Pb5 0.00179 -0.00925 0.00002
Pb6 0.00147 0.00090 -0.00041

Ce2 moved by 0.00007 0.01500 -0.00001; energy -247009.338935
Zn1 -0.00138 -0.00103 0.00065
Zn2 0.00103 -0.00234 0.00043
Zn3 -0.01044 0.00196 0.00960
Zn4 0.00352 0.00920 0.00394
Zn5 -0.00151 0.00144 -0.00239
Zn6 0.00106 0.00199 0.00100
Br1 0.00059 -0.00031 0.00022
Br2 0.00180 0.00874 0.00949
Br3 0.00163 -0.00035 -0.00087
Br4 0.00211 0.00061 0.00069
Br5 0.00216 0.00032 0.00042
Br6 0.00066 0.00035 -0.00092
Br7 -0.00044 0.00005 0.00065
Br8 -0.00077 0.00050 -0.00217
Br9 -0.00013 0.00023 0.00139
Br10 -0.00745 0.00712 0.00466
Br11 -0.00007 -0.00217 -0.00310
Br12 0.00981 0.00942 -0.00173
Br13 -0.00098 -0.00013 -0.00119
Br14 0.00065 0.00049 -0.00024
Br15 0.00542 0.00850 -0.00471
Br16 0.00039 0.00103 0.00113
Br17 -0.00630 0.02275 -0.00416
Br18 -0.00202 0.00820 -0.00897
Br19 0.00133 0.00230 0.00084
Br20 0.00057 -0.00432 0.00024
Br21 -0.00140 0.00095 -0.00026
Br22 -0.00064 -0.00160 0.00298
Br23 0.00067 0.02078 -0.01122
Br24 0.00080 0.00085 -0.00087
Br25 -0.00059 -0.00269 -0.00190
Br26 0.00072 -0.00106 -0.00034
Br27 -0.00180 0.00042 -0.00098
Br28 0.00127 -0.00057 0.00076
Br29 -0.00011 0.00031 -0.00016
Br30 -0.00062 -0.00036 0.00121
Br31 -0.00121 -0.00065 -0.00032
Br32 0.00006 0.00025 -0.00055
Br33 0.00065 0.00056 -0.00041
Br34 0.00020 -0.00016 -0.00007
Br35 -0.00129 0.00080 -0.00052
Br36 0.00057 0.00046 -0.00058
Br37 -0.00023 0.00124 0.00039
Br38 -0.00048 0.00015 0.00161
Br39 -0.00029 0.00054 -0.00075
Br40 -0.00208 0.00074 0.00008
Br41 0.00162 -0.00251 -0.00037
Br42 -0.00450 -0.00009 -0.00543
La1 0.00102 0.00059 0.00044
La2 -0.00114 0.00079 -0.00088
La3 0.00116 -0.00834 0.00536
La4 -0.00070 0.00018 -0.00056
Ce1 -0.00840 0.00674 0.00177
Ce2 0.00112 -0.08416 0.00984
Pb1 0.00021 -0.00059 0.00346
Pb2 0.00687 -0.01075 -0.00003
Pb3 0.00054 0.00112 0.00166
Pb4 -0.00044 0.00013 -0.00205
Pb5 0.00844 0.00720 -0.00216
Pb6 -0.00123 -0.00579 -0.00404

Ce2 moved by -0.00007 -0.01500 0.00001; energy -247009.338875
Zn1 -0.00156 -0.00073 -0.00160
Zn2 0.00346 0.00031 -0.00211
Zn3 0.01008 -0.00570 -0.01178
Zn4 0.00053 -0.01007 -0.00019
Zn5 -0.00278 -0.00384 -0.00106
Zn6 0.00048 -0.00092 0.00039
Br1 0.00064 0.00001 -0.00075
Br2 -0.00299 -0.00999 -0.00913
Br3 0.00183 -0.00069 -0.00043
Br4 -0.00111 -0.00120 -0.00202
Br5 0.00115 -0.00141 -0.00057
Br6 0.00086 0.00037 0.00059
Br7 -0.00014 0.00174 -0.00072
Br8 -0.00292 0.00148 0.00391
Br9 0.00014 0.00068 0.00049
Br10 0.00474 -0.00522 -0.00244
Br11 0.00019 0.00159 0.00186
Br12 -0.00672 -0.01343 0.00117
Br13 -0.00094 0.00055 0.00118
Br14 0.00016 -0.00041 0.00181
Br15 -0.00785 -0.00697 0.00408
Br16 -0.00122 -0.00184 -0.00007
Br17 0.00233 -0.02495 0.00469
Br18 0.00234 -0.00782 0.00733
Br19 -0.00274 -0.00140 0.00006
Br20 -0.00145 0.00522 0.00118
Br21 -0.00120 0.00069 0.00008
Br22 -0.00008 0.00345 0.00204
Br23 0.00303 -0.01652 0.00912
Br24 0.00046 -0.00036 -0.00112
Br25 0.00002 0.00133 0.00004
Br26 0.00069 0.00013 -0.00017
Br27 -0.00227 0.00088 -0.00071
Br28 -0.00004 0.00174 -0.00255
Br29 0.00037 -0.00108 -0.00042
Br30 -0.00035 0.00038 -0.00064
Br31 -0.00107 0.00021 -0.00063
Br32 -0.00028 0.00017 -0.00061
Br33 0.00167 0.00152 -0.00172
Br34 -0.00043 0.00315 0.00146
Br35 -0.00061 -0.00079 -0.00006
Br36 0.00119 0.00115 0.00144
Br37 -0.00030 -0.00087 0.00025
Br38 -0.00020 0.00116 -0.00029
Br39 0.00020 0.00111 -0.00002
Br40 -0.00209 -0.00093 -0.00001
Br41 0.00118 0.00751 -0.00107
Br42 0.00377 0.00049 0.00494
La1 0.00049 -0.00331 -0.00115
La2 -0.00031 0.00148 0.00368
La3 -0.00036 0.00513 -0.00567
La4 -0.00068 0.00088 0.00231
Ce1 0.00828 -0.01209 -0.00106
Ce2 0.00085 0.08802 -0.00824
Pb1 0.00185 -0.00060 -0.00428
Pb2 -0.00376 0.00999 -0.00085
Pb3 0.00070 -0.00362 0.00068
Pb4 -0.00126 -0.00117 0.00308
Pb5 -0.00537 -0.01047 0.00213
Pb6 -0.00060 0.00582 0.00414

Ce2 moved by 0.00320 0.00565 0.01352; energy -247009.338890
Zn1 0.00020 0.00075 0.00347
Zn2 0.00110 -0.00076 0.00164
Zn3 -0.00463 0.00124 0.00163
Zn4 0.00371 0.00390 0.00161
Zn5 -0.00321 -0.00015 -0.00300
Zn6 0.00102 0.00141 0.00092
Br1 -0.00187 0.00098 -0.00112
Br2 0.00874 0.01836 0.03487
Br3 0.00108 -0.00046 -0.00207
Br4 -0.00049 0.00061 0.00046
Br5 0.00068 -0.00140 -0.00292
Br6 0.00060 -0.00046 -0.00281
Br7 -0.00030 0.00126 -0.00038
Br8 -0.00062 0.00004 -0.00024
Br9 0.00029 0.00046 -0.00043
Br10 -0.00763 0.00401 0.00921
Br11 -0.00014 -0.00170 -0.00168
Br12 0.00669 0.00456 0.00062
Br13 -0.00080 -0.00063 -0.00224
Br14 0.00040 0.00069 -0.00137
Br15 0.00195 0.00297 0.00102
Br16 -0.00135 -0.00011 0.00203
Br17 -0.00501 0.00828 0.00203
Br18 0.00881 -0.00642 0.02035
Br19 0.00040 0.00169 0.00164
Br20 -0.00032 -0.00184 0.00142
Br21 -0.00098 0.00045 0.00095
Br22 -0.00065 -0.00007 0.00363
Br23 0.00140 0.00099 0.00621
Br24 0.00016 0.00108 -0.00404
Br25 -0.00077 -0.00160 0.00010
Br26 0.00017 0.00037 -0.00044
Br27 -0.00156 0.00036 -0.00120
Br28 0.00086 0.00059 -0.00040
Br29 0.00123 0.00003 -0.00057
Br30 0.00057 0.00249 -0.00365
Br31 -0.00102 -0.00031 -0.00049
Br32 0.00093 0.00266 -0.00476
Br33 0.00216 0.00151 -0.00010
Br34 0.00042 0.00053 0.00117
Br35 0.00080 -0.00059 -0.00199
Br36 0.00057 -0.00014 -0.00170
Br37 -0.00270 0.00070 0.00048
Br38 0.00013 0.00133 0.00157
Br39 -0.00098 -0.00060 -0.00082
Br40 -0.00079 -0.00017 -0.00069
Br41 0.00108 0.00160 -0.00011
Br42 -0.00452 -0.00399 0.00004
La1 -0.00036 -0.00105 0.00132
La2 0.00076 -0.00025 0.00430
La3 0.00569 0.00333 0.01261
La4 0.00154 -0.00176 0.00401
Ce1 0.00105 0.00073 -0.00667
Ce2 -0.01014 -0.02222 -0.08744
Pb1 -0.00053 0.00114 0.00296
Pb2 0.00429 -0.00375 -0.00491
Pb3 0.00077 -0.00040 0.00451
Pb4 -0.00576 -0.00830 0.00808
Pb5 0.00393 0.00231 -0.00829
Pb6 -0.00703 -0.01428 0.01172

Ce2 moved by -0.00320 -0.00565 -0.01352; energy -247009.338842
Zn1 -0.00313 -0.00251 -0.00443
Zn2 0.00338 -0.00130 -0.00332
Zn3 0.00415 -0.00492 -0.00364
Zn4 0.00042 -0.00472 0.00219
Zn5 -0.00108 -0.00227 -0.00047
Zn6 0.00052 -0.00034 0.00043
Br1 0.00312 -0.00129 0.00058
Br2 -0.01032 -0.02037 -0.03754
Br3 0.00239 -0.00058 0.00078
Br4 0.00152 -0.00123 -0.00179
Br5 0.00262 0.00030 0.00276
Br6 0.00091 0.00118 0.00246
Br7 -0.00028 0.00054 0.00030
Br8 -0.00306 0.00195 0.00194
Br9 -0.00028 0.00045 0.00230
Br10 0.00493 -0.00206 -0.00706
Br11 0.00027 0.00111 0.00040
Br12 -0.00306 -0.00818 -0.00121
Br13 -0.00111 0.00105 0.00224
Br14 0.00041 -0.00062 0.00293
Br15 -0.00477 -0.00140 -0.00158
Br16 0.00051 -0.00068 -0.00093
Br17 0.00041 -0.00896 -0.00138
Br18 -0.00806 0.00608 -0.02061
Br19 -0.00177 -0.00077 -0.00074
Br20 -0.00055 0.00273 -0.00003
Br21 -0.00160 0.00116 -0.00117
Br22 -0.00009 0.00192 0.00141
Br23 0.00247 0.00198 -0.00753
Br24 0.00110 -0.00058 0.00203
Br25 0.00020 0.00023 -0.00193
Br26 0.00124 -0.00129 -0.00005
Br27 -0.00251 0.00095 -0.00050
Br28 0.00037 0.00058 -0.00139
Br29 -0.00097 -0.00080 0.00000
Br30 -0.00153 -0.00246 0.00421
Br31 -0.00128 -0.00013 -0.00044
Br32 -0.00117 -0.00227 0.00362
Br33 0.00017 0.00059 -0.00201
Br34 -0.00064 0.00248 0.00027
Br35 -0.00267 0.00058 0.00141
Br36 0.00120 0.00175 0.00257
Br37 0.00213 -0.00034 0.00017
Br38 -0.00081 -0.00004 -0.00026
Br39 0.00089 0.00224 0.00006
Br40 -0.00338 -0.00003 0.00077
Br41 0.00174 0.00339 -0.00128
Br42 0.00378 0.00428 -0.00039
La1 0.00186 -0.00165 -0.00198
La2 -0.00222 0.00255 -0.00149
La3 -0.00484 -0.00642 -0.01283
La4 -0.00290 0.00280 -0.00228
Ce1 -0.00115 -0.00617 0.00721
Ce2 0.01227 0.02682 0.08965
Pb1 0.00260 -0.00231 -0.00379
Pb2 -0.00113 0.00293 0.00402
Pb3 0.00048 -0.00209 -0.00213
Pb4 0.00402 0.00717 -0.00699
Pb5 -0.00096 -0.00562 0.00815
Pb6 0.00525 0.01455 -0.01168

Pb1 moved by 0.01500 -0.00001 0.00000; energy -247009.339160
Zn1 -0.00069 -0.00048 -0.00029
Zn2 0.00191 -0.00128 -0.00026
Zn3 -0.00017 -0.00189 -0.00147
Zn4 0.00231 -0.00029 0.00148
Zn5 -0.00387 0.00285 -0.00099
Zn6 0.00583 -0.00393 0.00117
Br1 0.00030 -0.00012 -0.00024
Br2 -0.00079 -0.00090 0.00075
Br3 0.00170 -0.00053 -0.00065
Br4 0.00110 0.00002 -0.00033
Br5 0.00148 -0.00056 0.00014
Br6 -0.00085 -0.00018 -0.00078
Br7 -0.00161 0.00076 0.00041
Br8 -0.00133 0.00147 0.00123
Br9 0.00107 0.00062 0.00002
Br10 -0.00003 0.00028 0.00003
Br11 0.00003 -0.00031 -0.00043
Br12 0.00212 -0.00150 -0.00016
Br13 0.00061 0.00233 0.00093
Br14 0.00891 0.00276 -0.00330
Br15 -0.00207 0.00079 -0.00034
Br16 0.00000 -0.00129 -0.00053
Br17 -0.00274 0.00014 0.00070
Br18 -0.00152 0.00049 0.00021
Br19 -0.00086 0.00009 0.00001
Br20 -0.00042 0.00056 0.00145
Br21 -0.00049 0.00140 -0.00101
Br22 0.00015 0.00012 0.00365
Br23 0.00120 0.00146 -0.00020
Br24 -0.00264 0.00145 -0.00038
Br25 -0.00092 -0.00038 -0.00234
Br26 -0.00019 -0.00042 -0.00021
Br27 -0.00052 0.00109 -0.00116
Br28 0.00077 0.00053 -0.00048
Br29 0.00413 -0.00139 -0.00061
Br30 -0.00016 0.00056 -0.00023
Br31 0.00002 -0.00103 -0.00113
Br32 -0.00025 -0.00145 0.00020
Br33 0.00096 0.00034 -0.00110
Br34 0.00377 0.00323 -0.00030
Br35 0.02186 -0.00954 0.01752
Br36 -0.00255 -0.00003 0.00159
Br37 0.00146 0.00180 0.00379
Br38 0.00000 -0.00002 0.00090
Br39 -0.00510 0.00314 -0.00118
Br40 -0.00206 -0.00022 -0.00018
Br41 0.00103 0.00232 -0.00036
Br42 -0.00171 -0.00054 0.00092
La1 -0.00329 0.00053 -0.00727
La2 -0.00091 0.00103 0.00159
La3 0.02498 0.00171 -0.00725
La4 -0.00088 0.00754 0.00075
Ce1 -0.00215 -0.00254 -0.00323
Ce2 0.00320 0.00052 -0.00161
Pb1 -0.05324 -0.00495 -0.00462
Pb2 -0.00079 0.00010 0.00325
Pb3 0.00222 -0.00187 0.00241
Pb4 -0.00098 -0.00411 0.00047
Pb5 0.00307 -0.00075 -0.00012
Pb6 -0.00039 0.00045 -0.00081

Pb1 moved by -0.01500 0.00001 0.00000; energy -247009.339137
Zn1 -0.00225 -0.00127 -0.00066
Zn2 0.00257 -0.00072 -0.00158
Zn3 -0.00025 -0.00180 -0.00067
Zn4 0.00185 -0.00063 0.00226
Zn5 -0.00036 -0.00537 -0.00242
Zn6 -0.00436 0.00507 0.00019
Br1 0.00093 -0.00018 -0.00029
Br2 -0.00043 -0.00062 -0.00036
Br3 0.00177 -0.00051 -0.00064
Br4 -0.00011 -0.00058 -0.00095
Br5 0.00181 -0.00055 -0.00030
Br6 0.00237 0.00090 0.00045
Br7 0.00102 0.00103 -0.00048
Br8 -0.00235 0.00050 0.00051
Br9 -0.00105 0.00030 0.00187
Br10 -0.00255 0.00174 0.00202
Br11 0.00009 -0.00027 -0.00082
Br12 0.00164 -0.00181 -0.00041
Br13 -0.00255 -0.00200 -0.00084
Br14 -0.00824 -0.00291 0.00519
Br15 -0.00078 0.00097 -0.00024
Br16 -0.00082 0.00052 0.00158
Br17 -0.00207 -0.00047 0.00008
Br18 0.00188 -0.00025 -0.00190
Br19 -0.00051 0.00084 0.00091
Br20 -0.00047 0.00037 -0.00003
Br21 -0.00210 0.00020 0.00081
Br22 -0.00086 0.00179 0.00142
Br23 0.00239 0.00155 -0.00118
Br24 0.00391 -0.00096 -0.00164
Br25 0.00036 -0.00099 0.00051
Br26 0.00161 -0.00052 -0.00029
Br27 -0.00353 0.00019 -0.00052
Br28 0.00045 0.00067 -0.00117
Br29 -0.00389 0.00061 0.00005
Br30 -0.00080 -0.00053 0.00080
Br31 -0.00234 0.00062 0.00020
Br32 0.00003 0.00187 -0.00137
Br33 0.00138 0.00178 -0.00102
Br34 -0.00392 -0.00002 0.00177
Br35 -0.02160 0.00884 -0.01711
Br36 0.00434 0.00165 -0.00073
Br37 -0.00232 -0.00161 -0.00330
Br38 -0.00067 0.00133 0.00042
Br39 0.00503 -0.00151 0.00044
Br40 -0.00211 0.00006 0.00030
Br41 0.00182 0.00269 -0.00100
Br42 0.00100 0.00086 -0.00127
La1 0.00479 -0.00321 0.00655
La2 -0.00056 0.00122 0.00117
La3 -0.02425 -0.00487 0.00692
La4 -0.00044 -0.00655 0.00104
Ce1 0.00179 -0.00303 0.00350
Ce2 -0.00069 0.00212 0.00212
Pb1 0.05362 0.00485 0.00269
Pb2 0.00409 -0.00095 -0.00409
Pb3 -0.00096 -0.00059 -0.00007
Pb4 -0.00077 0.00299 0.00056
Pb5 -0.00013 -0.00254 0.00010
Pb6 -0.00143 -0.00032 0.00093

Pb1 moved by 0.00007 0.01500 -0.00001; energy -247009.339191
Zn1 -0.00118 -0.00243 0.00039
Zn2 0.00237 -0.00568 0.01262
Zn3 0.00000 -0.00158 -0.00045
Zn4 0.00254 0.00139 0.00155
Zn5 -0.00360 0.00837 -0.00133
Zn6 -0.00023 0.00456 0.00023
Br1 0.00075 -0.00065 -0.00003
Br2 -0.00069 -0.00090 -0.00032
Br3 0.00148 -0.00087 -0.00085
Br4 0.00051 0.00040 -0.00134
Br5 0.00185 -0.00075 -0.00058
Br6 0.00095 0.00191 0.00030
Br7 -0.00101 0.00071 0.00066
Br8 -0.00133 0.00230 -0.00014
Br9 0.00070 -0.00026 0.00163
Br10 -0.00126 0.00323 0.00045
Br11 0.00001 -0.00029 -0.00020
Br12 0.00200 -0.00240 -0.00059
Br13 0.00139 0.02779 0.01103
Br14 0.00699 0.00378 -0.00265
Br15 -0.00169 0.00140 -0.00076
Br16 -0.00072 -0.00102 -0.00098
Br17 -0.00228 -0.00051 0.00006
Br18 -0.00023 -0.00008 -0.00161
Br19 -0.00102 -0.00013 -0.00041
Br20 -0.00040 0.00063 0.00139
Br21 -0.00003 0.00110 0.00042
Br22 -0.00006 -0.00060 0.00432
Br23 0.00169 0.00216 -0.00092
Br24 -0.00059 0.00046 -0.00036
Br25 -0.00012 -0.00103 -0.00034
Br26 0.00088 -0.00278 -0.00056
Br27 -0.00260 0.00423 -0.00201
Br28 0.00069 0.00016 0.00038
Br29 0.00062 -0.00457 0.00230
Br30 -0.00116 -0.00173 0.00154
Br31 -0.00007 -0.00407 -0.00144
Br32 -0.00030 -0.00129 0.00094
Br33 0.00014 -0.00239 -0.00260
Br34 0.00637 0.00719 0.00075
Br35 -0.00953 0.00546 -0.00694
Br36 0.00192 0.00119 -0.00026
Br37 0.00035 0.00226 0.00152
Br38 -0.00019 -0.00050 0.00118
Br39 0.00204 0.00188 -0.00018
Br40 -0.00212 -0.00343 -0.00268
Br41 0.00094 0.00161 0.00022
Br42 -0.00058 0.00133 -0.00083
La1 -0.00219 -0.00014 -0.00839
La2 0.00011 0.00347 0.00112
La3 -0.00091 -0.00866 0.00077
La4 0.00704 0.00947 -0.00021
Ce1 -0.00058 -0.00728 -0.00696
Ce2 0.00028 0.00132 0.00239
Pb1 -0.00420 -0.04737 -0.00242
Pb2 0.00186 -0.00020 0.00383
Pb3 0.00154 -0.00163 -0.00053
Pb4 -0.00655 0.00551 -0.00166
Pb5 0.00083 -0.00204 -0.00065
Pb6 -0.00142 0.00198 0.00019

Pb1 moved by -0.00007 -0.01500 0.00001; energy -247009.339214
Zn1 -0.00176 0.00066 -0.00138
Zn2 0.00212 0.00362 -0.01426
Zn3 -0.00042 -0.00211 -0.00167
Zn4 0.00163 -0.00229 0.00217
Zn5 -0.00065 -0.01080 -0.00212
Zn6 0.00175 -0.00351 0.00115
Br1 0.00048 0.00034 -0.00050
Br2 -0.00054 -0.00062 0.00071
Br3 0.00198 -0.00016 -0.00045
Br4 0.00047 -0.00094 0.00005
Br5 0.00145 -0.00035 0.00044
Br6 0.00058 -0.00119 -0.00060
Br7 0.00042 0.00109 -0.00072
Br8 -0.00235 -0.00032 0.00186
Br9 -0.00069 0.00116 0.00025
Br10 -0.00131 -0.00119 0.00159
Br11 0.00011 -0.00029 -0.00104
Br12 0.00175 -0.00092 0.00003
Br13 -0.00321 -0.02628 -0.00989
Br14 -0.00641 -0.00386 0.00462
Br15 -0.00116 0.00036 0.00016
Br16 -0.00008 0.00022 0.00204
Br17 -0.00253 0.00018 0.00071
Br18 0.00057 0.00028 -0.00011
Br19 -0.00035 0.00105 0.00131
Br20 -0.00049 0.00031 0.00003
Br21 -0.00253 0.00051 -0.00063
Br22 -0.00065 0.00250 0.00078
Br23 0.00189 0.00085 -0.00047
Br24 0.00186 -0.00001 -0.00164
Br25 -0.00045 -0.00033 -0.00151
Br26 0.00054 0.00186 0.00007
Br27 -0.00148 -0.00290 0.00031
Br28 0.00053 0.00103 -0.00201
Br29 -0.00032 0.00361 -0.00294
Br30 0.00019 0.00176 -0.00098
Br31 -0.00221 0.00365 0.00050
Br32 0.00008 0.00169 -0.00212
Br33 0.00217 0.00449 0.00047
Br34 -0.00629 -0.00366 0.00054
Br35 0.00788 -0.00538 0.00642
Br36 -0.00014 0.00044 0.00114
Br37 -0.00099 -0.00198 -0.00093
Br38 -0.00048 0.00179 0.00014
Br39 -0.00213 -0.00017 -0.00058
Br40 -0.00205 0.00324 0.00276
Br41 0.00190 0.00339 -0.00156
Br42 -0.00012 -0.00099 0.00043
La1 0.00367 -0.00253 0.00762
La2 -0.00157 -0.00121 0.00166
La3 0.00159 0.00549 -0.00110
La4 -0.00858 -0.00842 0.00202
Ce1 0.00019 0.00166 0.00712
Ce2 0.00224 0.00133 -0.00185
Pb1 0.00613 0.04501 0.00040
Pb2 0.00141 -0.00063 -0.00463
Pb3 -0.00026 -0.00082 0.00283
Pb4 0.00495 -0.00661 0.00275
Pb5 0.00210 -0.00125 0.00065
Pb6 -0.00041 -0.00184 -0.00007

Pb1 moved by 0.00320 0.00565 0.01352; energy -247009.339104
Zn1 -0.00137 -0.00095 -0.00090
Zn2 0.00231 -0.00233 0.01412
Zn3 0.00064 -0.00137 0.00170
Zn4 0.00194 0.00010 0.00384
Zn5 -0.00085 -0.00299 -0.00262
Zn6 0.00211 0.00133 -0.00039
Br1 0.00065 -0.00036 -0.00044
Br2 -0.00043 -0.00070 -0.00189
Br3 0.00157 -0.00128 -0.00098
Br4 -0.00044 -0.00001 -0.00384
Br5 0.00196 -0.00084 -0.00050
Br6 0.00080 0.00061 0.00007
Br7 0.00019 0.00138 -0.00067
Br8 -0.00155 0.00170 -0.00198
Br9 -0.00060 0.00121 0.00101
Br10 0.00018 0.00236 -0.00010
Br11 -0.00002 -0.00057 -0.00220
Br12 0.00208 -0.00312 -0.00102
Br13 0.00179 0.02915 0.01791
Br14 -0.00459 -0.00240 0.01064
Br15 -0.00171 0.00131 -0.00106
Br16 -0.00051 -0.00157 0.00083
Br17 -0.00180 -0.00101 -0.00053
Br18 -0.00048 -0.00013 0.00108
Br19 -0.00166 -0.00098 -0.00156
Br20 -0.00041 0.00090 -0.00091
Br21 -0.00302 0.00176 -0.00146
Br22 -0.00047 0.00121 0.00228
Br23 0.00286 0.00170 -0.00242
Br24 0.00012 0.00141 0.00049
Br25 -0.00040 -0.00062 -0.00028
Br26 0.00055 -0.00130 -0.00003
Br27 -0.00300 0.00355 -0.00306
Br28 0.00040 0.00127 -0.00297
Br29 0.00129 -0.00417 0.00314
Br30 -0.00126 -0.00146 0.00136
Br31 -0.00170 -0.00110 0.00013
Br32 0.00030 0.00141 0.00025
Br33 0.00216 0.00188 -0.00013
Br34 -0.00074 0.00405 0.00143
Br35 0.01104 -0.00512 0.01063
Br36 -0.00005 0.00046 0.00140
Br37 -0.00074 0.00152 0.00535
Br38 -0.00022 0.00063 -0.00033
Br39 -0.00145 0.00164 -0.00044
Br40 -0.00219 -0.00343 -0.00248
Br41 0.00165 0.00314 -0.00105
Br42 0.00023 0.00043 0.00086
La1 0.00055 -0.00524 0.00499
La2 0.00085 0.00246 0.00416
La3 0.01003 -0.00305 -0.00820
La4 0.00220 0.00350 -0.00698
Ce1 -0.00037 -0.00825 0.00570
Ce2 -0.00392 0.00454 0.00383
Pb1 -0.01564 -0.02095 -0.05325
Pb2 0.00378 0.00302 0.00486
Pb3 0.00123 -0.00211 0.00275
Pb4 -0.00418 0.00009 -0.00440
Pb5 0.00266 -0.00311 0.00164
Pb6 -0.00232 0.00080 0.00264

Pb1 moved by -0.00320 -0.00565 -0.01352; energy -247009.339125
Zn1 -0.00158 -0.00083 -0.00010
Zn2 0.00218 0.00033 -0.01574
Zn3 -0.00106 -0.00233 -0.00382
Zn4 0.00222 -0.00103 -0.00011
Zn5 -0.00339 0.00047 -0.00081
Zn6 -0.00057 -0.00031 0.00179
Br1 0.00058 0.00005 -0.00009
Br2 -0.00079 -0.00082 0.00230
Br3 0.00189 0.00025 -0.00031
Br4 0.00144 -0.00054 0.00258
Br5 0.00135 -0.00025 0.00037
Br6 0.00072 0.00011 -0.00037
Br7 -0.00078 0.00041 0.00062
Br8 -0.00212 0.00029 0.00371
Br9 0.00062 -0.00031 0.00089
Br10 -0.00273 -0.00039 0.00202
Br11 0.00014 0.00000 0.00096
Br12 0.00167 -0.00017 0.00045
Br13 -0.00362 -0.02694 -0.01638
Br14 0.00525 0.00228 -0.00884
Br15 -0.00114 0.00044 0.00047
Br16 -0.00031 0.00079 0.00021
Br17 -0.00301 0.00070 0.00130
Br18 0.00083 0.00035 -0.00281
Br19 0.00030 0.00191 0.00247
Br20 -0.00048 0.00004 0.00233
Br21 0.00047 -0.00018 0.00127
Br22 -0.00024 0.00071 0.00278
Br23 0.00071 0.00130 0.00106
Br24 0.00115 -0.00094 -0.00249
Br25 -0.00016 -0.00075 -0.00160
Br26 0.00086 0.00038 -0.00047
Br27 -0.00107 -0.00222 0.00136
Br28 0.00082 -0.00008 0.00134
Br29 -0.00106 0.00336 -0.00375
Br30 0.00028 0.00148 -0.00078
Br31 -0.00061 0.00067 -0.00106
Br32 -0.00052 -0.00101 -0.00142
Br33 0.00017 0.00022 -0.00200
Br34 0.00054 -0.00100 0.00012
Br35 -0.01241 0.00492 -0.01116
Br36 0.00181 0.00117 -0.00051
Br37 0.00007 -0.00125 -0.00483
Br38 -0.00045 0.00066 0.00166
Br39 0.00137 0.00003 -0.00033
Br40 -0.00198 0.00325 0.00259
Br41 0.00119 0.00187 -0.00030
Br42 -0.00094 -0.00011 -0.00127
La1 0.00090 0.00255 -0.00579
La2 -0.00232 -0.00019 -0.00141
La3 -0.00936 -0.00004 0.00792
La4 -0.00356 -0.00246 0.00880
Ce1 0.00000 0.00280 -0.00550
Ce2 0.00654 -0.00196 -0.00333
Pb1 0.01745 0.01854 0.05089
Pb2 -0.00055 -0.00392 -0.00570
Pb3 0.00005 -0.00034 -0.00046
Pb4 0.00248 -0.00116 0.00544
Pb5 0.00025 -0.00016 -0.00163
Pb6 0.00050 -0.00065 -0.00254

Pb2 moved by 0.01500 -0.00001 0.00000; energy -247009.339246
Zn1 -0.00104 -0.00081 -0.00095
Zn2 0.00223 -0.00076 -0.00041
Zn3 0.00053 0.00001 0.00078
Zn4 0.00132 -0.00837 -0.00185
Zn5 -0.00352 -0.00086 -0.00055
Zn6 0.00122 0.00081 0.00021
Br1 -0.00023 -0.00013 0.00003
Br2 -0.00227 -0.00139 0.00004
Br3 0.00137 -0.00014 -0.00025
Br4 0.00313 -0.00069 0.00004
Br5 0.00151 -0.00061 -0.00002
Br6 0.00064 0.00030 0.00043
Br7 -0.00084 0.00094 0.00003
Br8 -0.00169 0.00105 0.00087
Br9 0.00043 0.00012 0.00102
Br10 0.00008 0.00130 0.00360
Br11 0.00020 0.00074 0.00156
Br12 0.00173 -0.00093 0.00224
Br13 -0.00100 -0.00010 -0.00052
Br14 0.00105 0.00033 0.00091
Br15 0.00959 -0.00487 0.00888
Br16 0.00813 0.01183 -0.00205
Br17 -0.00525 -0.00072 0.00116
Br18 -0.00138 -0.00036 -0.00043
Br19 0.00314 0.00370 0.00296
Br20 -0.00031 0.00094 0.00025
Br21 0.00194 0.00068 -0.00044
Br22 0.00052 0.00191 0.00182
Br23 -0.00139 0.00264 -0.00001
Br24 -0.00010 0.00031 -0.00029
Br25 -0.00024 -0.00045 -0.00017
Br26 0.00008 -0.00060 0.00005
Br27 -0.00189 0.00039 -0.00108
Br28 0.00057 -0.00054 0.00029
Br29 0.00129 0.00034 -0.00132
Br30 -0.00051 -0.00002 0.00113
Br31 0.00017 -0.00143 -0.00015
Br32 0.00012 0.00006 0.00018
Br33 0.00086 0.00107 -0.00220
Br34 0.00031 0.00076 0.00009
Br35 -0.00135 -0.00011 -0.00019
Br36 0.00071 0.00079 0.00083
Br37 0.00141 -0.00059 -0.00194
Br38 0.00055 0.00086 -0.00015
Br39 -0.00018 0.00118 -0.00033
Br40 -0.00152 0.00008 -0.00021
Br41 0.00064 0.00336 -0.00064
Br42 -0.00181 0.00044 0.00069
La1 0.00081 -0.00138 -0.00018
La2 -0.00340 0.00155 -0.00356
La3 0.00247 -0.00229 -0.00206
La4 -0.00303 0.00017 -0.00533
Ce1 0.00002 0.00272 -0.00038
Ce2 0.02357 0.00672 -0.00423
Pb1 -0.00140 -0.00034 0.00246
Pb2 -0.04181 -0.01059 -0.00088
Pb3 0.00116 -0.00173 -0.00034
Pb4 0.00067 0.00018 0.00076
Pb5 0.00137 -0.00723 -0.00119
Pb6 0.00062 -0.00022 0.00103

Pb2 moved by -0.01500 0.00001 0.00000; energy -247009.339193
Zn1 -0.00190 -0.00095 -0.00003
Zn2 0.00226 -0.00130 -0.00127
Zn3 -0.00082 -0.00367 -0.00294
Zn4 0.00282 0.00733 0.00553
Zn5 -0.00077 -0.00159 -0.00285
Zn6 0.00031 0.00026 0.00118
Br1 0.00146 -0.00018 -0.00056
Br2 0.00103 -0.00014 0.00038
Br3 0.00209 -0.00089 -0.00104
Br4 -0.00212 0.00017 -0.00134
Br5 0.00179 -0.00048 -0.00011
Br6 0.00087 0.00041 -0.00074
Br7 0.00025 0.00086 -0.00009
Br8 -0.00201 0.00092 0.00084
Br9 -0.00041 0.00078 0.00088
Br10 -0.00250 0.00083 -0.00140
Br11 -0.00008 -0.00130 -0.00278
Br12 0.00234 -0.00251 -0.00279
Br13 -0.00091 0.00053 0.00054
Br14 -0.00024 -0.00025 0.00067
Br15 -0.01388 0.00724 -0.01006
Br16 -0.00899 -0.01290 0.00339
Br17 0.00040 0.00041 -0.00036
Br18 0.00173 0.00058 -0.00131
Br19 -0.00456 -0.00279 -0.00205
Br20 -0.00058 -0.00003 0.00117
Br21 -0.00450 0.00093 0.00022
Br22 -0.00122 0.00001 0.00325
Br23 0.00495 0.00037 -0.00135
Br24 0.00134 0.00017 -0.00170
Br25 -0.00033 -0.00093 -0.00171
Br26 0.00133 -0.00033 -0.00054
Br27 -0.00218 0.00090 -0.00063
Br28 0.00065 0.00172 -0.00192
Br29 -0.00101 -0.00112 0.00074
Br30 -0.00046 0.00004 -0.00055
Br31 -0.00245 0.00098 -0.00079
Br32 -0.00033 0.00036 -0.00132
Br33 0.00146 0.00102 0.00005
Br34 -0.00047 0.00228 0.00148
Br35 -0.00056 0.00010 -0.00037
Br36 0.00106 0.00083 0.00006
Br37 -0.00198 0.00098 0.00267
Br38 -0.00122 0.00043 0.00148
Br39 0.00010 0.00048 -0.00044
Br40 -0.00265 -0.00025 0.00029
Br41 0.00220 0.00166 -0.00071
Br42 0.00109 -0.00013 -0.00109
La1 0.00070 -0.00129 -0.00054
La2 0.00193 0.00071 0.00630
La3 -0.00165 -0.00083 0.00169
La4 0.00162 0.00088 0.00695
Ce1 -0.00043 -0.00823 0.00056
Ce2 -0.02094 -0.00402 0.00471
Pb1 0.00347 -0.00082 -0.00328
Pb2 0.04602 0.00938 0.00041
Pb3 0.00011 -0.00073 0.00265
Pb4 -0.00238 -0.00127 0.00029
Pb5 0.00158 0.00399 0.00120
Pb6 -0.00244 0.00037 -0.00093

Pb2 moved by 0.00007 0.01500 -0.00001; energy -247009.339123
Zn1 -0.00126 -0.00082 -0.00055
Zn2 0.00233 -0.00238 0.00137
Zn3 0.00786 0.00381 0.00116
Zn4 0.00099 0.00380 0.00290
Zn5 -0.00368 0.00148 -0.00187
Zn6 0.00075 0.00243 0.00084
Br1 -0.00006 -0.00061 0.00044
Br2 -0.00024 0.00005 0.00087
Br3 0.00146 0.00014 -0.00011
Br4 0.00232 -0.00127 0.00166
Br5 0.00173 -0.00032 0.00033
Br6 0.00062 0.00030 -0.00053
Br7 -0.00043 0.00054 0.00012
Br8 -0.00254 0.00032 -0.00098
Br9 0.00015 -0.00031 0.00151
Br10 -0.00206 0.00188 0.00177
Br11 0.00024 -0.00144 -0.00188
Br12 0.00205 0.00252 -0.00080
Br13 -0.00097 -0.00007 -0.00084
Br14 0.00036 0.00075 -0.00028
Br15 -0.00379 0.00642 -0.00507
Br16 0.01254 0.02913 -0.00459
Br17 -0.00402 0.00129 0.00047
Br18 0.00001 0.00161 -0.00153
Br19 -0.00198 0.01544 0.01881
Br20 -0.00088 -0.00264 0.00085
Br21 -0.00013 -0.00302 0.00155
Br22 0.00002 -0.00103 0.00256
Br23 0.00120 0.00130 -0.00020
Br24 0.00011 0.00131 -0.00103
Br25 0.00001 -0.00248 -0.00242
Br26 -0.00031 -0.00177 0.00042
Br27 -0.00210 -0.00038 -0.00171
Br28 0.00044 -0.00131 0.00074
Br29 0.00189 0.00059 0.00035
Br30 -0.00049 0.00003 0.00185
Br31 -0.00004 -0.00189 0.00029
Br32 0.00025 -0.00031 0.00147
Br33 0.00131 0.00078 -0.00063
Br34 0.00000 -0.00022 -0.00009
Br35 -0.00104 0.00045 -0.00069
Br36 0.00082 0.00038 0.00040
Br37 -0.00018 0.00326 -0.00002
Br38 0.00030 -0.00047 0.00139
Br39 0.00017 0.00032 -0.00049
Br40 -0.00198 0.00173 -0.00011
Br41 0.00155 0.00032 -0.00053
Br42 -0.00086 -0.00035 -0.00104
La1 0.00088 0.00063 -0.00008
La2 -0.00324 0.00175 -0.00687
La3 -0.00131 -0.00168 0.00206
La4 -0.00144 -0.00547 -0.01249
Ce1 0.00484 0.00652 0.00035
Ce2 -0.00315 -0.00890 0.00200
Pb1 0.00156 -0.00037 0.00322
Pb2 -0.00816 -0.05603 -0.00163
Pb3 0.00104 0.00071 0.00104
Pb4 -0.00115 -0.00070 -0.00054
Pb5 -0.00214 0.00431 -0.00099
Pb6 -0.00018 -0.00011 -0.00221

Pb2 moved by -0.00007 -0.01500 0.00001; energy -247009.339126
Zn1 -0.00168 -0.00094 -0.00043
Zn2 0.00215 0.00032 -0.00307
Zn3 -0.00827 -0.00750 -0.00331
Zn4 0.00321 -0.00468 0.00083
Zn5 -0.00057 -0.00393 -0.00153
Zn6 0.00077 -0.00138 0.00055
Br1 0.00128 0.00031 -0.00097
Br2 -0.00100 -0.00156 -0.00050
Br3 0.00200 -0.00117 -0.00117
Br4 -0.00124 0.00081 -0.00308
Br5 0.00157 -0.00078 -0.00048
Br6 0.00090 0.00041 0.00022
Br7 -0.00015 0.00125 -0.00019
Br8 -0.00114 0.00166 0.00270
Br9 -0.00013 0.00121 0.00038
Br10 -0.00046 0.00021 0.00035
Br11 -0.00012 0.00085 0.00063
Br12 0.00184 -0.00597 0.00021
Br13 -0.00095 0.00050 0.00085
Br14 0.00044 -0.00067 0.00186
Br15 0.00066 -0.00461 0.00438
Br16 -0.01408 -0.03125 0.00666
Br17 -0.00078 -0.00164 0.00030
Br18 0.00034 -0.00140 -0.00019
Br19 0.00039 -0.01507 -0.01882
Br20 -0.00001 0.00355 0.00057
Br21 -0.00240 0.00458 -0.00172
Br22 -0.00075 0.00292 0.00252
Br23 0.00238 0.00172 -0.00118
Br24 0.00115 -0.00083 -0.00097
Br25 -0.00057 0.00110 0.00055
Br26 0.00173 0.00084 -0.00092
Br27 -0.00197 0.00168 0.00001
Br28 0.00077 0.00250 -0.00238
Br29 -0.00163 -0.00138 -0.00093
Br30 -0.00048 -0.00001 -0.00127
Br31 -0.00225 0.00146 -0.00123
Br32 -0.00047 0.00073 -0.00264
Br33 0.00101 0.00131 -0.00150
Br34 -0.00018 0.00328 0.00165
Br35 -0.00087 -0.00045 0.00013
Br36 0.00096 0.00125 0.00048
Br37 -0.00039 -0.00291 0.00070
Br38 -0.00097 0.00176 -0.00007
Br39 -0.00025 0.00134 -0.00027
Br40 -0.00218 -0.00193 0.00019
Br41 0.00129 0.00468 -0.00083
Br42 0.00015 0.00066 0.00064
La1 0.00062 -0.00332 -0.00064
La2 0.00178 0.00052 0.00962
La3 0.00210 -0.00145 -0.00244
La4 0.00007 0.00654 0.01425
Ce1 -0.00513 -0.01205 -0.00012
Ce2 0.00573 0.01162 -0.00142
Pb1 0.00053 -0.00080 -0.00407
Pb2 0.01229 0.05698 0.00094
Pb3 0.00024 -0.00316 0.00128
Pb4 -0.00058 -0.00038 0.00158
Pb5 0.00496 -0.00761 0.00095
Pb6 -0.00165 0.00024 0.00234

Pb2 moved by 0.00320 0.00565 0.01352; energy -247009.339097
Zn1 -0.00208 -0.00012 0.00132
Zn2 0.00247 -0.00131 0.00383
Zn3 0.01340 0.00633 -0.00033
Zn4 0.00127 -0.00003 0.00011
Zn5 -0.00209 -0.00103 -0.00298
Zn6 -0.00028 0.00093 0.00013
Br1 0.00068 0.00023 -0.00082
Br2 -0.00051 -0.00022 0.00033
Br3 0.00243 -0.00078 -0.00152
Br4 -0.00069 -0.00044 0.00446
Br5 0.00152 -0.00083 -0.00074
Br6 0.00078 0.00000 -0.00169
Br7 -0.00054 0.00069 -0.00031
Br8 -0.00301 -0.00025 -0.00178
Br9 0.00018 0.00033 0.00007
Br10 -0.00145 0.00144 0.00534
Br11 0.00046 -0.00096 -0.00077
Br12 0.00101 0.00060 0.00105
Br13 -0.00098 -0.00090 -0.00286
Br14 -0.00044 0.00046 -0.00277
Br15 0.00533 -0.00182 0.00584
Br16 0.00041 0.00072 0.00255
Br17 -0.00581 0.00030 0.00215
Br18 0.00100 0.00064 0.00060
Br19 -0.00416 0.02124 0.03084
Br20 -0.00146 -0.00388 0.00072
Br21 -0.00015 -0.00100 0.00210
Br22 -0.00037 0.00062 0.00354
Br23 0.00119 0.00226 0.00043
Br24 0.00173 0.00056 -0.00276
Br25 0.00014 -0.00006 0.00052
Br26 0.00103 0.00031 -0.00026
Br27 -0.00229 -0.00068 -0.00233
Br28 0.00100 0.00112 -0.00053
Br29 -0.00178 0.00076 -0.00199
Br30 -0.00024 0.00053 -0.00151
Br31 -0.00156 0.00039 -0.00023
Br32 -0.00045 0.00057 -0.00266
Br33 0.00106 0.00113 -0.00073
Br34 0.00002 0.00035 0.00142
Br35 -0.00126 0.00038 -0.00112
Br36 0.00125 0.00046 -0.00043
Br37 0.00068 0.00233 0.00137
Br38 -0.00057 0.00082 0.00035
Br39 0.00066 -0.00082 -0.00037
Br40 -0.00241 0.00083 -0.00114
Br41 0.00130 0.00192 -0.00034
Br42 -0.00107 -0.00051 0.00228
La1 0.00186 0.00038 0.00380
La2 -0.00108 -0.00087 0.00551
La3 -0.00623 0.00158 0.00300
La4 -0.00113 -0.00558 0.00771
Ce1 0.00067 -0.00063 -0.00635
Ce2 0.00803 -0.00104 -0.00553
Pb1 0.00406 0.00338 0.00448
Pb2 -0.01186 -0.02433 -0.05327
Pb3 0.00010 -0.00047 0.00353
Pb4 0.00026 -0.00254 0.00209
Pb5 0.00009 -0.00250 -0.00470
Pb6 -0.00010 -0.00102 0.00133

Pb2 moved by -0.00320 -0.00565 -0.01352; energy -247009.339091
Zn1 -0.00086 -0.00164 -0.00231
Zn2 0.00202 -0.00075 -0.00553
Zn3 -0.01391 -0.01009 -0.00182
Zn4 0.00290 -0.00084 0.00366
Zn5 -0.00219 -0.00142 -0.00044
Zn6 0.00181 0.00014 0.00123
Br1 0.00055 -0.00053 0.00028
Br2 -0.00072 -0.00129 0.00005
Br3 0.00103 -0.00026 0.00023
Br4 0.00172 -0.00003 -0.00582
Br5 0.00178 -0.00027 0.00060
Br6 0.00074 0.00071 0.00136
Br7 -0.00004 0.00110 0.00024
Br8 -0.00067 0.00223 0.00350
Br9 -0.00017 0.00058 0.00182
Br10 -0.00104 0.00067 -0.00315
Br11 -0.00035 0.00038 -0.00050
Br12 0.00277 -0.00394 -0.00164
Br13 -0.00093 0.00133 0.00287
Br14 0.00124 -0.00038 0.00433
Br15 -0.00838 0.00368 -0.00642
Br16 -0.00117 -0.00138 -0.00145
Br17 0.00103 -0.00064 -0.00140
Br18 -0.00064 -0.00042 -0.00229
Br19 0.00246 -0.02212 -0.03209
Br20 0.00059 0.00484 0.00070
Br21 -0.00241 0.00260 -0.00230
Br22 -0.00034 0.00127 0.00154
Br23 0.00238 0.00075 -0.00180
Br24 -0.00046 -0.00006 0.00075
Br25 -0.00070 -0.00131 -0.00238
Br26 0.00038 -0.00124 -0.00022
Br27 -0.00179 0.00198 0.00063
Br28 0.00022 0.00007 -0.00112
Br29 0.00201 -0.00151 0.00140
Br30 -0.00072 -0.00050 0.00208
Br31 -0.00074 -0.00082 -0.00069
Br32 0.00024 -0.00014 0.00150
Br33 0.00127 0.00096 -0.00139
Br34 -0.00019 0.00269 0.00017
Br35 -0.00064 -0.00039 0.00055
Br36 0.00053 0.00116 0.00132
Br37 -0.00135 -0.00184 -0.00040
Br38 -0.00010 0.00049 0.00096
Br39 -0.00073 0.00245 -0.00039
Br40 -0.00175 -0.00104 0.00123
Br41 0.00154 0.00308 -0.00101
Br42 0.00037 0.00082 -0.00265
La1 -0.00035 -0.00309 -0.00451
La2 -0.00036 0.00315 -0.00270
La3 0.00692 -0.00467 -0.00335
La4 -0.00026 0.00651 -0.00602
Ce1 -0.00105 -0.00493 0.00654
Ce2 -0.00545 0.00368 0.00602
Pb1 -0.00192 -0.00449 -0.00531
Pb2 0.01560 0.02490 0.05429
Pb3 0.00116 -0.00199 -0.00119
Pb4 -0.00196 0.00143 -0.00106
Pb5 0.00283 -0.00081 0.00470
Pb6 -0.00173 0.00115 -0.00119

Pb3 moved by 0.01500 -0.00001 0.00000; energy -247009.339153
Zn1 -0.00322 0.00322 0.00020
Zn2 0.00731 -0.00551 -0.00038
Zn3 0.00057 -0.00144 -0.00087
Zn4 0.00175 -0.00068 0.00248
Zn5 -0.00210 -0.00129 -0.00210
Zn6 0.00100 0.00069 0.00031
Br1 0.00459 -0.00111 -0.00058
Br2 -0.00029 -0.00020 -0.00033
Br3 0.00291 -0.00134 -0.00131
Br4 0.00034 -0.00195 0.00014
Br5 0.00145 -0.00126 -0.00010
Br6 0.00461 0.00201 -0.00123
Br7 0.02252 -0.00868 0.01768
Br8 -0.00528 0.00014 0.00203
Br9 0.00175 0.00211 0.00446
Br10 -0.00097 0.00035 0.00128
Br11 0.00163 0.00180 0.00031
Br12 0.00190 -0.00179 -0.00051
Br13 -0.00159 0.00052 -0.00141
Br14 -0.00094 -0.00065 0.00190
Br15 -0.00174 0.00091 -0.00027
Br16 -0.00059 -0.00054 0.00109
Br17 -0.00244 -0.00018 0.00038
Br18 0.00075 0.00039 -0.00057
Br19 -0.00085 0.00045 0.00067
Br20 -0.00205 -0.00008 0.00009
Br21 -0.00259 0.00066 0.00035
Br22 0.00016 0.00143 0.00289
Br23 0.00281 0.00167 -0.00159
Br24 0.00186 -0.00049 -0.00202
Br25 -0.00031 -0.00070 -0.00075
Br26 0.00095 -0.00032 -0.00013
Br27 -0.00711 0.00297 -0.00166
Br28 0.00917 0.00338 -0.00489
Br29 -0.00050 -0.00048 -0.00033
Br30 -0.00008 -0.00088 -0.00076
Br31 -0.00149 0.00009 -0.00016
Br32 -0.00182 0.00060 0.00050
Br33 0.00100 0.00069 -0.00150
Br34 -0.00007 0.00164 0.00154
Br35 -0.00015 0.00059 -0.00119
Br36 0.00138 -0.00001 0.00155
Br37 -0.00086 0.00014 0.00080
Br38 -0.00360 0.00186 0.00129
Br39 -0.00042 0.00065 -0.00007
Br40 -0.00298 -0.00005 0.00008
Br41 0.00292 0.00292 -0.00100
Br42 -0.00020 0.00010 0.00014
La1 0.02534 0.00197 -0.00743
La2 -0.00092 0.00812 0.00124
La3 -0.00153 -0.00130 -0.00355
La4 0.00124 -0.00028 -0.00103
Ce1 -0.00424 -0.00088 -0.00682
Ce2 0.00111 0.00121 0.00049
Pb1 0.00264 0.00032 -0.00055
Pb2 0.00216 -0.00003 -0.00127
Pb3 -0.05368 -0.00562 -0.00293
Pb4 -0.00325 -0.00003 0.00408
Pb5 0.00306 -0.00229 0.00127
Pb6 -0.00104 -0.00354 0.00001

Pb3 moved by -0.01500 0.00001 0.00000; energy -247009.339143
Zn1 0.00030 -0.00503 -0.00119
Zn2 -0.00289 0.00356 -0.00135
Zn3 -0.00099 -0.00223 -0.00122
Zn4 0.00241 -0.00018 0.00112
Zn5 -0.00217 -0.00117 -0.00133
Zn6 0.00053 0.00036 0.00107
Br1 -0.00337 0.00081 0.00005
Br2 -0.00093 -0.00130 0.00072
Br3 0.00053 0.00031 0.00002
Br4 0.00065 0.00141 -0.00144
Br5 0.00187 0.00018 -0.00003
Br6 -0.00308 -0.00115 0.00079
Br7 -0.02094 0.00978 -0.01678
Br8 0.00162 0.00183 -0.00032
Br9 -0.00206 -0.00136 -0.00270
Br10 -0.00164 0.00170 0.00084
Br11 -0.00153 -0.00247 -0.00150
Br12 0.00185 -0.00149 -0.00003
Br13 -0.00032 -0.00010 0.00147
Br14 0.00175 0.00072 -0.00028
Br15 -0.00112 0.00085 -0.00032
Br16 -0.00023 -0.00025 -0.00004
Br17 -0.00237 -0.00015 0.00039
Br18 -0.00040 -0.00018 -0.00114
Br19 -0.00053 0.00046 0.00022
Br20 0.00117 0.00103 0.00131
Br21 0.00002 0.00094 -0.00057
Br22 -0.00087 0.00046 0.00220
Br23 0.00077 0.00135 0.00020
Br24 -0.00058 0.00095 -0.00005
Br25 -0.00025 -0.00066 -0.00112
Br26 0.00047 -0.00061 -0.00037
Br27 0.00304 -0.00170 0.00000
Br28 -0.00808 -0.00240 0.00354
Br29 0.00076 -0.00031 -0.00023
Br30 -0.00089 0.00092 0.00135
Br31 -0.00081 -0.00052 -0.00077
Br32 0.00161 -0.00016 -0.00165
Br33 0.00133 0.00141 -0.00062
Br34 -0.00011 0.00141 0.00005
Br35 -0.00177 -0.00060 0.00063
Br36 0.00039 0.00164 -0.00067
Br37 0.00033 0.00021 -0.00018
Br38 0.00293 -0.00055 0.00002
Br39 0.00035 0.00101 -0.00070
Br40 -0.00118 -0.00016 0.00000
Br41 -0.00006 0.00206 -0.00034
Br42 -0.00051 0.00023 -0.00053
La1 -0.02388 -0.00471 0.00675
La2 -0.00049 -0.00592 0.00156
La3 0.00233 -0.00181 0.00323
La4 -0.00265 0.00134 0.00277
Ce1 0.00385 -0.00467 0.00702
Ce2 0.00142 0.00140 0.00003
Pb1 -0.00054 -0.00147 -0.00035
Pb2 0.00112 -0.00082 0.00048
Pb3 0.05323 0.00422 0.00421
Pb4 0.00156 -0.00107 -0.00310
Pb5 -0.00013 -0.00100 -0.00125
Pb6 -0.00082 0.00364 0.00010

Pb3 moved by 0.00007 0.01500 -0.00001; energy -247009.339178
Zn1 -0.00296 0.00876 -0.00014
Zn2 0.00125 0.00301 -0.00132
Zn3 0.00008 -0.00341 -0.00016
Zn4 0.00225 -0.00512 0.01538
Zn5 -0.00192 -0.00099 -0.00110
Zn6 0.00123 0.00235 0.00036
Br1 0.00114 -0.00440 0.00227
Br2 -0.00129 -0.00249 0.00142
Br3 0.00282 -0.00437 -0.00161
Br4 0.00029 -0.00179 0.00087
Br5 0.00063 -0.00401 -0.00161
Br6 0.00720 0.00596 -0.00012
Br7 -0.00886 0.00640 -0.00667
Br8 -0.00082 0.00137 0.00016
Br9 0.00060 0.00252 0.00218
Br10 -0.00116 -0.00016 0.00158
Br11 0.00238 0.02773 0.01081
Br12 0.00185 -0.00499 -0.00301
Br13 -0.00080 -0.00013 0.00062
Br14 0.00017 0.00120 0.00016
Br15 -0.00131 0.00038 -0.00007
Br16 -0.00048 -0.00054 0.00000
Br17 -0.00266 -0.00052 0.00018
Br18 0.00019 0.00078 -0.00154
Br19 -0.00048 0.00027 -0.00006
Br20 -0.00024 0.00204 0.00116
Br21 -0.00200 0.00060 0.00061
Br22 0.00016 0.00228 0.00153
Br23 0.00248 0.00079 -0.00002
Br24 0.00070 0.00249 -0.00169
Br25 -0.00033 -0.00068 -0.00051
Br26 0.00083 -0.00122 -0.00055
Br27 0.00005 0.00173 -0.00064
Br28 0.00727 0.00427 -0.00430
Br29 -0.00012 0.00014 -0.00075
Br30 -0.00079 -0.00062 -0.00121
Br31 -0.00103 -0.00056 -0.00079
Br32 -0.00053 0.00000 -0.00132
Br33 0.00084 0.00046 -0.00192
Br34 -0.00004 0.00171 0.00148
Br35 0.00030 0.00029 0.00024
Br36 0.00118 -0.00073 0.00223
Br37 -0.00040 0.00083 0.00012
Br38 -0.00155 0.00086 0.00130
Br39 -0.00050 -0.00004 0.00050
Br40 -0.00192 -0.00241 -0.00028
Br41 0.00086 0.00606 -0.00182
Br42 -0.00027 -0.00025 0.00102
La1 -0.00060 -0.00848 0.00060
La2 0.00693 0.01010 0.00034
La3 0.00004 -0.00612 -0.00732
La4 -0.00171 0.00054 0.00305
Ce1 -0.00318 -0.00146 -0.00795
Ce2 0.00210 0.00363 0.00004
Pb1 0.00041 -0.00098 -0.00110
Pb2 0.00114 0.00152 -0.00026
Pb3 -0.00464 -0.04841 -0.00126
Pb4 -0.00062 -0.00030 0.00469
Pb5 0.00239 -0.00205 -0.00169
Pb6 -0.00656 0.00612 -0.00211

Pb3 moved by -0.00007 -0.01500 0.00001; energy -247009.339221
Zn1 0.00002 -0.01049 -0.00088
Zn2 0.00322 -0.00507 -0.00039
Zn3 -0.00050 -0.00030 -0.00195
Zn4 0.00192 0.00420 -0.01157
Zn5 -0.00234 -0.00148 -0.00232
Zn6 0.00031 -0.00129 0.00101
Br1 0.00013 0.00393 -0.00287
Br2 0.00006 0.00098 -0.00105
Br3 0.00066 0.00333 0.00032
Br4 0.00070 0.00122 -0.00218
Br5 0.00266 0.00292 0.00148
Br6 -0.00543 -0.00477 -0.00049
Br7 0.00853 -0.00452 0.00665
Br8 -0.00286 0.00062 0.00156
Br9 -0.00070 -0.00170 -0.00033
Br10 -0.00145 0.00219 0.00054
Br11 -0.00215 -0.02722 -0.01093
Br12 0.00190 0.00168 0.00244
Br13 -0.00112 0.00056 -0.00059
Br14 0.00063 -0.00111 0.00141
Br15 -0.00155 0.00137 -0.00052
Br16 -0.00033 -0.00025 0.00104
Br17 -0.00216 0.00019 0.00059
Br18 0.00016 -0.00055 -0.00018
Br19 -0.00089 0.00066 0.00096
Br20 -0.00063 -0.00109 0.00026
Br21 -0.00058 0.00100 -0.00082
Br22 -0.00087 -0.00037 0.00354
Br23 0.00110 0.00221 -0.00137
Br24 0.00059 -0.00201 -0.00039
Br25 -0.00024 -0.00069 -0.00135
Br26 0.00058 0.00028 0.00006
Br27 -0.00413 -0.00037 -0.00105
Br28 -0.00627 -0.00324 0.00305
Br29 0.00038 -0.00092 0.00017
Br30 -0.00017 0.00063 0.00180
Br31 -0.00128 0.00014 -0.00015
Br32 0.00029 0.00040 0.00016
Br33 0.00149 0.00163 -0.00021
Br34 -0.00013 0.00134 0.00011
Br35 -0.00219 -0.00029 -0.00080
Br36 0.00060 0.00235 -0.00133
Br37 -0.00014 -0.00047 0.00051
Br38 0.00089 0.00041 0.00002
Br39 0.00042 0.00169 -0.00125
Br40 -0.00225 0.00223 0.00036
Br41 0.00198 -0.00104 0.00047
Br42 -0.00043 0.00057 -0.00140
La1 0.00201 0.00572 -0.00127
La2 -0.00855 -0.00783 0.00247
La3 0.00073 0.00294 0.00690
La4 0.00032 0.00053 -0.00127
Ce1 0.00276 -0.00409 0.00809
Ce2 0.00045 -0.00100 0.00050
Pb1 0.00169 -0.00018 0.00023
Pb2 0.00213 -0.00237 -0.00054
Pb3 0.00573 0.04472 0.00241
Pb4 -0.00110 -0.00076 -0.00367
Pb5 0.00055 -0.00123 0.00168
Pb6 0.00484 -0.00599 0.00228

Pb3 moved by 0.00320 0.00565 0.01352; energy -247009.339117
Zn1 -0.00019 -0.00261 -0.00136
Zn2 0.00360 -0.00026 -0.00192
Zn3 -0.00011 -0.00193 -0.00150
Zn4 0.00220 -0.00177 0.01687
Zn5 -0.00128 -0.00075 0.00105
Zn6 0.00063 0.00108 0.00265
Br1 0.00181 -0.00394 0.00313
Br2 -0.00140 -0.00222 0.00125
Br3 0.00118 -0.00139 -0.00005
Br4 0.00091 0.00095 0.00019
Br5 0.00265 0.00028 0.00085
Br6 0.00011 0.00287 0.00042
Br7 0.01160 -0.00419 0.01074
Br8 -0.00279 0.00065 0.00184
Br9 -0.00047 0.00179 0.00598
Br10 -0.00119 0.00097 0.00009
Br11 0.00280 0.02916 0.01770
Br12 0.00178 -0.00497 -0.00280
Br13 -0.00108 0.00028 0.00064
Br14 0.00099 0.00032 0.00180
Br15 -0.00141 0.00067 -0.00047
Br16 -0.00022 -0.00034 -0.00160
Br17 -0.00258 -0.00092 0.00006
Br18 -0.00074 0.00037 -0.00401
Br19 -0.00036 0.00018 0.00003
Br20 -0.00040 0.00073 0.00096
Br21 -0.00081 0.00128 -0.00074
Br22 -0.00007 0.00168 -0.00030
Br23 0.00118 0.00226 -0.00063
Br24 0.00211 0.00173 -0.00226
Br25 -0.00036 -0.00096 -0.00249
Br26 0.00091 -0.00191 -0.00098
Br27 -0.00346 0.00150 -0.00091
Br28 -0.00433 -0.00192 0.00900
Br29 -0.00016 0.00004 -0.00107
Br30 -0.00058 -0.00116 0.00057
Br31 -0.00054 -0.00107 -0.00140
Br32 -0.00079 -0.00004 0.00137
Br33 0.00019 -0.00040 -0.00308
Br34 -0.00004 0.00197 -0.00083
Br35 -0.00271 0.00096 -0.00165
Br36 0.00077 0.00107 0.00018
Br37 0.00076 0.00034 -0.00139
Br38 -0.00084 0.00180 0.00214
Br39 0.00021 0.00147 -0.00076
Br40 -0.00224 -0.00093 0.00026
Br41 0.00045 0.00540 -0.00288
Br42 -0.00056 0.00085 -0.00234
La1 0.01039 -0.00285 -0.00834
La2 0.00211 0.00417 -0.00647
La3 0.00017 -0.00715 0.00551
La4 -0.00588 0.00375 0.00456
Ce1 -0.00038 -0.00661 0.00537
Ce2 0.00284 0.00262 0.00302
Pb1 0.00226 -0.00204 0.00127
Pb2 0.00022 0.00030 0.00218
Pb3 -0.01599 -0.02215 -0.05196
Pb4 0.00128 0.00287 0.00576
Pb5 0.00206 -0.00252 0.00157
Pb6 -0.00421 0.00069 -0.00486

Pb3 moved by -0.00320 -0.00565 -0.01352; energy -247009.339105
Zn1 -0.00273 0.00080 0.00037
Zn2 0.00089 -0.00182 0.00022
Zn3 -0.00031 -0.00177 -0.00064
Zn4 0.00197 0.00090 -0.01305
Zn5 -0.00298 -0.00172 -0.00447
Zn6 0.00089 -0.00005 -0.00128
Br1 -0.00059 0.00361 -0.00370
Br2 0.00016 0.00070 -0.00085
Br3 0.00227 0.00037 -0.00123
Br4 0.00008 -0.00151 -0.00148
Br5 0.00066 -0.00137 -0.00099
Br6 0.00137 -0.00216 -0.00077
Br7 -0.01167 0.00579 -0.01077
Br8 -0.00091 0.00134 -0.00011
Br9 0.00034 -0.00098 -0.00419
Br10 -0.00142 0.00107 0.00203
Br11 -0.00260 -0.02793 -0.01743
Br12 0.00197 0.00167 0.00225
Br13 -0.00083 0.00015 -0.00064
Br14 -0.00020 -0.00025 -0.00024
Br15 -0.00145 0.00109 -0.00012
Br16 -0.00060 -0.00045 0.00266
Br17 -0.00224 0.00059 0.00071
Br18 0.00110 -0.00016 0.00232
Br19 -0.00099 0.00075 0.00088
Br20 -0.00048 0.00022 0.00047
Br21 -0.00177 0.00032 0.00054
Br22 -0.00064 0.00024 0.00538
Br23 0.00240 0.00074 -0.00074
Br24 -0.00079 -0.00133 0.00007
Br25 -0.00021 -0.00040 0.00064
Br26 0.00051 0.00101 0.00049
Br27 -0.00062 -0.00018 -0.00078
Br28 0.00541 0.00292 -0.01042
Br29 0.00042 -0.00083 0.00050
Br30 -0.00039 0.00120 -0.00001
Br31 -0.00177 0.00066 0.00046
Br32 0.00057 0.00046 -0.00255
Br33 0.00215 0.00250 0.00096
Br34 -0.00013 0.00109 0.00242
Br35 0.00083 -0.00099 0.00110
Br36 0.00100 0.00057 0.00068
Br37 -0.00131 0.00001 0.00204
Br38 0.00019 -0.00051 -0.00084
Br39 -0.00028 0.00018 0.00000
Br40 -0.00192 0.00074 -0.00018
Br41 0.00239 -0.00036 0.00152
Br42 -0.00015 -0.00053 0.00198
La1 -0.00900 0.00018 0.00771
La2 -0.00356 -0.00191 0.00930
La3 0.00062 0.00415 -0.00589
La4 0.00458 -0.00273 -0.00283
Ce1 -0.00005 0.00104 -0.00525
Ce2 -0.00030 0.00003 -0.00251
Pb1 -0.00017 0.00091 -0.00214
Pb2 0.00306 -0.00114 -0.00300
Pb3 0.01697 0.01840 0.05278
Pb4 -0.00303 -0.00401 -0.00477
Pb5 0.00088 -0.00076 -0.00159
Pb6 0.00239 -0.00054 0.00498

Pb4 moved by 0.01500 -0.00001 0.00000; energy -247009.339201
Zn1 -0.00285 -0.00054 0.00066
Zn2 0.00270 -0.00074 -0.00135
Zn3 0.00023 -0.00177 -0.00151
Zn4 0.00207 -0.00017 0.00232
Zn5 -0.00144 0.00059 0.00014
Zn6 0.00000 -0.00740 -0.00305
Br1 0.00177 0.00057 -0.00129
Br2 -0.00063 -0.00077 0.00105
Br3 0.00304 -0.00172 -0.00032
Br4 0.00072 -0.00042 0.00010
Br5 0.00136 -0.00052 -0.00119
Br6 0.00114 -0.00040 -0.00084
Br7 -0.00068 0.00079 0.00005
Br8 -0.00202 0.00097 0.00124
Br9 0.00166 -0.00026 -0.00115
Br10 -0.00047 0.00125 0.00027
Br11 0.00001 -0.00062 -0.00117
Br12 0.00242 -0.00151 -0.00055
Br13 -0.00091 0.00047 0.00082
Br14 -0.00109 0.00031 0.00169
Br15 -0.00226 0.00089 0.00001
Br16 -0.00203 -0.00100 0.00037
Br17 -0.00276 0.00020 0.00078
Br18 0.00280 -0.00036 -0.00003
Br19 -0.00082 0.00039 0.00049
Br20 -0.00056 0.00042 0.00128
Br21 -0.00183 0.00084 -0.00005
Br22 -0.00019 0.00101 0.00255
Br23 0.00221 0.00119 -0.00064
Br24 0.00198 0.00049 0.00164
Br25 -0.00014 0.00034 0.00126
Br26 0.00054 0.00021 0.00229
Br27 -0.00218 0.00099 -0.00079
Br28 0.00123 0.00088 -0.00073
Br29 0.01188 -0.00635 0.00927
Br30 0.00823 0.01246 -0.00250
Br31 -0.00394 -0.00077 0.00027
Br32 -0.00165 -0.00024 -0.00016
Br33 0.00501 0.00425 0.00140
Br34 0.00005 0.00202 0.00033
Br35 0.00232 -0.00009 -0.00059
Br36 0.00178 0.00179 -0.00029
Br37 -0.00344 0.00132 0.00096
Br38 -0.00106 0.00072 0.00136
Br39 -0.00084 0.00170 -0.00035
Br40 -0.00271 -0.00023 0.00034
Br41 0.00157 0.00224 -0.00091
Br42 -0.00040 -0.00096 0.00089
La1 0.00280 -0.00206 -0.00220
La2 -0.00304 0.00077 -0.00475
La3 0.00061 0.00398 -0.00071
La4 0.02179 0.00589 -0.00364
Ce1 -0.00011 -0.00283 0.00030
Ce2 -0.00137 0.00171 -0.00468
Pb1 0.00095 -0.00631 -0.00170
Pb2 0.00316 -0.00071 0.00059
Pb3 -0.00179 -0.00097 0.00403
Pb4 -0.04541 -0.01053 -0.00041
Pb5 0.00198 -0.00215 -0.00149
Pb6 0.00060 0.00079 0.00030

Pb4 moved by -0.01500 0.00001 0.00000; energy -247009.339221
Zn1 -0.00011 -0.00122 -0.00163
Zn2 0.00179 -0.00129 -0.00035
Zn3 -0.00064 -0.00191 -0.00061
Zn4 0.00210 -0.00075 0.00144
Zn5 -0.00269 -0.00303 -0.00359
Zn6 0.00151 0.00833 0.00437
Br1 -0.00051 -0.00086 0.00074
Br2 -0.00059 -0.00074 -0.00066
Br3 0.00044 0.00067 -0.00097
Br4 0.00028 -0.00013 -0.00136
Br5 0.00194 -0.00057 0.00104
Br6 0.00038 0.00109 0.00052
Br7 0.00009 0.00100 -0.00012
Br8 -0.00167 0.00101 0.00048
Br9 -0.00168 0.00120 0.00314
Br10 -0.00214 0.00079 0.00186
Br11 0.00011 0.00003 -0.00009
Br12 0.00133 -0.00179 -0.00003
Br13 -0.00101 -0.00006 -0.00081
Br14 0.00188 -0.00025 -0.00012
Br15 -0.00060 0.00087 -0.00060
Br16 0.00121 0.00020 0.00070
Br17 -0.00205 -0.00052 0.00000
Br18 -0.00243 0.00061 -0.00169
Br19 -0.00054 0.00053 0.00041
Br20 -0.00033 0.00052 0.00014
Br21 -0.00075 0.00076 -0.00016
Br22 -0.00053 0.00089 0.00252
Br23 0.00137 0.00182 -0.00074
Br24 -0.00053 0.00008 -0.00355
Br25 -0.00043 -0.00169 -0.00309
Br26 0.00119 -0.00126 -0.00277
Br27 -0.00190 0.00032 -0.00090
Br28 -0.00001 0.00032 -0.00092
Br29 -0.01308 0.00620 -0.01045
Br30 -0.00924 -0.01271 0.00337
Br31 0.00160 0.00037 -0.00118
Br32 0.00142 0.00066 -0.00103
Br33 -0.00274 -0.00216 -0.00352
Br34 -0.00023 0.00101 0.00127
Br35 -0.00421 0.00009 0.00002
Br36 0.00001 -0.00015 0.00117
Br37 0.00289 -0.00096 -0.00033
Br38 0.00037 0.00058 -0.00003
Br39 0.00076 -0.00004 -0.00041
Br40 -0.00147 0.00002 -0.00024
Br41 0.00128 0.00275 -0.00046
Br42 -0.00030 0.00128 -0.00126
La1 -0.00125 -0.00064 0.00149
La2 0.00154 0.00149 0.00738
La3 0.00013 -0.00703 0.00030
La4 -0.02307 -0.00478 0.00536
Ce1 -0.00026 -0.00272 -0.00009
Ce2 0.00391 0.00091 0.00518
Pb1 0.00117 0.00520 0.00083
Pb2 0.00012 -0.00013 -0.00140
Pb3 0.00302 -0.00148 -0.00167
Pb4 0.04466 0.00907 0.00179
Pb5 0.00095 -0.00114 0.00148
Pb6 -0.00243 -0.00065 -0.00017

Pb4 moved by 0.00007 0.01500 -0.00001; energy -247009.339119
Zn1 -0.00303 0.00181 -0.00070
Zn2 0.00223 0.00088 -0.00069
Zn3 0.00000 -0.00179 -0.00112
Zn4 0.00218 -0.00183 0.00412
Zn5 0.00596 0.00446 0.00051
Zn6 -0.00036 0.00478 0.00174
Br1 0.00237 0.00081 0.00038
Br2 -0.00063 -0.00073 0.00178
Br3 0.00282 -0.00218 0.00012
Br4 0.00085 -0.00080 0.00142
Br5 0.00180 -0.00081 0.00037
Br6 0.00085 -0.00140 -0.00102
Br7 -0.00037 0.00135 -0.00044
Br8 -0.00191 0.00056 0.00082
Br9 0.00014 0.00349 0.00047
Br10 -0.00069 -0.00008 0.00180
Br11 0.00005 -0.00057 -0.00147
Br12 0.00195 0.00016 -0.00043
Br13 -0.00066 -0.00158 -0.00150
Br14 -0.00009 -0.00045 -0.00006
Br15 -0.00208 0.00041 0.00043
Br16 -0.00004 0.00040 0.00124
Br17 -0.00267 0.00048 0.00092
Br18 0.00194 -0.00096 0.00158
Br19 -0.00060 0.00069 0.00086
Br20 -0.00058 0.00042 0.00033
Br21 -0.00142 0.00044 0.00005
Br22 -0.00106 0.00029 0.00070
Br23 0.00192 0.00075 -0.00013
Br24 -0.00009 0.00114 -0.00020
Br25 -0.00010 -0.00184 -0.00220
Br26 0.00089 0.00373 -0.00079
Br27 -0.00183 0.00015 -0.00096
Br28 0.00057 0.00131 -0.00188
Br29 -0.00250 0.00520 -0.00519
Br30 0.01255 0.02954 -0.00497
Br31 -0.00283 0.00131 -0.00036
Br32 -0.00030 0.00172 -0.00124
Br33 -0.00014 0.01619 0.01737
Br34 -0.00053 -0.00158 0.00095
Br35 0.00017 -0.00383 0.00140
Br36 0.00127 -0.00115 0.00048
Br37 -0.00083 -0.00003 0.00080
Br38 -0.00086 0.00171 0.00063
Br39 0.00008 -0.00139 -0.00022
Br40 -0.00310 -0.00140 0.00071
Br41 0.00137 0.00147 -0.00155
Br42 -0.00052 -0.00175 0.00136
La1 -0.00093 -0.00149 0.00188
La2 -0.00148 -0.00483 -0.01195
La3 0.00546 0.00787 0.00000
La4 -0.00509 -0.00985 0.00252
Ce1 -0.00006 -0.00086 0.00038
Ce2 -0.00123 0.00197 -0.00796
Pb1 -0.00255 0.00547 -0.00147
Pb2 0.00237 -0.00059 -0.00270
Pb3 0.00114 -0.00101 0.00477
Pb4 -0.01046 -0.05643 -0.00062
Pb5 0.00186 0.00030 -0.00010
Pb6 -0.00120 -0.00006 -0.00103

Pb4 moved by -0.00007 -0.01500 0.00001; energy -247009.339126
Zn1 0.00009 -0.00356 -0.00027
Zn2 0.00225 -0.00293 -0.00100
Zn3 -0.00042 -0.00190 -0.00100
Zn4 0.00198 0.00091 -0.00037
Zn5 -0.01021 -0.00693 -0.00395
Zn6 0.00192 -0.00370 -0.00036
Br1 -0.00114 -0.00113 -0.00091
Br2 -0.00060 -0.00079 -0.00139
Br3 0.00064 0.00114 -0.00141
Br4 0.00013 0.00025 -0.00271
Br5 0.00150 -0.00029 -0.00051
Br6 0.00065 0.00211 0.00069
Br7 -0.00022 0.00045 0.00038
Br8 -0.00177 0.00143 0.00091
Br9 -0.00016 -0.00259 0.00148
Br10 -0.00192 0.00212 0.00032
Br11 0.00007 -0.00001 0.00021
Br12 0.00180 -0.00347 -0.00014
Br13 -0.00124 0.00200 0.00151
Br14 0.00090 0.00053 0.00164
Br15 -0.00077 0.00135 -0.00102
Br16 -0.00078 -0.00119 -0.00020
Br17 -0.00214 -0.00081 -0.00014
Br18 -0.00151 0.00127 -0.00341
Br19 -0.00077 0.00023 0.00004
Br20 -0.00030 0.00052 0.00108
Br21 -0.00115 0.00115 -0.00026
Br22 0.00035 0.00162 0.00437
Br23 0.00166 0.00225 -0.00125
Br24 0.00140 -0.00059 -0.00178
Br25 -0.00047 0.00047 0.00034
Br26 0.00066 -0.00478 0.00028
Br27 -0.00224 0.00116 -0.00074
Br28 0.00065 -0.00012 0.00023
Br29 0.00246 -0.00592 0.00451
Br30 -0.01424 -0.03084 0.00658
Br31 0.00054 -0.00174 -0.00058
Br32 0.00008 -0.00130 0.00008
Br33 0.00225 -0.01465 -0.02042
Br34 0.00036 0.00461 0.00065
Br35 -0.00206 0.00377 -0.00193
Br36 0.00048 0.00277 0.00041
Br37 0.00027 0.00040 -0.00017
Br38 0.00018 -0.00042 0.00069
Br39 -0.00016 0.00303 -0.00054
Br40 -0.00107 0.00120 -0.00063
Br41 0.00148 0.00353 0.00019
Br42 -0.00019 0.00208 -0.00173
La1 0.00245 -0.00122 -0.00261
La2 0.00002 0.00711 0.01471
La3 -0.00456 -0.01096 -0.00041
La4 0.00378 0.01091 -0.00078
Ce1 -0.00032 -0.00470 -0.00018
Ce2 0.00377 0.00067 0.00847
Pb1 0.00455 -0.00663 0.00056
Pb2 0.00091 -0.00026 0.00191
Pb3 0.00012 -0.00146 -0.00244
Pb4 0.00962 0.05716 0.00177
Pb5 0.00107 -0.00358 0.00011
Pb6 -0.00064 0.00021 0.00114

Pb4 moved by 0.00320 0.00565 0.01352; energy -247009.339102
Zn1 -0.00143 -0.00069 -0.00176
Zn2 0.00120 -0.00063 -0.00141
Zn3 -0.00081 -0.00108 0.00075
Zn4 0.00232 -0.00074 0.00657
Zn5 0.01144 0.00693 -0.00095
Zn6 -0.00007 0.00091 -0.00110
Br1 -0.00128 0.00098 -0.00197
Br2 -0.00037 -0.00024 -0.00160
Br3 0.00133 0.00008 -0.00042
Br4 0.00016 0.00009 -0.00272
Br5 0.00154 -0.00046 0.00025
Br6 0.00086 -0.00081 0.00047
Br7 -0.00060 0.00128 -0.00087
Br8 -0.00148 0.00064 -0.00001
Br9 0.00108 0.00249 0.00167
Br10 -0.00154 0.00120 0.00073
Br11 0.00003 -0.00141 -0.00348
Br12 0.00154 -0.00073 -0.00145
Br13 -0.00053 0.00085 0.00147
Br14 -0.00034 -0.00061 0.00324
Br15 -0.00135 0.00126 -0.00085
Br16 -0.00031 0.00015 0.00065
Br17 -0.00172 -0.00042 -0.00048
Br18 -0.00092 -0.00003 0.00414
Br19 -0.00081 0.00018 -0.00022
Br20 -0.00042 0.00011 -0.00081
Br21 -0.00154 0.00060 -0.00039
Br22 -0.00152 -0.00026 -0.00007
Br23 0.00196 0.00137 -0.00155
Br24 0.00050 0.00065 0.00337
Br25 0.00013 -0.00135 -0.00106
Br26 -0.00022 0.00186 0.00111
Br27 -0.00134 -0.00099 -0.00083
Br28 -0.00021 0.00104 -0.00433
Br29 0.00719 -0.00318 0.00604
Br30 0.00031 0.00101 0.00230
Br31 -0.00457 0.00028 0.00133
Br32 0.00072 0.00074 0.00085
Br33 -0.00226 0.02199 0.02934
Br34 -0.00111 -0.00278 0.00079
Br35 0.00024 -0.00180 0.00196
Br36 0.00088 0.00050 0.00145
Br37 -0.00085 0.00095 0.00139
Br38 0.00076 0.00096 -0.00109
Br39 -0.00017 0.00024 -0.00004
Br40 -0.00176 0.00068 0.00002
Br41 0.00118 0.00118 -0.00216
Br42 0.00005 0.00066 0.00012
La1 -0.00579 0.00175 0.00279
La2 -0.00118 -0.00490 0.00824
La3 0.00126 0.00074 -0.00669
La4 0.00615 -0.00189 -0.00502
Ce1 0.00092 -0.00114 0.00421
Ce2 0.00093 -0.00063 0.00432
Pb1 -0.00036 -0.00151 -0.00517
Pb2 0.00244 -0.00151 0.00088
Pb3 0.00358 0.00268 0.00607
Pb4 -0.01493 -0.02443 -0.05207
Pb5 0.00092 -0.00090 0.00237
Pb6 0.00019 -0.00191 0.00166

Pb4 moved by -0.00320 -0.00565 -0.01352; energy -247009.339088
Zn1 -0.00152 -0.00106 0.00077
Zn2 0.00327 -0.00140 -0.00031
Zn3 0.00040 -0.00260 -0.00287
Zn4 0.00184 -0.00017 -0.00283
Zn5 -0.01579 -0.00946 -0.00249
Zn6 0.00161 0.00019 0.00251
Br1 0.00249 -0.00126 0.00141
Br2 -0.00085 -0.00127 0.00199
Br3 0.00214 -0.00112 -0.00086
Br4 0.00084 -0.00063 0.00143
Br5 0.00176 -0.00063 -0.00038
Br6 0.00065 0.00151 -0.00077
Br7 0.00001 0.00052 0.00080
Br8 -0.00220 0.00134 0.00174
Br9 -0.00118 -0.00145 0.00054
Br10 -0.00107 0.00085 0.00137
Br11 0.00009 0.00082 0.00222
Br12 0.00221 -0.00260 0.00089
Br13 -0.00138 -0.00042 -0.00144
Br14 0.00115 0.00067 -0.00164
Br15 -0.00150 0.00050 0.00025
Br16 -0.00050 -0.00093 0.00038
Br17 -0.00310 0.00009 0.00125
Br18 0.00131 0.00032 -0.00592
Br19 -0.00056 0.00074 0.00112
Br20 -0.00046 0.00082 0.00222
Br21 -0.00103 0.00101 0.00017
Br22 0.00081 0.00217 0.00515
Br23 0.00162 0.00164 0.00017
Br24 0.00088 -0.00008 -0.00529
Br25 -0.00070 -0.00002 -0.00081
Br26 0.00167 -0.00281 -0.00162
Br27 -0.00272 0.00227 -0.00086
Br28 0.00143 0.00016 0.00267
Br29 -0.00715 0.00250 -0.00660
Br30 -0.00122 -0.00087 -0.00168
Br31 0.00231 -0.00071 -0.00229
Br32 -0.00093 -0.00031 -0.00199
Br33 0.00425 -0.02171 -0.03362
Br34 0.00094 0.00585 0.00080
Br35 -0.00213 0.00179 -0.00250
Br36 0.00089 0.00112 -0.00057
Br37 0.00030 -0.00058 -0.00076
Br38 -0.00142 0.00035 0.00240
Br39 0.00010 0.00140 -0.00072
Br40 -0.00241 -0.00087 0.00007
Br41 0.00166 0.00382 0.00080
Br42 -0.00075 -0.00033 -0.00050
La1 0.00721 -0.00441 -0.00349
La2 -0.00031 0.00704 -0.00554
La3 -0.00050 -0.00385 0.00628
La4 -0.00748 0.00293 0.00674
Ce1 -0.00130 -0.00444 -0.00400
Ce2 0.00165 0.00328 -0.00376
Pb1 0.00245 0.00034 0.00429
Pb2 0.00082 0.00065 -0.00166
Pb3 -0.00227 -0.00510 -0.00371
Pb4 0.01369 0.02478 0.05494
Pb5 0.00200 -0.00239 -0.00235
Pb6 -0.00200 0.00203 -0.00155

Pb5 moved by 0.01500 -0.00001 0.00000; energy -247009.339175
Zn1 -0.00145 -0.00094 -0.00091
Zn2 0.00248 -0.00086 -0.00125
Zn3 -0.00196 0.00229 -0.00036
Zn4 0.00712 -0.00500 0.00232
Zn5 -0.00135 -0.00084 -0.00153
Zn6 0.00043 0.00025 0.00131
Br1 -0.00001 -0.00024 -0.00031
Br2 -0.00020 -0.00165 -0.00086
Br3 0.00139 -0.00021 -0.00033
Br4 -0.00120 0.00011 0.00043
Br5 0.00149 -0.00090 -0.00049
Br6 0.00078 0.00045 0.00060
Br7 0.00052 0.00149 -0.00094
Br8 -0.00135 0.00016 0.00197
Br9 -0.00059 0.00041 0.00145
Br10 -0.00454 0.00217 0.00171
Br11 -0.00058 0.00002 -0.00206
Br12 0.00100 -0.00160 -0.00025
Br13 -0.00099 0.00020 0.00021
Br14 0.00055 -0.00004 0.00114
Br15 0.00252 -0.00011 -0.00064
Br16 -0.00008 0.00017 0.00000
Br17 -0.00122 -0.00099 -0.00029
Br18 0.00003 -0.00155 -0.00009
Br19 -0.00090 -0.00027 0.00041
Br20 0.00335 0.00199 -0.00029
Br21 0.02066 -0.00851 0.01706
Br22 -0.00385 0.00010 0.00372
Br23 0.00352 0.00323 0.00272
Br24 0.00096 -0.00044 -0.00076
Br25 0.00128 0.00152 0.00006
Br26 0.00073 -0.00059 -0.00048
Br27 -0.00242 0.00047 -0.00053
Br28 -0.00075 -0.00011 0.00025
Br29 -0.00019 -0.00036 -0.00026
Br30 -0.00067 -0.00012 0.00087
Br31 -0.00119 -0.00022 -0.00047
Br32 0.00049 0.00050 -0.00026
Br33 0.00101 0.00104 -0.00084
Br34 -0.00174 0.00096 0.00016
Br35 -0.00227 -0.00014 0.00016
Br36 0.00140 0.00130 0.00081
Br37 0.00080 0.00033 -0.00062
Br38 0.00088 -0.00010 -0.00042
Br39 0.00147 0.00128 -0.00069
Br40 -0.00185 0.00006 0.00017
Br41 -0.00359 0.00487 -0.00148
Br42 0.00829 0.00305 -0.00453
La1 -0.00119 -0.00108 -0.00377
La2 0.00123 0.00031 -0.00055
La3 -0.00365 0.00036 -0.00712
La4 -0.00086 0.00044 0.00109
Ce1 0.02421 0.00057 -0.00690
Ce2 0.00095 0.00827 0.00021
Pb1 0.00265 -0.00122 0.00080
Pb2 0.00151 -0.00399 -0.00041
Pb3 0.00223 -0.00032 0.00105
Pb4 -0.00034 -0.00015 -0.00036
Pb5 -0.05161 -0.00638 -0.00325
Pb6 -0.00332 0.00056 0.00361

Pb5 moved by -0.01500 0.00001 0.00000; energy -247009.339139
Zn1 -0.00150 -0.00082 -0.00009
Zn2 0.00201 -0.00119 -0.00045
Zn3 0.00157 -0.00602 -0.00176
Zn4 -0.00302 0.00419 0.00139
Zn5 -0.00291 -0.00161 -0.00186
Zn6 0.00110 0.00085 -0.00006
Br1 0.00125 -0.00007 -0.00022
Br2 -0.00103 0.00015 0.00126
Br3 0.00207 -0.00083 -0.00095
Br4 0.00219 -0.00064 -0.00170
Br5 0.00181 -0.00019 0.00036
Br6 0.00073 0.00026 -0.00091
Br7 -0.00112 0.00030 0.00089
Br8 -0.00234 0.00182 -0.00025
Br9 0.00061 0.00049 0.00045
Br10 0.00193 -0.00013 0.00039
Br11 0.00071 -0.00061 0.00084
Br12 0.00275 -0.00174 -0.00032
Br13 -0.00093 0.00023 -0.00020
Br14 0.00025 0.00011 0.00043
Br15 -0.00538 0.00186 0.00005
Br16 -0.00073 -0.00094 0.00105
Br17 -0.00360 0.00066 0.00106
Br18 0.00032 0.00177 -0.00163
Br19 -0.00045 0.00121 0.00050
Br20 -0.00423 -0.00092 0.00159
Br21 -0.02112 0.00944 -0.01634
Br22 0.00316 0.00179 0.00134
Br23 -0.00026 -0.00039 -0.00422
Br24 0.00029 0.00094 -0.00124
Br25 -0.00187 -0.00299 -0.00186
Br26 0.00068 -0.00030 0.00001
Br27 -0.00164 0.00084 -0.00117
Br28 0.00197 0.00129 -0.00188
Br29 0.00045 -0.00042 -0.00031
Br30 -0.00030 0.00015 -0.00029
Br31 -0.00111 -0.00021 -0.00047
Br32 -0.00071 -0.00008 -0.00090
Br33 0.00131 0.00104 -0.00130
Br34 0.00157 0.00210 0.00140
Br35 0.00038 0.00013 -0.00073
Br36 0.00038 0.00032 0.00008
Br37 -0.00133 0.00003 0.00123
Br38 -0.00152 0.00138 0.00167
Br39 -0.00153 0.00034 -0.00006
Br40 -0.00232 -0.00025 -0.00008
Br41 0.00642 0.00010 0.00015
Br42 -0.00913 -0.00295 0.00444
La1 0.00272 -0.00162 0.00311
La2 -0.00272 0.00197 0.00330
La3 0.00442 -0.00346 0.00675
La4 -0.00052 0.00060 0.00067
Ce1 -0.02456 -0.00619 0.00716
Ce2 0.00162 -0.00563 0.00038
Pb1 -0.00055 0.00007 -0.00165
Pb2 0.00172 0.00310 -0.00039
Pb3 -0.00096 -0.00214 0.00125
Pb4 -0.00137 -0.00093 0.00140
Pb5 0.05287 0.00413 0.00223
Pb6 0.00152 -0.00043 -0.00355

Pb5 moved by 0.00007 0.01500 -0.00001; energy -247009.339171
Zn1 -0.00126 -0.00063 0.00010
Zn2 0.00270 0.00079 -0.00119
Zn3 -0.00170 0.00776 -0.00070
Zn4 0.00111 0.00356 0.00143
Zn5 -0.00185 -0.00281 -0.00082
Zn6 0.00089 -0.00418 0.01415
Br1 0.00036 0.00037 -0.00073
Br2 -0.00093 -0.00140 -0.00127
Br3 0.00185 -0.00087 -0.00096
Br4 0.00006 -0.00049 -0.00137
Br5 0.00133 -0.00114 -0.00092
Br6 0.00080 0.00052 0.00054
Br7 0.00095 0.00120 0.00049
Br8 -0.00156 -0.00055 0.00264
Br9 -0.00013 0.00111 0.00075
Br10 -0.00251 0.00122 0.00171
Br11 0.00022 -0.00063 -0.00003
Br12 0.00205 -0.00394 -0.00059
Br13 -0.00101 0.00022 0.00044
Br14 0.00048 -0.00037 0.00199
Br15 -0.00101 -0.00333 0.00215
Br16 -0.00107 -0.00213 0.00174
Br17 -0.00134 -0.00400 -0.00058
Br18 -0.00003 -0.00140 0.00065
Br19 -0.00171 -0.00296 -0.00107
Br20 0.00596 0.00608 0.00076
Br21 -0.00954 0.00618 -0.00660
Br22 0.00071 0.00131 0.00182
Br23 0.00235 0.00357 0.00049
Br24 0.00078 -0.00093 -0.00048
Br25 0.00213 0.02741 0.01058
Br26 0.00067 -0.00380 -0.00297
Br27 -0.00250 -0.00021 0.00003
Br28 0.00041 0.00175 -0.00146
Br29 0.00026 -0.00090 -0.00005
Br30 -0.00056 -0.00013 -0.00023
Br31 -0.00140 -0.00056 -0.00067
Br32 -0.00010 0.00089 -0.00127
Br33 0.00138 0.00085 -0.00158
Br34 0.00013 0.00311 0.00125
Br35 -0.00167 -0.00020 0.00041
Br36 0.00140 0.00213 -0.00055
Br37 0.00044 -0.00056 0.00098
Br38 -0.00029 0.00292 0.00006
Br39 -0.00058 0.00441 -0.00154
Br40 -0.00196 -0.00085 -0.00026
Br41 0.00345 0.00359 -0.00047
Br42 0.00649 0.00404 -0.00392
La1 0.00041 -0.00594 -0.00746
La2 -0.00175 0.00117 0.00354
La3 -0.00260 -0.00027 -0.00830
La4 0.00016 0.00288 0.00065
Ce1 -0.00158 -0.00979 0.00108
Ce2 0.00886 0.01013 -0.00081
Pb1 0.00195 -0.00097 -0.00212
Pb2 -0.00392 0.00555 -0.00248
Pb3 -0.00001 -0.00163 0.00051
Pb4 -0.00136 0.00140 0.00065
Pb5 -0.00413 -0.04890 -0.00239
Pb6 -0.00067 0.00031 0.00426

Pb5 moved by -0.00007 -0.01500 0.00001; energy -247009.339226
Zn1 -0.00168 -0.00114 -0.00109
Zn2 0.00179 -0.00283 -0.00053
Zn3 0.00129 -0.01141 -0.00145
Zn4 0.00305 -0.00448 0.00231
Zn5 -0.00241 0.00033 -0.00259
Zn6 0.00065 0.00522 -0.01271
Br1 0.00087 -0.00068 0.00019
Br2 -0.00028 -0.00013 0.00168
Br3 0.00161 -0.00017 -0.00033
Br4 0.00092 -0.00007 0.00008
Br5 0.00198 0.00004 0.00078
Br6 0.00071 0.00019 -0.00084
Br7 -0.00153 0.00061 -0.00055
Br8 -0.00213 0.00252 -0.00090
Br9 0.00014 -0.00019 0.00114
Br10 -0.00009 0.00079 0.00040
Br11 -0.00010 0.00006 -0.00121
Br12 0.00170 0.00064 0.00003
Br13 -0.00091 0.00021 -0.00041
Br14 0.00032 0.00043 -0.00039
Br15 -0.00181 0.00493 -0.00280
Br16 0.00026 0.00135 -0.00071
Br17 -0.00346 0.00367 0.00135
Br18 0.00038 0.00160 -0.00238
Br19 0.00033 0.00389 0.00197
Br20 -0.00659 -0.00466 0.00037
Br21 0.00722 -0.00451 0.00643
Br22 -0.00141 0.00060 0.00325
Br23 0.00112 -0.00064 -0.00191
Br24 0.00048 0.00141 -0.00151
Br25 -0.00259 -0.02769 -0.01131
Br26 0.00075 0.00288 0.00248
Br27 -0.00157 0.00151 -0.00171
Br28 0.00081 -0.00055 -0.00020
Br29 -0.00001 0.00011 -0.00052
Br30 -0.00041 0.00015 0.00081
Br31 -0.00091 0.00014 -0.00027
Br32 -0.00013 -0.00046 0.00010
Br33 0.00095 0.00125 -0.00056
Br34 -0.00029 -0.00004 0.00035
Br35 -0.00023 0.00019 -0.00097
Br36 0.00037 -0.00051 0.00143
Br37 -0.00097 0.00091 -0.00037
Br38 -0.00034 -0.00162 0.00118
Br39 0.00050 -0.00274 0.00077
Br40 -0.00221 0.00065 0.00035
Br41 -0.00061 0.00146 -0.00088
Br42 -0.00742 -0.00387 0.00394
La1 0.00108 0.00318 0.00669
La2 0.00027 0.00112 -0.00076
La3 0.00334 -0.00283 0.00787
La4 -0.00153 -0.00183 0.00113
Ce1 0.00110 0.00416 -0.00083
Ce2 -0.00647 -0.00749 0.00138
Pb1 0.00015 -0.00017 0.00123
Pb2 0.00730 -0.00640 0.00173
Pb3 0.00128 -0.00083 0.00181
Pb4 -0.00035 -0.00249 0.00038
Pb5 0.00690 0.04438 0.00122
Pb6 -0.00116 -0.00014 -0.00416

Pb5 moved by 0.00320 0.00565 0.01352; energy -247009.339100
Zn1 -0.00062 -0.00041 0.00226
Zn2 0.00210 -0.00048 0.00111
Zn3 0.00107 -0.00359 -0.00193
Zn4 0.00343 0.00030 0.00080
Zn5 -0.00204 -0.00133 -0.00215
Zn6 0.00084 -0.00081 0.01571
Br1 0.00033 0.00027 -0.00104
Br2 -0.00071 -0.00194 0.00049
Br3 0.00235 -0.00138 -0.00157
Br4 -0.00018 -0.00054 0.00133
Br5 0.00068 -0.00198 -0.00208
Br6 0.00079 0.00080 -0.00178
Br7 -0.00207 0.00188 -0.00141
Br8 -0.00196 0.00125 0.00060
Br9 0.00103 0.00062 -0.00076
Br10 -0.00181 0.00213 0.00259
Br11 -0.00007 -0.00022 0.00001
Br12 0.00171 -0.00248 -0.00007
Br13 -0.00103 -0.00006 -0.00155
Br14 0.00019 0.00071 -0.00135
Br15 -0.00034 -0.00288 0.00302
Br16 -0.00119 -0.00188 0.00159
Br17 -0.00296 -0.00104 0.00095
Br18 0.00057 0.00135 -0.00002
Br19 0.00031 0.00131 0.00137
Br20 -0.00109 0.00305 0.00126
Br21 0.01024 -0.00421 0.01041
Br22 -0.00130 0.00060 0.00351
Br23 0.00134 0.00292 0.00426
Br24 0.00074 0.00022 -0.00199
Br25 0.00253 0.02882 0.01743
Br26 0.00060 -0.00381 -0.00278
Br27 -0.00179 0.00131 -0.00123
Br28 0.00119 0.00086 0.00019
Br29 0.00017 -0.00061 -0.00045
Br30 -0.00030 0.00006 -0.00184
Br31 -0.00132 -0.00096 -0.00080
Br32 -0.00105 0.00047 -0.00377
Br33 0.00149 0.00076 -0.00149
Br34 -0.00003 0.00178 0.00106
Br35 -0.00045 0.00048 -0.00092
Br36 0.00117 0.00153 -0.00241
Br37 -0.00089 0.00093 0.00040
Br38 0.00108 0.00220 -0.00041
Br39 -0.00101 0.00373 -0.00260
Br40 -0.00188 -0.00155 -0.00069
Br41 0.00003 0.00335 -0.00074
Br42 -0.00555 -0.00243 0.00982
La1 0.00054 -0.00696 0.00537
La2 -0.00596 0.00438 0.00508
La3 0.00023 -0.00550 0.00524
La4 0.00090 0.00186 0.00365
Ce1 0.00928 -0.00421 -0.00771
Ce2 0.00405 0.00418 -0.00748
Pb1 0.00163 -0.00144 0.00109
Pb2 -0.00157 0.00021 -0.00528
Pb3 0.00186 -0.00270 0.00285
Pb4 -0.00227 0.00019 0.00308
Pb5 -0.01428 -0.02264 -0.05349
Pb6 0.00126 0.00350 0.00526

Pb5 moved by -0.00320 -0.00565 -0.01352; energy -247009.339119
Zn1 -0.00233 -0.00136 -0.00326
Zn2 0.00238 -0.00159 -0.00282
Zn3 -0.00146 -0.00015 -0.00020
Zn4 0.00075 -0.00124 0.00295
Zn5 -0.00222 -0.00115 -0.00128
Zn6 0.00069 0.00190 -0.01424
Br1 0.00090 -0.00058 0.00051
Br2 -0.00051 0.00044 -0.00011
Br3 0.00111 0.00035 0.00028
Br4 0.00117 -0.00001 -0.00264
Br5 0.00263 0.00090 0.00195
Br6 0.00072 -0.00008 0.00148
Br7 0.00151 -0.00010 0.00136
Br8 -0.00172 0.00074 0.00110
Br9 -0.00103 0.00028 0.00267
Br10 -0.00079 -0.00010 -0.00049
Br11 0.00018 -0.00036 -0.00128
Br12 0.00204 -0.00083 -0.00051
Br13 -0.00088 0.00049 0.00159
Br14 0.00062 -0.00064 0.00295
Br15 -0.00253 0.00462 -0.00365
Br16 0.00037 0.00108 -0.00054
Br17 -0.00186 0.00071 -0.00017
Br18 -0.00022 -0.00115 -0.00169
Br19 -0.00167 -0.00038 -0.00047
Br20 0.00017 -0.00212 0.00012
Br21 -0.01231 0.00563 -0.01059
Br22 0.00057 0.00131 0.00158
Br23 0.00211 -0.00001 -0.00574
Br24 0.00051 0.00025 0.00000
Br25 -0.00300 -0.02837 -0.01777
Br26 0.00082 0.00290 0.00230
Br27 -0.00228 -0.00001 -0.00047
Br28 0.00003 0.00032 -0.00186
Br29 0.00009 -0.00018 -0.00012
Br30 -0.00068 -0.00004 0.00244
Br31 -0.00099 0.00054 -0.00014
Br32 0.00083 -0.00005 0.00263
Br33 0.00084 0.00134 -0.00064
Br34 -0.00014 0.00128 0.00054
Br35 -0.00146 -0.00049 0.00037
Br36 0.00061 0.00011 0.00329
Br37 0.00036 -0.00058 0.00023
Br38 -0.00168 -0.00098 0.00153
Br39 0.00093 -0.00205 0.00183
Br40 -0.00228 0.00138 0.00078
Br41 0.00281 0.00167 -0.00061
Br42 0.00470 0.00255 -0.00998
La1 0.00098 0.00437 -0.00609
La2 0.00457 -0.00216 -0.00235
La3 0.00049 0.00239 -0.00570
La4 -0.00228 -0.00080 -0.00191
Ce1 -0.00977 -0.00133 0.00801
Ce2 -0.00149 -0.00156 0.00807
Pb1 0.00048 0.00030 -0.00198
Pb2 0.00485 -0.00105 0.00449
Pb3 -0.00061 0.00026 -0.00052
Pb4 0.00056 -0.00127 -0.00207
Pb5 0.01693 0.01806 0.05200
Pb6 -0.00313 -0.00341 -0.00519

Pb6 moved by 0.01500 -0.00001 0.00000; energy -247009.339200
Zn1 -0.00080 0.00094 0.00135
Zn2 0.00150 -0.00894 -0.00458
Zn3 -0.00159 -0.00150 0.00011
Zn4 0.00254 -0.00018 0.00137
Zn5 -0.00169 -0.00117 -0.00217
Zn6 0.00075 0.00080 0.00113
Br1 0.01245 -0.00617 0.00937
Br2 0.00812 0.01167 -0.00253
Br3 -0.00107 -0.00108 0.00009
Br4 -0.00104 -0.00074 -0.00022
Br5 0.00552 0.00264 0.00237
Br6 0.00090 0.00085 -0.00062
Br7 0.00299 0.00080 -0.00035
Br8 -0.00095 0.00197 0.00013
Br9 -0.00318 0.00160 0.00159
Br10 -0.00202 0.00109 0.00174
Br11 0.00011 -0.00004 0.00016
Br12 0.00126 -0.00178 0.00001
Br13 -0.00083 0.00125 0.00220
Br14 0.00037 -0.00108 0.00188
Br15 -0.00026 0.00161 -0.00133
Br16 -0.00043 -0.00042 0.00135
Br17 -0.00108 -0.00138 0.00072
Br18 0.00041 -0.00006 -0.00010
Br19 -0.00099 0.00048 -0.00068
Br20 -0.00005 -0.00029 0.00002
Br21 -0.00170 0.00069 -0.00002
Br22 -0.00053 0.00093 0.00292
Br23 0.00347 0.00075 -0.00281
Br24 0.00151 0.00047 -0.00182
Br25 -0.00033 -0.00101 -0.00148
Br26 0.00127 -0.00030 -0.00050
Br27 -0.00284 0.00151 -0.00082
Br28 -0.00087 0.00086 0.00005
Br29 -0.00071 -0.00037 0.00000
Br30 -0.00211 -0.00059 0.00013
Br31 -0.00152 0.00016 -0.00007
Br32 0.00247 -0.00037 0.00024
Br33 0.00102 0.00098 -0.00102
Br34 -0.00020 0.00148 0.00136
Br35 -0.00149 0.00004 -0.00022
Br36 0.00105 0.00088 0.00046
Br37 0.00015 -0.00015 0.00037
Br38 0.00096 0.00086 0.00327
Br39 0.00011 0.00057 -0.00061
Br40 -0.00227 0.00060 0.00257
Br41 0.00128 0.00285 -0.00062
Br42 0.00029 0.00046 -0.00010
La1 0.00099 0.00421 -0.00085
La2 0.02176 0.00647 -0.00311
La3 0.00044 -0.00162 0.00000
La4 -0.00336 0.00095 -0.00403
Ce1 0.00186 -0.00349 -0.00171
Ce2 -0.00115 0.00096 -0.00586
Pb1 0.00157 -0.00109 -0.00192
Pb2 0.00316 0.00030 -0.00015
Pb3 0.00054 -0.00691 -0.00008
Pb4 0.00066 -0.00082 0.00148
Pb5 -0.00097 -0.00139 0.00292
Pb6 -0.04546 -0.00973 -0.00101

Pb6 moved by -0.01500 0.00001 0.00000; energy -247009.339222
Zn1 -0.00201 -0.00268 -0.00238
Zn2 0.00296 0.00677 0.00281
Zn3 0.00115 -0.00218 -0.00221
Zn4 0.00163 -0.00072 0.00236
Zn5 -0.00257 -0.00130 -0.00125
Zn6 0.00079 0.00024 0.00028
Br1 -0.01269 0.00650 -0.01052
Br2 -0.00939 -0.01346 0.00322
Br3 0.00449 0.00008 -0.00135
Br4 0.00202 0.00019 -0.00110
Br5 -0.00227 -0.00374 -0.00250
Br6 0.00061 -0.00017 0.00031
Br7 -0.00357 0.00100 0.00028
Br8 -0.00271 0.00003 0.00159
Br9 0.00318 -0.00069 0.00031
Br10 -0.00061 0.00096 0.00038
Br11 0.00000 -0.00055 -0.00143
Br12 0.00247 -0.00154 -0.00057
Br13 -0.00109 -0.00080 -0.00214
Br14 0.00044 0.00114 -0.00028
Br15 -0.00257 0.00016 0.00073
Br16 -0.00039 -0.00036 -0.00030
Br17 -0.00372 0.00104 0.00005
Br18 -0.00006 0.00027 -0.00160
Br19 -0.00038 0.00044 0.00156
Br20 -0.00082 0.00121 0.00138
Br21 -0.00088 0.00091 -0.00019
Br22 -0.00018 0.00098 0.00216
Br23 0.00007 0.00229 0.00153
Br24 -0.00025 0.00000 -0.00017
Br25 -0.00024 -0.00036 -0.00040
Br26 0.00014 -0.00061 0.00001
Br27 -0.00123 -0.00019 -0.00087
Br28 0.00207 0.00031 -0.00171
Br29 0.00096 -0.00042 -0.00057
Br30 0.00113 0.00061 0.00047
Br31 -0.00079 -0.00058 -0.00086
Br32 -0.00267 0.00082 -0.00141
Br33 0.00130 0.00112 -0.00110
Br34 0.00002 0.00158 0.00023
Br35 -0.00041 -0.00005 -0.00034
Br36 0.00071 0.00074 0.00041
Br37 -0.00068 0.00050 0.00025
Br38 -0.00145 0.00052 -0.00187
Br39 -0.00019 0.00106 -0.00017
Br40 -0.00159 -0.00092 -0.00247
Br41 0.00156 0.00216 -0.00073
Br42 -0.00099 -0.00012 -0.00029
La1 0.00049 -0.00685 0.00010
La2 -0.02313 -0.00415 0.00584
La3 0.00034 -0.00147 -0.00037
La4 0.00198 0.00009 0.00577
Ce1 -0.00219 -0.00209 0.00192
Ce2 0.00366 0.00166 0.00625
Pb1 0.00053 -0.00007 0.00103
Pb2 0.00011 -0.00115 -0.00063
Pb3 0.00075 0.00450 0.00241
Pb4 -0.00237 -0.00026 -0.00048
Pb5 0.00387 -0.00190 -0.00287
Pb6 0.04462 0.00950 0.00148

Pb6 moved by 0.00007 0.01500 -0.00001; energy -247009.339131
Zn1 0.00661 0.00478 0.00172
Zn2 0.00112 0.00322 0.00019
Zn3 -0.00175 0.00085 -0.00126
Zn4 0.00207 0.00146 0.00203
Zn5 -0.00192 -0.00117 -0.00177
Zn6 0.00085 -0.00083 0.00290
Br1 -0.00207 0.00548 -0.00520
Br2 0.01244 0.02859 -0.00494
Br3 0.00008 0.00099 -0.00054
Br4 0.00030 0.00122 -0.00132
Br5 0.00032 0.01440 0.01819
Br6 0.00032 -0.00276 0.00001
Br7 0.00084 -0.00295 0.00170
Br8 -0.00146 -0.00098 0.00089
Br9 -0.00057 0.00026 0.00143
Br10 -0.00176 0.00209 0.00097
Br11 0.00035 -0.00209 -0.00213
Br12 0.00086 -0.00298 0.00041
Br13 -0.00077 -0.00092 -0.00125
Br14 0.00025 -0.00184 0.00234
Br15 0.00034 0.00184 0.00037
Br16 -0.00041 -0.00037 0.00207
Br17 -0.00131 -0.00183 0.00117
Br18 0.00055 -0.00046 0.00126
Br19 -0.00053 0.00020 0.00089
Br20 -0.00035 -0.00128 -0.00016
Br21 -0.00137 0.00125 -0.00051
Br22 -0.00042 0.00052 0.00249
Br23 0.00190 0.00444 -0.00106
Br24 0.00125 -0.00086 -0.00025
Br25 -0.00030 -0.00096 -0.00177
Br26 0.00081 0.00135 -0.00039
Br27 -0.00192 -0.00156 -0.00067
Br28 0.00013 0.00013 -0.00166
Br29 -0.00053 -0.00085 0.00041
Br30 -0.00013 0.00080 0.00101
Br31 -0.00142 0.00044 0.00006
Br32 0.00156 -0.00090 0.00183
Br33 0.00124 0.00127 -0.00066
Br34 -0.00022 0.00147 0.00042
Br35 -0.00109 -0.00036 -0.00012
Br36 0.00018 0.00014 -0.00139
Br37 -0.00013 -0.00057 0.00088
Br38 -0.00104 0.00154 0.00145
Br39 -0.00010 -0.00020 -0.00124
Br40 -0.00190 0.00407 -0.00047
Br41 0.00163 0.00201 -0.00079
Br42 -0.00039 0.00084 -0.00128
La1 0.00586 0.00807 -0.00019
La2 -0.00513 -0.00919 0.00301
La3 0.00051 0.00039 0.00007
La4 -0.00315 0.00115 -0.00728
Ce1 -0.00188 -0.00290 0.00229
Ce2 0.00040 -0.00453 -0.01304
Pb1 0.00144 0.00134 -0.00054
Pb2 0.00134 -0.00059 -0.00146
Pb3 -0.00300 0.00481 0.00013
Pb4 -0.00013 -0.00069 -0.00178
Pb5 0.00195 -0.00143 0.00364
Pb6 -0.01034 -0.05539 -0.00109

Pb6 moved by -0.00007 -0.01500 0.00001; energy -247009.339120
Zn1 -0.00954 -0.00655 -0.00273
Zn2 0.00339 -0.00524 -0.00190
Zn3 0.00135 -0.00453 -0.00084
Zn4 0.00209 -0.00237 0.00171
Zn5 -0.00234 -0.00130 -0.00165
Zn6 0.00067 0.00188 -0.00151
Br1 0.00300 -0.00573 0.00456
Br2 -0.01439 -0.03142 0.00635
Br3 0.00340 -0.00203 -0.00075
Br4 0.00068 -0.00177 0.00003
Br5 0.00277 -0.01605 -0.01924
Br6 0.00119 0.00345 -0.00032
Br7 -0.00141 0.00470 -0.00172
Br8 -0.00225 0.00296 0.00084
Br9 0.00056 0.00067 0.00047
Br10 -0.00085 -0.00005 0.00115
Br11 -0.00023 0.00150 0.00087
Br12 0.00290 -0.00034 -0.00098
Br13 -0.00115 0.00135 0.00128
Br14 0.00055 0.00191 -0.00074
Br15 -0.00320 -0.00009 -0.00096
Br16 -0.00040 -0.00042 -0.00102
Br17 -0.00350 0.00150 -0.00040
Br18 -0.00020 0.00067 -0.00298
Br19 -0.00084 0.00072 0.00001
Br20 -0.00054 0.00223 0.00156
Br21 -0.00121 0.00035 0.00030
Br22 -0.00028 0.00139 0.00259
Br23 0.00164 -0.00144 -0.00027
Br24 0.00001 0.00134 -0.00174
Br25 -0.00027 -0.00040 -0.00009
Br26 0.00061 -0.00228 -0.00010
Br27 -0.00216 0.00286 -0.00101
Br28 0.00110 0.00107 0.00002
Br29 0.00078 0.00007 -0.00098
Br30 -0.00085 -0.00077 -0.00044
Br31 -0.00088 -0.00086 -0.00100
Br32 -0.00170 0.00142 -0.00312
Br33 0.00108 0.00082 -0.00147
Br34 0.00005 0.00158 0.00117
Br35 -0.00081 0.00035 -0.00044
Br36 0.00159 0.00148 0.00227
Br37 -0.00041 0.00092 -0.00026
Br38 0.00043 -0.00018 -0.00011
Br39 0.00003 0.00184 0.00047
Br40 -0.00213 -0.00438 0.00054
Br41 0.00121 0.00301 -0.00056
Br42 -0.00031 -0.00052 0.00091
La1 -0.00424 -0.01074 -0.00057
La2 0.00373 0.01148 -0.00027
La3 0.00026 -0.00349 -0.00045
La4 0.00178 -0.00010 0.00902
Ce1 0.00152 -0.00268 -0.00210
Ce2 0.00215 0.00719 0.01357
Pb1 0.00066 -0.00248 -0.00034
Pb2 0.00192 -0.00025 0.00066
Pb3 0.00418 -0.00728 0.00215
Pb4 -0.00159 -0.00040 0.00282
Pb5 0.00098 -0.00188 -0.00362
Pb6 0.00938 0.05731 0.00133

Pb6 moved by 0.00320 0.00565 0.01352; energy -247009.339099
Zn1 0.01208 0.00727 0.00031
Zn2 0.00142 -0.00060 -0.00259
Zn3 -0.00016 -0.00166 -0.00235
Zn4 0.00104 -0.00005 0.00131
Zn5 -0.00272 -0.00047 0.00011
Zn6 0.00098 0.00025 0.00534
Br1 0.00782 -0.00300 0.00618
Br2 0.00023 0.00039 0.00221
Br3 -0.00168 -0.00005 0.00112
Br4 0.00132 0.00026 0.00080
Br5 -0.00180 0.02019 0.03017
Br6 -0.00025 -0.00398 -0.00015
Br7 0.00089 -0.00091 0.00223
Br8 -0.00185 0.00066 0.00188
Br9 -0.00058 0.00124 0.00202
Br10 -0.00015 0.00135 -0.00072
Br11 0.00049 0.00034 0.00085
Br12 0.00218 -0.00089 -0.00030
Br13 -0.00056 -0.00044 -0.00014
Br14 0.00080 0.00054 0.00107
Br15 -0.00330 0.00201 -0.00201
Br16 -0.00017 0.00011 -0.00126
Br17 -0.00282 0.00043 0.00064
Br18 -0.00016 0.00046 -0.00293
Br19 -0.00079 0.00055 0.00079
Br20 -0.00034 -0.00069 0.00134
Br21 -0.00155 0.00120 -0.00092
Br22 0.00000 0.00061 0.00168
Br23 0.00286 0.00340 0.00022
Br24 0.00040 0.00041 -0.00132
Br25 -0.00031 -0.00180 -0.00378
Br26 0.00038 0.00045 -0.00142
Br27 -0.00217 0.00006 -0.00051
Br28 -0.00011 -0.00005 0.00162
Br29 0.00019 -0.00001 -0.00084
Br30 -0.00039 0.00056 0.00039
Br31 -0.00046 -0.00048 -0.00134
Br32 -0.00122 0.00013 0.00442
Br33 0.00103 0.00076 -0.00174
Br34 -0.00007 0.00118 -0.00071
Br35 -0.00120 -0.00020 -0.00056
Br36 -0.00027 -0.00041 -0.00219
Br37 -0.00010 0.00006 -0.00057
Br38 -0.00050 0.00104 0.00502
Br39 -0.00029 -0.00049 -0.00186
Br40 -0.00304 0.00223 0.00139
Br41 0.00213 0.00085 -0.00066
Br42 -0.00119 0.00058 -0.00375
La1 0.00165 0.00088 -0.00685
La2 0.00609 -0.00128 -0.00451
La3 0.00149 0.00014 0.00398
La4 -0.00104 -0.00145 0.00499
Ce1 -0.00682 0.00035 0.00315
Ce2 0.00085 -0.00467 0.00699
Pb1 0.00052 0.00016 0.00195
Pb2 0.00274 -0.00240 0.00116
Pb3 -0.00079 -0.00215 -0.00357
Pb4 -0.00005 -0.00164 0.00183
Pb5 0.00439 0.00230 0.00488
Pb6 -0.01505 -0.02363 -0.05248

Pb6 moved by -0.00320 -0.00565 -0.01352; energy -247009.339091
Zn1 -0.01512 -0.00910 -0.00132
Zn2 0.00308 -0.00140 0.00092
Zn3 -0.00027 -0.00201 0.00023
Zn4 0.00312 -0.00084 0.00242
Zn5 -0.00153 -0.00199 -0.00352
Zn6 0.00055 0.00080 -0.00395
Br1 -0.00680 0.00281 -0.00671
Br2 -0.00139 -0.00179 -0.00178
Br3 0.00518 -0.00100 -0.00243
Br4 -0.00032 -0.00079 -0.00207
Br5 0.00477 -0.02310 -0.03245
Br6 0.00178 0.00471 -0.00016
Br7 -0.00146 0.00271 -0.00227
Br8 -0.00184 0.00131 -0.00015
Br9 0.00057 -0.00032 -0.00012
Br10 -0.00245 0.00070 0.00282
Br11 -0.00037 -0.00093 -0.00210
Br12 0.00156 -0.00242 -0.00026
Br13 -0.00136 0.00088 0.00015
Br14 0.00001 -0.00046 0.00051
Br15 0.00044 -0.00022 0.00139
Br16 -0.00064 -0.00090 0.00230
Br17 -0.00199 -0.00077 0.00015
Br18 0.00051 -0.00024 0.00122
Br19 -0.00058 0.00037 0.00012
Br20 -0.00054 0.00162 0.00008
Br21 -0.00103 0.00041 0.00070
Br22 -0.00070 0.00129 0.00340
Br23 0.00060 -0.00026 -0.00128
Br24 0.00085 0.00008 -0.00068
Br25 -0.00025 0.00043 0.00191
Br26 0.00104 -0.00140 0.00093
Br27 -0.00190 0.00124 -0.00118
Br28 0.00134 0.00123 -0.00325
Br29 0.00007 -0.00077 0.00026
Br30 -0.00058 -0.00053 0.00017
Br31 -0.00184 0.00005 0.00041
Br32 0.00104 0.00036 -0.00565
Br33 0.00129 0.00133 -0.00039
Br34 -0.00010 0.00188 0.00229
Br35 -0.00070 0.00020 -0.00001
Br36 0.00205 0.00204 0.00307
Br37 -0.00044 0.00030 0.00119
Br38 -0.00006 0.00034 -0.00363
Br39 0.00021 0.00214 0.00108
Br40 -0.00110 -0.00244 -0.00132
Br41 0.00073 0.00413 -0.00068
Br42 0.00048 -0.00025 0.00335
La1 -0.00015 -0.00357 0.00609
La2 -0.00751 0.00353 0.00724
La3 -0.00071 -0.00326 -0.00435
La4 -0.00031 0.00251 -0.00319
Ce1 0.00636 -0.00588 -0.00292
Ce2 0.00167 0.00718 -0.00654
Pb1 0.00158 -0.00131 -0.00280
Pb2 0.00055 0.00153 -0.00196
Pb3 0.00205 -0.00033 0.00589
Pb4 -0.00167 0.00055 -0.00078
Pb5 -0.00142 -0.00554 -0.00483
Pb6 0.01370 0.02519 0.05443
```

The force constants are Φ(iα, jβ) = −ΔF(jβ)/Δu(iα), with the forces at rest taken off. In the first cell the force on Zn1 changes by -0.12757 eV/Å along its shift, so its spring that way is 0.12757/0.015 = 8.505 eV/Å² from this one sense. The two senses are averaged, and symmetry supplies the other atoms.

An exact Φ is symmetric, and each row sums to zero over the atoms, since moving the whole crystal costs nothing. The raw one is asymmetric by 0.0012 eV/Å² in root mean square and 0.039 at most, and its sums miss zero by up to 0.00069. Both faults were taken out. That repair, weighted by the masses and applied to a mode's eigenvector, measures the mode's noise, which is taken as no less than the root-mean-square asymmetry divided by the mode's mean mass, weighted by the squared displacements. For the lowest mode its size is 9.55e-05 eV/Å²/amu, which is worth 521.47 × √9.55e-05 = 5.1 cm⁻¹. A mode whose frequency is under its own noise can't be told from zero.

Each site's own block of Φ gives the springs that hold it when all other atoms stand still, and the frequencies at which it would rattle alone:

| Site | Atoms | Principal springs (eV/Å²) | Lone frequencies (cm⁻¹) |
| --- | --- | --- | --- |
| Zn1 | 1 | 3.74 5.70 9.57 | 125 154 199 |
| Zn2 | 1 | 2.61 6.88 8.25 | 104 169 185 |
| Zn3 | 1 | 3.74 5.67 9.55 | 125 154 199 |
| Zn4 | 1 | 2.61 6.86 8.27 | 104 169 185 |
| Zn5 | 1 | 3.74 5.72 9.54 | 125 154 199 |
| Zn6 | 1 | 2.63 6.87 8.30 | 104 169 186 |
| Br1 | 1 | 1.50 2.17 5.37 | 72 86 135 |
| Br2 | 1 | 1.15 4.62 4.76 | 63 125 127 |
| Br3 | 1 | 1.28 3.22 8.61 | 66 105 171 |
| Br4 | 1 | 1.44 2.59 4.76 | 70 94 127 |
| Br5 | 1 | 1.43 4.19 7.70 | 70 119 162 |
| Br6 | 1 | 1.63 3.82 6.61 | 75 114 150 |
| Br7 | 1 | 1.40 2.26 5.84 | 69 88 141 |
| Br8 | 1 | 2.78 5.05 5.72 | 97 131 140 |
| Br9 | 1 | 2.62 3.41 4.80 | 94 108 128 |
| Br10 | 1 | 2.45 3.47 4.40 | 91 109 122 |
| Br11 | 1 | 0.92 3.95 8.37 | 56 116 169 |
| Br12 | 1 | 1.48 3.19 6.98 | 71 104 154 |
| Br13 | 1 | 0.93 3.92 8.35 | 56 116 169 |
| Br14 | 1 | 1.61 2.31 5.54 | 74 89 137 |
| Br15 | 1 | 1.50 2.18 5.43 | 71 86 136 |
| Br16 | 1 | 1.12 4.59 4.69 | 62 125 126 |
| Br17 | 1 | 1.30 3.27 8.59 | 66 105 171 |
| Br18 | 1 | 1.43 2.59 4.70 | 70 94 127 |
| Br19 | 1 | 1.43 4.22 7.69 | 70 120 162 |
| Br20 | 1 | 1.63 3.81 6.62 | 74 114 150 |
| Br21 | 1 | 1.42 2.26 5.84 | 69 88 141 |
| Br22 | 1 | 2.74 5.08 5.77 | 97 132 140 |
| Br23 | 1 | 2.67 3.42 4.87 | 95 108 129 |
| Br24 | 1 | 2.39 3.44 4.37 | 90 108 122 |
| Br25 | 1 | 0.92 3.97 8.39 | 56 116 169 |
| Br26 | 1 | 1.46 3.16 6.99 | 71 104 154 |
| Br27 | 1 | 1.64 3.84 6.78 | 75 114 152 |
| Br28 | 1 | 1.64 2.36 5.61 | 75 90 138 |
| Br29 | 1 | 1.51 2.16 5.37 | 72 86 135 |
| Br30 | 1 | 1.13 4.60 4.68 | 62 125 126 |
| Br31 | 1 | 1.28 3.21 8.59 | 66 104 171 |
| Br32 | 1 | 1.41 2.57 4.66 | 69 94 126 |
| Br33 | 1 | 1.43 4.22 7.68 | 70 120 162 |
| Br34 | 1 | 1.66 3.81 6.68 | 75 114 151 |
| Br35 | 1 | 1.41 2.27 5.85 | 69 88 141 |
| Br36 | 1 | 2.80 5.07 5.73 | 98 131 140 |
| Br37 | 1 | 2.63 3.40 4.81 | 95 107 128 |
| Br38 | 1 | 2.40 3.46 4.36 | 90 109 122 |
| Br39 | 1 | 1.62 3.84 6.80 | 74 114 152 |
| Br40 | 1 | 1.46 3.18 6.97 | 70 104 154 |
| Br41 | 1 | 1.67 3.82 6.83 | 75 114 152 |
| Br42 | 1 | 1.59 2.30 5.66 | 73 88 139 |
| La1 | 1 | 5.65 6.43 7.84 | 105 112 124 |
| La2 | 1 | 5.55 6.32 7.63 | 104 111 122 |
| La3 | 1 | 5.64 6.47 7.89 | 105 113 124 |
| La4 | 1 | 5.53 6.29 7.60 | 104 111 122 |
| Ce1 | 1 | 5.57 6.36 7.70 | 104 111 122 |
| Ce2 | 1 | 5.40 6.19 7.54 | 102 110 121 |
| Pb1 | 1 | 2.91 3.48 4.00 | 62 68 72 |
| Pb2 | 1 | 2.56 3.89 4.17 | 58 71 74 |
| Pb3 | 1 | 2.93 3.48 4.02 | 62 68 73 |
| Pb4 | 1 | 2.63 3.87 4.20 | 59 71 74 |
| Pb5 | 1 | 2.90 3.52 3.98 | 62 68 72 |
| Pb6 | 1 | 2.63 3.85 4.17 | 59 71 74 |

### The modes

Dividing Φ by the square roots of the two masses gives the dynamical matrix, whose eigenvalues are the squared frequencies. Three are the crystal's rigid translations, which leaves 177 optical modes. The matrix was first split by the point group's representations, so that each mode has a label however close two frequencies lie. By symmetry the optical modes are 177A, allowed in both Raman and infrared spectra.

For the highest mode the eigenvalue is 0.2255 eV/Å²/amu, and 521.47 × √0.2255 = 247.7 cm⁻¹. These are transverse frequencies, without the field of a long polar wave. The number of atoms that take part is the inverse of the sum of the squares of their shares of the kinetic energy.

| Mode | cm⁻¹ | THz | Symmetry | Allowed in | Atoms taking part | Kinetic energy and motion |
| --- | --- | --- | --- | --- | --- | --- |
| 1 | 20.7 | 0.62 | A | Raman and infrared | 10.3 | Pb 55%, Br 33% |
| 2 | 20.8 | 0.62 | A | Raman and infrared | 10.2 | Pb 55%, Br 33% |
| 3 | 28.5 | 0.86 | A | Raman and infrared | 13.2 | Pb 45%, Br 39% |
| 4 | 28.6 | 0.86 | A | Raman and infrared | 13.2 | Pb 45%, Br 40% |
| 5 | 30.2 | 0.91 | A | Raman and infrared | 32.6 | Br 63%, Pb 23% |
| 6 | 30.3 | 0.91 | A | Raman and infrared | 34.3 | Br 64%, Pb 21% |
| 7 | 30.6 | 0.92 | A | Raman and infrared | 15.0 | Pb 52%, Br 37% |
| 8 | 31.2 | 0.94 | A | Raman and infrared | 21.4 | Br 42%, Pb 39% |
| 9 | 33.3 | 1.00 | A | Raman and infrared | 22.4 | Br 43%, Pb 33% |
| 10 | 33.5 | 1.01 | A | Raman and infrared | 22.7 | Br 44%, Pb 34% |
| 11 | 34.2 | 1.03 | A | Raman and infrared | 20.0 | Pb 43%, Br 41% |
| 12 | 34.6 | 1.04 | A | Raman and infrared | 18.8 | Br 41%, Pb 41% |
| 13 | 36.9 | 1.11 | A | Raman and infrared | 19.4 | Br 44%, Pb 37% |
| 14 | 37.0 | 1.11 | A | Raman and infrared | 19.5 | Br 43%, Pb 38% |
| 15 | 37.9 | 1.14 | A | Raman and infrared | 20.6 | Br 51%, Pb 44% |
| 16 | 39.0 | 1.17 | A | Raman and infrared | 31.0 | Br 53%, Pb 24%, Zn 16% |
| 17 | 39.7 | 1.19 | A | Raman and infrared | 21.1 | Br 41%, Pb 40% |
| 18 | 39.8 | 1.19 | A | Raman and infrared | 20.6 | Br 41%, Pb 40% |
| 19 | 41.7 | 1.25 | A | Raman and infrared | 23.4 | Pb 45%, Br 41% |
| 20 | 42.6 | 1.28 | A | Raman and infrared | 24.3 | Br 47%, Pb 28%, Zn 19% |
| 21 | 42.8 | 1.28 | A | Raman and infrared | 23.4 | Br 47%, Pb 28%, Zn 19% |
| 22 | 43.1 | 1.29 | A | Raman and infrared | 34.6 | Br 74% |
| 23 | 44.9 | 1.35 | A | Raman and infrared | 24.3 | Br 81% |
| 24 | 45.1 | 1.35 | A | Raman and infrared | 29.2 | Br 77% |
| 25 | 45.3 | 1.36 | A | Raman and infrared | 32.0 | Br 64%, Pb 22% |
| 26 | 47.5 | 1.43 | A | Raman and infrared | 29.5 | Br 68%, Pb 18% |
| 27 | 47.6 | 1.43 | A | Raman and infrared | 25.2 | Br 67%, Pb 19% |
| 28 | 47.7 | 1.43 | A | Raman and infrared | 25.8 | Br 68%, Pb 18% |
| 29 | 49.1 | 1.47 | A | Raman and infrared | 36.9 | Br 65%, Pb 19% |
| 30 | 49.3 | 1.48 | A | Raman and infrared | 29.0 | Br 57%, Zn 23%, Pb 16% |
| 31 | 49.4 | 1.48 | A | Raman and infrared | 27.5 | Br 57%, Zn 23%, Pb 16% |
| 32 | 49.7 | 1.49 | A | Raman and infrared | 35.2 | Br 64%, Pb 17% |
| 33 | 51.3 | 1.54 | A | Raman and infrared | 27.4 | Br 68% |
| 34 | 51.5 | 1.54 | A | Raman and infrared | 26.7 | Br 68% |
| 35 | 52.2 | 1.57 | A | Raman and infrared | 32.8 | Br 65% |
| 36 | 52.3 | 1.57 | A | Raman and infrared | 21.1 | Br 78% |
| 37 | 52.5 | 1.57 | A | Raman and infrared | 23.5 | Br 78% |
| 38 | 54.0 | 1.62 | A | Raman and infrared | 32.7 | Br 56%, Pb 25% |
| 39 | 55.0 | 1.65 | A | Raman and infrared | 30.9 | Br 64%, Pb 19% |
| 40 | 55.2 | 1.65 | A | Raman and infrared | 33.4 | Br 65%, Pb 18% |
| 41 | 56.7 | 1.70 | A | Raman and infrared | 29.9 | Br 68%, Pb 21% |
| 42 | 56.9 | 1.70 | A | Raman and infrared | 29.6 | Br 67%, Pb 21% |
| 43 | 58.2 | 1.74 | A | Raman and infrared | 32.5 | Br 62%, Pb 20% |
| 44 | 58.3 | 1.75 | A | Raman and infrared | 34.4 | Br 68% |
| 45 | 58.4 | 1.75 | A | Raman and infrared | 36.2 | Br 66% |
| 46 | 59.9 | 1.80 | A | Raman and infrared | 23.3 | Br 70%, La 18% |
| 47 | 60.0 | 1.80 | A | Raman and infrared | 23.7 | Br 70% |
| 48 | 61.2 | 1.83 | A | Raman and infrared | 28.5 | Br 73% |
| 49 | 61.3 | 1.84 | A | Raman and infrared | 33.8 | Br 71% |
| 50 | 61.7 | 1.85 | A | Raman and infrared | 29.5 | Br 73% |
| 51 | 63.6 | 1.91 | A | Raman and infrared | 27.8 | Br 75% |
| 52 | 63.8 | 1.91 | A | Raman and infrared | 27.5 | Br 77% |
| 53 | 64.0 | 1.92 | A | Raman and infrared | 31.0 | Br 74% |
| 54 | 65.3 | 1.96 | A | Raman and infrared | 26.1 | Br 73%, Zn 16% |
| 55 | 65.5 | 1.96 | A | Raman and infrared | 28.1 | Br 76% |
| 56 | 65.6 | 1.97 | A | Raman and infrared | 30.4 | Br 76% |
| 57 | 67.2 | 2.01 | A | Raman and infrared | 30.6 | Br 79% |
| 58 | 68.0 | 2.04 | A | Raman and infrared | 38.0 | Br 75% |
| 59 | 68.0 | 2.04 | A | Raman and infrared | 35.4 | Br 76% |
| 60 | 71.0 | 2.13 | A | Raman and infrared | 30.2 | Br 78% |
| 61 | 71.3 | 2.14 | A | Raman and infrared | 27.9 | Br 83% |
| 62 | 71.4 | 2.14 | A | Raman and infrared | 28.7 | Br 84% |
| 63 | 72.3 | 2.17 | A | Raman and infrared | 16.8 | Br 81% |
| 64 | 72.4 | 2.17 | A | Raman and infrared | 19.6 | Br 84% |
| 65 | 72.6 | 2.18 | A | Raman and infrared | 19.7 | Br 80% |
| 66 | 76.4 | 2.29 | A | Raman and infrared | 35.2 | Br 74% |
| 67 | 77.4 | 2.32 | A | Raman and infrared | 34.5 | Br 73% |
| 68 | 77.5 | 2.32 | A | Raman and infrared | 35.8 | Br 72% |
| 69 | 78.8 | 2.36 | A | Raman and infrared | 26.3 | Br 83% |
| 70 | 80.0 | 2.40 | A | Raman and infrared | 30.9 | Br 77% |
| 71 | 80.1 | 2.40 | A | Raman and infrared | 30.6 | Br 77% |
| 72 | 81.2 | 2.43 | A | Raman and infrared | 32.3 | Br 72% |
| 73 | 82.7 | 2.48 | A | Raman and infrared | 23.0 | Br 90% |
| 74 | 82.8 | 2.48 | A | Raman and infrared | 20.6 | Br 90% |
| 75 | 83.7 | 2.51 | A | Raman and infrared | 26.5 | Br 84% |
| 76 | 83.8 | 2.51 | A | Raman and infrared | 26.8 | Br 86% |
| 77 | 84.0 | 2.52 | A | Raman and infrared | 21.3 | Br 85% |
| 78 | 84.7 | 2.54 | A | Raman and infrared | 21.4 | Br 81% |
| 79 | 85.2 | 2.55 | A | Raman and infrared | 27.3 | Br 87% |
| 80 | 85.4 | 2.56 | A | Raman and infrared | 27.8 | Br 86% |
| 81 | 88.7 | 2.66 | A | Raman and infrared | 28.2 | Br 79%; bends Zn₂Br₇ groups |
| 82 | 88.9 | 2.66 | A | Raman and infrared | 17.2 | Br 78% |
| 83 | 89.0 | 2.67 | A | Raman and infrared | 19.9 | Br 78% |
| 84 | 89.6 | 2.69 | A | Raman and infrared | 18.7 | Br 87%; stretches Pb–Br |
| 85 | 90.6 | 2.71 | A | Raman and infrared | 28.2 | Br 70%, Zn 20%; bends Zn₂Br₇ groups |
| 86 | 90.9 | 2.73 | A | Raman and infrared | 28.3 | Br 72%, Zn 18% |
| 87 | 91.5 | 2.74 | A | Raman and infrared | 21.2 | Br 81% |
| 88 | 91.6 | 2.75 | A | Raman and infrared | 23.7 | Br 80% |
| 89 | 91.8 | 2.75 | A | Raman and infrared | 29.8 | Br 79% |
| 90 | 93.4 | 2.80 | A | Raman and infrared | 33.1 | Br 69% |
| 91 | 95.6 | 2.87 | A | Raman and infrared | 30.1 | Br 76% |
| 92 | 96.1 | 2.88 | A | Raman and infrared | 19.6 | Br 86% |
| 93 | 96.2 | 2.88 | A | Raman and infrared | 19.9 | Br 87% |
| 94 | 99.6 | 2.99 | A | Raman and infrared | 21.6 | Br 77%; stretches Pb–Br |
| 95 | 99.7 | 2.99 | A | Raman and infrared | 26.9 | Br 79% |
| 96 | 100.0 | 3.00 | A | Raman and infrared | 21.0 | Br 79% |
| 97 | 100.8 | 3.02 | A | Raman and infrared | 17.3 | Br 94% |
| 98 | 102.0 | 3.06 | A | Raman and infrared | 16.6 | Br 83%; stretches Pb–Br |
| 99 | 102.1 | 3.06 | A | Raman and infrared | 16.2 | Br 84%; stretches Pb–Br |
| 100 | 105.3 | 3.16 | A | Raman and infrared | 23.1 | Br 90% |
| 101 | 106.4 | 3.19 | A | Raman and infrared | 30.0 | Br 84% |
| 102 | 106.7 | 3.20 | A | Raman and infrared | 29.2 | Br 83% |
| 103 | 108.9 | 3.26 | A | Raman and infrared | 18.6 | Br 85% |
| 104 | 109.1 | 3.27 | A | Raman and infrared | 23.0 | Br 86% |
| 105 | 109.3 | 3.28 | A | Raman and infrared | 25.1 | Br 86% |
| 106 | 110.9 | 3.33 | A | Raman and infrared | 23.5 | Br 86% |
| 107 | 111.0 | 3.33 | A | Raman and infrared | 23.0 | Br 85% |
| 108 | 111.3 | 3.34 | A | Raman and infrared | 28.9 | Br 86% |
| 109 | 112.4 | 3.37 | A | Raman and infrared | 23.8 | Br 86% |
| 110 | 112.6 | 3.38 | A | Raman and infrared | 20.4 | Br 86% |
| 111 | 113.0 | 3.39 | A | Raman and infrared | 26.4 | Br 74% |
| 112 | 115.4 | 3.46 | A | Raman and infrared | 21.7 | Br 91% |
| 113 | 117.3 | 3.52 | A | Raman and infrared | 25.9 | Br 84% |
| 114 | 117.5 | 3.52 | A | Raman and infrared | 24.9 | Br 83% |
| 115 | 121.2 | 3.63 | A | Raman and infrared | 30.6 | Br 83% |
| 116 | 121.4 | 3.64 | A | Raman and infrared | 29.5 | Br 83% |
| 117 | 122.2 | 3.66 | A | Raman and infrared | 13.7 | Br 81%; stretches Pb–Br |
| 118 | 124.4 | 3.73 | A | Raman and infrared | 28.1 | Br 82% |
| 119 | 125.9 | 3.77 | A | Raman and infrared | 36.0 | Br 77% |
| 120 | 126.5 | 3.79 | A | Raman and infrared | 27.3 | Br 77%; stretches Pb–Br |
| 121 | 126.6 | 3.79 | A | Raman and infrared | 26.0 | Br 77%; stretches Pb–Br |
| 122 | 127.7 | 3.83 | A | Raman and infrared | 37.9 | Br 76% |
| 123 | 128.2 | 3.84 | A | Raman and infrared | 31.4 | Br 80% |
| 124 | 128.4 | 3.85 | A | Raman and infrared | 33.3 | Br 78% |
| 125 | 129.4 | 3.88 | A | Raman and infrared | 22.1 | Br 83% |
| 126 | 131.4 | 3.94 | A | Raman and infrared | 25.7 | Br 82% |
| 127 | 131.6 | 3.95 | A | Raman and infrared | 24.7 | Br 81% |
| 128 | 133.8 | 4.01 | A | Raman and infrared | 22.0 | Br 65%; stretches Ce–Br |
| 129 | 134.0 | 4.02 | A | Raman and infrared | 21.8 | Br 66%, La 25% |
| 130 | 135.8 | 4.07 | A | Raman and infrared | 21.9 | Br 76% |
| 131 | 135.9 | 4.07 | A | Raman and infrared | 19.0 | Br 76% |
| 132 | 136.2 | 4.08 | A | Raman and infrared | 19.3 | Br 76% |
| 133 | 139.5 | 4.18 | A | Raman and infrared | 23.2 | Br 74% |
| 134 | 139.7 | 4.19 | A | Raman and infrared | 22.4 | Br 74% |
| 135 | 139.9 | 4.19 | A | Raman and infrared | 21.2 | Br 74% |
| 136 | 143.7 | 4.31 | A | Raman and infrared | 20.8 | Br 72% |
| 137 | 143.7 | 4.31 | A | Raman and infrared | 18.1 | Br 73% |
| 138 | 143.9 | 4.31 | A | Raman and infrared | 22.2 | Br 75% |
| 139 | 147.0 | 4.41 | A | Raman and infrared | 26.8 | Br 69%, La 17% |
| 140 | 148.0 | 4.44 | A | Raman and infrared | 23.1 | Br 71%, La 18% |
| 141 | 148.3 | 4.45 | A | Raman and infrared | 21.4 | Br 71% |
| 142 | 150.3 | 4.51 | A | Raman and infrared | 27.1 | Br 69% |
| 143 | 150.6 | 4.51 | A | Raman and infrared | 21.7 | Br 69%, La 17% |
| 144 | 150.9 | 4.52 | A | Raman and infrared | 22.4 | Br 68% |
| 145 | 151.9 | 4.55 | A | Raman and infrared | 13.2 | Br 55%, La 30% |
| 146 | 153.9 | 4.61 | A | Raman and infrared | 29.4 | Br 72% |
| 147 | 154.2 | 4.62 | A | Raman and infrared | 31.3 | Br 73% |
| 148 | 154.7 | 4.64 | A | Raman and infrared | 21.9 | Br 71% |
| 149 | 157.9 | 4.73 | A | Raman and infrared | 20.8 | Br 90% |
| 150 | 158.9 | 4.77 | A | Raman and infrared | 26.0 | Br 81% |
| 151 | 159.3 | 4.77 | A | Raman and infrared | 23.4 | Br 80% |
| 152 | 161.9 | 4.85 | A | Raman and infrared | 18.3 | Br 74% |
| 153 | 162.1 | 4.86 | A | Raman and infrared | 10.4 | Br 73% |
| 154 | 162.1 | 4.86 | A | Raman and infrared | 8.4 | Br 73%, La 21% |
| 155 | 164.6 | 4.93 | A | Raman and infrared | 12.4 | Br 69%, Zn 28%; stretches Zn–Br |
| 156 | 166.1 | 4.98 | A | Raman and infrared | 20.5 | Br 58%, Ce 19%, La 15%; stretches Ce–Br |
| 157 | 166.7 | 5.00 | A | Raman and infrared | 20.5 | Br 58%, La 31% |
| 158 | 171.9 | 5.15 | A | Raman and infrared | 15.7 | Br 69%; stretches Zn–Br symmetrically |
| 159 | 172.2 | 5.16 | A | Raman and infrared | 16.0 | Br 69%; stretches Zn–Br symmetrically |
| 160 | 176.1 | 5.28 | A | Raman and infrared | 8.8 | Br 93%; stretches Zn–Br |
| 161 | 176.2 | 5.28 | A | Raman and infrared | 10.0 | Br 93%; stretches Zn–Br |
| 162 | 177.7 | 5.33 | A | Raman and infrared | 15.2 | Br 92%; stretches Zn–Br |
| 163 | 184.5 | 5.53 | A | Raman and infrared | 9.2 | Br 75%, Zn 19%; stretches Zn–Br |
| 164 | 184.9 | 5.54 | A | Raman and infrared | 7.5 | Br 69%, Zn 24%; stretches Zn–Br |
| 165 | 185.1 | 5.55 | A | Raman and infrared | 4.9 | Br 70%, Zn 23%; stretches Zn–Br |
| 166 | 202.3 | 6.06 | A | Raman and infrared | 6.2 | Br 53%, Zn 46%; stretches Zn–Br |
| 167 | 202.7 | 6.08 | A | Raman and infrared | 7.6 | Br 52%, Zn 47%; stretches Zn–Br |
| 168 | 204.1 | 6.12 | A | Raman and infrared | 10.4 | Br 52%, Zn 47%; stretches Zn–Br |
| 169 | 214.2 | 6.42 | A | Raman and infrared | 6.1 | Zn 55%, Br 43%; stretches Zn–Br out of phase |
| 170 | 214.4 | 6.43 | A | Raman and infrared | 6.3 | Zn 55%, Br 43%; stretches Zn–Br out of phase |
| 171 | 216.1 | 6.48 | A | Raman and infrared | 9.0 | Zn 55%, Br 44%; stretches Zn–Br out of phase |
| 172 | 228.8 | 6.86 | A | Raman and infrared | 7.6 | Zn 58%, Br 42%; stretches Zn–Br |
| 173 | 234.3 | 7.02 | A | Raman and infrared | 5.3 | Zn 57%, Br 42%; stretches Zn–Br |
| 174 | 234.6 | 7.03 | A | Raman and infrared | 4.9 | Zn 57%, Br 42%; stretches Zn–Br |
| 175 | 245.6 | 7.36 | A | Raman and infrared | 6.6 | Zn 62%, Br 37%; stretches Zn–Br out of phase |
| 176 | 247.4 | 7.42 | A | Raman and infrared | 4.6 | Zn 62%, Br 38%; stretches Zn–Br out of phase |
| 177 | 247.7 | 7.42 | A | Raman and infrared | 4.0 | Zn 62%, Br 38%; stretches Zn–Br out of phase |

The eigenvectors of the lowest and highest modes follow, weighted by mass and of unit length, with one partner of any degenerate set:

| Atom | 21 cm⁻¹ (A) | 21 cm⁻¹ (A) | 29 cm⁻¹ (A) | 247 cm⁻¹ (A) | 248 cm⁻¹ (A) |
| --- | --- | --- | --- | --- | --- |
| Zn1 | -0.056 0.013 -0.005 | 0.010 0.008 -0.009 | 0.016 0.016 -0.030 | 0.055 0.005 -0.014 | -0.570 -0.006 0.335 |
| Zn2 | -0.042 0.022 -0.012 | 0.007 0.016 0.000 | 0.062 0.021 -0.066 | -0.002 -0.032 0.055 | 0.028 -0.030 0.067 |
| Zn3 | 0.034 0.002 -0.005 | 0.043 -0.017 0.008 | 0.082 0.063 -0.021 | 0.453 0.005 -0.274 | 0.289 0.009 -0.152 |
| Zn4 | 0.025 0.006 0.007 | 0.029 -0.027 0.010 | 0.051 0.030 0.082 | -0.023 0.046 -0.089 | -0.014 -0.010 0.010 |
| Zn5 | 0.019 -0.014 0.010 | -0.052 0.008 0.001 | -0.102 -0.076 0.050 | -0.489 -0.004 0.282 | 0.200 -0.003 -0.135 |
| Zn6 | 0.012 -0.026 0.006 | -0.040 0.011 -0.011 | -0.123 -0.047 -0.022 | 0.024 -0.014 0.036 | -0.011 0.048 -0.087 |
| Br1 | -0.098 -0.001 -0.037 | 0.106 0.012 0.046 | 0.037 0.015 -0.011 | -0.002 -0.001 0.000 | 0.023 0.005 -0.003 |
| Br2 | 0.018 0.050 0.036 | 0.050 -0.023 -0.027 | 0.090 0.031 -0.014 | -0.004 -0.007 0.022 | 0.002 0.005 0.000 |
| Br3 | -0.048 -0.001 0.010 | 0.050 0.037 0.021 | 0.071 0.022 0.016 | -0.020 0.006 0.021 | 0.292 -0.059 -0.308 |
| Br4 | 0.048 0.039 0.002 | 0.037 -0.028 0.038 | 0.056 -0.009 0.027 | 0.005 0.008 0.002 | 0.004 0.014 0.023 |
| Br5 | -0.053 -0.007 0.004 | 0.021 -0.010 -0.024 | 0.020 0.015 -0.070 | -0.029 -0.011 0.004 | 0.251 0.112 -0.008 |
| Br6 | -0.045 0.009 0.027 | -0.104 -0.016 -0.013 | 0.033 0.021 -0.025 | -0.002 0.003 -0.009 | 0.004 -0.046 0.000 |
| Br7 | -0.143 0.053 -0.128 | 0.136 -0.019 0.114 | 0.023 0.075 -0.001 | -0.002 -0.002 0.003 | -0.004 -0.003 0.001 |
| Br8 | -0.030 0.027 0.012 | 0.028 -0.001 0.006 | 0.083 0.039 -0.013 | 0.022 -0.001 0.008 | 0.007 -0.001 -0.004 |
| Br9 | -0.107 -0.008 0.017 | 0.098 0.051 0.023 | 0.028 0.004 0.044 | 0.008 -0.007 -0.013 | -0.002 0.011 -0.005 |
| Br10 | 0.110 0.015 -0.015 | 0.036 -0.013 0.033 | 0.040 -0.010 -0.002 | 0.012 0.004 -0.002 | 0.007 -0.003 0.001 |
| Br11 | -0.054 0.070 0.015 | 0.029 -0.053 0.009 | 0.084 0.079 0.085 | 0.005 -0.013 0.071 | 0.003 -0.001 -0.009 |
| Br12 | 0.085 0.010 0.018 | 0.020 -0.012 -0.018 | 0.093 0.025 0.072 | 0.038 -0.017 -0.006 | 0.022 0.001 0.001 |
| Br13 | 0.000 0.010 -0.016 | -0.062 0.085 0.007 | -0.040 -0.133 -0.089 | 0.001 0.006 -0.044 | -0.006 0.011 -0.053 |
| Br14 | -0.037 0.036 -0.039 | -0.072 0.034 0.009 | -0.083 0.010 0.033 | 0.004 0.006 -0.009 | -0.005 0.000 -0.007 |
| Br15 | 0.142 0.011 0.055 | 0.033 -0.007 0.009 | 0.084 0.003 -0.035 | -0.019 -0.004 0.003 | -0.012 -0.003 0.001 |
| Br16 | 0.035 -0.045 -0.039 | -0.040 -0.030 -0.013 | 0.012 -0.018 -0.034 | 0.000 -0.001 -0.011 | -0.004 -0.007 0.018 |
| Br17 | 0.067 0.036 0.016 | 0.018 -0.018 -0.018 | 0.073 0.034 -0.031 | -0.234 0.046 0.248 | -0.139 0.029 0.147 |
| Br18 | 0.012 -0.047 0.035 | -0.059 -0.020 -0.020 | -0.048 -0.029 0.013 | -0.005 -0.016 -0.021 | 0.002 0.000 -0.008 |
| Br19 | 0.043 -0.007 -0.023 | 0.036 0.009 0.008 | 0.104 0.037 -0.018 | -0.199 -0.090 0.006 | -0.133 -0.057 0.008 |
| Br20 | -0.069 -0.018 -0.025 | 0.092 -0.001 -0.018 | 0.089 0.053 -0.009 | -0.002 0.038 0.005 | -0.003 0.022 -0.007 |
| Br21 | 0.188 -0.037 0.157 | 0.056 -0.034 0.055 | -0.037 0.058 -0.094 | 0.004 0.004 -0.002 | 0.000 0.000 0.002 |
| Br22 | 0.039 -0.013 0.000 | 0.010 -0.022 -0.012 | 0.017 0.012 0.001 | -0.020 0.001 -0.002 | 0.013 0.000 0.009 |
| Br23 | 0.136 0.051 0.008 | 0.043 -0.019 -0.024 | 0.019 0.029 -0.041 | -0.002 -0.005 0.011 | 0.008 -0.011 -0.009 |
| Br24 | -0.025 -0.020 0.037 | -0.116 -0.005 -0.003 | -0.059 -0.012 0.015 | -0.012 0.001 0.000 | 0.005 0.005 -0.002 |
| Br25 | 0.047 -0.079 0.002 | 0.029 -0.032 -0.017 | -0.070 0.057 -0.003 | -0.005 0.008 -0.028 | 0.002 -0.012 0.069 |
| Br26 | -0.026 -0.017 -0.021 | -0.085 0.000 -0.006 | -0.143 -0.036 -0.013 | -0.039 0.007 0.001 | 0.018 -0.015 -0.005 |
| Br27 | -0.065 -0.005 -0.022 | 0.047 0.058 -0.064 | 0.066 0.021 0.013 | -0.011 0.006 0.000 | -0.022 0.001 -0.001 |
| Br28 | -0.042 0.011 0.027 | 0.066 -0.046 0.030 | 0.062 0.004 0.012 | 0.002 -0.003 0.011 | 0.006 0.006 -0.005 |
| Br29 | -0.043 -0.011 -0.019 | -0.140 -0.005 -0.056 | -0.106 -0.019 0.049 | 0.020 0.004 -0.002 | -0.009 -0.001 0.001 |
| Br30 | -0.052 -0.006 0.009 | -0.012 0.054 0.039 | -0.102 -0.022 0.065 | 0.004 0.007 -0.010 | 0.002 0.004 -0.020 |
| Br31 | -0.019 -0.032 -0.022 | -0.067 -0.019 -0.003 | -0.134 -0.048 0.027 | 0.247 -0.052 -0.261 | -0.110 0.021 0.117 |
| Br32 | -0.059 0.005 -0.034 | 0.022 0.050 -0.018 | -0.010 0.038 -0.029 | 0.001 0.008 0.018 | -0.006 -0.013 -0.012 |
| Br33 | 0.008 0.012 0.019 | -0.056 0.002 0.015 | -0.123 -0.057 0.088 | 0.216 0.096 -0.010 | -0.083 -0.039 0.000 |
| Br34 | 0.114 0.009 -0.002 | 0.015 0.016 0.031 | -0.122 -0.070 0.029 | 0.004 -0.041 0.003 | 0.000 0.019 0.008 |
| Br35 | -0.046 -0.011 -0.033 | -0.192 0.052 -0.166 | 0.009 -0.117 0.091 | -0.002 -0.002 -0.001 | 0.004 0.003 -0.003 |
| Br36 | -0.012 -0.015 -0.012 | -0.041 0.023 0.008 | -0.106 -0.046 0.012 | -0.002 0.000 -0.008 | -0.025 0.001 -0.005 |
| Br37 | -0.031 -0.041 -0.029 | -0.142 -0.032 0.003 | -0.048 -0.031 -0.009 | -0.006 0.012 0.003 | -0.006 0.002 0.013 |
| Br38 | -0.087 0.006 -0.022 | 0.080 0.019 -0.030 | 0.017 0.027 -0.013 | 0.001 -0.005 0.002 | -0.015 -0.001 0.001 |
| Br39 | -0.011 -0.048 0.063 | -0.080 -0.033 0.014 | -0.099 -0.019 -0.075 | -0.014 -0.001 -0.001 | 0.021 -0.008 0.001 |
| Br40 | -0.060 0.008 0.005 | 0.063 0.013 0.022 | 0.059 0.013 -0.058 | 0.003 0.009 0.004 | -0.046 0.012 0.003 |
| Br41 | 0.072 0.055 -0.045 | 0.031 -0.024 0.050 | 0.022 0.003 0.050 | 0.025 -0.006 0.001 | 0.002 0.004 0.000 |
| Br42 | 0.076 -0.055 0.007 | 0.007 0.014 -0.037 | 0.018 -0.025 -0.060 | -0.006 -0.003 -0.002 | -0.001 -0.005 0.012 |
| La1 | -0.154 0.026 -0.027 | 0.100 0.060 -0.046 | 0.036 0.042 -0.001 | -0.002 0.007 0.000 | 0.017 0.013 0.013 |
| La2 | -0.089 -0.007 0.022 | 0.128 0.040 0.040 | 0.084 0.029 0.065 | -0.003 -0.002 0.003 | 0.007 -0.033 0.011 |
| La3 | -0.011 -0.069 0.051 | -0.183 -0.008 0.001 | -0.065 -0.040 -0.041 | 0.016 0.008 0.012 | -0.007 -0.014 -0.007 |
| La4 | -0.067 -0.033 -0.046 | -0.144 -0.026 -0.003 | -0.192 -0.076 -0.024 | 0.007 -0.026 0.008 | 0.000 0.016 -0.009 |
| Ce1 | 0.169 0.042 -0.026 | 0.085 -0.053 0.046 | 0.020 0.001 0.035 | -0.014 -0.015 -0.011 | -0.010 -0.001 -0.007 |
| Ce2 | 0.161 0.048 0.031 | 0.016 -0.015 -0.038 | 0.128 0.065 -0.021 | -0.004 0.029 -0.011 | -0.005 0.013 -0.002 |
| Pb1 | -0.075 0.065 -0.073 | -0.401 0.285 -0.058 | 0.044 -0.478 -0.009 | -0.007 -0.004 0.008 | 0.004 -0.002 -0.003 |
| Pb2 | 0.281 -0.132 0.027 | 0.047 -0.054 0.068 | 0.098 0.003 0.008 | -0.003 -0.010 -0.013 | 0.005 -0.002 -0.020 |
| Pb3 | -0.310 0.216 -0.013 | 0.267 -0.204 0.095 | 0.014 0.262 0.098 | 0.000 0.004 -0.002 | -0.008 -0.002 0.009 |
| Pb4 | -0.100 0.016 0.048 | -0.264 0.139 -0.060 | -0.154 -0.078 0.128 | -0.003 0.006 0.024 | -0.005 -0.007 0.000 |
| Pb5 | 0.387 -0.277 0.085 | 0.138 -0.083 -0.034 | -0.066 0.222 -0.112 | 0.007 0.000 -0.007 | 0.004 0.004 -0.005 |
| Pb6 | -0.176 0.106 -0.075 | 0.218 -0.086 -0.009 | 0.077 0.033 -0.116 | 0.006 0.003 -0.012 | 0.000 0.010 0.022 |

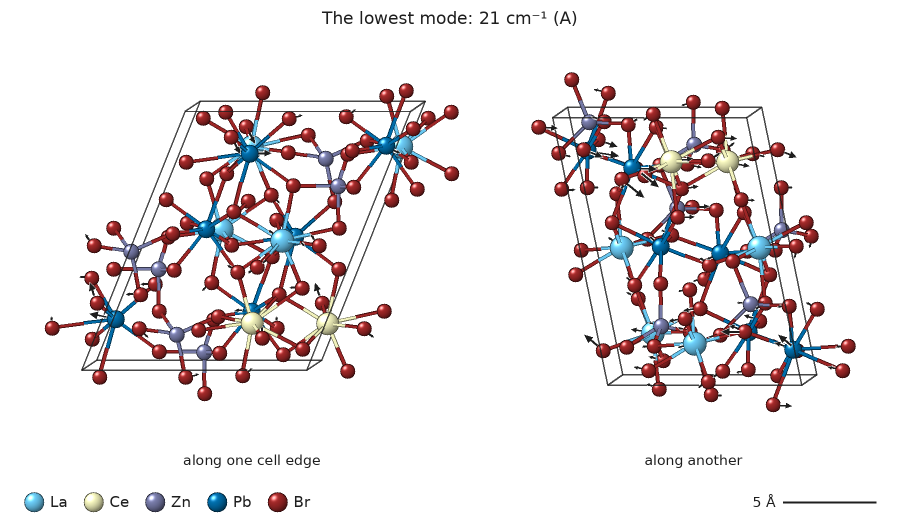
The lowest mode of polymorph F1 of La2CeZn3Pb3Br21, at 21 cm⁻¹ (A). Its kinetic energy and motion: Pb 55%, Br 33%. The arrows give the atoms' displacements, much enlarged and seen along two edges of the cell. Those under 15% of the largest are left out.

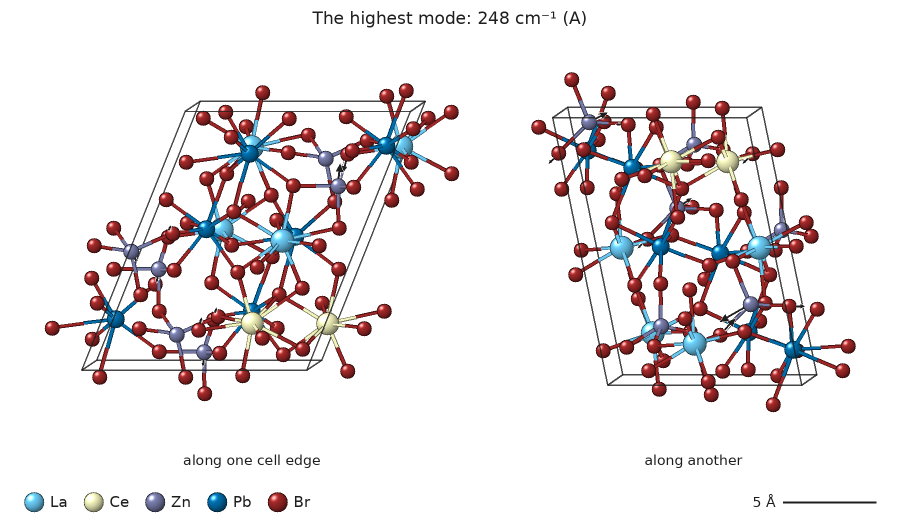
The highest mode of polymorph F1 of La2CeZn3Pb3Br21, at 248 cm⁻¹ (A). Its kinetic energy and motion: Zn 62%, Br 38%; stretches Zn–Br out of phase. The arrows give the atoms' displacements, much enlarged and seen along two edges of the cell. Those under 15% of the largest are left out.

### Convergence and error bars

To test the settings, a mode was frozen in, by 0.03 Å for the atom that moves most, in both senses. The table has its normal coordinate Q in Å √amu, and the returned forces projected on it, in eV/(Å √amu). The frequency is 521.47 times the root of (F₋ − F₊)/2Q.

| Mode | k-mesh | Cutoff (eV) | Q | F₊ | F₋ | cm⁻¹ |
| --- | --- | --- | --- | --- | --- | --- |
| 31 cm⁻¹ (A) | 3×2×2 | 500 | 1.08694 | -0.004010 | 0.003781 | 31.22 |
| 31 cm⁻¹ (A) | 4×3×3 | 500 | 1.08694 | -0.004014 | 0.003780 | 31.22 |
| 31 cm⁻¹ (A) | 3×2×2 | 650 | 1.08694 | -0.003983 | 0.003801 | 31.20 |
| 248 cm⁻¹ (A) | 3×2×2 | 500 | 0.36669 | -0.085173 | 0.080847 | 248.11 |
| 248 cm⁻¹ (A) | 4×3×3 | 500 | 0.36669 | -0.085173 | 0.080847 | 248.11 |
| 248 cm⁻¹ (A) | 3×2×2 | 650 | 0.36669 | -0.085185 | 0.080847 | 248.12 |

So the mode at 31 cm⁻¹ (A) moves by 0.01 for the finer mesh, 0.01 for the higher cutoff, 0.01 for freezing the mode in place of single atoms and 0.30 for the noise in the force constants, which add in quadrature to ±0.3 cm⁻¹.

So the mode at 248 cm⁻¹ (A) moves by 0.00 for the finer mesh, 0.01 for the higher cutoff, 0.46 for freezing the mode in place of single atoms and 0.03 for the noise in the force constants, which add in quadrature to ±0.5 cm⁻¹.

The error bars are numerical, and rounded up. They leave out the functional's own error, which is usually the larger, and all effects of temperature.

### Against the learned potential

The search for structures calculated the same modes in its learned interatomic potential, which is neither PET-MAD nor PET-OMat, and returned the frequencies in the last column.

| Place | DFT (cm⁻¹) | Potential (cm⁻¹) |
| --- | --- | --- |
| 1 | 21 | 20 |
| 2 | 21 | 21 |
| 3 | 29 | 28 |
| 4 | 29 | 28 |
| 5 | 30 | 30 |
| 6 | 30 | 31 |
| 7 | 31 | 31 |
| 8 | 31 | 32 |
| 9 | 33 | 34 |
| 10 | 34 | 34 |
| 11 | 34 | 34 |
| 12 | 35 | 35 |
| 13 | 37 | 37 |
| 14 | 37 | 37 |
| 15 | 38 | 38 |
| 16 | 39 | 39 |
| 17 | 40 | 40 |
| 18 | 40 | 40 |
| 19 | 42 | 42 |
| 20 | 43 | 43 |
| 21 | 43 | 43 |
| 22 | 43 | 43 |
| 23 | 45 | 44 |
| 24 | 45 | 45 |
| 25 | 45 | 45 |
| 26 | 48 | 47 |
| 27 | 48 | 48 |
| 28 | 48 | 48 |
| 29 | 49 | 50 |
| 30 | 49 | 50 |
| 31 | 49 | 50 |
| 32 | 50 | 50 |
| 33 | 51 | 51 |
| 34 | 52 | 52 |
| 35 | 52 | 52 |
| 36 | 52 | 53 |
| 37 | 52 | 53 |
| 38 | 54 | 55 |
| 39 | 55 | 55 |
| 40 | 55 | 56 |
| 41 | 57 | 57 |
| 42 | 57 | 57 |
| 43 | 58 | 58 |
| 44 | 58 | 59 |
| 45 | 58 | 59 |
| 46 | 60 | 60 |
| 47 | 60 | 60 |
| 48 | 61 | 62 |
| 49 | 61 | 62 |
| 50 | 62 | 62 |
| 51 | 64 | 64 |
| 52 | 64 | 64 |
| 53 | 64 | 64 |
| 54 | 65 | 66 |
| 55 | 65 | 66 |
| 56 | 66 | 66 |
| 57 | 67 | 68 |
| 58 | 68 | 69 |
| 59 | 68 | 69 |
| 60 | 71 | 71 |
| 61 | 71 | 72 |
| 62 | 71 | 73 |
| 63 | 72 | 73 |
| 64 | 72 | 73 |
| 65 | 73 | 73 |
| 66 | 76 | 77 |
| 67 | 77 | 78 |
| 68 | 78 | 78 |
| 69 | 79 | 79 |
| 70 | 80 | 81 |
| 71 | 80 | 81 |
| 72 | 81 | 83 |
| 73 | 83 | 83 |
| 74 | 83 | 84 |
| 75 | 84 | 84 |
| 76 | 84 | 85 |
| 77 | 84 | 86 |
| 78 | 85 | 86 |
| 79 | 85 | 87 |
| 80 | 85 | 87 |
| 81 | 89 | 89 |
| 82 | 89 | 90 |
| 83 | 89 | 90 |
| 84 | 90 | 91 |
| 85 | 91 | 92 |
| 86 | 91 | 92 |
| 87 | 91 | 94 |
| 88 | 92 | 94 |
| 89 | 92 | 94 |
| 90 | 93 | 95 |
| 91 | 96 | 98 |
| 92 | 96 | 99 |
| 93 | 96 | 100 |
| 94 | 100 | 101 |
| 95 | 100 | 102 |
| 96 | 100 | 103 |
| 97 | 101 | 104 |
| 98 | 102 | 104 |
| 99 | 102 | 104 |
| 100 | 105 | 108 |
| 101 | 106 | 109 |
| 102 | 107 | 110 |
| 103 | 109 | 112 |
| 104 | 109 | 112 |
| 105 | 109 | 113 |
| 106 | 111 | 114 |
| 107 | 111 | 114 |
| 108 | 111 | 114 |
| 109 | 112 | 115 |
| 110 | 113 | 115 |
| 111 | 113 | 116 |
| 112 | 115 | 119 |
| 113 | 117 | 122 |
| 114 | 117 | 122 |
| 115 | 121 | 125 |
| 116 | 121 | 126 |
| 117 | 122 | 127 |
| 118 | 124 | 129 |
| 119 | 126 | 131 |
| 120 | 127 | 132 |
| 121 | 127 | 132 |
| 122 | 128 | 133 |
| 123 | 128 | 134 |
| 124 | 128 | 134 |
| 125 | 129 | 134 |
| 126 | 131 | 136 |
| 127 | 132 | 137 |
| 128 | 134 | 139 |
| 129 | 134 | 141 |
| 130 | 136 | 142 |
| 131 | 136 | 142 |
| 132 | 136 | 142 |
| 133 | 139 | 144 |
| 134 | 140 | 145 |
| 135 | 140 | 145 |
| 136 | 144 | 147 |
| 137 | 144 | 147 |
| 138 | 144 | 147 |
| 139 | 147 | 151 |
| 140 | 148 | 152 |
| 141 | 148 | 152 |
| 142 | 150 | 154 |
| 143 | 151 | 154 |
| 144 | 151 | 156 |
| 145 | 152 | 157 |
| 146 | 154 | 159 |
| 147 | 154 | 159 |
| 148 | 155 | 160 |
| 149 | 158 | 162 |
| 150 | 159 | 163 |
| 151 | 159 | 163 |
| 152 | 162 | 165 |
| 153 | 162 | 166 |
| 154 | 162 | 166 |
| 155 | 165 | 167 |
| 156 | 166 | 171 |
| 157 | 167 | 172 |
| 158 | 172 | 176 |
| 159 | 172 | 176 |
| 160 | 176 | 180 |
| 161 | 176 | 181 |
| 162 | 178 | 182 |
| 163 | 185 | 190 |
| 164 | 185 | 190 |
| 165 | 185 | 190 |
| 166 | 202 | 205 |
| 167 | 203 | 206 |
| 168 | 204 | 207 |
| 169 | 214 | 220 |
| 170 | 214 | 221 |
| 171 | 216 | 222 |
| 172 | 229 | 233 |
| 173 | 234 | 238 |
| 174 | 235 | 239 |
| 175 | 246 | 250 |
| 176 | 247 | 252 |
| 177 | 248 | 252 |

Paired in order of frequency, the learned potential's 177 optical modes differ from DFT's by 3 cm⁻¹ in root mean square, and by 7 at most. Above 100 cm⁻¹ the potential is 2.8% higher at the median. Its lowest is 20 cm⁻¹ and its highest 252. Each method is on its own relaxed cell.

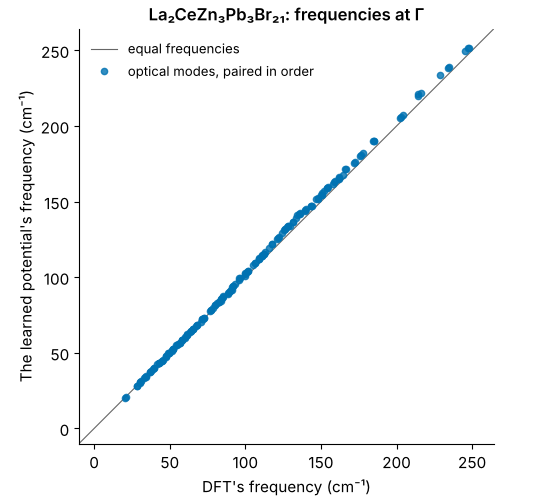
The optical frequencies at Γ of polymorph F1 of La2CeZn3Pb3Br21, in the learned potential against DFT, paired in order of frequency and not by symmetry. An imaginary frequency is drawn as negative.

```
Our DFT code, r²SCAN+rVV10+U with spin, the search for a lower electronic state: 60 atoms (P1 at rest), 2×2×2 k-points, 500 eV, 5.9 min on one NVIDIA GB200 GPU
Our DFT code, r²SCAN+rVV10+U with spin, a relaxation of the cell and the atoms: 60 atoms (P1 at rest), 3×2×2 k-points, 500 eV, 3.1 min on one NVIDIA GB200 GPU
Our DFT code, r²SCAN+rVV10+U with spin, the forces and stress at rest: 60 atoms (P1 at rest), 3×2×2 k-points, 500 eV, 25 s on one NVIDIA GB200 GPU
Our DFT code, r²SCAN+rVV10+U with spin, the forces of a displaced cell: 60 atoms (P1 at rest), 3×2×2 k-points, 500 eV, 24 s (median of 360 runs) on one NVIDIA GB200 GPU
Our DFT code, r²SCAN+rVV10+U with spin, the forces of a frozen mode: 60 atoms (P1 at rest), 3×2×2 k-points, 500 eV, 26 s (median of 4 runs) on one NVIDIA GB200 GPU
Our DFT code, r²SCAN+rVV10+U with spin, the forces of a frozen mode: 60 atoms (P1 at rest), 4×3×3 k-points, 500 eV, 51 s (median of 4 runs) on one NVIDIA GB200 GPU
Our DFT code, r²SCAN+rVV10+U with spin, the forces of a frozen mode: 60 atoms (P1 at rest), 3×2×2 k-points, 650 eV, 38 s (median of 4 runs) on one NVIDIA GB200 GPU
```

### Limits

Only Γ was calculated, so these modes say nothing of distortions that enlarge the cell. They are harmonic, at 0 K.

## Permittivity and Born charges: polymorph F1 of La2CeZn3Pb3Br21

The state of this polymorph that was run is F1-1.

### The electrons' response

A steady field polarises the electrons while the nuclei stay where they are. Density-functional perturbation theory gives that response, local fields included, here in HSE06 in our DFT code, starting from a mesh of 2×2×2 k-points. The cell is the one that was relaxed for the vibrations, in r²SCAN+rVV10 with a Hubbard U of 3.99 eV on Ce, and the axes are its Cartesian ones. The gap in this run is 4.22 eV. Our DFT code warns that this mesh is coarse for a field, which can put ε∞ off by several percent.

It printed the following, with the sites numbered from 0 in the order Zn1, Zn2, Zn3, Zn4, Zn5, Zn6, Br1, Br2, Br3, Br4, Br5, Br6, Br7, Br8, Br9, Br10, Br11, Br12, Br13, Br14, Br15, Br16, Br17, Br18, Br19, Br20, Br21, Br22, Br23, Br24, Br25, Br26, Br27, Br28, Br29, Br30, Br31, Br32, Br33, Br34, Br35, Br36, Br37, Br38, Br39, Br40, Br41, Br42, La1, La2, La3, La4, Ce1, Ce2, Pb1, Pb2, Pb3, Pb4, Pb5, Pb6.

```
  ε∞ (high-frequency dielectric tensor):
        4.132330     0.028651    -0.076299
        0.028716     4.293446     0.019802
       -0.076220     0.019757     4.265747
  Born effective charges Z* (e; rows j = field, columns β = displacement):
    site 0:
         1.97664    0.11103   -0.35950
        -0.03152    2.29867    0.37772
         0.27932    0.27943    2.09231
    site 1:
         1.61090   -0.19885   -0.15496
        -0.13166    2.68591    0.23814
        -0.28814   -0.31182    2.44884
    site 2:
         1.98757    0.10926   -0.36764
        -0.04007    2.30232    0.38624
         0.27226    0.27766    2.08339
    site 3:
         1.59406   -0.19067   -0.14795
        -0.11970    2.71541    0.23923
        -0.27896   -0.31327    2.43306
    site 4:
         1.97229    0.11172   -0.36652
        -0.02986    2.30489    0.38965
         0.27052    0.29350    2.08326
    site 5:
         1.60850   -0.19888   -0.15060
        -0.12933    2.68583    0.23502
        -0.28680   -0.31223    2.43729
    site 6:
        -2.58119    0.18895   -0.16035
         0.34432   -1.29772    0.22045
        -0.12314    0.06493   -0.70388
    site 7:
        -0.59671   -0.24186    0.17668
        -0.28395   -1.26673    0.60577
         0.22546    0.42978   -2.32886
    site 8:
        -1.21462    0.40974    0.51404
         0.48823   -1.42401   -0.36563
         0.37636   -0.33169   -0.88341
    site 9:
        -0.95129   -0.41056   -0.07376
        -0.34713   -1.35633    0.32985
        -0.27197    0.33518   -2.37055
    site 10:
        -1.09533   -0.44605   -0.32199
        -0.61446   -1.26792   -0.69949
        -0.45617   -0.68436   -1.30286
    site 11:
        -0.56569   -0.10987    0.07725
         0.01488   -2.05214    0.27921
         0.03442    0.22858   -1.72327
    site 12:
        -2.95169    0.11469   -0.05232
         0.16306   -0.83009    0.17407
         0.00372    0.13588   -0.71576
    site 13:
        -0.85213   -0.17247    0.18974
        -0.03773   -1.21480    0.01148
         0.03431   -0.01639   -1.41686
    site 14:
        -1.82173    0.29199    0.28150
         0.29736   -1.40193   -0.13396
         0.23539   -0.11512   -1.43388
    site 15:
        -1.66813    0.29009    0.36626
         0.24583   -1.59896   -0.04358
         0.36424   -0.03944   -1.52345
    site 16:
        -0.44235    0.00663   -0.07686
        -0.02919   -1.15865   -0.74553
        -0.00998   -0.52025   -2.06191
    site 17:
        -1.66027   -0.06642    0.13180
        -0.13330   -1.99539   -0.32654
         0.13243   -0.30523   -0.70062
    site 18:
        -0.44586    0.00827   -0.07343
        -0.02813   -1.15173   -0.74607
        -0.00425   -0.51922   -2.07302
    site 19:
        -0.94137   -0.36787    0.14951
        -0.30339   -1.24061    0.62455
        -0.05119    0.56915   -2.44842
    site 20:
        -2.61844    0.17049   -0.14220
         0.33368   -1.28845    0.20929
        -0.11182    0.06125   -0.68559
    site 21:
        -0.60884   -0.24443    0.18390
        -0.28524   -1.28268    0.61160
         0.23153    0.42916   -2.30389
    site 22:
        -1.22147    0.42340    0.52024
         0.50191   -1.44219   -0.37073
         0.37756   -0.32935   -0.87744
    site 23:
        -0.93099   -0.40073   -0.08246
        -0.33679   -1.34002    0.34766
        -0.28598    0.34511   -2.39126
    site 24:
        -1.10108   -0.45197   -0.32567
        -0.61610   -1.26326   -0.69655
        -0.45576   -0.68017   -1.29893
    site 25:
        -0.56672   -0.10973    0.07875
         0.01692   -2.05187    0.26960
         0.03449    0.22256   -1.71429
    site 26:
        -2.99997    0.11003   -0.02934
         0.16454   -0.82496    0.16949
         0.03001    0.13019   -0.69858
    site 27:
        -0.84973   -0.16825    0.18626
        -0.03928   -1.22316    0.01248
         0.03099   -0.01843   -1.41288
    site 28:
        -1.86307    0.33511    0.29301
         0.34015   -1.42749   -0.13503
         0.25285   -0.11390   -1.41514
    site 29:
        -1.64933    0.26662    0.35933
         0.22526   -1.57145   -0.03764
         0.34830   -0.03078   -1.52907
    site 30:
        -0.44416    0.00558   -0.08080
        -0.02837   -1.15460   -0.74186
        -0.00745   -0.51684   -2.05803
    site 31:
        -1.66177   -0.08117    0.13309
        -0.13022   -1.98217   -0.33013
         0.12443   -0.30430   -0.69949
    site 32:
        -1.44455    0.21550    0.00510
         0.09785   -1.69242    0.13600
        -0.03071    0.17894   -0.66410
    site 33:
        -0.92237   -0.36501    0.12780
        -0.29763   -1.24213    0.65232
        -0.06431    0.58559   -2.46120
    site 34:
        -2.57978    0.18939   -0.15363
         0.34467   -1.30713    0.22092
        -0.11838    0.06614   -0.70123
    site 35:
        -0.60649   -0.24226    0.18508
        -0.28523   -1.27963    0.61139
         0.23712    0.43547   -2.31836
    site 36:
        -1.21241    0.41454    0.51731
         0.49175   -1.42784   -0.36889
         0.37904   -0.33468   -0.88274
    site 37:
        -0.94645   -0.40637   -0.07098
        -0.34459   -1.35285    0.32952
        -0.27087    0.34228   -2.36659
    site 38:
        -1.09432   -0.45053   -0.32479
        -0.61796   -1.27135   -0.69946
        -0.45700   -0.68659   -1.30130
    site 39:
        -0.56394   -0.12150    0.07164
         0.01191   -2.04368    0.25920
         0.02702    0.21480   -1.73732
    site 40:
        -2.95060    0.11253   -0.05953
         0.15779   -0.82591    0.17309
        -0.00049    0.13406   -0.71836
    site 41:
        -0.85037   -0.17179    0.18716
        -0.03877   -1.21052    0.01645
         0.03162   -0.01432   -1.41966
    site 42:
        -1.82053    0.29254    0.28983
         0.30303   -1.39856   -0.13822
         0.24078   -0.11842   -1.43964
    site 43:
        -1.64930    0.26878    0.36598
         0.22926   -1.56784   -0.04002
         0.35286   -0.03271   -1.53035
    site 44:
        -1.44205    0.21548    0.00934
         0.09804   -1.68856    0.13397
        -0.02875    0.17376   -0.66237
    site 45:
        -1.66231   -0.07947    0.13872
        -0.12917   -1.98178   -0.33418
         0.12761   -0.30818   -0.70171
    site 46:
        -1.46118    0.21354    0.00445
         0.09638   -1.70026    0.13026
        -0.02535    0.17680   -0.66911
    site 47:
        -0.93169   -0.36382    0.15295
        -0.30668   -1.25036    0.63753
        -0.04985    0.57733   -2.45554
    site 48:
         4.14079    0.32780   -0.52921
        -0.03136    3.92633   -0.08653
         0.14086    0.03641    4.20094
    site 49:
         4.23007    0.09220   -0.43003
         0.00084    3.80295   -0.31561
         0.20554    0.31584    4.42121
    site 50:
         4.14218    0.32114   -0.52427
        -0.03927    3.91776   -0.10269
         0.14772    0.04016    4.21520
    site 51:
         4.22684    0.09478   -0.44070
         0.00480    3.80958   -0.31755
         0.19606    0.30841    4.40775
    site 52:
         4.21827    0.30488   -0.53460
        -0.07087    3.93698   -0.07531
         0.14225    0.05274    4.22039
    site 53:
         4.23313    0.03172   -0.42790
        -0.04244    3.86260   -0.32692
         0.19778    0.31614    4.42169
    site 54:
         3.48056    0.01123    0.04921
         0.31908    3.56916   -0.14377
        -0.36180    0.08246    3.55682
    site 55:
         3.36008    0.00486    0.19935
        -0.00226    3.46136   -0.13343
        -0.44051   -0.34068    3.55425
    site 56:
         3.47352    0.00729    0.06405
         0.32197    3.58288   -0.15470
        -0.35725    0.07692    3.55178
    site 57:
         3.32904   -0.01343    0.21040
        -0.01783    3.46688   -0.13699
        -0.42909   -0.35143    3.56523
    site 58:
         3.51966    0.02021    0.05231
         0.32462    3.56499   -0.15466
        -0.38006    0.08451    3.53632
    site 59:
         3.33815   -0.01802    0.18995
        -0.01868    3.45560   -0.13048
        -0.43882   -0.35134    3.57119
  Z* charge neutrality: 1.751e-4 e pre-enforcement
```

The principal values of the electronic permittivity ε∞ are 4.092, 4.294 and 4.306, with a mean of 4.231. Their square roots, 2.023, 2.072 and 2.075, are the refractive indices well below the gap and above the vibrations.

The log of the vibrations tells of the spins and the U.

With spin, this code has no perturbation theory for an electric field in r²SCAN, so that is in the hybrid HSE06, without a U, on the same structure and in the same spin order.

### Born charges

A Born charge Z*(αβ) is the dipole along α that appears for each Å that the atom moves along β, which is also the force along β in a field along α. The charges have to sum to zero over the cell. Our DFT code's raw ones missed that by 0.00018 e, which it took off itself. The printed tensors come to the following in e, for one atom of each site:

| Site | Atoms | Mean | Principal values of the symmetric part |
| --- | --- | --- | --- |
| Zn1 | 1 | 2.123 | 1.83 2.00 2.54 |
| Zn2 | 1 | 2.249 | 1.53 2.50 2.71 |
| Zn3 | 1 | 2.124 | 1.82 2.01 2.54 |
| Zn4 | 1 | 2.248 | 1.52 2.48 2.74 |
| Zn5 | 1 | 2.120 | 1.81 2.00 2.55 |
| Zn6 | 1 | 2.244 | 1.53 2.49 2.71 |
| Br1 | 1 | -1.528 | -2.65 -1.27 -0.67 |
| Br2 | 1 | -1.397 | -2.58 -1.11 -0.51 |
| Br3 | 1 | -1.174 | -2.04 -0.91 -0.57 |
| Br4 | 1 | -1.559 | -2.47 -1.54 -0.66 |
| Br5 | 1 | -1.222 | -2.32 -0.80 -0.55 |
| Br6 | 1 | -1.447 | -2.19 -1.59 -0.56 |
| Br7 | 1 | -1.499 | -2.96 -0.93 -0.61 |
| Br8 | 1 | -1.161 | -1.44 -1.24 -0.80 |
| Br9 | 1 | -1.553 | -2.10 -1.31 -1.25 |
| Br10 | 1 | -1.597 | -2.09 -1.53 -1.17 |
| Br11 | 1 | -1.221 | -2.39 -0.83 -0.44 |
| Br12 | 1 | -1.452 | -2.08 -1.67 -0.61 |
| Br13 | 1 | -1.224 | -2.40 -0.83 -0.44 |
| Br14 | 1 | -1.543 | -2.71 -1.25 -0.67 |
| Br15 | 1 | -1.531 | -2.68 -1.26 -0.65 |
| Br16 | 1 | -1.398 | -2.57 -1.11 -0.52 |
| Br17 | 1 | -1.180 | -2.07 -0.91 -0.57 |
| Br18 | 1 | -1.554 | -2.50 -1.52 -0.65 |
| Br19 | 1 | -1.221 | -2.32 -0.80 -0.55 |
| Br20 | 1 | -1.444 | -2.18 -1.59 -0.56 |
| Br21 | 1 | -1.508 | -3.01 -0.92 -0.60 |
| Br22 | 1 | -1.162 | -1.43 -1.25 -0.80 |
| Br23 | 1 | -1.569 | -2.17 -1.30 -1.24 |
| Br24 | 1 | -1.583 | -2.05 -1.53 -1.18 |
| Br25 | 1 | -1.219 | -2.38 -0.83 -0.44 |
| Br26 | 1 | -1.448 | -2.07 -1.67 -0.60 |
| Br27 | 1 | -1.267 | -1.79 -1.37 -0.64 |
| Br28 | 1 | -1.542 | -2.73 -1.24 -0.65 |
| Br29 | 1 | -1.529 | -2.65 -1.28 -0.67 |
| Br30 | 1 | -1.401 | -2.58 -1.11 -0.51 |
| Br31 | 1 | -1.174 | -2.05 -0.90 -0.57 |
| Br32 | 1 | -1.555 | -2.47 -1.53 -0.66 |
| Br33 | 1 | -1.222 | -2.33 -0.79 -0.55 |
| Br34 | 1 | -1.448 | -2.18 -1.61 -0.56 |
| Br35 | 1 | -1.498 | -2.96 -0.93 -0.61 |
| Br36 | 1 | -1.160 | -1.44 -1.23 -0.80 |
| Br37 | 1 | -1.553 | -2.10 -1.31 -1.24 |
| Br38 | 1 | -1.582 | -2.05 -1.52 -1.17 |
| Br39 | 1 | -1.264 | -1.78 -1.37 -0.64 |
| Br40 | 1 | -1.449 | -2.07 -1.67 -0.60 |
| Br41 | 1 | -1.277 | -1.79 -1.39 -0.65 |
| Br42 | 1 | -1.546 | -2.73 -1.25 -0.66 |
| La1 | 1 | 4.089 | 3.83 4.04 4.40 |
| La2 | 1 | 4.151 | 3.80 4.18 4.47 |
| La3 | 1 | 4.092 | 3.84 4.04 4.40 |
| La4 | 1 | 4.148 | 3.80 4.17 4.47 |
| Ce1 | 1 | 4.125 | 3.88 4.06 4.43 |
| Ce2 | 1 | 4.172 | 3.86 4.18 4.48 |
| Pb1 | 1 | 3.536 | 3.30 3.53 3.77 |
| Pb2 | 1 | 3.459 | 3.22 3.38 3.77 |
| Pb3 | 1 | 3.536 | 3.31 3.53 3.77 |
| Pb4 | 1 | 3.454 | 3.21 3.38 3.78 |
| Pb5 | 1 | 3.540 | 3.31 3.51 3.79 |
| Pb6 | 1 | 3.455 | 3.20 3.39 3.78 |

The mean Born charges are +2.18 on Zn (nominally +2), -1.40 on Br (nominally -1), +4.12 on La (nominally +3), +4.15 on Ce (nominally +3) and +3.50 on Pb (nominally +2). A Born charge differs from the ion's own charge because electrons shift along the bonds as their lengths change. The nominal charges are only those assumed for the formula, and needn't be the ions' own.

### The lattice's part

In a slow field the ions move too, along the modes that were calculated for the vibrations at Γ. A mode with the mass-weighted eigenvector e has the dipole p(α) = Σ Z*(αβ) e(β)/√m, summed over the atoms, and adds 4π(e²/4πε₀) p(α) p(β)/(V ω²) to the permittivity, where e²/4πε₀ = 14.400 eV Å.

For the mode that adds most, at 31 cm⁻¹ (A), |p|² is 0.10141 e²/amu, ω² is 0.00358 eV/Å²/amu and V is 1816.22 Å³. So it adds 4π × 14.400 × 0.10141/(1816.22 × 0.00358) = 2.822 to the trace, or 0.941 to the mean. All the real modes that carry a dipole follow.

| cm⁻¹ | Symmetry | Dipole p (e/√amu) | Δε xx | yy | zz | yz | xz | xy | Mean |
| --- | --- | --- | --- | --- | --- | --- | --- | --- | --- |
| 20.7 | A | 0.0067 0.0015 0.0018 | 0.003 | 0.000 | 0.000 | 0.000 | 0.001 | 0.001 | 0.001 |
| 20.8 | A | 0.0021 -0.0019 0.0004 | 0.000 | 0.000 | 0.000 | 0.000 | 0.000 | 0.000 | 0.000 |
| 28.5 | A | 0.0050 -0.0023 0.0023 | 0.001 | 0.000 | 0.000 | 0.000 | 0.000 | 0.000 | 0.000 |
| 28.6 | A | -0.0011 0.0048 -0.0001 | 0.000 | 0.001 | 0.000 | 0.000 | 0.000 | 0.000 | 0.000 |
| 30.2 | A | -0.0011 -0.0335 -0.0126 | 0.000 | 0.033 | 0.005 | 0.013 | 0.000 | 0.001 | 0.013 |
| 30.3 | A | 0.0195 -0.0455 -0.0088 | 0.011 | 0.061 | 0.002 | 0.012 | -0.005 | -0.026 | 0.025 |
| 30.6 | A | -0.0839 0.1770 0.0391 | 0.203 | 0.905 | 0.044 | 0.200 | -0.095 | -0.429 | 0.384 |
| 31.2 | A | -0.2218 0.2271 0.0256 | 1.369 | 1.435 | 0.018 | 0.162 | -0.158 | -1.401 | 0.941 |
| 33.3 | A | -0.0002 -0.0033 -0.0055 | 0.000 | 0.000 | 0.001 | 0.000 | 0.000 | 0.000 | 0.000 |
| 33.5 | A | -0.0019 -0.0032 -0.0012 | 0.000 | 0.000 | 0.000 | 0.000 | 0.000 | 0.000 | 0.000 |
| 34.2 | A | -0.0056 0.0073 0.0049 | 0.001 | 0.001 | 0.001 | 0.001 | -0.001 | -0.001 | 0.001 |
| 34.6 | A | 0.0033 -0.0019 -0.0005 | 0.000 | 0.000 | 0.000 | 0.000 | 0.000 | 0.000 | 0.000 |
| 36.9 | A | 0.0013 -0.0038 -0.0050 | 0.000 | 0.000 | 0.000 | 0.000 | 0.000 | 0.000 | 0.000 |
| 37.0 | A | 0.0003 -0.0041 0.0007 | 0.000 | 0.000 | 0.000 | 0.000 | 0.000 | 0.000 | 0.000 |
| 37.9 | A | 0.0150 0.0683 0.0522 | 0.004 | 0.088 | 0.051 | 0.067 | 0.015 | 0.019 | 0.048 |
| 39.0 | A | 0.0611 -0.1051 -0.0110 | 0.067 | 0.197 | 0.002 | 0.021 | -0.012 | -0.115 | 0.089 |
| 39.7 | A | 0.0053 0.0117 0.0046 | 0.000 | 0.002 | 0.000 | 0.001 | 0.000 | 0.001 | 0.001 |
| 39.8 | A | -0.0029 0.0032 0.0009 | 0.000 | 0.000 | 0.000 | 0.000 | 0.000 | 0.000 | 0.000 |
| 41.7 | A | -0.1348 0.0436 -0.0063 | 0.283 | 0.030 | 0.001 | -0.004 | 0.013 | -0.092 | 0.105 |
| 42.6 | A | -0.0126 0.0156 0.0044 | 0.002 | 0.004 | 0.000 | 0.001 | -0.001 | -0.003 | 0.002 |
| 42.8 | A | 0.0111 -0.0026 -0.0015 | 0.002 | 0.000 | 0.000 | 0.000 | 0.000 | 0.000 | 0.001 |
| 43.1 | A | 0.0790 -0.0676 -0.0299 | 0.091 | 0.066 | 0.013 | 0.029 | -0.034 | -0.078 | 0.057 |
| 44.9 | A | -0.0005 -0.0211 -0.0020 | 0.000 | 0.006 | 0.000 | 0.001 | 0.000 | 0.000 | 0.002 |
| 45.1 | A | 0.0044 0.0520 0.0104 | 0.000 | 0.036 | 0.001 | 0.007 | 0.001 | 0.003 | 0.013 |
| 45.3 | A | -0.0104 -0.0874 -0.0075 | 0.001 | 0.101 | 0.001 | 0.009 | 0.001 | 0.012 | 0.034 |
| 47.5 | A | -0.0411 0.0637 0.0004 | 0.020 | 0.049 | 0.000 | 0.000 | 0.000 | -0.031 | 0.023 |
| 47.6 | A | -0.0183 0.0272 0.0035 | 0.004 | 0.009 | 0.000 | 0.001 | -0.001 | -0.006 | 0.004 |
| 47.7 | A | -0.0338 0.0478 -0.0041 | 0.014 | 0.027 | 0.000 | -0.002 | 0.002 | -0.019 | 0.014 |
| 49.1 | A | 0.1576 0.1144 -0.0794 | 0.279 | 0.147 | 0.071 | -0.102 | -0.141 | 0.203 | 0.166 |
| 49.3 | A | -0.0049 0.0301 -0.0457 | 0.000 | 0.010 | 0.023 | -0.015 | 0.002 | -0.002 | 0.011 |
| 49.4 | A | -0.0201 -0.0022 -0.0084 | 0.004 | 0.000 | 0.001 | 0.000 | 0.002 | 0.000 | 0.002 |
| 49.7 | A | 0.0374 -0.1263 0.2279 | 0.015 | 0.175 | 0.569 | -0.315 | 0.093 | -0.052 | 0.253 |
| 51.3 | A | -0.0008 -0.0106 -0.0040 | 0.000 | 0.001 | 0.000 | 0.000 | 0.000 | 0.000 | 0.000 |
| 51.5 | A | 0.0010 0.0011 -0.0096 | 0.000 | 0.000 | 0.001 | 0.000 | 0.000 | 0.000 | 0.000 |
| 52.2 | A | -0.0885 -0.0128 -0.0898 | 0.078 | 0.002 | 0.080 | 0.011 | 0.079 | 0.011 | 0.053 |
| 52.3 | A | 0.0331 0.0128 0.0231 | 0.011 | 0.002 | 0.005 | 0.003 | 0.008 | 0.004 | 0.006 |
| 52.5 | A | 0.0165 0.0205 0.0111 | 0.003 | 0.004 | 0.001 | 0.002 | 0.002 | 0.003 | 0.003 |
| 54.0 | A | 0.1703 0.1501 0.1474 | 0.269 | 0.209 | 0.201 | 0.205 | 0.233 | 0.237 | 0.227 |
| 55.0 | A | 0.0137 0.0133 0.0098 | 0.002 | 0.002 | 0.001 | 0.001 | 0.001 | 0.002 | 0.001 |
| 55.2 | A | -0.0046 0.0003 -0.0039 | 0.000 | 0.000 | 0.000 | 0.000 | 0.000 | 0.000 | 0.000 |
| 56.7 | A | -0.0025 -0.0015 -0.0106 | 0.000 | 0.000 | 0.001 | 0.000 | 0.000 | 0.000 | 0.000 |
| 56.9 | A | -0.0043 -0.0007 0.0067 | 0.000 | 0.000 | 0.000 | 0.000 | 0.000 | 0.000 | 0.000 |
| 58.2 | A | 0.0338 -0.0633 0.4390 | 0.009 | 0.032 | 1.543 | -0.223 | 0.119 | -0.017 | 0.528 |
| 58.3 | A | 0.0083 -0.0306 0.1817 | 0.001 | 0.007 | 0.263 | -0.044 | 0.012 | -0.002 | 0.090 |
| 58.4 | A | 0.0092 -0.0479 0.2484 | 0.001 | 0.018 | 0.490 | -0.094 | 0.018 | -0.003 | 0.170 |
| 59.9 | A | 0.0090 0.0247 -0.0342 | 0.001 | 0.005 | 0.009 | -0.006 | -0.002 | 0.002 | 0.005 |
| 60.0 | A | -0.0173 -0.0205 -0.0148 | 0.002 | 0.003 | 0.002 | 0.002 | 0.002 | 0.003 | 0.002 |
| 61.2 | A | 0.0130 0.0250 -0.0042 | 0.001 | 0.005 | 0.000 | -0.001 | 0.000 | 0.002 | 0.002 |
| 61.3 | A | 0.2495 0.3685 0.0641 | 0.450 | 0.980 | 0.030 | 0.171 | 0.115 | 0.664 | 0.487 |
| 61.7 | A | 0.0261 0.0338 0.0131 | 0.005 | 0.008 | 0.001 | 0.003 | 0.002 | 0.006 | 0.005 |
| 63.6 | A | 0.0525 0.0928 -0.1318 | 0.018 | 0.058 | 0.116 | -0.082 | -0.046 | 0.033 | 0.064 |
| 63.8 | A | -0.0302 -0.0465 0.0465 | 0.006 | 0.014 | 0.014 | -0.014 | -0.009 | 0.009 | 0.012 |
| 64.0 | A | 0.0687 0.1053 -0.1182 | 0.031 | 0.073 | 0.092 | -0.082 | -0.054 | 0.048 | 0.066 |
| 65.3 | A | 0.0450 0.0362 0.1628 | 0.013 | 0.008 | 0.169 | 0.037 | 0.047 | 0.010 | 0.063 |
| 65.5 | A | -0.0076 -0.0045 0.0120 | 0.000 | 0.000 | 0.001 | 0.000 | -0.001 | 0.000 | 0.000 |
| 65.6 | A | 0.0077 -0.0010 0.0251 | 0.000 | 0.000 | 0.004 | 0.000 | 0.001 | 0.000 | 0.001 |
| 67.2 | A | 0.2408 0.1101 0.1085 | 0.348 | 0.073 | 0.071 | 0.072 | 0.157 | 0.159 | 0.164 |
| 68.0 | A | -0.0158 -0.0136 -0.0021 | 0.001 | 0.001 | 0.000 | 0.000 | 0.000 | 0.001 | 0.001 |
| 68.0 | A | -0.0914 -0.0436 -0.0224 | 0.049 | 0.011 | 0.003 | 0.006 | 0.012 | 0.023 | 0.021 |
| 71.0 | A | -0.0958 -0.0808 0.1704 | 0.049 | 0.035 | 0.156 | -0.074 | -0.088 | 0.042 | 0.080 |
| 71.3 | A | -0.0126 -0.0097 -0.0097 | 0.001 | 0.000 | 0.001 | 0.001 | 0.001 | 0.001 | 0.001 |
| 71.4 | A | -0.0184 -0.0102 -0.0045 | 0.002 | 0.001 | 0.000 | 0.000 | 0.000 | 0.001 | 0.001 |
| 72.3 | A | -0.0106 -0.0324 -0.0945 | 0.001 | 0.005 | 0.046 | 0.016 | 0.005 | 0.002 | 0.017 |
| 72.4 | A | -0.0188 -0.0555 -0.1608 | 0.002 | 0.016 | 0.134 | 0.046 | 0.016 | 0.005 | 0.050 |
| 72.6 | A | -0.0276 -0.0307 -0.0484 | 0.004 | 0.005 | 0.012 | 0.008 | 0.007 | 0.004 | 0.007 |
| 76.4 | A | 0.1211 0.1777 0.1149 | 0.068 | 0.147 | 0.061 | 0.095 | 0.065 | 0.100 | 0.092 |
| 77.4 | A | -0.0052 -0.0073 -0.0084 | 0.000 | 0.000 | 0.000 | 0.000 | 0.000 | 0.000 | 0.000 |
| 77.5 | A | -0.0080 -0.0016 -0.0004 | 0.000 | 0.000 | 0.000 | 0.000 | 0.000 | 0.000 | 0.000 |
| 78.8 | A | -0.0203 0.0169 -0.0042 | 0.002 | 0.001 | 0.000 | 0.000 | 0.000 | -0.002 | 0.001 |
| 80.0 | A | 0.0061 0.0044 -0.0046 | 0.000 | 0.000 | 0.000 | 0.000 | 0.000 | 0.000 | 0.000 |
| 80.1 | A | -0.0139 -0.0086 -0.0096 | 0.001 | 0.000 | 0.000 | 0.000 | 0.001 | 0.001 | 0.001 |
| 81.2 | A | 0.3774 0.1753 0.0401 | 0.585 | 0.126 | 0.007 | 0.029 | 0.062 | 0.272 | 0.239 |
| 82.7 | A | -0.0135 -0.0101 -0.0018 | 0.001 | 0.000 | 0.000 | 0.000 | 0.000 | 0.001 | 0.000 |
| 82.8 | A | 0.0290 -0.0041 0.0000 | 0.003 | 0.000 | 0.000 | 0.000 | 0.000 | 0.000 | 0.001 |
| 83.7 | A | 0.1502 0.0680 0.1046 | 0.087 | 0.018 | 0.042 | 0.028 | 0.061 | 0.040 | 0.049 |
| 83.8 | A | -0.0072 0.0196 0.0279 | 0.000 | 0.001 | 0.003 | 0.002 | -0.001 | -0.001 | 0.002 |
| 84.0 | A | 0.0916 0.0469 0.0638 | 0.032 | 0.008 | 0.016 | 0.011 | 0.022 | 0.017 | 0.019 |
| 84.7 | A | -0.2649 0.0392 0.1035 | 0.265 | 0.006 | 0.040 | 0.015 | -0.104 | -0.039 | 0.104 |
| 85.2 | A | -0.0023 0.0022 0.0174 | 0.000 | 0.000 | 0.001 | 0.000 | 0.000 | 0.000 | 0.000 |
| 85.4 | A | -0.0107 -0.0089 -0.0040 | 0.000 | 0.000 | 0.000 | 0.000 | 0.000 | 0.000 | 0.000 |
| 88.7 | A | -0.1751 -0.0454 0.2730 | 0.105 | 0.007 | 0.257 | -0.043 | -0.164 | 0.027 | 0.123 |
| 88.9 | A | -0.0101 0.0331 -0.0192 | 0.000 | 0.004 | 0.001 | -0.002 | 0.001 | -0.001 | 0.002 |
| 89.0 | A | -0.0114 -0.0319 0.0641 | 0.000 | 0.003 | 0.014 | -0.007 | -0.002 | 0.001 | 0.006 |
| 89.6 | A | 0.1629 -0.1771 -0.0932 | 0.090 | 0.106 | 0.029 | 0.056 | -0.051 | -0.097 | 0.075 |
| 90.6 | A | 0.0154 -0.0138 -0.0147 | 0.001 | 0.001 | 0.001 | 0.001 | -0.001 | -0.001 | 0.001 |
| 90.9 | A | -0.0219 0.0171 -0.0097 | 0.002 | 0.001 | 0.000 | -0.001 | 0.001 | -0.001 | 0.001 |
| 91.5 | A | 0.0373 -0.0180 -0.0319 | 0.005 | 0.001 | 0.003 | 0.002 | -0.004 | -0.002 | 0.003 |
| 91.6 | A | -0.0091 0.0003 0.0127 | 0.000 | 0.000 | 0.001 | 0.000 | 0.000 | 0.000 | 0.000 |
| 91.8 | A | -0.0465 0.0233 0.0816 | 0.007 | 0.002 | 0.021 | 0.006 | -0.012 | -0.003 | 0.010 |
| 93.4 | A | -0.3946 0.1689 0.2797 | 0.484 | 0.089 | 0.243 | 0.147 | -0.343 | -0.207 | 0.272 |
| 95.6 | A | 0.0484 0.3690 -0.1726 | 0.007 | 0.403 | 0.088 | -0.189 | -0.025 | 0.053 | 0.166 |
| 96.1 | A | -0.0016 -0.0848 0.0216 | 0.000 | 0.021 | 0.001 | -0.005 | 0.000 | 0.000 | 0.007 |
| 96.2 | A | 0.0111 0.0764 -0.0245 | 0.000 | 0.017 | 0.002 | -0.005 | -0.001 | 0.002 | 0.006 |
| 99.6 | A | 0.1378 0.1160 0.0998 | 0.052 | 0.037 | 0.027 | 0.032 | 0.038 | 0.044 | 0.039 |
| 99.7 | A | 0.0708 0.0363 0.0361 | 0.014 | 0.004 | 0.004 | 0.004 | 0.007 | 0.007 | 0.007 |
| 100.0 | A | -0.0362 -0.0156 -0.0305 | 0.004 | 0.001 | 0.003 | 0.001 | 0.003 | 0.002 | 0.002 |
| 100.8 | A | 0.2144 -0.2497 -0.0389 | 0.122 | 0.166 | 0.004 | 0.026 | -0.022 | -0.143 | 0.098 |
| 102.0 | A | -0.0027 0.0014 0.0049 | 0.000 | 0.000 | 0.000 | 0.000 | 0.000 | 0.000 | 0.000 |
| 102.1 | A | 0.0002 -0.0130 -0.0095 | 0.000 | 0.000 | 0.000 | 0.000 | 0.000 | 0.000 | 0.000 |
| 105.3 | A | 0.1324 0.2306 0.3517 | 0.043 | 0.130 | 0.302 | 0.198 | 0.114 | 0.075 | 0.158 |
| 106.4 | A | -0.0003 -0.0059 -0.0104 | 0.000 | 0.000 | 0.000 | 0.000 | 0.000 | 0.000 | 0.000 |
| 106.7 | A | -0.0118 -0.0261 -0.0263 | 0.000 | 0.002 | 0.002 | 0.002 | 0.001 | 0.001 | 0.001 |
| 108.9 | A | -0.0581 0.0374 0.1341 | 0.008 | 0.003 | 0.041 | 0.011 | -0.018 | -0.005 | 0.017 |
| 109.1 | A | -0.0579 0.0357 0.1123 | 0.008 | 0.003 | 0.029 | 0.009 | -0.015 | -0.005 | 0.013 |
| 109.3 | A | 0.0175 -0.0268 -0.0349 | 0.001 | 0.002 | 0.003 | 0.002 | -0.001 | -0.001 | 0.002 |
| 110.9 | A | 0.0008 0.0624 -0.0475 | 0.000 | 0.009 | 0.005 | -0.007 | 0.000 | 0.000 | 0.005 |
| 111.0 | A | -0.0118 0.0786 -0.0514 | 0.000 | 0.014 | 0.006 | -0.009 | 0.001 | -0.002 | 0.007 |
| 111.3 | A | 0.0058 0.0238 -0.0131 | 0.000 | 0.001 | 0.000 | -0.001 | 0.000 | 0.000 | 0.001 |
| 112.4 | A | 0.0001 0.0027 0.0102 | 0.000 | 0.000 | 0.000 | 0.000 | 0.000 | 0.000 | 0.000 |
| 112.6 | A | -0.0082 -0.0026 -0.0168 | 0.000 | 0.000 | 0.001 | 0.000 | 0.000 | 0.000 | 0.000 |
| 113.0 | A | -0.1306 -0.0634 -0.0056 | 0.036 | 0.009 | 0.000 | 0.001 | 0.002 | 0.018 | 0.015 |
| 115.4 | A | -0.0808 0.0612 0.0162 | 0.013 | 0.008 | 0.001 | 0.002 | -0.003 | -0.010 | 0.007 |
| 117.3 | A | -0.0012 0.0252 -0.0118 | 0.000 | 0.001 | 0.000 | -0.001 | 0.000 | 0.000 | 0.001 |
| 117.5 | A | 0.0010 -0.0042 0.0087 | 0.000 | 0.000 | 0.000 | 0.000 | 0.000 | 0.000 | 0.000 |
| 121.2 | A | -0.0062 0.0581 -0.0260 | 0.000 | 0.006 | 0.001 | -0.003 | 0.000 | -0.001 | 0.003 |
| 121.4 | A | 0.0016 0.0461 -0.0412 | 0.000 | 0.004 | 0.003 | -0.003 | 0.000 | 0.000 | 0.002 |
| 122.2 | A | 0.0307 -0.5386 0.4715 | 0.002 | 0.526 | 0.403 | -0.461 | 0.026 | -0.030 | 0.310 |
| 124.4 | A | -0.1466 0.3803 0.0696 | 0.038 | 0.253 | 0.008 | 0.046 | -0.018 | -0.098 | 0.100 |
| 125.9 | A | -0.0633 -0.3486 -0.4034 | 0.007 | 0.208 | 0.278 | 0.240 | 0.044 | 0.038 | 0.164 |
| 126.5 | A | -0.0081 -0.0669 -0.0434 | 0.000 | 0.008 | 0.003 | 0.005 | 0.001 | 0.001 | 0.004 |
| 126.6 | A | -0.0186 -0.0365 -0.0508 | 0.001 | 0.002 | 0.004 | 0.003 | 0.002 | 0.001 | 0.002 |
| 127.7 | A | 0.0342 -0.6988 -0.4311 | 0.002 | 0.812 | 0.309 | 0.501 | -0.025 | -0.040 | 0.374 |
| 128.2 | A | 0.0132 -0.1172 -0.0550 | 0.000 | 0.023 | 0.005 | 0.011 | -0.001 | -0.003 | 0.009 |
| 128.4 | A | 0.0219 -0.0358 -0.0328 | 0.001 | 0.002 | 0.002 | 0.002 | -0.001 | -0.001 | 0.002 |
| 129.4 | A | -0.3520 0.0052 -0.0911 | 0.201 | 0.000 | 0.013 | -0.001 | 0.052 | -0.003 | 0.071 |
| 131.4 | A | -0.0037 -0.0253 -0.0134 | 0.000 | 0.001 | 0.000 | 0.001 | 0.000 | 0.000 | 0.000 |
| 131.6 | A | 0.0231 -0.0136 -0.0030 | 0.001 | 0.000 | 0.000 | 0.000 | 0.000 | 0.000 | 0.000 |
| 133.8 | A | 0.0218 0.0161 0.0341 | 0.001 | 0.000 | 0.002 | 0.001 | 0.001 | 0.001 | 0.001 |
| 134.0 | A | 0.0004 0.0023 0.0000 | 0.000 | 0.000 | 0.000 | 0.000 | 0.000 | 0.000 | 0.000 |
| 135.8 | A | -0.0804 0.0885 -0.1072 | 0.009 | 0.011 | 0.017 | -0.014 | 0.013 | -0.010 | 0.013 |
| 135.9 | A | 0.1181 -0.1462 0.1791 | 0.020 | 0.031 | 0.047 | -0.038 | 0.031 | -0.025 | 0.033 |
| 136.2 | A | 0.1080 -0.1556 0.1803 | 0.017 | 0.035 | 0.047 | -0.041 | 0.028 | -0.025 | 0.033 |
| 139.5 | A | 0.2965 0.0666 0.1855 | 0.122 | 0.006 | 0.048 | 0.017 | 0.077 | 0.028 | 0.059 |
| 139.7 | A | 0.0590 0.0215 0.0285 | 0.005 | 0.001 | 0.001 | 0.001 | 0.002 | 0.002 | 0.002 |
| 139.9 | A | -0.2716 -0.0600 -0.1734 | 0.102 | 0.005 | 0.042 | 0.014 | 0.065 | 0.023 | 0.050 |
| 143.7 | A | -0.2187 0.0535 0.1178 | 0.063 | 0.004 | 0.018 | 0.008 | -0.034 | -0.015 | 0.028 |
| 143.7 | A | -0.1357 0.0371 0.0587 | 0.024 | 0.002 | 0.005 | 0.003 | -0.010 | -0.007 | 0.010 |
| 143.9 | A | 0.0464 -0.0186 -0.0350 | 0.003 | 0.000 | 0.002 | 0.001 | -0.002 | -0.001 | 0.002 |
| 147.0 | A | -0.2459 0.4679 -0.2751 | 0.076 | 0.275 | 0.095 | -0.161 | 0.085 | -0.144 | 0.148 |
| 148.0 | A | 0.0050 -0.0316 0.0322 | 0.000 | 0.001 | 0.001 | -0.001 | 0.000 | 0.000 | 0.001 |
| 148.3 | A | 0.0311 0.0054 -0.0315 | 0.001 | 0.000 | 0.001 | 0.000 | -0.001 | 0.000 | 0.001 |
| 150.3 | A | 0.0709 0.0712 -0.1197 | 0.006 | 0.006 | 0.017 | -0.010 | -0.010 | 0.006 | 0.010 |
| 150.6 | A | 0.0950 0.0325 -0.1194 | 0.011 | 0.001 | 0.017 | -0.005 | -0.014 | 0.004 | 0.010 |
| 150.9 | A | -0.2799 -0.0152 0.2699 | 0.093 | 0.000 | 0.087 | -0.005 | -0.090 | 0.005 | 0.060 |
| 151.9 | A | 0.6111 0.2981 -0.7178 | 0.438 | 0.104 | 0.605 | -0.251 | -0.515 | 0.214 | 0.383 |
| 153.9 | A | 0.0413 -0.0078 0.0195 | 0.002 | 0.000 | 0.000 | 0.000 | 0.001 | 0.000 | 0.001 |
| 154.2 | A | 0.0868 0.0310 -0.0280 | 0.009 | 0.001 | 0.001 | -0.001 | -0.003 | 0.003 | 0.004 |
| 154.7 | A | 0.0269 -0.0615 0.2408 | 0.001 | 0.004 | 0.066 | -0.017 | 0.007 | -0.002 | 0.024 |
| 157.9 | A | 0.6013 0.0126 0.1790 | 0.393 | 0.000 | 0.035 | 0.002 | 0.117 | 0.008 | 0.143 |
| 158.9 | A | -0.0806 -0.0069 -0.0038 | 0.007 | 0.000 | 0.000 | 0.000 | 0.000 | 0.001 | 0.002 |
| 159.3 | A | 0.0854 -0.0066 0.0526 | 0.008 | 0.000 | 0.003 | 0.000 | 0.005 | -0.001 | 0.004 |
| 161.9 | A | -0.1079 0.0002 -0.1240 | 0.012 | 0.000 | 0.016 | 0.000 | 0.014 | 0.000 | 0.009 |
| 162.1 | A | 0.0367 0.0172 -0.0030 | 0.001 | 0.000 | 0.000 | 0.000 | 0.000 | 0.001 | 0.001 |
| 162.1 | A | 0.0345 0.0036 0.0112 | 0.001 | 0.000 | 0.000 | 0.000 | 0.000 | 0.000 | 0.000 |
| 164.6 | A | -0.2637 0.3028 -0.1880 | 0.070 | 0.092 | 0.035 | -0.057 | 0.050 | -0.080 | 0.066 |
| 166.1 | A | 0.0019 0.0211 -0.0237 | 0.000 | 0.000 | 0.001 | 0.000 | 0.000 | 0.000 | 0.000 |
| 166.7 | A | 0.0062 0.0061 0.0023 | 0.000 | 0.000 | 0.000 | 0.000 | 0.000 | 0.000 | 0.000 |
| 171.9 | A | 0.0046 -0.0053 -0.0006 | 0.000 | 0.000 | 0.000 | 0.000 | 0.000 | 0.000 | 0.000 |
| 172.2 | A | -0.0009 0.0024 -0.0072 | 0.000 | 0.000 | 0.000 | 0.000 | 0.000 | 0.000 | 0.000 |
| 176.1 | A | -0.0100 -0.0077 0.0032 | 0.000 | 0.000 | 0.000 | 0.000 | 0.000 | 0.000 | 0.000 |
| 176.2 | A | -0.0021 0.0034 -0.0010 | 0.000 | 0.000 | 0.000 | 0.000 | 0.000 | 0.000 | 0.000 |
| 177.7 | A | -0.1018 -0.0538 0.0139 | 0.009 | 0.002 | 0.000 | -0.001 | -0.001 | 0.005 | 0.004 |
| 184.5 | A | 0.0525 0.1583 -0.2119 | 0.002 | 0.020 | 0.036 | -0.027 | -0.009 | 0.007 | 0.019 |
| 184.9 | A | 0.0022 0.0051 -0.0043 | 0.000 | 0.000 | 0.000 | 0.000 | 0.000 | 0.000 | 0.000 |
| 185.1 | A | 0.0118 0.0397 -0.0560 | 0.000 | 0.001 | 0.002 | -0.002 | -0.001 | 0.000 | 0.001 |
| 202.3 | A | -0.0331 -0.0265 -0.0391 | 0.001 | 0.000 | 0.001 | 0.001 | 0.001 | 0.001 | 0.001 |
| 202.7 | A | -0.0036 -0.0033 -0.0090 | 0.000 | 0.000 | 0.000 | 0.000 | 0.000 | 0.000 | 0.000 |
| 204.1 | A | 0.3116 0.2249 0.3472 | 0.063 | 0.033 | 0.078 | 0.051 | 0.070 | 0.046 | 0.058 |
| 214.2 | A | -0.0020 0.0033 -0.0006 | 0.000 | 0.000 | 0.000 | 0.000 | 0.000 | 0.000 | 0.000 |
| 214.4 | A | -0.0011 0.0104 0.0066 | 0.000 | 0.000 | 0.000 | 0.000 | 0.000 | 0.000 | 0.000 |
| 216.1 | A | -0.2009 0.5486 0.3632 | 0.023 | 0.175 | 0.077 | 0.116 | -0.042 | -0.064 | 0.092 |
| 228.8 | A | -0.0400 -0.2827 0.4547 | 0.001 | 0.041 | 0.107 | -0.067 | -0.009 | 0.006 | 0.050 |
| 234.3 | A | 0.0007 -0.0076 -0.0011 | 0.000 | 0.000 | 0.000 | 0.000 | 0.000 | 0.000 | 0.000 |
| 234.6 | A | 0.0000 -0.0112 0.0181 | 0.000 | 0.000 | 0.000 | 0.000 | 0.000 | 0.000 | 0.000 |
| 245.6 | A | -0.4793 0.0678 0.1192 | 0.103 | 0.002 | 0.006 | 0.004 | -0.026 | -0.015 | 0.037 |
| 247.4 | A | 0.0091 0.0019 0.0004 | 0.000 | 0.000 | 0.000 | 0.000 | 0.000 | 0.000 | 0.000 |
| 247.7 | A | -0.0332 0.0039 0.0075 | 0.000 | 0.000 | 0.000 | 0.000 | 0.000 | 0.000 | 0.000 |

With ε∞, the static permittivity is:

```
11.865  -0.763  -0.266
-0.763  13.311   0.341
-0.266   0.341  12.327
```

Its principal values are 11.52, 12.22 and 13.76, with a mean of 12.50, of which the lattice gives 66%. It is the value at fixed cell shape, harmonic and at 0 K.

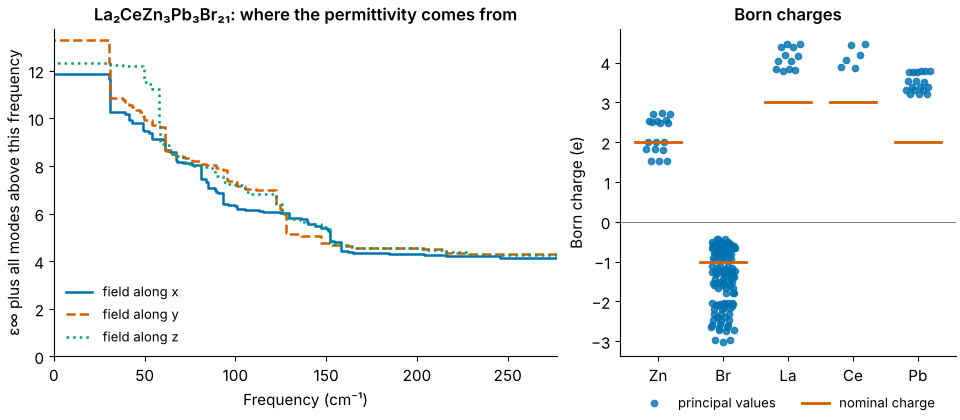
Left: the diagonal entries of the permittivity of polymorph F1 of La2CeZn3Pb3Br21, as ε∞ plus what each real polar mode adds, summed from the highest mode down, so that they reach the static values at zero frequency. Right: the three principal values of the Born charge of each site, by element.

### Longitudinal modes

A long longitudinal wave of polarisation carries its own field, which stiffens it. For a wave along the unit vector q, the dynamical matrix gains 4π(e²/4πε₀) (q·p)(q·p)′/(V q·ε∞·q) between any two polar modes. The table has the polar modes' frequencies in cm⁻¹, in order, without that field and for waves along each axis. A row needn't be one mode throughout, since the field mixes them.

| No field | q along x | q along y | q along z |
| --- | --- | --- | --- |
| 20.7 | 20.7 | 20.7 | 20.7 |
| 20.8 | 20.8 | 20.8 | 20.8 |
| 28.5 | 28.5 | 28.5 | 28.5 |
| 28.6 | 28.6 | 28.6 | 28.6 |
| 30.2 | 30.2 | 30.2 | 30.2 |
| 30.3 | 30.3 | 30.3 | 30.3 |
| 30.6 | 30.7 | 30.8 | 30.7 |
| 31.2 | 33.1 | 33.3 | 31.2 |
| 33.3 | 33.3 | 33.5 | 33.3 |
| 33.5 | 33.5 | 33.6 | 33.5 |
| 34.2 | 34.2 | 34.2 | 34.2 |
| 34.6 | 34.6 | 34.6 | 34.6 |
| 36.9 | 36.9 | 36.9 | 36.9 |
| 37.0 | 37.0 | 37.0 | 37.0 |
| 37.9 | 38.0 | 38.1 | 38.0 |
| 39.0 | 39.1 | 39.4 | 39.0 |
| 39.7 | 39.7 | 39.7 | 39.7 |
| 39.8 | 39.8 | 39.8 | 39.8 |
| 41.7 | 42.1 | 41.7 | 41.7 |
| 42.6 | 42.6 | 42.6 | 42.6 |
| 42.8 | 42.8 | 42.8 | 42.8 |
| 43.1 | 43.4 | 43.3 | 43.2 |
| 44.9 | 44.9 | 44.9 | 44.9 |
| 45.1 | 45.1 | 45.1 | 45.1 |
| 45.3 | 45.3 | 45.6 | 45.3 |
| 47.5 | 47.6 | 47.6 | 47.5 |
| 47.6 | 47.6 | 47.6 | 47.6 |
| 47.7 | 47.8 | 47.8 | 47.7 |
| 49.1 | 49.3 | 49.2 | 49.1 |
| 49.3 | 49.4 | 49.3 | 49.3 |
| 49.4 | 49.6 | 49.4 | 49.4 |
| 49.7 | 49.8 | 50.3 | 50.4 |
| 51.3 | 51.3 | 51.3 | 51.3 |
| 51.5 | 51.5 | 51.5 | 51.5 |
| 52.2 | 52.3 | 52.2 | 52.3 |
| 52.3 | 52.4 | 52.3 | 52.4 |
| 52.5 | 52.5 | 52.5 | 52.5 |
| 54.0 | 54.7 | 54.5 | 54.3 |
| 55.0 | 55.0 | 55.0 | 55.0 |
| 55.2 | 55.2 | 55.2 | 55.2 |
| 56.7 | 56.7 | 56.7 | 56.7 |
| 56.9 | 56.9 | 56.9 | 56.9 |
| 58.2 | 58.2 | 58.2 | 58.3 |
| 58.3 | 58.3 | 58.3 | 58.4 |
| 58.4 | 58.4 | 58.4 | 59.9 |
| 59.9 | 59.9 | 59.9 | 60.0 |
| 60.0 | 60.0 | 60.0 | 61.2 |
| 61.2 | 61.2 | 61.2 | 61.2 |
| 61.3 | 61.6 | 61.6 | 61.6 |
| 61.7 | 62.4 | 63.1 | 62.3 |
| 63.6 | 63.6 | 63.7 | 63.7 |
| 63.8 | 63.8 | 63.8 | 63.8 |
| 64.0 | 64.1 | 65.1 | 64.6 |
| 65.3 | 65.3 | 65.5 | 65.5 |
| 65.5 | 65.5 | 65.5 | 65.6 |
| 65.6 | 65.6 | 65.6 | 66.5 |
| 67.2 | 67.8 | 67.7 | 67.9 |
| 68.0 | 68.0 | 68.0 | 68.0 |
| 68.0 | 68.8 | 68.2 | 68.2 |
| 71.0 | 71.2 | 71.2 | 71.3 |
| 71.3 | 71.3 | 71.3 | 71.4 |
| 71.4 | 71.4 | 71.4 | 71.5 |
| 72.3 | 72.3 | 72.3 | 72.3 |
| 72.4 | 72.4 | 72.5 | 72.6 |
| 72.6 | 72.6 | 72.6 | 74.1 |
| 76.4 | 76.6 | 77.0 | 76.9 |
| 77.4 | 77.4 | 77.4 | 77.4 |
| 77.5 | 77.5 | 77.5 | 77.5 |
| 78.8 | 78.8 | 78.8 | 78.8 |
| 80.0 | 80.0 | 80.0 | 80.0 |
| 80.1 | 80.1 | 80.1 | 80.1 |
| 81.2 | 82.5 | 81.7 | 81.2 |
| 82.7 | 82.7 | 82.7 | 82.7 |
| 82.8 | 82.8 | 82.8 | 82.8 |
| 83.7 | 83.8 | 83.7 | 83.8 |
| 83.8 | 83.8 | 83.8 | 83.8 |
| 84.0 | 84.1 | 84.0 | 84.1 |
| 84.7 | 85.2 | 84.7 | 84.9 |
| 85.2 | 85.4 | 85.2 | 85.2 |
| 85.4 | 86.4 | 85.4 | 85.4 |
| 88.7 | 88.9 | 88.7 | 88.9 |
| 88.9 | 89.0 | 88.9 | 89.0 |
| 89.0 | 89.1 | 89.0 | 89.4 |
| 89.6 | 90.2 | 90.0 | 90.1 |
| 90.6 | 90.6 | 90.6 | 90.6 |
| 90.9 | 90.9 | 90.9 | 90.9 |
| 91.5 | 91.5 | 91.5 | 91.5 |
| 91.6 | 91.6 | 91.6 | 91.6 |
| 91.8 | 91.8 | 91.8 | 91.9 |
| 93.4 | 95.6 | 93.6 | 94.6 |
| 95.6 | 96.1 | 96.1 | 96.1 |
| 96.1 | 96.2 | 96.2 | 96.2 |
| 96.2 | 97.2 | 97.5 | 96.7 |
| 99.6 | 99.7 | 99.7 | 99.7 |
| 99.7 | 100.0 | 99.8 | 99.8 |
| 100.0 | 100.1 | 100.0 | 100.1 |
| 100.8 | 102.0 | 102.0 | 100.9 |
| 102.0 | 102.1 | 102.0 | 102.0 |
| 102.1 | 103.1 | 102.1 | 102.1 |
| 105.3 | 106.2 | 106.2 | 106.4 |
| 106.4 | 106.4 | 106.4 | 106.7 |
| 106.7 | 106.7 | 106.8 | 107.1 |
| 108.9 | 109.0 | 108.9 | 109.0 |
| 109.1 | 109.3 | 109.2 | 109.3 |
| 109.3 | 109.4 | 109.3 | 109.8 |
| 110.9 | 110.9 | 111.0 | 111.0 |
| 111.0 | 111.0 | 111.1 | 111.1 |
| 111.3 | 111.3 | 111.3 | 111.3 |
| 112.4 | 112.4 | 112.4 | 112.4 |
| 112.6 | 112.6 | 112.6 | 112.6 |
| 113.0 | 113.4 | 113.0 | 113.0 |
| 115.4 | 115.6 | 115.5 | 115.4 |
| 117.3 | 117.3 | 117.3 | 117.3 |
| 117.5 | 117.5 | 117.5 | 117.5 |
| 121.2 | 121.2 | 121.2 | 121.2 |
| 121.4 | 121.4 | 121.4 | 121.4 |
| 122.2 | 122.2 | 123.2 | 123.5 |
| 124.4 | 124.7 | 125.0 | 124.5 |
| 125.9 | 125.9 | 126.3 | 126.5 |
| 126.5 | 126.5 | 126.5 | 126.5 |
| 126.6 | 126.6 | 126.6 | 126.7 |
| 127.7 | 127.7 | 128.2 | 128.2 |
| 128.2 | 128.2 | 128.4 | 128.4 |
| 128.4 | 128.4 | 129.4 | 129.3 |
| 129.4 | 130.9 | 131.4 | 131.4 |
| 131.4 | 131.4 | 131.6 | 131.6 |
| 131.6 | 131.7 | 133.8 | 132.4 |
| 133.8 | 133.8 | 134.0 | 133.8 |
| 134.0 | 134.0 | 135.2 | 134.0 |
| 135.8 | 135.8 | 135.8 | 135.8 |
| 135.9 | 136.0 | 136.1 | 136.0 |
| 136.2 | 136.4 | 139.3 | 137.3 |
| 139.5 | 139.7 | 139.7 | 139.7 |
| 139.7 | 139.7 | 139.8 | 139.7 |
| 139.9 | 141.2 | 141.5 | 140.9 |
| 143.7 | 143.7 | 143.7 | 143.7 |
| 143.7 | 143.9 | 143.8 | 143.8 |
| 143.9 | 144.4 | 143.9 | 144.0 |
| 147.0 | 147.4 | 148.0 | 147.5 |
| 148.0 | 148.0 | 148.3 | 148.0 |
| 148.3 | 148.3 | 150.1 | 148.3 |
| 150.3 | 150.3 | 150.5 | 150.3 |
| 150.6 | 150.6 | 150.8 | 150.6 |
| 150.9 | 151.1 | 150.9 | 151.0 |
| 151.9 | 153.9 | 153.9 | 153.9 |
| 153.9 | 154.1 | 154.2 | 154.2 |
| 154.2 | 154.7 | 154.7 | 154.5 |
| 154.7 | 155.2 | 157.9 | 157.6 |
| 157.9 | 158.9 | 158.9 | 158.9 |
| 158.9 | 159.2 | 159.3 | 159.2 |
| 159.3 | 161.8 | 160.5 | 161.6 |
| 161.9 | 162.1 | 161.9 | 162.1 |
| 162.1 | 162.1 | 162.1 | 162.1 |
| 162.1 | 163.9 | 162.1 | 164.0 |
| 164.6 | 166.1 | 166.1 | 166.1 |
| 166.1 | 166.7 | 166.7 | 166.7 |
| 166.7 | 171.9 | 171.9 | 171.9 |
| 171.9 | 172.2 | 172.2 | 172.2 |
| 172.2 | 176.1 | 172.8 | 176.0 |
| 176.1 | 176.2 | 176.1 | 176.1 |
| 176.2 | 176.9 | 176.2 | 176.2 |
| 177.7 | 182.4 | 177.9 | 177.7 |
| 184.5 | 184.9 | 184.9 | 184.9 |
| 184.9 | 185.0 | 185.0 | 185.0 |
| 185.1 | 185.2 | 185.7 | 187.0 |
| 202.3 | 202.3 | 202.3 | 202.3 |
| 202.7 | 202.7 | 202.7 | 202.7 |
| 204.1 | 207.1 | 205.0 | 206.8 |
| 214.2 | 214.2 | 214.2 | 214.2 |
| 214.4 | 214.4 | 214.4 | 214.4 |
| 216.1 | 217.4 | 222.4 | 219.1 |
| 228.8 | 228.8 | 232.2 | 234.3 |
| 234.3 | 234.3 | 234.3 | 234.6 |
| 234.6 | 234.6 | 234.6 | 235.3 |
| 245.6 | 247.4 | 245.7 | 246.1 |
| 247.4 | 247.6 | 247.4 | 247.4 |
| 247.7 | 250.6 | 247.7 | 247.7 |

The Lyddane–Sachs–Teller relation checks the bookkeeping: the product of the squared frequencies with the field, over that without it, has to equal ε(0)/ε∞ along q. Along x the product is 2.871, and 11.865/4.132 = 2.871. Along y the product is 3.100, and 13.311/4.293 = 3.100. Along z the product is 2.890, and 12.327/4.266 = 2.890.

Over all directions the highest polar vibration reaches 251 cm⁻¹, against 248 without the field.

### Error bars

The response was calculated again on the same structure on a mesh of 2×2×1, to see how much rests on the k-points. That run printed:

```
  ε∞ (high-frequency dielectric tensor):
        4.121181     0.029781    -0.088073
        0.029846     4.276373    -0.002062
       -0.087995    -0.002107     4.203326
  Born effective charges Z* (e; rows j = field, columns β = displacement):
    site 0:
         1.97684    0.10992   -0.35950
        -0.03222    2.29768    0.37765
         0.27848    0.27728    2.09229
    site 1:
         1.61088   -0.19810   -0.15549
        -0.13265    2.68852    0.23892
        -0.28974   -0.30670    2.44909
    site 2:
         1.98768    0.10816   -0.36765
        -0.04082    2.30131    0.38619
         0.27136    0.27549    2.08337
    site 3:
         1.59408   -0.18996   -0.14851
        -0.12067    2.71798    0.24008
        -0.28056   -0.30815    2.43337
    site 4:
         1.97244    0.11061   -0.36653
        -0.03057    2.30388    0.38958
         0.26964    0.29134    2.08319
    site 5:
         1.60849   -0.19815   -0.15115
        -0.13032    2.68844    0.23583
        -0.28840   -0.30713    2.43756
    site 6:
        -2.58219    0.18863   -0.16070
         0.34310   -1.29710    0.22045
        -0.12666    0.06625   -0.70410
    site 7:
        -0.59774   -0.24105    0.17770
        -0.28458   -1.26670    0.60752
         0.22459    0.43082   -2.32655
    site 8:
        -1.21387    0.41015    0.51494
         0.48742   -1.42353   -0.36542
         0.37633   -0.33061   -0.88283
    site 9:
        -0.95073   -0.41063   -0.07475
        -0.34517   -1.35565    0.32962
        -0.26987    0.33594   -2.37125
    site 10:
        -1.09664   -0.44570   -0.32201
        -0.61227   -1.27093   -0.70610
        -0.45478   -0.69101   -1.31510
    site 11:
        -0.56506   -0.10853    0.07839
         0.01467   -2.05073    0.27963
         0.03535    0.23187   -1.72167
    site 12:
        -2.95221    0.11407   -0.05351
         0.16197   -0.83007    0.17455
        -0.00053    0.13592   -0.71668
    site 13:
        -0.85288   -0.17197    0.18942
        -0.03671   -1.21551    0.01139
         0.03467   -0.01651   -1.41789
    site 14:
        -1.82163    0.29131    0.28069
         0.29707   -1.40171   -0.13627
         0.23486   -0.11516   -1.43652
    site 15:
        -1.66863    0.28950    0.36678
         0.24446   -1.59665   -0.04581
         0.36308   -0.03790   -1.52454
    site 16:
        -0.44287    0.00617   -0.07671
        -0.02839   -1.16026   -0.75337
        -0.00993   -0.52517   -2.07435
    site 17:
        -1.65918   -0.06585    0.13146
        -0.13243   -1.99525   -0.32415
         0.13446   -0.30333   -0.69704
    site 18:
        -0.44642    0.00780   -0.07325
        -0.02730   -1.15337   -0.75380
        -0.00418   -0.52412   -2.08518
    site 19:
        -0.94101   -0.36833    0.14896
        -0.30241   -1.24014    0.62503
        -0.04999    0.56891   -2.44959
    site 20:
        -2.61940    0.17016   -0.14254
         0.33251   -1.28785    0.20932
        -0.11525    0.06253   -0.68576
    site 21:
        -0.60991   -0.24364    0.18498
        -0.28589   -1.28264    0.61338
         0.23058    0.43006   -2.30152
    site 22:
        -1.22069    0.42383    0.52114
         0.50114   -1.44172   -0.37057
         0.37747   -0.32826   -0.87689
    site 23:
        -0.93045   -0.40074   -0.08345
        -0.33481   -1.33951    0.34740
        -0.28383    0.34560   -2.39186
    site 24:
        -1.10227   -0.45164   -0.32563
        -0.61392   -1.26631   -0.70317
        -0.45427   -0.68698   -1.31122
    site 25:
        -0.56608   -0.10842    0.07985
         0.01669   -2.05046    0.27000
         0.03535    0.22585   -1.71264
    site 26:
        -3.00041    0.10935   -0.03056
         0.16342   -0.82492    0.16994
         0.02573    0.13022   -0.69958
    site 27:
        -0.85050   -0.16772    0.18597
        -0.03829   -1.22384    0.01241
         0.03135   -0.01851   -1.41387
    site 28:
        -1.86294    0.33433    0.29225
         0.33970   -1.42705   -0.13740
         0.25198   -0.11370   -1.41775
    site 29:
        -1.64979    0.26591    0.35974
         0.22402   -1.56937   -0.03974
         0.34741   -0.02958   -1.53028
    site 30:
        -0.44467    0.00513   -0.08061
        -0.02758   -1.15622   -0.74966
        -0.00740   -0.52175   -2.07034
    site 31:
        -1.66070   -0.08061    0.13272
        -0.12936   -1.98201   -0.32776
         0.12653   -0.30234   -0.69599
    site 32:
        -1.44448    0.21573    0.00504
         0.09945   -1.69037    0.14023
        -0.02811    0.18307   -0.65770
    site 33:
        -0.92198   -0.36543    0.12732
        -0.29662   -1.24170    0.65275
        -0.06308    0.58537   -2.46242
    site 34:
        -2.58074    0.18905   -0.15394
         0.34350   -1.30654    0.22093
        -0.12185    0.06741   -0.70138
    site 35:
        -0.60761   -0.24150    0.18623
        -0.28588   -1.27960    0.61321
         0.23614    0.43634   -2.31598
    site 36:
        -1.21160    0.41494    0.51821
         0.49099   -1.42736   -0.36872
         0.37903   -0.33363   -0.88218
    site 37:
        -0.94582   -0.40642   -0.07202
        -0.34267   -1.35220    0.32927
        -0.26874    0.34292   -2.36726
    site 38:
        -1.09548   -0.45024   -0.32483
        -0.61582   -1.27437   -0.70612
        -0.45563   -0.69337   -1.31363
    site 39:
        -0.56318   -0.12018    0.07280
         0.01172   -2.04231    0.25965
         0.02801    0.21817   -1.73560
    site 40:
        -2.95114    0.11189   -0.06072
         0.15668   -0.82588    0.17355
        -0.00477    0.13412   -0.71935
    site 41:
        -0.85112   -0.17128    0.18682
        -0.03773   -1.21127    0.01635
         0.03204   -0.01451   -1.42075
    site 42:
        -1.82041    0.29186    0.28903
         0.30280   -1.39834   -0.14061
         0.24015   -0.11844   -1.44229
    site 43:
        -1.64982    0.26805    0.36645
         0.22807   -1.56572   -0.04219
         0.35190   -0.03151   -1.53151
    site 44:
        -1.44196    0.21566    0.00926
         0.09962   -1.68653    0.13818
        -0.02624    0.17783   -0.65600
    site 45:
        -1.66115   -0.07892    0.13835
        -0.12831   -1.98161   -0.33179
         0.12968   -0.30623   -0.69820
    site 46:
        -1.46106    0.21381    0.00451
         0.09799   -1.69823    0.13448
        -0.02268    0.18089   -0.66260
    site 47:
        -0.93137   -0.36430    0.15245
        -0.30569   -1.24984    0.63800
        -0.04868    0.57717   -2.45677
    site 48:
         4.13987    0.32778   -0.52832
        -0.03263    3.92460   -0.08617
         0.13751    0.03290    4.20328
    site 49:
         4.22973    0.09163   -0.42987
        -0.00104    3.80109   -0.31496
         0.20163    0.31161    4.42263
    site 50:
         4.14132    0.32116   -0.52337
        -0.04053    3.91613   -0.10236
         0.14447    0.03677    4.21772
    site 51:
         4.22644    0.09421   -0.44047
         0.00294    3.80770   -0.31684
         0.19211    0.30422    4.40914
    site 52:
         4.21710    0.30481   -0.53391
        -0.07202    3.93503   -0.07499
         0.13889    0.04881    4.22267
    site 53:
         4.23291    0.03110   -0.42779
        -0.04430    3.86059   -0.32616
         0.19401    0.31169    4.42311
    site 54:
         3.48160    0.01133    0.04973
         0.31892    3.56821   -0.13925
        -0.35854    0.08151    3.56484
    site 55:
         3.36210    0.00491    0.19915
        -0.00121    3.46149   -0.13044
        -0.43441   -0.33754    3.55999
    site 56:
         3.47455    0.00738    0.06458
         0.32177    3.58193   -0.15008
        -0.35416    0.07610    3.56004
    site 57:
         3.33107   -0.01333    0.21023
        -0.01669    3.46702   -0.13405
        -0.42302   -0.34823    3.57100
    site 58:
         3.52058    0.02030    0.05277
         0.32442    3.56408   -0.15005
        -0.37687    0.08377    3.54448
    site 59:
         3.34015   -0.01798    0.18985
        -0.01751    3.45571   -0.12754
        -0.43263   -0.34845    3.57688
  Z* charge neutrality: 1.675e-4 e pre-enforcement
```

Its mean ε∞ is 4.2003, and its Born charges differ from the first run's by at most 0.013 e. Our DFT code warns that this run's mesh is coarse for a field.

The mean of ε∞ is 4.23 ± 0.04. Worked out again, it changes by 0.030 with the field's response from the other k-mesh.

The mean static permittivity is 12.50 ± 0.07. Worked out again, it changes by 0.061 with every frequency raised by 0.07%, as the tests moved the first frozen mode, with its noise added in quadrature; by 0.030 with the field's response from the other k-mesh. In quadrature those give 0.068.

By our DFT code's own warning the response is unsettled on its k-mesh, so the true error from the mesh may be several times these bars.

The error bars are numerical, and rounded up. They leave out the functional's own error, which is usually the larger, and all effects of temperature.

```
Our DFT code, HSE06 with spin, ε∞ and the Born charges: 60 atoms (P1 at rest), 2×2×1 k-points, 500 eV, 15.4 min on one NVIDIA GB200 GPU
Our DFT code, HSE06 with spin, ε∞ and the Born charges on the finer mesh: 60 atoms (P1 at rest), 2×2×2 k-points, 500 eV, 30.5 min on one NVIDIA GB200 GPU
```

### Limits

The static value is harmonic, at 0 K and fixed cell shape, and leaves out any conduction by ions or electrons.

## Raman spectrum: polymorph F1 of La2CeZn3Pb3Br21

The state of this polymorph that was run is F1-1.

### The Raman tensors

A vibration scatters light if it changes the polarisability. The modes are from r²SCAN+rVV10 with a Hubbard U of 3.99 eV on Ce. Each allowed mode was frozen in, by 0.03 Å for the atom that moves most and in both senses, and ε∞ was calculated for both in HSE06, in our DFT code, on a mesh of 2×2×1 k-points. The slope of the polarisability is V/4π times that of ε∞, and was averaged over the symmetry. This took the place of third-order perturbation theory, which was used only without spin.

The log of the vibrations tells of the spins and the U.

Our DFT code returned these values of ε∞, as xx, yy, zz, yz, xz and xy, with the normal coordinate Q in Å √amu:

| cm⁻¹ | Symmetry | Q | At +Q | At −Q |
| --- | --- | --- | --- | --- |
| 20.7 | A | 0.8935 | 4.121389 4.276273 4.203304 -0.002066 -0.088124 0.029786 | 4.121058 4.276468 4.203336 -0.002062 -0.087943 0.029743 |
| 20.8 | A | 0.8715 | 4.121266 4.276357 4.203353 -0.002127 -0.088045 0.029761 | 4.121177 4.276383 4.203287 -0.002000 -0.088027 0.029766 |
| 28.5 | A | 0.8996 | 4.121219 4.276185 4.203436 -0.002002 -0.088042 0.029716 | 4.121210 4.276548 4.203200 -0.002110 -0.088119 0.029821 |
| 28.6 | A | 1.0186 | 4.121555 4.276339 4.203226 -0.002147 -0.088084 0.029722 | 4.120903 4.276400 4.203406 -0.001954 -0.088082 0.029806 |
| 30.2 | A | 1.1478 | 4.119982 4.277815 4.202714 -0.002173 -0.088430 0.030228 | 4.122469 4.275085 4.203970 -0.001897 -0.087714 0.029330 |
| 30.3 | A | 0.9779 | 4.120282 4.277008 4.203047 -0.001881 -0.088350 0.030001 | 4.122166 4.275843 4.203643 -0.002213 -0.087794 0.029552 |
| 30.6 | A | 1.1422 | 4.126033 4.273348 4.204048 -0.002886 -0.086893 0.028309 | 4.116453 4.279366 4.202461 -0.001079 -0.089248 0.031123 |
| 31.2 | A | 1.0869 | 4.123345 4.279178 4.201795 -0.004488 -0.087540 0.030614 | 4.119157 4.273628 4.204821 0.000363 -0.088638 0.028953 |
| 33.3 | A | 1.1366 | 4.120951 4.275985 4.203590 -0.002010 -0.087832 0.029863 | 4.121551 4.276707 4.203047 -0.002067 -0.088282 0.029716 |
| 33.5 | A | 1.1444 | 4.121150 4.276531 4.203283 -0.001943 -0.087971 0.029864 | 4.121295 4.276219 4.203389 -0.002145 -0.088137 0.029663 |
| 34.2 | A | 1.1448 | 4.121118 4.276834 4.203226 -0.001976 -0.087995 0.030025 | 4.121276 4.275948 4.203398 -0.002119 -0.088115 0.029497 |
| 34.6 | A | 1.0769 | 4.121222 4.276288 4.203247 -0.002100 -0.088106 0.029723 | 4.121162 4.276478 4.203357 -0.001994 -0.088016 0.029814 |
| 36.9 | A | 1.1968 | 4.121600 4.276625 4.203104 -0.002013 -0.088131 0.029928 | 4.120907 4.276348 4.203597 -0.002090 -0.087959 0.029672 |
| 37.0 | A | 1.1864 | 4.121488 4.276706 4.203110 -0.001797 -0.088135 0.029931 | 4.120999 4.276269 4.203610 -0.002325 -0.087945 0.029665 |
| 37.9 | A | 1.1055 | 4.115322 4.273180 4.205885 -0.002640 -0.087827 0.028763 | 4.127056 4.279683 4.200817 -0.001461 -0.088283 0.030766 |
| 39.0 | A | 1.0941 | 4.118727 4.276486 4.206654 -0.000183 -0.087439 0.029648 | 4.123774 4.276477 4.200050 -0.003887 -0.088698 0.029892 |
| 39.7 | A | 1.1324 | 4.121198 4.276309 4.202992 -0.002273 -0.088118 0.029630 | 4.121154 4.276485 4.203708 -0.001817 -0.087981 0.029938 |
| 39.8 | A | 1.1511 | 4.121125 4.276528 4.203541 -0.001870 -0.088032 0.029758 | 4.121258 4.276265 4.203159 -0.002214 -0.088077 0.029787 |
| 41.7 | A | 1.4579 | 4.115516 4.278720 4.212999 -0.001046 -0.087585 0.031868 | 4.127065 4.274130 4.193830 -0.003083 -0.088559 0.027745 |
| 42.6 | A | 0.8320 | 4.120862 4.276491 4.204011 -0.001969 -0.088022 0.029793 | 4.121685 4.276371 4.202684 -0.002109 -0.088122 0.029778 |
| 42.8 | A | 0.7497 | 4.121489 4.276466 4.203026 -0.002151 -0.088183 0.029796 | 4.121033 4.276377 4.203663 -0.001937 -0.087964 0.029774 |
| 43.1 | A | 1.1315 | 4.122998 4.276412 4.199173 -0.002773 -0.088680 0.031483 | 4.119638 4.276601 4.207586 -0.001259 -0.087458 0.027900 |
| 44.9 | A | 0.9741 | 4.122174 4.276142 4.203021 -0.002006 -0.087940 0.030445 | 4.120330 4.276840 4.203781 -0.002123 -0.088184 0.029133 |
| 45.1 | A | 0.9228 | 4.119185 4.277093 4.203954 -0.002411 -0.088326 0.028009 | 4.123315 4.275845 4.202822 -0.001694 -0.087809 0.031577 |
| 45.3 | A | 1.1960 | 4.127491 4.275252 4.201827 -0.000731 -0.087347 0.034048 | 4.115097 4.277765 4.205093 -0.003299 -0.088782 0.025555 |
| 47.5 | A | 1.0425 | 4.120917 4.276924 4.204060 -0.000950 -0.087181 0.030253 | 4.121620 4.275934 4.202674 -0.003136 -0.088997 0.029314 |
| 47.6 | A | 0.9499 | 4.121094 4.276619 4.203621 -0.001757 -0.087742 0.029821 | 4.121420 4.276225 4.203085 -0.002313 -0.088396 0.029724 |
| 47.7 | A | 0.8996 | 4.120487 4.276699 4.203741 -0.001392 -0.087444 0.029923 | 4.122007 4.276138 4.202978 -0.002700 -0.088703 0.029628 |
| 49.1 | A | 1.1102 | 4.124841 4.277593 4.206766 -0.003492 -0.088713 0.033167 | 4.117786 4.275346 4.200075 -0.000611 -0.087552 0.026336 |
| 49.3 | A | 0.8643 | 4.120562 4.276654 4.203858 -0.001967 -0.087969 0.029820 | 4.121986 4.276234 4.202913 -0.002156 -0.088154 0.029745 |
| 49.4 | A | 0.9449 | 4.120511 4.276445 4.203217 -0.001892 -0.087998 0.029400 | 4.122077 4.276464 4.203572 -0.002228 -0.088108 0.030179 |
| 49.7 | A | 1.0548 | 4.124090 4.275324 4.201482 -0.002916 -0.088352 0.029964 | 4.118517 4.277600 4.205331 -0.001284 -0.087742 0.029583 |
| 51.3 | A | 0.9150 | 4.121047 4.276361 4.203593 -0.002271 -0.088043 0.029830 | 4.121502 4.276489 4.203207 -0.001840 -0.088113 0.029770 |
| 51.5 | A | 0.8639 | 4.121994 4.276310 4.203340 -0.001951 -0.088250 0.029828 | 4.120529 4.276543 4.203467 -0.002164 -0.087895 0.029755 |
| 52.2 | A | 1.0208 | 4.112754 4.276318 4.204841 -0.004233 -0.087390 0.028274 | 4.129994 4.276638 4.202000 0.000116 -0.088722 0.031394 |
| 52.3 | A | 0.7838 | 4.122971 4.276492 4.203043 -0.001672 -0.088272 0.030217 | 4.119575 4.276344 4.203723 -0.002414 -0.087886 0.029362 |
| 52.5 | A | 0.7679 | 4.121449 4.276675 4.203187 -0.001850 -0.088047 0.029815 | 4.121093 4.276143 4.203572 -0.002235 -0.088101 0.029759 |
| 54.0 | A | 1.2369 | 4.117076 4.280746 4.203845 0.000103 -0.086022 0.031104 | 4.125705 4.272131 4.203137 -0.004075 -0.090177 0.028497 |
| 55.0 | A | 0.9973 | 4.121520 4.276716 4.203362 -0.001958 -0.088001 0.029851 | 4.121134 4.276230 4.203464 -0.002122 -0.088114 0.029724 |
| 55.2 | A | 0.9571 | 4.121403 4.276240 4.203369 -0.002028 -0.088134 0.029864 | 4.121244 4.276732 4.203455 -0.002053 -0.087996 0.029701 |
| 56.7 | A | 1.0969 | 4.121823 4.276350 4.203317 -0.002087 -0.088243 0.029769 | 4.120786 4.276602 4.203568 -0.001983 -0.087818 0.029770 |
| 56.9 | A | 0.9836 | 4.121279 4.276445 4.203320 -0.002003 -0.088026 0.029683 | 4.121267 4.276479 4.203514 -0.002078 -0.088043 0.029871 |
| 58.2 | A | 1.0735 | 4.122234 4.276125 4.199317 0.001433 -0.088351 0.028936 | 4.120289 4.276821 4.207472 -0.005518 -0.087857 0.030650 |
| 58.3 | A | 1.0228 | 4.121477 4.276371 4.201752 -0.000561 -0.088080 0.029290 | 4.121053 4.276526 4.205113 -0.003571 -0.088067 0.030238 |
| 58.4 | A | 1.1745 | 4.121692 4.276328 4.201055 0.000411 -0.088067 0.029130 | 4.120881 4.276622 4.205843 -0.004539 -0.088080 0.030406 |
| 59.9 | A | 0.8058 | 4.121477 4.276418 4.203642 -0.002320 -0.088170 0.029807 | 4.120993 4.276377 4.203106 -0.001771 -0.087971 0.029748 |
| 60.0 | A | 0.7358 | 4.120884 4.276218 4.203471 -0.001917 -0.087784 0.029855 | 4.121586 4.276581 4.203261 -0.002179 -0.088356 0.029687 |
| 61.2 | A | 0.8284 | 4.121635 4.276589 4.203292 -0.002080 -0.088212 0.029870 | 4.120881 4.276356 4.203474 -0.002029 -0.087934 0.029671 |
| 61.3 | A | 1.0761 | 4.120912 4.277833 4.205010 -0.005928 -0.091394 0.028611 | 4.121447 4.275458 4.201781 0.001909 -0.084680 0.030789 |
| 61.7 | A | 0.9306 | 4.121112 4.276474 4.203545 -0.002420 -0.088410 0.029661 | 4.121445 4.276534 4.203250 -0.001694 -0.087739 0.029857 |
| 63.6 | A | 0.9033 | 4.123625 4.277495 4.203725 -0.001018 -0.087937 0.030682 | 4.118829 4.275408 4.203070 -0.003082 -0.088174 0.028864 |
| 63.8 | A | 0.8792 | 4.120230 4.275738 4.203273 -0.002676 -0.088256 0.029669 | 4.122255 4.277208 4.203518 -0.001457 -0.087807 0.029887 |
| 64.0 | A | 0.9866 | 4.123367 4.277770 4.203902 -0.000803 -0.087917 0.030362 | 4.119110 4.275176 4.202926 -0.003300 -0.088178 0.029142 |
| 65.3 | A | 0.9201 | 4.121203 4.279024 4.200410 -0.003384 -0.089335 0.032695 | 4.121450 4.274058 4.206444 -0.000726 -0.086783 0.026878 |
| 65.5 | A | 0.8196 | 4.121108 4.276769 4.203026 -0.002029 -0.088016 0.029942 | 4.121377 4.276234 4.203820 -0.002081 -0.088079 0.029626 |
| 65.6 | A | 0.9536 | 4.121316 4.276546 4.203451 -0.002277 -0.088322 0.029800 | 4.121206 4.276542 4.203469 -0.001826 -0.087761 0.029776 |
| 67.2 | A | 1.0259 | 4.123386 4.276618 4.205242 -0.002685 -0.090831 0.032089 | 4.119087 4.276368 4.201555 -0.001452 -0.085233 0.027478 |
| 68.0 | A | 1.1929 | 4.121186 4.276303 4.203439 -0.002058 -0.087971 0.029718 | 4.121379 4.276712 4.203496 -0.002090 -0.088154 0.029869 |
| 68.0 | A | 1.0431 | 4.120334 4.276086 4.202843 -0.001985 -0.086976 0.028928 | 4.122184 4.276866 4.204051 -0.002142 -0.089135 0.030661 |
| 71.0 | A | 1.0198 | 4.117906 4.279051 4.203931 -0.001092 -0.087074 0.026352 | 4.124598 4.273715 4.202870 -0.003021 -0.088912 0.033167 |
| 71.3 | A | 0.9231 | 4.121431 4.276150 4.203478 -0.001906 -0.087937 0.029903 | 4.121046 4.276840 4.203388 -0.002121 -0.088223 0.029658 |
| 71.4 | A | 0.9648 | 4.121308 4.276182 4.203354 -0.002003 -0.087872 0.029829 | 4.121127 4.276825 4.203524 -0.002017 -0.088269 0.029735 |
| 72.3 | A | 0.6450 | 4.120590 4.277216 4.203409 -0.002176 -0.087815 0.029559 | 4.121913 4.275675 4.203372 -0.001936 -0.088296 0.029978 |
| 72.4 | A | 0.7196 | 4.119653 4.278239 4.203473 -0.002332 -0.087582 0.029262 | 4.122862 4.274687 4.203310 -0.001746 -0.088479 0.030293 |
| 72.6 | A | 0.6749 | 4.120473 4.276978 4.203347 -0.002144 -0.087829 0.029471 | 4.122047 4.275930 4.203464 -0.001978 -0.088295 0.030071 |
| 76.4 | A | 1.0286 | 4.120384 4.278896 4.202125 -0.003091 -0.087647 0.027793 | 4.122287 4.274048 4.204867 -0.001029 -0.088509 0.031859 |
| 77.4 | A | 0.9811 | 4.121385 4.276342 4.203250 -0.001905 -0.088067 0.030049 | 4.121198 4.276636 4.203665 -0.002216 -0.088121 0.029474 |
| 77.5 | A | 0.9882 | 4.121408 4.276080 4.203333 -0.001936 -0.087614 0.029790 | 4.121138 4.276916 4.203594 -0.002168 -0.088536 0.029738 |
| 78.8 | A | 0.9650 | 4.116539 4.282859 4.205622 -0.004776 -0.092950 0.027955 | 4.126076 4.270172 4.201266 0.000625 -0.083150 0.031598 |
| 80.0 | A | 0.9847 | 4.121250 4.276447 4.203334 -0.002547 -0.088426 0.029632 | 4.121122 4.276575 4.203398 -0.001689 -0.087679 0.030063 |
| 80.1 | A | 1.0912 | 4.121150 4.276763 4.203336 -0.002241 -0.088475 0.029783 | 4.121210 4.276327 4.203391 -0.001958 -0.087669 0.029928 |
| 81.2 | A | 1.1679 | 4.119053 4.278050 4.201877 -0.008144 -0.088903 0.029398 | 4.123630 4.275094 4.205030 0.004070 -0.087341 0.030079 |
| 82.7 | A | 0.8305 | 4.121445 4.276433 4.203593 -0.001816 -0.087875 0.029944 | 4.121030 4.276556 4.203262 -0.002255 -0.088299 0.029636 |
| 82.8 | A | 0.6954 | 4.121228 4.276325 4.203385 -0.001994 -0.088057 0.029902 | 4.121227 4.276596 4.203422 -0.002092 -0.088104 0.029653 |
| 83.7 | A | 0.8784 | 4.123409 4.277263 4.205900 -0.002068 -0.085913 0.031193 | 4.119113 4.275675 4.201013 -0.002026 -0.090250 0.028332 |
| 83.8 | A | 0.8876 | 4.121636 4.276232 4.203782 -0.001862 -0.087678 0.029940 | 4.120869 4.276696 4.203015 -0.002254 -0.088493 0.029612 |
| 84.0 | A | 0.7820 | 4.122305 4.276676 4.204789 -0.002048 -0.087003 0.030537 | 4.120190 4.276226 4.201991 -0.002056 -0.089152 0.029000 |
| 84.7 | A | 0.7531 | 4.120846 4.272593 4.201237 0.000194 -0.088187 0.029294 | 4.121547 4.280292 4.205495 -0.004244 -0.087919 0.030298 |
| 85.2 | A | 0.8424 | 4.121179 4.276509 4.203352 -0.001942 -0.087729 0.029903 | 4.121143 4.276343 4.203346 -0.002128 -0.088468 0.029609 |
| 85.4 | A | 0.9086 | 4.120788 4.276105 4.203114 -0.002064 -0.088610 0.029686 | 4.121558 4.276708 4.203558 -0.001992 -0.087593 0.029801 |
| 88.7 | A | 0.9207 | 4.121515 4.271656 4.200949 0.002017 -0.086499 0.030065 | 4.121104 4.281452 4.205923 -0.006076 -0.089525 0.029463 |
| 88.9 | A | 0.6091 | 4.120981 4.276850 4.203154 -0.002461 -0.087623 0.030258 | 4.121504 4.276005 4.203560 -0.001660 -0.088547 0.029299 |
| 89.0 | A | 0.6805 | 4.121390 4.275270 4.203277 -0.001130 -0.088287 0.029382 | 4.121142 4.277622 4.203439 -0.002993 -0.087882 0.030165 |
| 89.6 | A | 0.7251 | 4.124520 4.275796 4.204779 -0.000551 -0.092625 0.025863 | 4.117928 4.277099 4.201860 -0.003575 -0.083583 0.033805 |
| 90.6 | A | 0.9451 | 4.121433 4.276439 4.203844 -0.002089 -0.088402 0.029706 | 4.121299 4.276657 4.203121 -0.001998 -0.087707 0.029812 |
| 90.9 | A | 0.8372 | 4.120600 4.276827 4.203355 -0.002618 -0.087753 0.030430 | 4.122014 4.276142 4.203548 -0.001487 -0.088354 0.029105 |
| 91.5 | A | 0.7171 | 4.120349 4.276472 4.204040 -0.002444 -0.088004 0.030690 | 4.121911 4.276366 4.202701 -0.001622 -0.088148 0.028899 |
| 91.6 | A | 0.8565 | 4.121089 4.276665 4.202629 -0.002070 -0.087817 0.029114 | 4.121293 4.276214 4.204144 -0.001972 -0.088365 0.030490 |
| 91.8 | A | 0.9442 | 4.123749 4.277603 4.200168 -0.001820 -0.086223 0.025407 | 4.118844 4.275417 4.206870 -0.002339 -0.090048 0.034032 |
| 93.4 | A | 1.0925 | 4.118663 4.274610 4.196502 -0.002851 -0.087254 0.030894 | 4.123764 4.278430 4.210344 -0.001168 -0.088896 0.028664 |
| 95.6 | A | 0.8961 | 4.126270 4.280451 4.208536 -0.000104 -0.086839 0.031250 | 4.116449 4.272569 4.198318 -0.003928 -0.089257 0.028341 |
| 96.1 | A | 0.6544 | 4.120567 4.275916 4.202620 -0.002240 -0.088246 0.029474 | 4.121893 4.277012 4.204109 -0.001863 -0.087900 0.030062 |
| 96.2 | A | 0.7244 | 4.122031 4.277067 4.203954 -0.001806 -0.087847 0.030139 | 4.120480 4.275895 4.202783 -0.002295 -0.088306 0.029394 |
| 99.6 | A | 0.8375 | 4.117128 4.273864 4.203497 -0.003374 -0.089948 0.031508 | 4.125355 4.279033 4.203230 -0.000769 -0.086132 0.028116 |
| 99.7 | A | 0.9056 | 4.119497 4.275658 4.203374 -0.002589 -0.089024 0.030570 | 4.123003 4.277303 4.203401 -0.001570 -0.087160 0.028992 |
| 100.0 | A | 0.7315 | 4.121540 4.276701 4.203763 -0.001966 -0.087621 0.029618 | 4.120915 4.276170 4.202989 -0.002180 -0.088573 0.029936 |
| 100.8 | A | 0.7477 | 4.123093 4.282128 4.200566 0.000147 -0.087153 0.029867 | 4.119322 4.270803 4.206192 -0.004292 -0.089041 0.029732 |
| 102.0 | A | 0.6956 | 4.121120 4.276152 4.203167 -0.001994 -0.088102 0.029841 | 4.121283 4.276580 4.203427 -0.002047 -0.087975 0.029724 |
| 102.1 | A | 0.6268 | 4.120891 4.276459 4.203169 -0.002070 -0.088056 0.030134 | 4.121490 4.276268 4.203430 -0.001991 -0.088044 0.029458 |
| 105.3 | A | 0.9023 | 4.123004 4.272961 4.205448 -0.000891 -0.090918 0.026970 | 4.119581 4.279847 4.201253 -0.003214 -0.085256 0.032577 |
| 106.4 | A | 1.0009 | 4.121286 4.276813 4.203327 -0.002164 -0.087869 0.029814 | 4.121297 4.276034 4.203394 -0.001891 -0.088235 0.029753 |
| 106.7 | A | 0.9229 | 4.121049 4.277106 4.203201 -0.002259 -0.088005 0.029763 | 4.121500 4.275812 4.203516 -0.001811 -0.088100 0.029794 |
| 108.9 | A | 0.7745 | 4.121066 4.274311 4.202583 -0.000772 -0.087891 0.028926 | 4.121393 4.278663 4.204126 -0.003334 -0.088204 0.030599 |
| 109.1 | A | 0.7691 | 4.121242 4.274274 4.203279 -0.000519 -0.087932 0.028901 | 4.121200 4.278683 4.203441 -0.003593 -0.088164 0.030638 |
| 109.3 | A | 0.8926 | 4.121216 4.277489 4.202735 -0.002739 -0.087952 0.029764 | 4.121262 4.275435 4.203927 -0.001415 -0.088135 0.029757 |
| 110.9 | A | 0.8705 | 4.123462 4.275875 4.205528 -0.001295 -0.089138 0.031628 | 4.118998 4.277107 4.201212 -0.002874 -0.087011 0.027943 |
| 111.0 | A | 0.7975 | 4.124085 4.276112 4.205513 -0.001617 -0.089254 0.031322 | 4.118446 4.276802 4.201183 -0.002540 -0.086909 0.028228 |
| 111.3 | A | 0.9541 | 4.121900 4.276087 4.203849 -0.001693 -0.088367 0.030237 | 4.120596 4.276962 4.202966 -0.002501 -0.087763 0.029342 |
| 112.4 | A | 0.8661 | 4.120928 4.276426 4.203353 -0.002245 -0.088090 0.029730 | 4.121718 4.276645 4.203498 -0.001913 -0.088058 0.029893 |
| 112.6 | A | 0.7882 | 4.121659 4.276643 4.203278 -0.002050 -0.088177 0.029739 | 4.120979 4.276331 4.203531 -0.002090 -0.087967 0.029852 |
| 113.0 | A | 0.9435 | 4.123998 4.281986 4.208296 -0.006542 -0.087917 0.029153 | 4.118464 4.271143 4.198688 0.002354 -0.088308 0.030392 |
| 115.4 | A | 0.9161 | 4.121868 4.282415 4.215274 -0.003056 -0.088076 0.036748 | 4.120566 4.270546 4.191486 -0.001158 -0.088095 0.022844 |
| 117.3 | A | 0.9079 | 4.121639 4.276866 4.204244 -0.002174 -0.088101 0.029743 | 4.120748 4.275794 4.202339 -0.001920 -0.087952 0.029838 |
| 117.5 | A | 0.8002 | 4.121357 4.275972 4.203044 -0.002025 -0.088051 0.029680 | 4.121051 4.276726 4.203539 -0.002049 -0.088040 0.029838 |
| 121.2 | A | 1.0371 | 4.121620 4.276682 4.204350 -0.002239 -0.088043 0.029714 | 4.120480 4.276186 4.202165 -0.001982 -0.088069 0.030002 |
| 121.4 | A | 0.9938 | 4.121411 4.276793 4.203764 -0.002008 -0.088216 0.029745 | 4.120907 4.275918 4.202746 -0.002173 -0.087948 0.029867 |
| 122.2 | A | 0.6686 | 4.121998 4.272956 4.199292 -0.001883 -0.087745 0.028530 | 4.120125 4.279391 4.206789 -0.001979 -0.088279 0.031011 |
| 124.4 | A | 1.0402 | 4.119707 4.268540 4.198612 -0.005108 -0.087146 0.023255 | 4.122163 4.283970 4.207936 0.000794 -0.088902 0.036480 |
| 125.9 | A | 1.1598 | 4.114935 4.271049 4.187057 -0.004861 -0.088226 0.035315 | 4.127303 4.281646 4.219266 0.000638 -0.088013 0.024167 |
| 126.5 | A | 0.9764 | 4.119704 4.275553 4.204103 -0.002207 -0.087486 0.029371 | 4.122354 4.276917 4.202483 -0.001909 -0.088757 0.030164 |
| 126.6 | A | 0.8136 | 4.120893 4.276202 4.204028 -0.002085 -0.087940 0.029355 | 4.121173 4.276394 4.202556 -0.002026 -0.088251 0.030178 |
| 127.7 | A | 1.1737 | 4.118674 4.271517 4.207768 -0.003053 -0.085243 0.023838 | 4.124152 4.280697 4.198945 -0.001211 -0.090975 0.035616 |
| 128.2 | A | 0.9736 | 4.121575 4.276284 4.203770 -0.002114 -0.087876 0.029319 | 4.120769 4.276415 4.202790 -0.002041 -0.088328 0.030190 |
| 128.4 | A | 0.9737 | 4.121334 4.276223 4.203721 -0.002074 -0.088002 0.028790 | 4.121088 4.276490 4.202812 -0.002035 -0.088201 0.030639 |
| 129.4 | A | 0.9710 | 4.127143 4.281257 4.206605 -0.001533 -0.091516 0.034911 | 4.114347 4.271132 4.199973 -0.002605 -0.084534 0.024491 |
| 131.4 | A | 0.9919 | 4.120545 4.276052 4.203036 -0.002281 -0.087889 0.029533 | 4.121386 4.276507 4.203429 -0.001691 -0.088259 0.029991 |
| 131.6 | A | 0.9188 | 4.121072 4.275994 4.203109 -0.001863 -0.088046 0.029534 | 4.120964 4.276543 4.203330 -0.002101 -0.088080 0.030007 |
| 133.8 | A | 1.1258 | 4.118700 4.275179 4.204015 -0.002114 -0.087562 0.030504 | 4.123607 4.277017 4.202491 -0.002125 -0.088586 0.029446 |
| 134.0 | A | 0.9744 | 4.120968 4.276329 4.203185 -0.002203 -0.088007 0.030146 | 4.121084 4.276239 4.203273 -0.002004 -0.088129 0.029478 |
| 135.8 | A | 0.7956 | 4.122201 4.278579 4.202125 -0.002534 -0.088104 0.030918 | 4.120136 4.274217 4.204394 -0.001589 -0.088036 0.028658 |
| 135.9 | A | 0.7625 | 4.118281 4.272975 4.205369 -0.001846 -0.088157 0.028685 | 4.124094 4.279762 4.201192 -0.002265 -0.088018 0.030996 |
| 136.2 | A | 0.7823 | 4.118637 4.272861 4.205498 -0.001658 -0.088126 0.028490 | 4.123725 4.280009 4.201072 -0.002440 -0.088064 0.031093 |
| 139.5 | A | 0.8345 | 4.114474 4.270866 4.201470 -0.001021 -0.087953 0.032118 | 4.127902 4.282003 4.205182 -0.003125 -0.088283 0.027606 |
| 139.7 | A | 0.8781 | 4.119804 4.275584 4.202736 -0.001706 -0.088034 0.030275 | 4.122550 4.277566 4.203901 -0.002451 -0.088150 0.029374 |
| 139.9 | A | 0.7243 | 4.126704 4.281345 4.204678 -0.003030 -0.088469 0.027930 | 4.115558 4.271565 4.201979 -0.001092 -0.087730 0.031687 |
| 143.7 | A | 0.7514 | 4.113763 4.274111 4.208415 -0.001053 -0.086877 0.029119 | 4.128611 4.278589 4.198149 -0.003025 -0.089195 0.030391 |
| 143.7 | A | 0.7206 | 4.116963 4.275137 4.206320 -0.001657 -0.087465 0.029521 | 4.125437 4.277611 4.200317 -0.002428 -0.088624 0.030028 |
| 143.9 | A | 0.7530 | 4.123441 4.277541 4.202075 -0.002231 -0.088375 0.029547 | 4.119023 4.275322 4.204621 -0.001854 -0.087715 0.029996 |
| 147.0 | A | 0.9626 | 4.123815 4.280163 4.209437 -0.004263 -0.087868 0.032024 | 4.118168 4.272742 4.197230 0.000001 -0.088370 0.027799 |
| 148.0 | A | 0.9193 | 4.120736 4.276206 4.202910 -0.002007 -0.088281 0.029732 | 4.121389 4.276709 4.203674 -0.002086 -0.088094 0.029982 |
| 148.3 | A | 0.8389 | 4.120895 4.276046 4.202905 -0.002310 -0.088392 0.030546 | 4.121504 4.276806 4.203660 -0.001780 -0.088004 0.029116 |
| 150.3 | A | 0.9618 | 4.120522 4.276143 4.204404 -0.002177 -0.087620 0.029800 | 4.121896 4.276521 4.202201 -0.001938 -0.088468 0.029807 |
| 150.6 | A | 0.7266 | 4.121549 4.277108 4.203019 -0.002933 -0.088697 0.030714 | 4.120799 4.275649 4.203590 -0.001149 -0.087428 0.028818 |
| 150.9 | A | 0.7603 | 4.119966 4.274767 4.204615 -0.000229 -0.086648 0.028101 | 4.122397 4.277954 4.201808 -0.003750 -0.089434 0.031381 |
| 151.9 | A | 0.7472 | 4.119945 4.277074 4.205781 -0.001951 -0.086299 0.028201 | 4.122248 4.275470 4.200566 -0.002082 -0.089619 0.031352 |
| 153.9 | A | 0.8884 | 4.122622 4.278668 4.204205 -0.002068 -0.088008 0.030266 | 4.119780 4.274095 4.202265 -0.002012 -0.088061 0.029236 |
| 154.2 | A | 0.9364 | 4.123417 4.278707 4.203905 -0.001592 -0.088046 0.030080 | 4.118959 4.274114 4.202505 -0.002429 -0.088008 0.029390 |
| 154.7 | A | 0.8214 | 4.129314 4.286232 4.205566 -0.000998 -0.089035 0.033051 | 4.113144 4.267085 4.201321 -0.003207 -0.087227 0.026740 |
| 157.9 | A | 0.8705 | 4.119427 4.273167 4.203847 -0.001186 -0.088584 0.031191 | 4.122990 4.279746 4.203068 -0.002847 -0.087465 0.028317 |
| 158.9 | A | 0.8277 | 4.121754 4.276816 4.203003 -0.001836 -0.088017 0.029785 | 4.120961 4.276085 4.203702 -0.002199 -0.088009 0.029673 |
| 159.3 | A | 0.7548 | 4.121129 4.275861 4.203195 -0.001931 -0.088105 0.029998 | 4.121543 4.276975 4.203471 -0.002097 -0.087919 0.029457 |
| 161.9 | A | 0.7584 | 4.119215 4.270191 4.205157 -0.000325 -0.089073 0.033225 | 4.122948 4.282596 4.201606 -0.003851 -0.087106 0.026462 |
| 162.1 | A | 0.5737 | 4.120209 4.276750 4.203151 -0.002373 -0.087745 0.029646 | 4.121979 4.275950 4.203520 -0.001742 -0.088382 0.030041 |
| 162.1 | A | 0.5011 | 4.120836 4.276830 4.203141 -0.002179 -0.087923 0.029630 | 4.121376 4.275881 4.203516 -0.001914 -0.088245 0.030017 |
| 164.6 | A | 0.7058 | 4.117037 4.271841 4.201665 -0.004122 -0.089225 0.029621 | 4.125691 4.280952 4.205201 -0.000033 -0.086883 0.029970 |
| 166.1 | A | 0.9555 | 4.120809 4.276670 4.203560 -0.002023 -0.087918 0.029449 | 4.121922 4.276610 4.203743 -0.002062 -0.087973 0.030140 |
| 166.7 | A | 0.9130 | 4.120931 4.276426 4.203892 -0.002093 -0.087837 0.029820 | 4.121934 4.276739 4.203393 -0.001943 -0.088118 0.029692 |
| 171.9 | A | 0.6346 | 4.121487 4.276620 4.203670 -0.002107 -0.088055 0.029607 | 4.121272 4.276410 4.203401 -0.002004 -0.088033 0.029944 |
| 172.2 | A | 0.6737 | 4.121100 4.276494 4.203746 -0.002176 -0.087992 0.029863 | 4.121669 4.276551 4.203381 -0.001930 -0.088080 0.029687 |
| 176.1 | A | 0.5689 | 4.121499 4.276735 4.203469 -0.002021 -0.088019 0.029672 | 4.121073 4.276641 4.203504 -0.002015 -0.088164 0.029855 |
| 176.2 | A | 0.6373 | 4.120893 4.276453 4.203645 -0.002088 -0.088047 0.029920 | 4.121726 4.277092 4.203411 -0.001925 -0.088140 0.029598 |
| 177.7 | A | 0.7902 | 4.130436 4.281330 4.201629 -0.001370 -0.087267 0.026160 | 4.112347 4.272610 4.205612 -0.002540 -0.088916 0.033354 |
| 184.5 | A | 0.5777 | 4.123842 4.276198 4.206858 -0.004117 -0.089075 0.029343 | 4.118730 4.276941 4.200000 0.000149 -0.087101 0.030275 |
| 184.9 | A | 0.5195 | 4.121336 4.276500 4.203449 -0.002090 -0.088177 0.029828 | 4.121214 4.276443 4.203351 -0.002013 -0.087991 0.029745 |
| 185.1 | A | 0.4241 | 4.121661 4.276286 4.204039 -0.002437 -0.088345 0.029709 | 4.120831 4.276603 4.202713 -0.001661 -0.087814 0.029859 |
| 202.3 | A | 0.4327 | 4.121367 4.276417 4.203461 -0.001936 -0.088181 0.029759 | 4.121072 4.276390 4.203200 -0.002150 -0.087999 0.029809 |
| 202.7 | A | 0.5271 | 4.121291 4.276408 4.203402 -0.002010 -0.088107 0.029797 | 4.121177 4.276427 4.203262 -0.002058 -0.088088 0.029774 |
| 204.1 | A | 0.5940 | 4.118566 4.276391 4.201989 -0.003561 -0.086937 0.030817 | 4.123957 4.276505 4.204717 -0.000482 -0.089297 0.028748 |
| 214.2 | A | 0.4502 | 4.121174 4.276377 4.203340 -0.002136 -0.088078 0.029789 | 4.121289 4.276306 4.203401 -0.002019 -0.088105 0.029723 |
| 214.4 | A | 0.4188 | 4.121238 4.276313 4.203419 -0.002077 -0.088047 0.029735 | 4.121214 4.276382 4.203312 -0.002072 -0.088131 0.029781 |
| 216.1 | A | 0.5676 | 4.121550 4.277600 4.205401 -0.003615 -0.087042 0.028577 | 4.120966 4.275169 4.201383 -0.000477 -0.089152 0.030937 |
| 228.8 | A | 0.5485 | 4.118033 4.277180 4.206250 -0.000921 -0.088259 0.030956 | 4.124404 4.275640 4.200418 -0.003275 -0.087883 0.028540 |
| 234.3 | A | 0.4681 | 4.121136 4.276390 4.203376 -0.002094 -0.088072 0.029805 | 4.121307 4.276468 4.203422 -0.002081 -0.088073 0.029748 |
| 234.6 | A | 0.3948 | 4.121128 4.276460 4.203455 -0.002046 -0.088074 0.029809 | 4.121293 4.276366 4.203300 -0.002113 -0.088073 0.029747 |
| 245.6 | A | 0.5085 | 4.119834 4.274424 4.203808 -0.001658 -0.087052 0.030316 | 4.122681 4.278380 4.202859 -0.002505 -0.089148 0.029206 |
| 247.4 | A | 0.4297 | 4.121136 4.276416 4.203346 -0.002132 -0.088098 0.029826 | 4.121379 4.276389 4.203362 -0.002020 -0.088099 0.029707 |
| 247.7 | A | 0.3667 | 4.121071 4.276282 4.203354 -0.002061 -0.088025 0.029829 | 4.121401 4.276510 4.203338 -0.002081 -0.088157 0.029710 |

The mean of a mode's two senses misses the relaxed cell's ε∞ by up to 0.063, mostly because these runs sample the k-points differently. What the two senses share cancels in their difference.

So the Raman tensors, in Å²/√amu, are as follows, with one for each partner of a degenerate mode.

| cm⁻¹ | Symmetry | xx | yy | zz | yz | xz | xy |
| --- | --- | --- | --- | --- | --- | --- | --- |
| 20.7 | A | 0.027 | -0.016 | -0.003 | 0.000 | -0.015 | 0.003 |
| 20.8 | A | 0.007 | -0.002 | 0.005 | -0.011 | -0.002 | 0.000 |
| 28.5 | A | 0.001 | -0.029 | 0.019 | 0.009 | 0.005 | -0.009 |
| 28.6 | A | 0.046 | -0.004 | -0.013 | -0.014 | 0.001 | -0.006 |
| 30.2 | A | -0.157 | 0.172 | -0.079 | -0.018 | -0.044 | 0.057 |
| 30.3 | A | -0.139 | 0.086 | -0.044 | 0.024 | -0.041 | 0.034 |
| 30.6 | A | 0.606 | -0.381 | 0.100 | -0.114 | 0.149 | -0.178 |
| 31.2 | A | 0.278 | 0.369 | -0.201 | -0.323 | 0.074 | 0.111 |
| 33.3 | A | -0.038 | -0.046 | 0.035 | 0.004 | 0.028 | 0.009 |
| 33.5 | A | -0.009 | 0.020 | -0.007 | 0.013 | 0.010 | 0.012 |
| 34.2 | A | -0.010 | 0.056 | -0.011 | 0.010 | 0.008 | 0.034 |
| 34.6 | A | 0.004 | -0.013 | -0.007 | -0.007 | -0.006 | -0.006 |
| 36.9 | A | 0.042 | 0.017 | -0.030 | 0.005 | -0.010 | 0.016 |
| 37.0 | A | 0.030 | 0.027 | -0.030 | 0.032 | -0.011 | 0.017 |
| 37.9 | A | -0.767 | -0.425 | 0.331 | -0.077 | 0.030 | -0.130 |
| 39.0 | A | -0.333 | 0.001 | 0.436 | 0.245 | 0.083 | -0.016 |
| 39.7 | A | 0.003 | -0.011 | -0.046 | -0.028 | -0.010 | -0.021 |
| 39.8 | A | -0.008 | 0.017 | 0.024 | 0.022 | 0.003 | -0.002 |
| 41.7 | A | -0.572 | 0.228 | 0.950 | 0.100 | 0.049 | 0.205 |
| 42.6 | A | -0.071 | 0.010 | 0.115 | 0.013 | 0.008 | 0.001 |
| 42.8 | A | 0.044 | 0.009 | -0.061 | -0.021 | -0.021 | 0.002 |
| 43.1 | A | 0.215 | -0.012 | -0.537 | -0.096 | -0.078 | 0.228 |
| 44.9 | A | 0.137 | -0.052 | -0.056 | 0.008 | 0.018 | 0.098 |
| 45.1 | A | -0.323 | 0.098 | 0.089 | -0.056 | -0.041 | -0.280 |
| 45.3 | A | 0.749 | -0.152 | -0.197 | 0.156 | 0.086 | 0.513 |
| 47.5 | A | -0.049 | 0.069 | 0.096 | 0.152 | 0.125 | 0.065 |
| 47.6 | A | -0.025 | 0.030 | 0.041 | 0.042 | 0.050 | 0.007 |
| 47.7 | A | -0.122 | 0.045 | 0.061 | 0.106 | 0.101 | 0.023 |
| 49.1 | A | 0.459 | 0.146 | 0.436 | -0.187 | -0.076 | 0.444 |
| 49.3 | A | -0.119 | 0.035 | 0.079 | 0.016 | 0.016 | 0.006 |
| 49.4 | A | -0.120 | -0.001 | -0.027 | 0.025 | 0.009 | -0.059 |
| 49.7 | A | 0.382 | -0.156 | -0.264 | -0.112 | -0.042 | 0.026 |
| 51.3 | A | -0.036 | -0.010 | 0.030 | -0.035 | 0.006 | 0.005 |
| 51.5 | A | 0.123 | -0.019 | -0.011 | 0.018 | -0.029 | 0.006 |
| 52.2 | A | -1.220 | -0.023 | 0.201 | -0.307 | 0.094 | -0.221 |
| 52.3 | A | 0.313 | 0.014 | -0.063 | 0.069 | -0.036 | 0.079 |
| 52.5 | A | 0.034 | 0.050 | -0.036 | 0.036 | 0.005 | 0.005 |
| 54.0 | A | -0.504 | 0.503 | 0.041 | 0.245 | 0.242 | 0.152 |
| 55.0 | A | 0.028 | 0.035 | -0.007 | 0.012 | 0.008 | 0.009 |
| 55.2 | A | 0.012 | -0.037 | -0.006 | 0.002 | -0.011 | 0.011 |
| 56.7 | A | 0.068 | -0.017 | -0.017 | -0.007 | -0.027 | 0.000 |
| 56.9 | A | 0.001 | -0.002 | -0.014 | 0.006 | 0.001 | -0.014 |
| 58.2 | A | 0.131 | -0.047 | -0.549 | 0.468 | -0.035 | -0.116 |
| 58.3 | A | 0.030 | -0.011 | -0.237 | 0.213 | 0.000 | -0.067 |
| 58.4 | A | 0.050 | -0.018 | -0.295 | 0.305 | 0.001 | -0.078 |
| 59.9 | A | 0.043 | 0.004 | 0.048 | -0.049 | -0.018 | 0.005 |
| 60.0 | A | -0.069 | -0.036 | 0.021 | 0.026 | 0.055 | 0.015 |
| 61.2 | A | 0.066 | 0.020 | -0.016 | -0.004 | -0.024 | 0.017 |
| 61.3 | A | -0.036 | 0.159 | 0.217 | -0.526 | -0.451 | -0.147 |
| 61.7 | A | -0.026 | -0.005 | 0.023 | -0.056 | -0.053 | -0.015 |
| 63.6 | A | 0.384 | 0.167 | 0.052 | 0.166 | 0.018 | 0.144 |
| 63.8 | A | -0.166 | -0.121 | -0.020 | -0.101 | -0.036 | -0.018 |
| 64.0 | A | 0.312 | 0.190 | 0.071 | 0.183 | 0.019 | 0.089 |
| 65.3 | A | -0.019 | 0.390 | -0.474 | -0.209 | -0.201 | 0.456 |
| 65.5 | A | -0.024 | 0.047 | -0.070 | 0.004 | 0.006 | 0.028 |
| 65.6 | A | 0.008 | 0.000 | -0.001 | -0.035 | -0.042 | 0.002 |
| 67.2 | A | 0.303 | 0.018 | 0.260 | -0.088 | -0.393 | 0.325 |
| 68.0 | A | -0.012 | -0.025 | -0.003 | 0.002 | 0.010 | -0.009 |
| 68.0 | A | -0.128 | -0.054 | -0.084 | 0.011 | 0.149 | -0.121 |
| 71.0 | A | -0.474 | 0.378 | 0.075 | 0.136 | 0.131 | -0.483 |
| 71.3 | A | 0.030 | -0.054 | 0.007 | 0.017 | 0.023 | 0.020 |
| 71.4 | A | 0.014 | -0.048 | -0.013 | 0.002 | 0.028 | 0.006 |
| 72.3 | A | -0.148 | 0.173 | 0.004 | -0.027 | 0.054 | -0.047 |
| 72.4 | A | -0.322 | 0.357 | 0.016 | -0.059 | 0.091 | -0.103 |
| 72.6 | A | -0.169 | 0.112 | -0.013 | -0.017 | 0.049 | -0.066 |
| 76.4 | A | -0.134 | 0.341 | -0.193 | -0.145 | 0.060 | -0.286 |
| 77.4 | A | 0.014 | -0.022 | -0.031 | 0.023 | 0.003 | 0.042 |
| 77.5 | A | 0.020 | -0.061 | -0.019 | 0.017 | 0.067 | 0.003 |
| 78.8 | A | -0.714 | 0.950 | 0.326 | -0.405 | -0.734 | -0.273 |
| 80.0 | A | 0.009 | -0.009 | -0.005 | -0.063 | -0.054 | -0.033 |
| 80.1 | A | -0.004 | 0.029 | -0.004 | -0.018 | -0.053 | -0.010 |
| 81.2 | A | -0.283 | 0.183 | -0.195 | -0.756 | -0.097 | -0.042 |
| 82.7 | A | 0.036 | -0.011 | 0.029 | 0.038 | 0.037 | 0.027 |
| 82.8 | A | 0.000 | -0.028 | -0.004 | 0.011 | 0.005 | 0.027 |
| 83.7 | A | 0.353 | 0.131 | 0.402 | -0.003 | 0.355 | 0.235 |
| 83.8 | A | 0.062 | -0.038 | 0.062 | 0.032 | 0.066 | 0.027 |
| 84.0 | A | 0.195 | 0.042 | 0.259 | 0.002 | 0.197 | 0.140 |
| 84.7 | A | -0.067 | -0.739 | -0.409 | 0.426 | -0.025 | -0.096 |
| 85.2 | A | 0.003 | 0.014 | 0.001 | 0.016 | 0.064 | 0.026 |
| 85.4 | A | -0.061 | -0.048 | -0.035 | -0.006 | -0.082 | -0.010 |
| 88.7 | A | 0.032 | -0.769 | -0.390 | 0.635 | 0.237 | 0.047 |
| 88.9 | A | -0.062 | 0.100 | -0.048 | -0.095 | 0.109 | 0.114 |
| 89.0 | A | 0.026 | -0.250 | -0.017 | 0.198 | -0.044 | -0.085 |
| 89.6 | A | 0.657 | -0.130 | 0.291 | 0.301 | -0.900 | -0.789 |
| 90.6 | A | 0.010 | -0.017 | 0.055 | -0.006 | -0.054 | -0.009 |
| 90.9 | A | -0.122 | 0.059 | -0.017 | -0.098 | 0.052 | 0.115 |
| 91.5 | A | -0.157 | 0.011 | 0.135 | -0.082 | 0.013 | 0.180 |
| 91.6 | A | -0.017 | 0.038 | -0.128 | -0.009 | 0.047 | -0.115 |
| 91.8 | A | 0.375 | 0.167 | -0.513 | 0.039 | 0.294 | -0.659 |
| 93.4 | A | -0.337 | -0.253 | -0.916 | -0.112 | 0.109 | 0.147 |
| 95.6 | A | 0.792 | 0.636 | 0.824 | 0.309 | 0.194 | 0.234 |
| 96.1 | A | -0.146 | -0.121 | -0.164 | -0.042 | -0.038 | -0.064 |
| 96.2 | A | 0.155 | 0.117 | 0.117 | 0.049 | 0.046 | 0.075 |
| 99.6 | A | -0.710 | -0.446 | 0.023 | -0.225 | -0.329 | 0.294 |
| 99.7 | A | -0.280 | -0.131 | -0.002 | -0.081 | -0.149 | 0.126 |
| 100.0 | A | 0.062 | 0.052 | 0.076 | 0.021 | 0.094 | -0.032 |
| 100.8 | A | 0.364 | 1.095 | -0.544 | 0.430 | 0.181 | 0.012 |
| 102.0 | A | -0.017 | -0.044 | -0.027 | 0.006 | -0.014 | 0.011 |
| 102.1 | A | -0.069 | 0.022 | -0.030 | -0.010 | 0.000 | 0.080 |
| 105.3 | A | 0.274 | -0.551 | 0.336 | 0.185 | -0.453 | -0.449 |
| 106.4 | A | -0.001 | 0.056 | -0.005 | -0.019 | 0.027 | 0.004 |
| 106.7 | A | -0.035 | 0.101 | -0.025 | -0.036 | 0.009 | -0.001 |
| 108.9 | A | -0.031 | -0.406 | -0.144 | 0.239 | 0.029 | -0.155 |
| 109.1 | A | 0.004 | -0.414 | -0.015 | 0.289 | 0.021 | -0.164 |
| 109.3 | A | -0.004 | 0.166 | -0.097 | -0.108 | 0.017 | 0.002 |
| 110.9 | A | 0.371 | -0.102 | 0.358 | 0.131 | -0.177 | 0.306 |
| 111.0 | A | 0.511 | -0.063 | 0.392 | 0.083 | -0.212 | 0.280 |
| 111.3 | A | 0.099 | -0.066 | 0.067 | 0.061 | -0.045 | 0.067 |
| 112.4 | A | -0.066 | -0.018 | -0.012 | -0.028 | -0.003 | -0.013 |
| 112.6 | A | 0.062 | 0.029 | -0.023 | 0.004 | -0.018 | -0.010 |
| 113.0 | A | 0.424 | 0.831 | 0.736 | -0.682 | 0.031 | -0.093 |
| 115.4 | A | 0.103 | 0.936 | 1.877 | -0.150 | 0.002 | 1.097 |
| 117.3 | A | 0.071 | 0.085 | 0.152 | -0.020 | -0.011 | -0.007 |
| 117.5 | A | 0.028 | -0.068 | -0.045 | 0.003 | -0.001 | -0.015 |
| 121.2 | A | 0.079 | 0.035 | 0.152 | -0.016 | 0.002 | -0.022 |
| 121.4 | A | 0.037 | 0.064 | 0.074 | 0.011 | -0.019 | -0.009 |
| 122.2 | A | 0.202 | -0.695 | -0.810 | 0.010 | 0.056 | -0.268 |
| 124.4 | A | -0.171 | -1.072 | -0.648 | -0.409 | 0.121 | -0.921 |
| 125.9 | A | -0.771 | -0.660 | -2.007 | -0.343 | -0.012 | 0.696 |
| 126.5 | A | -0.196 | -0.101 | 0.120 | -0.022 | 0.093 | -0.058 |
| 126.6 | A | -0.025 | -0.017 | 0.131 | -0.005 | 0.028 | -0.073 |
| 127.7 | A | -0.337 | -0.565 | 0.543 | -0.113 | 0.351 | -0.725 |
| 128.2 | A | 0.060 | -0.010 | 0.073 | -0.005 | 0.033 | -0.066 |
| 128.4 | A | 0.018 | -0.020 | 0.067 | -0.003 | 0.015 | -0.137 |
| 129.4 | A | 0.952 | 0.754 | 0.494 | 0.079 | -0.518 | 0.777 |
| 131.4 | A | -0.061 | -0.033 | -0.029 | -0.044 | 0.025 | -0.034 |
| 131.6 | A | 0.008 | -0.043 | -0.017 | 0.019 | 0.002 | -0.037 |
| 133.8 | A | -0.315 | -0.118 | 0.098 | 0.001 | 0.066 | 0.070 |
| 134.0 | A | -0.009 | 0.007 | -0.007 | -0.015 | 0.008 | 0.050 |
| 135.8 | A | 0.188 | 0.396 | -0.206 | -0.086 | -0.007 | 0.204 |
| 135.9 | A | -0.551 | -0.643 | 0.396 | 0.039 | -0.014 | -0.219 |
| 136.2 | A | -0.470 | -0.660 | 0.409 | 0.073 | -0.005 | -0.240 |
| 139.5 | A | -1.163 | -0.964 | -0.321 | 0.180 | 0.031 | 0.392 |
| 139.7 | A | -0.226 | -0.163 | -0.096 | 0.060 | 0.010 | 0.075 |
| 139.9 | A | 1.112 | 0.976 | 0.269 | -0.195 | -0.074 | -0.375 |
| 143.7 | A | -1.428 | -0.431 | 0.987 | 0.188 | 0.223 | -0.122 |
| 143.7 | A | -0.850 | -0.248 | 0.602 | 0.077 | 0.116 | -0.052 |
| 143.9 | A | 0.424 | 0.213 | -0.244 | -0.038 | -0.061 | -0.041 |
| 147.0 | A | 0.424 | 0.557 | 0.916 | -0.318 | 0.036 | 0.314 |
| 148.0 | A | -0.051 | -0.040 | -0.060 | 0.006 | -0.014 | -0.020 |
| 148.3 | A | -0.052 | -0.065 | -0.065 | -0.045 | -0.034 | 0.124 |
| 150.3 | A | -0.103 | -0.028 | 0.166 | -0.018 | 0.064 | 0.000 |
| 150.6 | A | 0.075 | 0.145 | -0.057 | -0.176 | -0.129 | 0.187 |
| 150.9 | A | -0.231 | -0.303 | 0.267 | 0.334 | 0.266 | -0.310 |
| 151.9 | A | -0.223 | 0.155 | 0.504 | 0.014 | 0.322 | -0.304 |
| 153.9 | A | 0.231 | 0.372 | 0.158 | -0.005 | 0.004 | 0.083 |
| 154.2 | A | 0.344 | 0.354 | 0.108 | 0.066 | -0.004 | 0.053 |
| 154.7 | A | 1.423 | 1.685 | 0.373 | 0.194 | -0.159 | 0.557 |
| 157.9 | A | -0.296 | -0.546 | 0.065 | 0.138 | -0.094 | 0.237 |
| 158.9 | A | 0.069 | 0.064 | -0.061 | 0.030 | 0.001 | 0.011 |
| 159.3 | A | -0.040 | -0.107 | -0.026 | 0.018 | -0.018 | 0.051 |
| 161.9 | A | -0.356 | -1.182 | 0.338 | 0.338 | -0.191 | 0.642 |
| 162.1 | A | -0.223 | 0.101 | -0.046 | -0.077 | 0.076 | -0.051 |
| 162.1 | A | -0.078 | 0.137 | -0.054 | -0.038 | 0.046 | -0.055 |
| 164.6 | A | -0.886 | -0.933 | -0.362 | -0.419 | -0.239 | -0.036 |
| 166.1 | A | -0.084 | 0.005 | -0.014 | 0.001 | 0.004 | -0.050 |
| 166.7 | A | -0.079 | -0.025 | 0.039 | -0.011 | 0.023 | 0.010 |
| 171.9 | A | 0.024 | 0.024 | 0.031 | -0.013 | -0.002 | -0.038 |
| 172.2 | A | -0.061 | -0.006 | 0.039 | -0.026 | 0.008 | 0.019 |
| 176.1 | A | 0.054 | 0.012 | -0.004 | 0.000 | 0.018 | -0.024 |
| 176.2 | A | -0.094 | -0.072 | 0.027 | -0.018 | 0.009 | 0.035 |
| 177.7 | A | 1.654 | 0.797 | -0.364 | 0.106 | 0.152 | -0.657 |
| 184.5 | A | 0.639 | -0.093 | 0.858 | -0.534 | -0.247 | -0.116 |
| 184.9 | A | 0.017 | 0.008 | 0.014 | -0.011 | -0.025 | 0.012 |
| 185.1 | A | 0.141 | -0.054 | 0.226 | -0.133 | -0.090 | -0.026 |
| 202.3 | A | 0.049 | 0.005 | 0.044 | 0.036 | -0.031 | -0.009 |
| 202.7 | A | 0.016 | -0.003 | 0.019 | 0.007 | -0.003 | 0.003 |
| 204.1 | A | -0.656 | -0.014 | -0.332 | -0.375 | 0.288 | 0.252 |
| 214.2 | A | -0.018 | 0.011 | -0.010 | -0.019 | 0.005 | 0.011 |
| 214.4 | A | 0.004 | -0.012 | 0.018 | 0.000 | 0.014 | -0.008 |
| 216.1 | A | 0.074 | 0.309 | 0.512 | -0.399 | 0.268 | -0.301 |
| 228.8 | A | -0.839 | 0.203 | 0.768 | 0.310 | -0.049 | 0.319 |
| 234.3 | A | -0.026 | -0.012 | -0.007 | -0.002 | 0.000 | 0.009 |
| 234.6 | A | -0.030 | 0.017 | 0.028 | 0.013 | -0.001 | 0.011 |
| 245.6 | A | -0.405 | -0.562 | 0.135 | 0.120 | 0.299 | 0.158 |
| 247.4 | A | -0.041 | 0.005 | -0.003 | -0.018 | -0.001 | 0.019 |
| 247.7 | A | -0.065 | -0.045 | 0.003 | 0.004 | 0.025 | 0.023 |

### The lines of a powder

A powder sees only a tensor's mean a and its anisotropy γ, summed in squares over any partners. The activity, here for each primitive cell, is 45a² + 7γ², and the depolarisation ratio is 3γ²/(45a² + 4γ²), which is 0.75 unless the mode keeps the whole symmetry. For the strongest line, at 38 cm⁻¹ (A), a² = 0.0823 and γ² = 1.0193 Å⁴/amu, so 45a² + 7γ² = 10.84. A line's area is the activity times (ν₀ − ν)⁴ (n + 1)/ν, where ν₀ is the laser's 18,797 cm⁻¹ and n is the mode's occupation, here 5.010 at 300 K. These modes include polar ones. Light that is sent straight back makes a wave along its own path, whose field mixes those modes and moves some of their scattering to other frequencies. So the waves were found for 300 directions, and each one's scattering was shared among the modes that it is made of, with a weight of 1/(1 + (Δ/15 cm⁻¹)⁴) for its distance Δ from each. That usually lowers a polar line's activity, and mixing can raise it. The depolarisation ratios are those of the plain tensors. For this line the activity that is seen becomes 10.40. As the share of the light that is sent straight back, this line's is 65.5 × 10⁻⁹ per cm and steradian.

| cm⁻¹ | Symmetry | a² | γ² | Activity (Å⁴/amu) | Activity seen | Depolarisation | Area (strongest = 100) | Kinetic energy and motion |
| --- | --- | --- | --- | --- | --- | --- | --- | --- |
| 20.7 | A | 0 | 0.0022 | 0.0155 | 0.0155 | 0.72 | 0.5 | Pb 55%, Br 33% |
| 20.8 | A | 0 | 0.0004 | 0.0035 | 0.0037 | 0.56 | 0.1 | Pb 55%, Br 33% |
| 28.5 | A | 0 | 0.0023 | 0.0169 | 0.0158 | 0.72 | 0.3 | Pb 45%, Br 39% |
| 28.6 | A | 0.0001 | 0.0038 | 0.0305 | 0.0273 | 0.58 | 0.5 | Pb 45%, Br 40% |
| 30.2 | A | 0.0005 | 0.105 | 0.756 | 0.597 | 0.72 | 8.9 | Br 63%, Pb 23% |
| 30.3 | A | 0.0010 | 0.0485 | 0.387 | 0.281 | 0.60 | 4.2 | Br 64%, Pb 21% |
| 30.6 | A | 0.0118 | 0.931 | 7.05 | 6.67 | 0.66 | 97.0 | Pb 52%, Br 37% |
| 31.2 | A | 0.0221 | 0.647 | 5.53 | 6.82 | 0.54 | 95.6 | Br 42%, Pb 39% |
| 33.3 | A | 0.0003 | 0.0086 | 0.0724 | 0.178 | 0.55 | 2.2 | Br 43%, Pb 33% |
| 33.5 | A | 0 | 0.0020 | 0.0144 | 0.137 | 0.74 | 1.7 | Br 44%, Pb 34% |
| 34.2 | A | 0.0001 | 0.0083 | 0.0642 | 0.348 | 0.63 | 4.1 | Pb 43%, Br 41% |
| 34.6 | A | 0 | 0.0006 | 0.0054 | 0.139 | 0.48 | 1.6 | Br 41%, Pb 41% |
| 36.9 | A | 0.0001 | 0.0051 | 0.0397 | 0.0315 | 0.62 | 0.3 | Br 44%, Pb 37% |
| 37.0 | A | 0.0001 | 0.0077 | 0.0576 | 0.0531 | 0.68 | 0.5 | Br 43%, Pb 38% |
| 37.9 | A | 0.0823 | 1.02 | 10.8 | 10.4 | 0.39 | 100.0 | Br 51%, Pb 44% |
| 39.0 | A | 0.0012 | 0.648 | 4.59 | 6.15 | 0.73 | 56.2 | Br 53%, Pb 24%, Zn 16% |
| 39.7 | A | 0.0003 | 0.0059 | 0.0557 | 0.455 | 0.46 | 4.0 | Br 41%, Pb 40% |
| 39.8 | A | 0.0001 | 0.0023 | 0.0213 | 0.0369 | 0.48 | 0.3 | Br 41%, Pb 40% |
| 41.7 | A | 0.0407 | 1.90 | 15.2 | 12.4 | 0.60 | 99.4 | Pb 45%, Br 41% |
| 42.6 | A | 0.0003 | 0.0270 | 0.203 | 0.251 | 0.66 | 1.9 | Br 47%, Pb 28%, Zn 19% |
| 42.8 | A | 0 | 0.0112 | 0.0791 | 0.0817 | 0.74 | 0.6 | Br 47%, Pb 28%, Zn 19% |
| 43.1 | A | 0.0125 | 0.649 | 5.10 | 5.54 | 0.62 | 41.7 | Br 74% |
| 44.9 | A | 0.0001 | 0.0662 | 0.467 | 0.341 | 0.74 | 2.4 | Br 81% |
| 45.1 | A | 0.0021 | 0.423 | 3.05 | 2.31 | 0.71 | 16.0 | Br 77% |
| 45.3 | A | 0.0178 | 1.74 | 13.0 | 13.8 | 0.67 | 94.7 | Br 64%, Pb 22% |
| 47.5 | A | 0.0015 | 0.146 | 1.09 | 0.765 | 0.67 | 4.8 | Br 68%, Pb 18% |
| 47.6 | A | 0.0002 | 0.0166 | 0.127 | 0.296 | 0.65 | 1.9 | Br 67%, Pb 19% |
| 47.7 | A | 0 | 0.0964 | 0.676 | 1.04 | 0.75 | 6.5 | Br 68%, Pb 18% |
| 49.1 | A | 0.120 | 0.804 | 11.0 | 9.22 | 0.28 | 54.3 | Br 65%, Pb 19% |
| 49.3 | A | 0 | 0.0340 | 0.238 | 0.803 | 0.75 | 4.7 | Br 57%, Zn 23%, Pb 16% |
| 49.4 | A | 0.0024 | 0.0241 | 0.279 | 0.617 | 0.35 | 3.6 | Br 57%, Zn 23%, Pb 16% |
| 49.7 | A | 0.0002 | 0.404 | 2.83 | 3.18 | 0.75 | 18.2 | Br 64%, Pb 17% |
| 51.3 | A | 0 | 0.0071 | 0.0511 | 0.0528 | 0.72 | 0.3 | Br 68% |
| 51.5 | A | 0.0009 | 0.0227 | 0.201 | 0.228 | 0.51 | 1.2 | Br 68% |
| 52.2 | A | 0.121 | 2.21 | 20.9 | 16.1 | 0.46 | 84.0 | Br 65% |
| 52.3 | A | 0.0077 | 0.155 | 1.43 | 5.82 | 0.48 | 30.3 | Br 78% |
| 52.5 | A | 0.0002 | 0.0104 | 0.0839 | 1.30 | 0.59 | 6.7 | Br 78% |
| 54.0 | A | 0.0002 | 1.19 | 8.32 | 7.62 | 0.75 | 37.4 | Br 56%, Pb 25% |
| 55.0 | A | 0.0003 | 0.0024 | 0.0326 | 0.335 | 0.29 | 1.6 | Br 64%, Pb 19% |
| 55.2 | A | 0.0001 | 0.0026 | 0.0233 | 0.0345 | 0.51 | 0.2 | Br 65%, Pb 18% |
| 56.7 | A | 0.0001 | 0.0096 | 0.0733 | 0.0784 | 0.65 | 0.4 | Br 68%, Pb 21% |
| 56.9 | A | 0 | 0.0009 | 0.0075 | 0.0076 | 0.55 | 0.0 | Br 67%, Pb 21% |
| 58.2 | A | 0.0240 | 1.08 | 8.61 | 7.69 | 0.60 | 32.8 | Br 62%, Pb 20% |
| 58.3 | A | 0.0053 | 0.211 | 1.72 | 2.10 | 0.58 | 8.9 | Br 68% |
| 58.4 | A | 0.0077 | 0.396 | 3.12 | 4.91 | 0.62 | 20.8 | Br 66% |
| 59.9 | A | 0.0010 | 0.0101 | 0.116 | 0.759 | 0.35 | 3.1 | Br 70%, La 18% |
| 60.0 | A | 0.0008 | 0.0181 | 0.162 | 0.798 | 0.50 | 3.2 | Br 70% |
| 61.2 | A | 0.0005 | 0.0077 | 0.0786 | 0.214 | 0.42 | 0.8 | Br 73% |
| 61.3 | A | 0.0129 | 1.56 | 11.5 | 8.76 | 0.69 | 34.0 | Br 71% |
| 61.7 | A | 0 | 0.0202 | 0.142 | 0.441 | 0.75 | 1.7 | Br 73% |
| 63.6 | A | 0.0404 | 0.231 | 3.43 | 3.03 | 0.25 | 11.0 | Br 75% |
| 63.8 | A | 0.0105 | 0.0524 | 0.839 | 0.830 | 0.23 | 3.0 | Br 77% |
| 64.0 | A | 0.0365 | 0.169 | 2.82 | 3.63 | 0.22 | 13.0 | Br 74% |
| 65.3 | A | 0.0012 | 1.44 | 10.1 | 7.34 | 0.74 | 25.3 | Br 73%, Zn 16% |
| 65.5 | A | 0.0002 | 0.0130 | 0.102 | 0.402 | 0.62 | 1.4 | Br 76% |
| 65.6 | A | 0 | 0.0090 | 0.0635 | 0.731 | 0.74 | 2.5 | Br 76% |
| 67.2 | A | 0.0374 | 0.874 | 7.80 | 5.81 | 0.51 | 18.9 | Br 79% |
| 68.0 | A | 0.0002 | 0.0009 | 0.0143 | 0.0927 | 0.24 | 0.3 | Br 75% |
| 68.0 | A | 0.0079 | 0.115 | 1.16 | 2.32 | 0.42 | 7.4 | Br 76% |
| 71.0 | A | 0 | 1.37 | 9.57 | 8.38 | 0.75 | 24.7 | Br 78% |
| 71.3 | A | 0 | 0.0092 | 0.0660 | 0.639 | 0.72 | 1.9 | Br 83% |
| 71.4 | A | 0.0002 | 0.0054 | 0.0490 | 0.617 | 0.49 | 1.8 | Br 84% |
| 72.3 | A | 0.0001 | 0.0949 | 0.668 | 1.03 | 0.74 | 2.9 | Br 81% |
| 72.4 | A | 0.0003 | 0.413 | 2.90 | 3.21 | 0.74 | 9.1 | Br 84% |
| 72.6 | A | 0.0005 | 0.0803 | 0.586 | 1.11 | 0.70 | 3.1 | Br 80% |
| 76.4 | A | 0 | 0.576 | 4.03 | 3.60 | 0.75 | 9.2 | Br 74% |
| 77.4 | A | 0.0002 | 0.0086 | 0.0678 | 0.280 | 0.62 | 0.7 | Br 73% |
| 77.5 | A | 0.0004 | 0.0193 | 0.154 | 0.233 | 0.61 | 0.6 | Br 72% |
| 78.8 | A | 0.0351 | 4.45 | 32.7 | 33.2 | 0.69 | 80.6 | Br 83% |
| 80.0 | A | 0 | 0.0244 | 0.171 | 0.159 | 0.75 | 0.4 | Br 77% |
| 80.1 | A | 0.0001 | 0.0108 | 0.0777 | 0.0946 | 0.71 | 0.2 | Br 77% |
| 81.2 | A | 0.0097 | 1.93 | 14.0 | 12.0 | 0.71 | 27.6 | Br 72% |
| 82.7 | A | 0.0003 | 0.0126 | 0.103 | 0.785 | 0.58 | 1.7 | Br 90% |
| 82.8 | A | 0.0001 | 0.0033 | 0.0284 | 0.781 | 0.54 | 1.7 | Br 90% |
| 83.7 | A | 0.0872 | 0.607 | 8.18 | 7.85 | 0.29 | 17.1 | Br 84% |
| 83.8 | A | 0.0008 | 0.0284 | 0.236 | 0.705 | 0.56 | 1.5 | Br 86% |
| 84.0 | A | 0.0273 | 0.213 | 2.72 | 4.65 | 0.31 | 10.0 | Br 85% |
| 84.7 | A | 0.164 | 0.913 | 13.8 | 9.14 | 0.25 | 19.4 | Br 81% |
| 85.2 | A | 0 | 0.0151 | 0.107 | 0.682 | 0.73 | 1.4 | Br 87% |
| 85.4 | A | 0.0023 | 0.0212 | 0.253 | 0.630 | 0.34 | 1.3 | Br 86% |
| 88.7 | A | 0.141 | 1.87 | 19.4 | 19.4 | 0.41 | 37.9 | Br 79%; bends Zn₂Br₇ groups |
| 88.9 | A | 0 | 0.126 | 0.882 | 2.52 | 0.75 | 4.9 | Br 78% |
| 89.0 | A | 0.0064 | 0.211 | 1.77 | 3.75 | 0.56 | 7.3 | Br 78% |
| 89.6 | A | 0.0744 | 5.04 | 38.6 | 32.6 | 0.64 | 62.5 | Br 87%; stretches Pb–Br |
| 90.6 | A | 0.0003 | 0.0132 | 0.104 | 0.565 | 0.61 | 1.1 | Br 70%, Zn 20%; bends Zn₂Br₇ groups |
| 90.9 | A | 0.0007 | 0.101 | 0.741 | 0.849 | 0.70 | 1.6 | Br 72%, Zn 18% |
| 91.5 | A | 0 | 0.183 | 1.28 | 1.15 | 0.75 | 2.1 | Br 81% |
| 91.6 | A | 0.0013 | 0.0678 | 0.532 | 0.409 | 0.62 | 0.8 | Br 80% |
| 91.8 | A | 0.0001 | 2.22 | 15.5 | 15.5 | 0.75 | 28.5 | Br 79% |
| 93.4 | A | 0.252 | 0.529 | 15.0 | 20.4 | 0.12 | 36.2 | Br 69% |
| 95.6 | A | 0.563 | 0.594 | 29.5 | 22.2 | 0.06 | 37.8 | Br 76% |
| 96.1 | A | 0.0207 | 0.0234 | 1.10 | 1.92 | 0.07 | 3.2 | Br 86% |
| 96.2 | A | 0.0168 | 0.0317 | 0.976 | 1.93 | 0.11 | 3.3 | Br 87% |
| 99.6 | A | 0.143 | 1.15 | 14.5 | 12.5 | 0.31 | 19.9 | Br 77%; stretches Pb–Br |
| 99.7 | A | 0.0190 | 0.192 | 2.20 | 4.43 | 0.36 | 7.0 | Br 79% |
| 100.0 | A | 0.0040 | 0.0311 | 0.400 | 3.41 | 0.30 | 5.4 | Br 79% |
| 100.8 | A | 0.0931 | 2.67 | 22.9 | 19.0 | 0.54 | 29.5 | Br 94% |
| 102.0 | A | 0.0009 | 0.0016 | 0.0505 | 0.173 | 0.11 | 0.3 | Br 83%; stretches Pb–Br |
| 102.1 | A | 0.0007 | 0.0258 | 0.210 | 0.459 | 0.58 | 0.7 | Br 84%; stretches Pb–Br |
| 105.3 | A | 0.0004 | 2.06 | 14.4 | 11.8 | 0.75 | 17.0 | Br 90% |
| 106.4 | A | 0.0003 | 0.0068 | 0.0604 | 0.450 | 0.51 | 0.6 | Br 84% |
| 106.7 | A | 0.0002 | 0.0216 | 0.159 | 1.11 | 0.68 | 1.6 | Br 83% |
| 108.9 | A | 0.0374 | 0.358 | 4.19 | 4.66 | 0.34 | 6.3 | Br 85% |
| 109.1 | A | 0.0201 | 0.501 | 4.41 | 6.83 | 0.52 | 9.2 | Br 86% |
| 109.3 | A | 0.0005 | 0.0890 | 0.645 | 2.71 | 0.71 | 3.6 | Br 86% |
| 110.9 | A | 0.0436 | 0.645 | 6.48 | 4.18 | 0.43 | 5.5 | Br 86% |
| 111.0 | A | 0.0785 | 0.666 | 8.19 | 8.64 | 0.32 | 11.3 | Br 85% |
| 111.3 | A | 0.0011 | 0.0540 | 0.427 | 1.08 | 0.61 | 1.4 | Br 86% |
| 112.4 | A | 0.0010 | 0.0055 | 0.0848 | 0.106 | 0.24 | 0.1 | Br 86% |
| 112.6 | A | 0.0005 | 0.0069 | 0.0711 | 0.131 | 0.41 | 0.2 | Br 86% |
| 113.0 | A | 0.440 | 1.56 | 30.7 | 26.3 | 0.18 | 33.2 | Br 74% |
| 115.4 | A | 0.944 | 6.04 | 84.8 | 81.6 | 0.27 | 99.4 | Br 91% |
| 117.3 | A | 0.0105 | 0.0072 | 0.525 | 0.515 | 0.04 | 0.6 | Br 84% |
| 117.5 | A | 0.0008 | 0.0082 | 0.0934 | 0.0932 | 0.36 | 0.1 | Br 83% |
| 121.2 | A | 0.0079 | 0.0128 | 0.444 | 0.385 | 0.09 | 0.4 | Br 83% |
| 121.4 | A | 0.0034 | 0.0029 | 0.172 | 0.169 | 0.05 | 0.2 | Br 83% |
| 122.2 | A | 0.189 | 1.15 | 16.5 | 22.6 | 0.26 | 24.9 | Br 81%; stretches Pb–Br |
| 124.4 | A | 0.397 | 3.70 | 43.8 | 48.7 | 0.34 | 52.0 | Br 82% |
| 125.9 | A | 1.31 | 3.48 | 83.5 | 63.3 | 0.14 | 66.1 | Br 77% |
| 126.5 | A | 0.0035 | 0.117 | 0.973 | 8.09 | 0.56 | 8.4 | Br 77%; stretches Pb–Br |
| 126.6 | A | 0.0009 | 0.0413 | 0.329 | 6.84 | 0.61 | 7.1 | Br 77%; stretches Pb–Br |
| 127.7 | A | 0.0143 | 3.01 | 21.7 | 26.2 | 0.71 | 26.7 | Br 76% |
| 128.2 | A | 0.0017 | 0.0224 | 0.232 | 1.53 | 0.41 | 1.5 | Br 80% |
| 128.4 | A | 0.0005 | 0.0628 | 0.461 | 1.25 | 0.69 | 1.3 | Br 78% |
| 129.4 | A | 0.537 | 2.79 | 43.7 | 33.5 | 0.24 | 33.4 | Br 83% |
| 131.4 | A | 0.0017 | 0.0119 | 0.159 | 0.398 | 0.29 | 0.4 | Br 82% |
| 131.6 | A | 0.0003 | 0.0072 | 0.0637 | 0.577 | 0.51 | 0.6 | Br 81% |
| 133.8 | A | 0.0125 | 0.156 | 1.65 | 2.93 | 0.39 | 2.8 | Br 65%; stretches Ce–Br |
| 134.0 | A | 0 | 0.0086 | 0.0605 | 0.0903 | 0.74 | 0.1 | Br 66%, La 25% |
| 135.8 | A | 0.0158 | 0.428 | 3.71 | 3.59 | 0.53 | 3.3 | Br 76% |
| 135.9 | A | 0.0708 | 1.14 | 11.2 | 8.28 | 0.44 | 7.6 | Br 76% |
| 136.2 | A | 0.0578 | 1.16 | 10.7 | 11.0 | 0.48 | 10.0 | Br 76% |
| 139.5 | A | 0.666 | 1.14 | 38.0 | 25.6 | 0.10 | 22.4 | Br 74% |
| 139.7 | A | 0.0261 | 0.0405 | 1.46 | 1.58 | 0.09 | 1.4 | Br 74% |
| 139.9 | A | 0.617 | 1.17 | 35.9 | 31.0 | 0.11 | 27.0 | Br 74% |
| 143.7 | A | 0.0843 | 4.72 | 36.8 | 26.2 | 0.62 | 21.8 | Br 72% |
| 143.7 | A | 0.0273 | 1.66 | 12.9 | 13.8 | 0.63 | 11.5 | Br 73% |
| 143.9 | A | 0.0171 | 0.371 | 3.37 | 6.72 | 0.49 | 5.6 | Br 75% |
| 147.0 | A | 0.400 | 0.798 | 23.6 | 26.0 | 0.11 | 20.8 | Br 69%, La 17% |
| 148.0 | A | 0.0025 | 0.0022 | 0.130 | 1.11 | 0.05 | 0.9 | Br 71%, La 18% |
| 148.3 | A | 0.0037 | 0.0557 | 0.557 | 1.88 | 0.43 | 1.5 | Br 71% |
| 150.3 | A | 0.0001 | 0.0710 | 0.503 | 2.29 | 0.74 | 1.8 | Br 69% |
| 150.6 | A | 0.0029 | 0.279 | 2.09 | 2.57 | 0.67 | 2.0 | Br 69%, La 17% |
| 150.9 | A | 0.0079 | 1.13 | 8.23 | 13.4 | 0.69 | 10.2 | Br 68% |
| 151.9 | A | 0.0212 | 0.985 | 7.85 | 16.1 | 0.60 | 12.2 | Br 55%, La 30% |
| 153.9 | A | 0.0643 | 0.0561 | 3.29 | 5.85 | 0.05 | 4.3 | Br 72% |
| 154.2 | A | 0.0723 | 0.0796 | 3.81 | 3.22 | 0.07 | 2.4 | Br 73% |
| 154.7 | A | 1.35 | 2.56 | 78.5 | 66.0 | 0.11 | 48.2 | Br 71% |
| 157.9 | A | 0.0671 | 0.535 | 6.76 | 13.3 | 0.31 | 9.4 | Br 90% |
| 158.9 | A | 0.0006 | 0.0194 | 0.161 | 0.266 | 0.56 | 0.2 | Br 81% |
| 159.3 | A | 0.0033 | 0.0153 | 0.256 | 0.583 | 0.22 | 0.4 | Br 80% |
| 161.9 | A | 0.160 | 3.43 | 31.2 | 36.4 | 0.49 | 24.6 | Br 74% |
| 162.1 | A | 0.0032 | 0.122 | 0.994 | 1.61 | 0.58 | 1.1 | Br 73% |
| 162.1 | A | 0 | 0.0615 | 0.431 | 0.889 | 0.75 | 0.6 | Br 73%, La 21% |
| 164.6 | A | 0.528 | 1.00 | 30.8 | 22.5 | 0.11 | 14.8 | Br 69%, Zn 28%; stretches Zn–Br |
| 166.1 | A | 0.0010 | 0.0142 | 0.143 | 0.145 | 0.42 | 0.1 | Br 58%, Ce 19%, La 15%; stretches Ce–Br |
| 166.7 | A | 0.0005 | 0.0128 | 0.110 | 0.128 | 0.53 | 0.1 | Br 58%, La 31% |
| 171.9 | A | 0.0007 | 0.0048 | 0.0647 | 0.102 | 0.28 | 0.1 | Br 69%; stretches Zn–Br symmetrically |
| 172.2 | A | 0.0001 | 0.0108 | 0.0798 | 0.180 | 0.69 | 0.1 | Br 69%; stretches Zn–Br symmetrically |
| 176.1 | A | 0.0004 | 0.0054 | 0.0569 | 0.857 | 0.40 | 0.5 | Br 93%; stretches Zn–Br |
| 176.2 | A | 0.0022 | 0.0173 | 0.220 | 0.338 | 0.31 | 0.2 | Br 93%; stretches Zn–Br |
| 177.7 | A | 0.484 | 4.48 | 53.1 | 42.0 | 0.34 | 24.3 | Br 92%; stretches Zn–Br |
| 184.5 | A | 0.219 | 1.82 | 22.6 | 21.0 | 0.32 | 11.4 | Br 75%, Zn 19%; stretches Zn–Br |
| 184.9 | A | 0.0002 | 0.0028 | 0.0271 | 0.295 | 0.45 | 0.2 | Br 69%, Zn 24%; stretches Zn–Br |
| 185.1 | A | 0.0109 | 0.141 | 1.48 | 4.28 | 0.40 | 2.3 | Br 70%, Zn 23%; stretches Zn–Br |
| 202.3 | A | 0.0011 | 0.0089 | 0.109 | 0.0728 | 0.32 | 0.0 | Br 53%, Zn 46%; stretches Zn–Br |
| 202.7 | A | 0.0001 | 0.0006 | 0.0093 | 0.0077 | 0.23 | 0.0 | Br 52%, Zn 47%; stretches Zn–Br |
| 204.1 | A | 0.111 | 1.17 | 13.2 | 11.6 | 0.36 | 5.3 | Br 52%, Zn 47%; stretches Zn–Br |
| 214.2 | A | 0 | 0.0023 | 0.0173 | 0.0170 | 0.65 | 0.0 | Zn 55%, Br 43%; stretches Zn–Br out of phase |
| 214.4 | A | 0 | 0.0015 | 0.0109 | 0.0108 | 0.68 | 0.0 | Zn 55%, Br 43%; stretches Zn–Br out of phase |
| 216.1 | A | 0.0891 | 1.11 | 11.8 | 11.9 | 0.39 | 5.0 | Zn 55%, Br 44%; stretches Zn–Br out of phase |
| 228.8 | A | 0.0019 | 2.60 | 18.3 | 13.8 | 0.74 | 5.3 | Zn 58%, Br 42%; stretches Zn–Br |
| 234.3 | A | 0.0002 | 0.0005 | 0.0142 | 0.178 | 0.13 | 0.1 | Zn 57%, Br 42%; stretches Zn–Br |
| 234.6 | A | 0 | 0.0037 | 0.0274 | 1.12 | 0.70 | 0.4 | Zn 57%, Br 42%; stretches Zn–Br |
| 245.6 | A | 0.0769 | 0.787 | 8.97 | 8.03 | 0.36 | 2.7 | Zn 62%, Br 37%; stretches Zn–Br out of phase |
| 247.4 | A | 0.0002 | 0.0039 | 0.0349 | 0.116 | 0.50 | 0.0 | Zn 62%, Br 38%; stretches Zn–Br out of phase |
| 247.7 | A | 0.0013 | 0.0072 | 0.108 | 0.559 | 0.25 | 0.2 | Zn 62%, Br 38%; stretches Zn–Br out of phase |

The Raman tensors are static ones, which hold for a laser well below the crystal's electronic transitions. The laser's 2.33 eV is 1.23 eV below the smallest calculated gap. A band gap doesn't give the energies of any transitions within the f shell of Ce, which can lie below it. One near the laser's energy could change the lines' strengths.

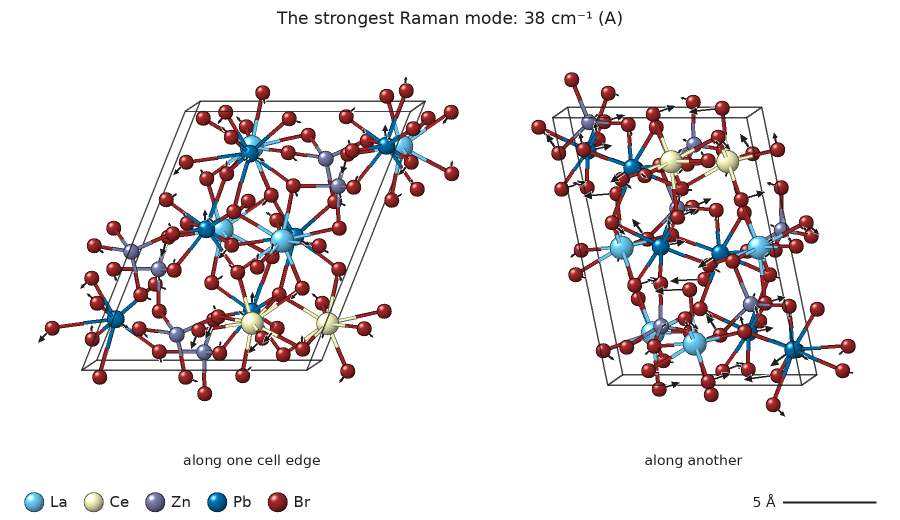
The strongest Raman mode of polymorph F1 of La2CeZn3Pb3Br21, at 38 cm⁻¹ (A). Its kinetic energy and motion: Br 51%, Pb 44%. The arrows give the atoms' displacements, much enlarged and seen along two edges of the cell. Those under 15% of the largest are left out.

With each line a Lorentzian of 6 cm⁻¹, an assumed width, the spectrum's peaks are as follows, in % of the tallest.

| cm⁻¹ | Height |
| --- | --- |
| 31 | 84.0 |
| 42 | 100.0 |
| 52 | 87.1 |
| 71 | 34.9 |
| 79 | 51.5 |
| 84 | 47.4 |
| 90 | 63.8 |
| 99 | 39.2 |
| 115 | 53.6 |
| 126 | 63.2 |
| 140 | 32.1 |
| 143 | 29.9 |
| 154 | 29.8 |
| 162 | 18.6 |
| 178 | 11.0 |
| 184 | 7.4 |
| 204 | 2.8 |
| 216 | 2.5 |
| 229 | 2.4 |
| 246 | 1.4 |

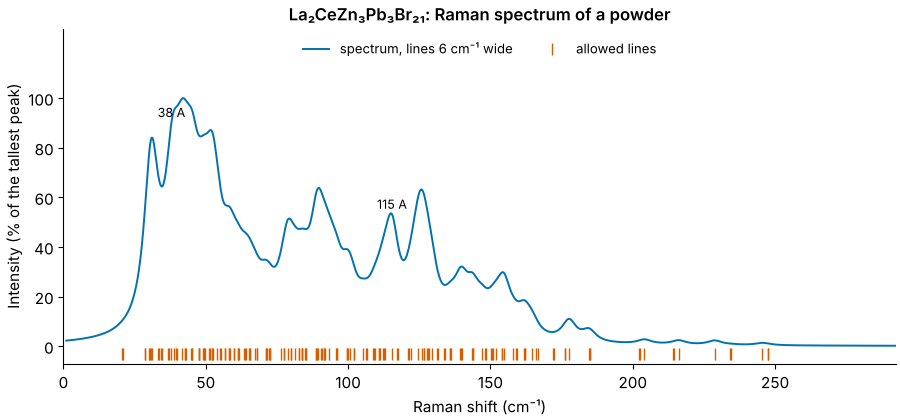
The Stokes Raman spectrum of a powder of polymorph F1 of La2CeZn3Pb3Br21, for a laser at 532 nm and 300 K, with resonance left out, with an assumed width of 6 cm⁻¹. The ticks mark every real line that symmetry allows.

### Error bars

Strong modes were repeated from a mesh of 2×2×2, which returned:

| cm⁻¹ | Symmetry | Q | At +Q | At −Q |
| --- | --- | --- | --- | --- |
| 115.4 | A | 0.9161 | 4.133030 4.299746 4.278234 0.019119 -0.076264 0.035637 | 4.131704 4.287373 4.253403 0.020405 -0.076349 0.021694 |
| 125.9 | A | 1.1598 | 4.126043 4.287691 4.248411 0.016374 -0.076394 0.034242 | 4.138489 4.299181 4.282818 0.023165 -0.076292 0.022980 |

For the mode at 115 cm⁻¹ (A), the tensor above, which is averaged over the symmetry, has a summed square of 6.861 Å⁴/amu. Times (8πQ/V)², with V = 1816.22 Å³, that is 0.001102 for the change in ε∞. The repeat gives 0.001164, which differs by 6%, rounded up. For the mode at 126 cm⁻¹ (A), the tensor above, which is averaged over the symmetry, has a summed square of 6.261 Å⁴/amu. Times (8πQ/V)², with V = 1816.22 Å³, that is 0.001613 for the change in ε∞. The repeat gives 0.001818, which differs by 13%, rounded up. So the strengths aren't converged with the k-points, and may be off by more than this. The order of the strongest lines isn't certain.

The error bars are numerical, and rounded up. They leave out the functional's own error, which is usually the larger, and all effects of temperature.

```
Our DFT code, HSE06 with spin, ε∞ of a frozen mode: 60 atoms (P1 at rest), 2×2×1 k-points, 500 eV, 15.3 min (median of 10 runs) on one NVIDIA GB200 GPU
Our DFT code, HSE06 with spin, ε∞ of a frozen mode, from a finer mesh: 60 atoms (P1 at rest), 2×2×2 k-points, 500 eV, 29.9 min (median of 4 runs) on one NVIDIA GB200 GPU
```

### Limits

The polarisability is the static one. Widths are assumed, and overtones and longitudinal lines are left out.

Further known sources of error: the mesh of k-points or wave vectors.

